# Simulated properties of K12Mg4Zn3Sn5F36, polymorph S57 (part 1 of 4)

The nominal charges in K12Mg4Zn3Sn5F36 are K +1, Mg +2, Zn +2, Sn +2 and F -1. A structure search gave the polymorphs and their orderings their names. “The learned potential” is the interatomic potential of that search. PET-MAD and PET-OMat are open learned potentials, and are named wherever they're used. Our DFT code, like VASP, is a plane-wave DFT code. These logs supplement a report on the compound, whose other calculations supply the inputs that aren't derived here.

S57, an ordered state, as relaxed in r²SCAN+rVV10 with no U, in fractional coordinates:
P1; a 7.062, b 11.222, c 12.117, α 72.3, β 80.2, γ 72.8
K 0.781 0.112 0.255
K 0.213 0.045 0.982
K 0.326 0.194 0.508
K 0.161 0.725 0.255
K 0.618 0.655 0.995
K 0.048 0.574 0.758
K 0.720 0.799 0.529
K 0.632 0.963 0.728
K 0.970 0.417 0.257
K 0.436 0.345 0.002
K 0.879 0.274 0.756
K 0.503 0.497 0.510
Mg 0.373 0.271 0.756
Mg 0.470 0.422 0.251
Mg 0.120 0.635 0.017
Mg 0.927 0.344 0.008
Zn 0.802 0.200 0.498
Zn 0.560 0.571 0.758
Zn 0.015 0.494 0.504
Sn 0.183 0.858 0.799
Sn 0.741 0.001 0.996
Sn 0.194 0.844 0.503
Sn 0.294 0.080 0.262
Sn 0.649 0.757 0.248
F 0.569 0.159 0.872
F 0.198 0.386 0.632
F 0.635 0.321 0.377
F 0.301 0.526 0.130
F 0.704 0.382 0.132
F 0.157 0.307 0.885
F 0.602 0.233 0.632
F 0.237 0.455 0.377
F 0.210 0.790 0.007
F 0.280 0.128 0.749
F 0.720 0.051 0.500
F 0.389 0.269 0.250
F 0.966 0.753 0.889
F 0.352 0.943 0.562
F 0.141 0.977 0.205
F 0.102 0.231 0.140
F 0.471 0.095 0.093
F 0.926 0.017 0.816
F 0.003 0.853 0.668
F 0.032 0.164 0.380
F 0.020 0.492 0.010
F 0.658 0.716 0.757
F 0.097 0.648 0.506
F 0.805 0.859 0.305
F 0.751 0.455 0.883
F 0.350 0.687 0.639
F 0.831 0.601 0.372
F 0.566 0.907 0.950
F 0.912 0.669 0.140
F 0.334 0.603 0.887
F 0.780 0.531 0.626
F 0.477 0.744 0.419
F 0.839 0.197 0.003
F 0.468 0.420 0.757
F 0.932 0.327 0.518
F 0.547 0.574 0.257
K has 7 to 12 F at 2.55–3.11 Å (uncounted ones from 3.07); Mg has 6 F at 1.91–2.07 Å; Zn has 5 or 6 F at 1.92–2.10 Å; Sn has 4 or 5 F at 2.08–2.49 Å (uncounted ones from 2.52).
By those neighbours, the K polyhedra share corners, edges and faces with one another and form a three-dimensional network; the Mg polyhedra share corners with one another and form chains; the Zn polyhedra share corners with one another and form isolated groups; the Sn polyhedra share corners with one another and form isolated groups. All the bonds between cations and anions together form a three-dimensional network.

A calculation below may use another cell or other axes, or relax the structure again.

## Charges and bonding of K12Mg4Zn3Sn5F36 in polymorph S57

It is one ordered structure, in space group P1.

Bader's analysis divides space at the surfaces across which the electron density has no gradient, so that each nucleus has a basin. The basins were found in the density of all electrons, rebuilt from the projector-augmented waves, with the weights of Yu and Trinkle in critic2. The smooth valence density was then added up in them, since a grid can't resolve the cusps at the nuclei.

The cell has 60 atoms, and these vectors in Å, which fix the axes x, y and z and all fractional coordinates: a₁ = (7.0616, -0.0144, -0.0151); a₂ = (3.3474, 10.7115, -0.0099); a₃ = (2.1011, 3.2073, 11.4946). The density is that of r²SCAN+rVV10 in VASP at 600 eV, on a 3×2×2 mesh of k-points, and is tabulated on a grid of 120×192×216 points.

```
       N       E                     dE             d eps       ncg     rms          rms(c)
DAV:   1    -0.546406935958E+03   -0.54641E+03   -0.29321E+01  8888   0.807E+01    0.108E+01
DAV:   2    -0.543866263647E+03    0.25407E+01   -0.86484E+00  9008   0.455E+01    0.298E+00
DAV:   3    -0.544018922409E+03   -0.15266E+00   -0.46729E+00  9344   0.122E+01    0.252E+00
DAV:   4    -0.543984367219E+03    0.34555E-01   -0.52292E-01  9288   0.879E+00    0.105E+00
DAV:   5    -0.543990365970E+03   -0.59988E-02   -0.66379E-02  9200   0.269E+00    0.453E-01
DAV:   6    -0.543989189777E+03    0.11762E-02   -0.15310E-02  7568   0.223E+00    0.163E-01
DAV:   7    -0.543988726122E+03    0.46366E-03   -0.60418E-03  7376   0.150E+00    0.845E-02
DAV:   8    -0.543989377418E+03   -0.65130E-03   -0.83911E-03  8584   0.413E-01    0.166E-01
DAV:   9    -0.543989484229E+03   -0.10681E-03   -0.73629E-04  7744   0.244E-01    0.186E-01
DAV:  10    -0.543989008951E+03    0.47528E-03   -0.28342E-04  5608   0.416E-01    0.131E-01
DAV:  11    -0.543988791659E+03    0.21729E-03   -0.12053E-03  7576   0.212E-01    0.850E-02
DAV:  12    -0.543988773859E+03    0.17800E-04   -0.57143E-05  4192   0.106E-01
   1 F= -.54398877E+03 E0= -.54398877E+03  d E =-.162019E-27
```

This is critic2's table, with the atoms in order of atomic number. Volumes are in bohr³, each of 0.14818 Å³. The last column has the valence electrons in each basin, and the columns cp, ncp and mult, which label the sites, aren't used. Nor are Pop and Lap, the sums of the whole density and its Laplacian, which the cusps spoil.

```
* Integrated atomic properties
# Integrable properties 1 to 4
# Id   cp   ncp   Name  Z   mult     Volume            Pop             Lap          electrons
  1    1    1      F    9   --   8.88414181E+01  9.80207629E+00  1.07710320E-01  7.82008651E+00
  2    2    2      F    9   --   9.21828891E+01  9.83131290E+00 -4.55230992E-01  7.83248512E+00
  3    3    3      F    9   --   9.13417413E+01  9.82178060E+00  1.05494588E-01  7.82560048E+00
  4    4    4      F    9   --   9.43589784E+01  9.94933615E+00  8.23696070E-02  7.86185419E+00
  5    5    5      F    9   --   9.85549198E+01  9.85086933E+00  6.88097398E-02  7.87182363E+00
  6    6    6      F    9   --   9.76751817E+01  9.96646848E+00 -2.49015856E-02  7.87157443E+00
  7    7    7      F    9   --   9.50047633E+01  9.82074954E+00 -1.88855765E-01  7.82611204E+00
  8    8    8      F    9   --   9.45990208E+01  9.80367447E+00 -4.67790367E-01  7.83303865E+00
  9    9    9      F    9   --   1.04126020E+02  9.84192824E+00 -9.51328981E-01  7.85816434E+00
  10   10   10     F    9   --   1.05333277E+02  9.84692742E+00 -1.08198650E+00  7.86774874E+00
  11   11   11     F    9   --   1.04944889E+02  9.79652084E+00 -3.49078834E-01  7.80079103E+00
  12   12   12     F    9   --   9.81649679E+01  9.85244288E+00  5.60855403E-01  7.85641196E+00
  13   13   13     F    9   --   9.04977246E+01  9.83777368E+00 -6.13324057E-01  7.81619015E+00
  14   14   14     F    9   --   1.06996727E+02  9.81861558E+00  1.18760120E+00  7.82186630E+00
  15   15   15     F    9   --   1.03749355E+02  9.81131427E+00  1.02981072E-03  7.82030558E+00
  16   16   16     F    9   --   9.10410048E+01  9.80802107E+00  1.50641266E-01  7.82251587E+00
  17   17   17     F    9   --   9.00395249E+01  9.81264201E+00 -1.70913671E-01  7.81802981E+00
  18   18   18     F    9   --   9.87521569E+01  9.81128954E+00  3.63208797E-01  7.80896535E+00
  19   19   19     F    9   --   9.38138323E+01  9.79976391E+00  1.69416027E-01  7.80708216E+00
  20   20   20     F    9   --   9.39761280E+01  9.79872776E+00 -2.16071933E-02  7.81129329E+00
  21   21   21     F    9   --   9.63849521E+01  9.86392648E+00  2.93608132E-01  7.86708285E+00
  22   22   22     F    9   --   9.75607217E+01  9.79290022E+00  3.56474884E-01  7.80810468E+00
  23   23   23     F    9   --   9.54893080E+01  9.79206548E+00 -5.24353051E+00  7.81830230E+00
  24   24   24     F    9   --   1.04528075E+02  9.81182282E+00  4.91251395E-01  7.82192902E+00
  25   25   25     F    9   --   9.19642469E+01  9.85756863E+00 -3.49948082E-02  7.83640342E+00
  26   26   26     F    9   --   8.64447682E+01  9.94697743E+00 -1.51301690E-02  7.79887305E+00
  27   27   27     F    9   --   8.81247607E+01  9.77144290E+00 -2.07434959E-02  7.79304863E+00
  28   28   28     F    9   --   9.89996806E+01  9.86579306E+00 -2.78273332E-01  7.81005628E+00
  29   29   29     F    9   --   9.41767865E+01  9.81884312E+00  1.14149454E-01  7.84278319E+00
  30   30   30     F    9   --   8.81270032E+01  9.83817586E+00 -1.86772492E-01  7.83489073E+00
  31   31   31     F    9   --   9.08645146E+01  9.81338134E+00  3.37252497E-02  7.80183568E+00
  32   32   32     F    9   --   8.95334621E+01  9.81015142E+00  7.86597325E-02  7.81868123E+00
  33   33   33     F    9   --   9.83937680E+01  9.84693614E+00  7.01588243E-01  7.86277426E+00
  34   34   34     F    9   --   9.20810327E+01  9.82088816E+00  1.15708412E+00  7.82687902E+00
  35   35   35     F    9   --   9.54348169E+01  9.80738776E+00 -3.98896999E-01  7.79340900E+00
  36   36   36     F    9   --   9.81434928E+01  9.85065786E+00 -4.33005611E-01  7.85487072E+00
  37   37   37     Mg   12  --   3.10230736E+01  1.03181905E+01  4.55226918E-01  2.83399685E-01
  38   38   38     Mg   12  --   3.04521439E+01  1.01531265E+01  1.11308263E+00  2.86590363E-01
  39   39   39     Mg   12  --   2.97309363E+01  1.01517448E+01 -1.84820690E-01  2.94256020E-01
  40   40   40     Mg   12  --   3.12931683E+01  1.02672494E+01  6.99739453E-01  2.80581351E-01
  41   41   41     K    19  --   1.24102856E+02  1.78234422E+01 -6.36841846E-01  8.11614223E+00
  42   42   42     K    19  --   1.16884271E+02  1.78845626E+01 -3.82339237E-01  8.12562879E+00
  43   43   43     K    19  --   1.23558707E+02  1.81564750E+01 -1.33200576E+00  8.11252221E+00
  44   44   44     K    19  --   1.23040376E+02  1.80401179E+01 -1.40981631E+00  8.11723856E+00
  45   45   45     K    19  --   1.22882330E+02  1.82417844E+01  2.37057722E-01  8.10843587E+00
  46   46   46     K    19  --   1.18154710E+02  1.85001058E+01  1.60981235E-01  8.10874948E+00
  47   47   47     K    19  --   1.18149992E+02  1.77363218E+01  1.32088521E-01  8.11817140E+00
  48   48   48     K    19  --   1.17414729E+02  1.88992593E+01 -4.77803502E-01  8.11780241E+00
  49   49   49     K    19  --   1.15262468E+02  1.78653761E+01  2.13319145E-01  8.11172861E+00
  50   50   50     K    19  --   1.15326981E+02  1.77301587E+01  2.53796279E-01  8.11146243E+00
  51   51   51     K    19  --   1.18632862E+02  1.77390305E+01  1.76507612E-01  8.11038777E+00
  52   52   52     K    19  --   1.16553824E+02  1.77424884E+01  7.61326519E-01  8.10884224E+00
  53   53   53     Zn   30  --   7.26123129E+01  2.74989697E+01  6.74556701E-01  1.05381204E+01
  54   54   54     Zn   30  --   5.80341005E+01  2.76966304E+01 -2.04853382E-01  1.05093583E+01
  55   55   55     Zn   30  --   5.84519907E+01  2.91640063E+01  3.12027094E+00  1.05044084E+01
  56   56   56     Sn   50  --   1.35339380E+02  4.69150938E+01 -3.09742310E-01  1.23992997E+01
  57   57   57     Sn   50  --   1.40308487E+02  4.82667392E+01 -9.73426819E-01  1.24212882E+01
  58   58   58     Sn   50  --   1.37901068E+02  4.74880916E+01  1.76031185E+00  1.24207663E+01
  59   59   59     Sn   50  --   1.38792196E+02  4.68239393E+01  3.22438427E-01  1.24287123E+01
  60   60   60     Sn   50  --   1.39707313E+02  4.68384470E+01  7.43633289E-01  1.24242446E+01
------------------------------------------------------------------------------------------------
  Sum                            5.87385618E+03  9.31932505E+02 -3.21873639E-11  4.74000001E+02
```

critic2 took 21.5 s, reading the grids included, with 16 threads (AMD EPYC).

The basins hold 474.000 of the cell's 474 valence electrons, and fill 870.42 of its 870.42 Å³. An atom's charge is the valence count that the calculation gives it, less the electrons N in its basin. Its radius is that of a sphere of the basin's volume.

| Site | Atoms | Fractional position | Valence | N | Charge (e) | Volume (Å³) | Radius (Å) |
| --- | --- | --- | --- | --- | --- | --- | --- |
| K1 | 1 | 0.781 0.112 0.255 | 9 | 8.116 | +0.884 | 18.39 | 1.64 |
| K2 | 1 | 0.213 0.045 0.982 | 9 | 8.126 | +0.874 | 17.32 | 1.61 |
| K3 | 1 | 0.326 0.194 0.508 | 9 | 8.113 | +0.887 | 18.31 | 1.64 |
| K4 | 1 | 0.161 0.725 0.255 | 9 | 8.117 | +0.883 | 18.23 | 1.63 |
| K5 | 1 | 0.618 0.655 0.995 | 9 | 8.108 | +0.892 | 18.21 | 1.63 |
| K6 | 1 | 0.048 0.574 0.758 | 9 | 8.109 | +0.891 | 17.51 | 1.61 |
| K7 | 1 | 0.720 0.799 0.529 | 9 | 8.118 | +0.882 | 17.51 | 1.61 |
| K8 | 1 | 0.632 0.963 0.728 | 9 | 8.118 | +0.882 | 17.40 | 1.61 |
| K9 | 1 | 0.970 0.417 0.257 | 9 | 8.112 | +0.888 | 17.08 | 1.60 |
| K10 | 1 | 0.436 0.345 0.002 | 9 | 8.111 | +0.889 | 17.09 | 1.60 |
| K11 | 1 | 0.879 0.274 0.756 | 9 | 8.110 | +0.890 | 17.58 | 1.61 |
| K12 | 1 | 0.503 0.497 0.510 | 9 | 8.109 | +0.891 | 17.27 | 1.60 |
| Mg1 | 1 | 0.373 0.271 0.756 | 2 | 0.283 | +1.717 | 4.60 | 1.03 |
| Mg2 | 1 | 0.470 0.422 0.252 | 2 | 0.287 | +1.713 | 4.51 | 1.03 |
| Mg3 | 1 | 0.120 0.635 0.017 | 2 | 0.294 | +1.706 | 4.41 | 1.02 |
| Mg4 | 1 | 0.927 0.344 0.008 | 2 | 0.281 | +1.719 | 4.64 | 1.03 |
| Zn1 | 1 | 0.802 0.200 0.498 | 12 | 10.538 | +1.462 | 10.76 | 1.37 |
| Zn2 | 1 | 0.560 0.571 0.758 | 12 | 10.509 | +1.491 | 8.60 | 1.27 |
| Zn3 | 1 | 0.015 0.494 0.504 | 12 | 10.504 | +1.496 | 8.66 | 1.27 |
| Sn1 | 1 | 0.183 0.858 0.799 | 14 | 12.399 | +1.601 | 20.06 | 1.69 |
| Sn2 | 1 | 0.741 0.001 0.996 | 14 | 12.421 | +1.579 | 20.79 | 1.71 |
| Sn3 | 1 | 0.194 0.844 0.503 | 14 | 12.421 | +1.579 | 20.43 | 1.70 |
| Sn4 | 1 | 0.294 0.080 0.262 | 14 | 12.429 | +1.571 | 20.57 | 1.70 |
| Sn5 | 1 | 0.649 0.757 0.248 | 14 | 12.424 | +1.576 | 20.70 | 1.70 |
| F1 | 1 | 0.569 0.159 0.872 | 7 | 7.820 | -0.820 | 13.16 | 1.46 |
| F2 | 1 | 0.198 0.386 0.632 | 7 | 7.832 | -0.832 | 13.66 | 1.48 |
| F3 | 1 | 0.635 0.321 0.377 | 7 | 7.826 | -0.826 | 13.54 | 1.48 |
| F4 | 1 | 0.301 0.526 0.130 | 7 | 7.862 | -0.862 | 13.98 | 1.49 |
| F5 | 1 | 0.704 0.382 0.132 | 7 | 7.872 | -0.872 | 14.60 | 1.52 |
| F6 | 1 | 0.157 0.307 0.885 | 7 | 7.872 | -0.872 | 14.47 | 1.51 |
| F7 | 1 | 0.602 0.233 0.632 | 7 | 7.826 | -0.826 | 14.08 | 1.50 |
| F8 | 1 | 0.237 0.455 0.377 | 7 | 7.833 | -0.833 | 14.02 | 1.50 |
| F9 | 1 | 0.210 0.790 0.007 | 7 | 7.858 | -0.858 | 15.43 | 1.54 |
| F10 | 1 | 0.280 0.128 0.749 | 7 | 7.868 | -0.868 | 15.61 | 1.55 |
| F11 | 1 | 0.720 0.051 0.500 | 7 | 7.801 | -0.801 | 15.55 | 1.55 |
| F12 | 1 | 0.389 0.269 0.250 | 7 | 7.856 | -0.856 | 14.55 | 1.51 |
| F13 | 1 | 0.966 0.753 0.889 | 7 | 7.816 | -0.816 | 13.41 | 1.47 |
| F14 | 1 | 0.352 0.943 0.562 | 7 | 7.822 | -0.822 | 15.86 | 1.56 |
| F15 | 1 | 0.141 0.977 0.205 | 7 | 7.820 | -0.820 | 15.37 | 1.54 |
| F16 | 1 | 0.102 0.231 0.140 | 7 | 7.822 | -0.822 | 13.49 | 1.48 |
| F17 | 1 | 0.471 0.095 0.093 | 7 | 7.818 | -0.818 | 13.34 | 1.47 |
| F18 | 1 | 0.926 0.017 0.816 | 7 | 7.809 | -0.809 | 14.63 | 1.52 |
| F19 | 1 | 0.003 0.853 0.668 | 7 | 7.807 | -0.807 | 13.90 | 1.49 |
| F20 | 1 | 0.032 0.164 0.380 | 7 | 7.811 | -0.811 | 13.93 | 1.49 |
| F21 | 1 | 0.020 0.492 0.010 | 7 | 7.867 | -0.867 | 14.28 | 1.51 |
| F22 | 1 | 0.658 0.716 0.757 | 7 | 7.808 | -0.808 | 14.46 | 1.51 |
| F23 | 1 | 0.097 0.647 0.506 | 7 | 7.818 | -0.818 | 14.15 | 1.50 |
| F24 | 1 | 0.805 0.859 0.305 | 7 | 7.822 | -0.822 | 15.49 | 1.55 |
| F25 | 1 | 0.751 0.455 0.883 | 7 | 7.836 | -0.836 | 13.63 | 1.48 |
| F26 | 1 | 0.350 0.687 0.639 | 7 | 7.799 | -0.799 | 12.81 | 1.45 |
| F27 | 1 | 0.831 0.601 0.372 | 7 | 7.793 | -0.793 | 13.06 | 1.46 |
| F28 | 1 | 0.566 0.907 0.950 | 7 | 7.810 | -0.810 | 14.67 | 1.52 |
| F29 | 1 | 0.912 0.669 0.140 | 7 | 7.843 | -0.843 | 13.96 | 1.49 |
| F30 | 1 | 0.334 0.603 0.887 | 7 | 7.835 | -0.835 | 13.06 | 1.46 |
| F31 | 1 | 0.780 0.531 0.626 | 7 | 7.802 | -0.802 | 13.46 | 1.48 |
| F32 | 1 | 0.477 0.744 0.419 | 7 | 7.819 | -0.819 | 13.27 | 1.47 |
| F33 | 1 | 0.839 0.197 0.003 | 7 | 7.863 | -0.863 | 14.58 | 1.52 |
| F34 | 1 | 0.468 0.420 0.757 | 7 | 7.827 | -0.827 | 13.64 | 1.48 |
| F35 | 1 | 0.932 0.327 0.518 | 7 | 7.793 | -0.793 | 14.14 | 1.50 |
| F36 | 1 | 0.547 0.574 0.258 | 7 | 7.855 | -0.855 | 14.54 | 1.51 |

For an error bar the charges were found again in r²SCAN with lighter settings: 500 eV, a 2×1×1 mesh, a grid of 100×160×180 points and no rVV10.

```
* Integrated atomic properties
# Integrable properties 1 to 4
# Id   cp   ncp   Name  Z   mult     Volume            Pop             Lap          electrons
  1    1    1      F    9   --   8.87759087E+01  9.84829217E+00  2.49356935E-01  7.82035391E+00
  2    2    2      F    9   --   9.20798938E+01  9.84101084E+00  2.14738488E-01  7.83265676E+00
  3    3    3      F    9   --   9.12757655E+01  9.79212497E+00  1.52675166E-01  7.82532136E+00
  4    4    4      F    9   --   9.42818884E+01  9.85976592E+00  2.66581897E-01  7.86134433E+00
  5    5    5      F    9   --   9.84275571E+01  9.86026200E+00 -7.12081214E-02  7.87143515E+00
  6    6    6      F    9   --   9.75437807E+01  9.89121306E+00  1.34774618E-01  7.87093062E+00
  7    7    7      F    9   --   9.49269253E+01  9.81528185E+00 -1.52439465E-01  7.82611292E+00
  8    8    8      F    9   --   9.45302775E+01  9.83550318E+00  1.26618847E-01  7.83359176E+00
  9    9    9      F    9   --   1.04195638E+02  9.85000429E+00 -5.35724553E-01  7.85869710E+00
  10   10   10     F    9   --   1.05314286E+02  9.85862190E+00  9.28931385E-01  7.86751271E+00
  11   11   11     F    9   --   1.04993414E+02  9.98387790E+00  8.98473722E+00  7.80136408E+00
  12   12   12     F    9   --   9.81781421E+01  1.02199330E+01  3.33752457E+00  7.85713846E+00
  13   13   13     F    9   --   9.04756927E+01  9.78023601E+00  3.57101623E-01  7.81654587E+00
  14   14   14     F    9   --   1.06957291E+02  9.92826792E+00  1.51632733E+00  7.82180238E+00
  15   15   15     F    9   --   1.03790156E+02  9.88089337E+00 -4.17019244E-01  7.82078273E+00
  16   16   16     F    9   --   9.09498618E+01  9.87539480E+00  3.76871532E-01  7.82231385E+00
  17   17   17     F    9   --   9.00623436E+01  9.88034061E+00 -2.55604520E-01  7.81863039E+00
  18   18   18     F    9   --   9.88274294E+01  9.76151769E+00 -1.17765914E+00  7.80957784E+00
  19   19   19     F    9   --   9.37768862E+01  9.76454115E+00 -9.88160156E-01  7.80792190E+00
  20   20   20     F    9   --   9.39899411E+01  9.77736177E+00  9.31598631E-01  7.81181471E+00
  21   21   21     F    9   --   9.63247506E+01  9.90849440E+00 -1.21233368E+00  7.86690749E+00
  22   22   22     F    9   --   9.75941123E+01  9.76204965E+00  1.36836797E+00  7.80830043E+00
  23   23   23     F    9   --   9.54983171E+01  9.78646480E+00 -2.35345016E+00  7.81898723E+00
  24   24   24     F    9   --   1.04636943E+02  9.77350890E+00  1.64575517E+00  7.82243834E+00
  25   25   25     F    9   --   9.18683430E+01  9.98950062E+00  4.61658699E-01  7.83646085E+00
  26   26   26     F    9   --   8.63797041E+01  1.01189405E+01  3.14466691E-01  7.79925188E+00
  27   27   27     F    9   --   8.81171070E+01  9.90983873E+00  2.73146789E-02  7.79385144E+00
  28   28   28     F    9   --   9.90365380E+01  9.81009063E+00 -1.98413434E-01  7.81034549E+00
  29   29   29     F    9   --   9.42228992E+01  9.90378006E+00  8.45587792E-02  7.84314273E+00
  30   30   30     F    9   --   8.80691602E+01  9.77895464E+00  3.07292530E-01  7.83473150E+00
  31   31   31     F    9   --   9.08227095E+01  9.85177861E+00  4.06190762E-01  7.80262461E+00
  32   32   32     F    9   --   8.95816319E+01  9.78252745E+00 -2.86277591E-01  7.81946048E+00
  33   33   33     F    9   --   9.83395779E+01  9.83095151E+00  1.08119268E+00  7.86259597E+00
  34   34   34     F    9   --   9.20142761E+01  9.89900869E+00  6.50953867E-01  7.82717708E+00
  35   35   35     F    9   --   9.55131122E+01  9.76439202E+00 -6.82717537E-01  7.79468882E+00
  36   36   36     F    9   --   9.80674718E+01  9.85003361E+00  2.45194646E+00  7.85523377E+00
  37   37   37     Mg   12  --   3.12248252E+01  1.01260179E+01  3.02084156E-01  2.84619296E-01
  38   38   38     Mg   12  --   3.06352700E+01  1.01418598E+01  8.91796439E-01  2.87430413E-01
  39   39   39     Mg   12  --   2.99023153E+01  1.02729043E+01  4.76221752E-01  2.95226369E-01
  40   40   40     Mg   12  --   3.15002847E+01  1.01466004E+01  1.75938367E+00  2.81721936E-01
  41   41   41     K    19  --   1.24084896E+02  2.19009188E+01  1.38631738E+00  8.11571469E+00
  42   42   42     K    19  --   1.16922946E+02  1.78345045E+01 -9.34000826E-01  8.12586152E+00
  43   43   43     K    19  --   1.23621533E+02  1.77364709E+01  4.78768142E-01  8.11253530E+00
  44   44   44     K    19  --   1.23109505E+02  2.04390692E+01  1.90469908E+00  8.11702264E+00
  45   45   45     K    19  --   1.22824993E+02  1.82613433E+01 -3.99900160E-01  8.10795452E+00
  46   46   46     K    19  --   1.18171329E+02  1.79143046E+01 -1.32755687E-01  8.10886175E+00
  47   47   47     K    19  --   1.18118293E+02  1.99090365E+01 -3.28621276E+00  8.11819745E+00
  48   48   48     K    19  --   1.17414209E+02  1.91146188E+01 -1.29726813E-01  8.11808755E+00
  49   49   49     K    19  --   1.15358944E+02  1.81618454E+01 -6.79711157E-01  8.11221433E+00
  50   50   50     K    19  --   1.15464672E+02  1.76706068E+01 -3.01633180E-01  8.11213620E+00
  51   51   51     K    19  --   1.18712792E+02  2.03045038E+01 -6.00601566E-01  8.11122984E+00
  52   52   52     K    19  --   1.16589720E+02  1.75915251E+01  8.50286402E-02  8.10918839E+00
  53   53   53     Zn   30  --   7.25800059E+01  2.87858714E+01 -4.96635883E+00  1.05353142E+01
  54   54   54     Zn   30  --   5.81255366E+01  2.73118274E+01 -8.42700576E-01  1.05068484E+01
  55   55   55     Zn   30  --   5.85553263E+01  2.75534800E+01  1.36906692E+00  1.05017411E+01
  56   56   56     Sn   50  --   1.35279671E+02  4.68140523E+01 -6.39592850E-01  1.23985542E+01
  57   57   57     Sn   50  --   1.40145467E+02  4.69999040E+01  3.36613411E-01  1.24193699E+01
  58   58   58     Sn   50  --   1.37766360E+02  4.66091962E+01  6.77590864E-01  1.24189006E+01
  59   59   59     Sn   50  --   1.38677197E+02  4.72772259E+01 -8.23690836E+00  1.24268757E+01
  60   60   60     Sn   50  --   1.39630363E+02  4.70715101E+01 -6.56399664E+00  1.24223464E+01
------------------------------------------------------------------------------------------------
  Sum                            5.87385618E+03  9.40973957E+02 -1.31672451E-11  4.74000000E+02
```

critic2 took 16.4 s, reading the grids included, with 16 threads (AMD EPYC).

Then they were found with those settings in the hybrid HSE06.

```
       N       E                     dE             d eps       ncg     rms          rms(c)
DAV:   1    -0.364109628119E+03   -0.36411E+03   -0.70066E+00  2000   0.343E+01    0.271E+00
DAV:   2    -0.364225873005E+03   -0.11624E+00   -0.85684E-01  2048   0.674E+00    0.297E+00
DAV:   3    -0.364236797183E+03   -0.10924E-01   -0.83239E-02  1784   0.240E+00    0.237E+00
DAV:   4    -0.364239082207E+03   -0.22850E-02   -0.16306E-02  1608   0.130E+00    0.186E+00
DAV:   5    -0.364239947632E+03   -0.86542E-03   -0.27973E-03   712   0.569E-01    0.139E+00
DAV:   6    -0.364240456405E+03   -0.50877E-03   -0.20510E-03   688   0.537E-01    0.105E+00
DAV:   7    -0.364240807321E+03   -0.35092E-03   -0.16099E-03   640   0.458E-01    0.790E-01
DAV:   8    -0.364241057149E+03   -0.24983E-03   -0.12751E-03   624   0.496E-01    0.596E-01
DAV:   9    -0.364241261712E+03   -0.20456E-03   -0.12708E-03   624   0.443E-01    0.448E-01
DAV:  10    -0.364241414546E+03   -0.15283E-03   -0.98594E-04   584   0.468E-01    0.338E-01
DAV:  11    -0.364241541588E+03   -0.12704E-03   -0.91651E-04   560   0.418E-01    0.254E-01
DAV:  12    -0.364241648753E+03   -0.10716E-03   -0.83219E-04   560   0.426E-01    0.192E-01
DAV:  13    -0.364241739801E+03   -0.91048E-04   -0.74601E-04   560   0.381E-01    0.145E-01
DAV:  14    -0.364241816893E+03   -0.77091E-04   -0.65762E-04   560   0.379E-01
   1 F= -.36424182E+03 E0= -.36424182E+03  d E =-.622606E-16
```

```
* Integrated atomic properties
# Integrable properties 1 to 4
# Id   cp   ncp   Name  Z   mult     Volume            Pop             Lap          electrons
  1    1    1      F    9   --   8.87812914E+01  9.85281157E+00  2.12170897E-01  7.82439904E+00
  2    2    2      F    9   --   9.21184742E+01  9.84562720E+00  2.37012830E-01  7.83658145E+00
  3    3    3      F    9   --   9.13069488E+01  9.79567209E+00 -1.02884095E-01  7.82835740E+00
  4    4    4      F    9   --   9.41671584E+01  9.86008196E+00  2.31039531E-01  7.86105049E+00
  5    5    5      F    9   --   9.83267770E+01  9.86179982E+00 -9.44248289E-02  7.87219573E+00
  6    6    6      F    9   --   9.74593334E+01  9.89275077E+00  1.13071981E-01  7.87165293E+00
  7    7    7      F    9   --   9.50507255E+01  9.82071936E+00 -1.42677197E-01  7.83105478E+00
  8    8    8      F    9   --   9.45839377E+01  9.84110763E+00  1.52416010E-01  7.83828848E+00
  9    9    9      F    9   --   1.04349671E+02  9.85797767E+00 -5.62527141E-01  7.86620977E+00
  10   10   10     F    9   --   1.05353258E+02  9.86327274E+00  8.84587614E-01  7.87179904E+00
  11   11   11     F    9   --   1.05206229E+02  9.99346582E+00  8.92514944E+00  7.81017621E+00
  12   12   12     F    9   --   9.82540335E+01  1.02261646E+01  3.47001433E+00  7.86310947E+00
  13   13   13     F    9   --   9.05659907E+01  9.78573678E+00  3.73446687E-01  7.82160137E+00
  14   14   14     F    9   --   1.07332181E+02  9.93928238E+00  1.48038465E+00  7.83273459E+00
  15   15   15     F    9   --   1.03989992E+02  9.89074913E+00 -4.39436922E-01  7.83046777E+00
  16   16   16     F    9   --   9.09744160E+01  9.87984499E+00  4.16711431E-01  7.82644096E+00
  17   17   17     F    9   --   9.02487377E+01  9.89037779E+00 -2.56778468E-01  7.82856455E+00
  18   18   18     F    9   --   9.93167791E+01  9.77295330E+00 -1.11773449E+00  7.82092659E+00
  19   19   19     F    9   --   9.41234083E+01  9.77564143E+00 -9.74416185E-01  7.81890496E+00
  20   20   20     F    9   --   9.42938329E+01  9.78802230E+00  9.16081847E-01  7.82219713E+00
  21   21   21     F    9   --   9.62168030E+01  9.90915013E+00 -1.20495709E+00  7.86695266E+00
  22   22   22     F    9   --   9.77386394E+01  9.77076903E+00  1.36840059E+00  7.81645467E+00
  23   23   23     F    9   --   9.57123991E+01  9.79652088E+00 -2.38659247E+00  7.82852252E+00
  24   24   24     F    9   --   1.04829251E+02  9.78337747E+00  1.64026439E+00  7.83206106E+00
  25   25   25     F    9   --   9.19185613E+01  9.99389522E+00  4.50889559E-01  7.84030671E+00
  26   26   26     F    9   --   8.65871571E+01  1.01277593E+01  3.08941371E-01  7.80756457E+00
  27   27   27     F    9   --   8.82682162E+01  9.91721470E+00  5.93714170E-02  7.80080229E+00
  28   28   28     F    9   --   9.92197225E+01  9.81891335E+00 -1.52087579E-01  7.81883547E+00
  29   29   29     F    9   --   9.43152561E+01  9.91011559E+00  1.31584173E-01  7.84934459E+00
  30   30   30     F    9   --   8.82199343E+01  9.78610055E+00  2.65072910E-01  7.84118527E+00
  31   31   31     F    9   --   9.10293292E+01  9.85999810E+00  4.05696237E-01  7.81013259E+00
  32   32   32     F    9   --   8.97700373E+01  9.79323118E+00 -2.10878528E-01  7.83011299E+00
  33   33   33     F    9   --   9.84071894E+01  9.83741768E+00  9.17993964E-01  7.86847284E+00
  34   34   34     F    9   --   9.20537265E+01  9.90346685E+00  7.06257220E-01  7.83103352E+00
  35   35   35     F    9   --   9.58020550E+01  9.77266598E+00 -8.78249191E-01  7.80252277E+00
  36   36   36     F    9   --   9.81357186E+01  9.85626618E+00  2.26437068E+00  7.86116779E+00
  37   37   37     Mg   12  --   3.12987078E+01  1.01296596E+01  3.18158496E-01  2.87786334E-01
  38   38   38     Mg   12  --   3.07078428E+01  1.01456641E+01  9.12250122E-01  2.90772778E-01
  39   39   39     Mg   12  --   2.99679250E+01  1.02767777E+01  4.94948733E-01  2.98711884E-01
  40   40   40     Mg   12  --   3.15810032E+01  1.01501464E+01  1.75812932E+00  2.84805610E-01
  41   41   41     K    19  --   1.24256320E+02  2.18960596E+01  1.19194103E+00  8.11152824E+00
  42   42   42     K    19  --   1.16989191E+02  1.78289724E+01 -1.28072647E+00  8.12111097E+00
  43   43   43     K    19  --   1.23837832E+02  1.77310286E+01  6.29695077E-01  8.10813641E+00
  44   44   44     K    19  --   1.23259870E+02  2.04341872E+01  1.39556967E+00  8.11291634E+00
  45   45   45     K    19  --   1.22993315E+02  1.82562467E+01 -3.14253327E-01  8.10364833E+00
  46   46   46     K    19  --   1.18322240E+02  1.79087697E+01 -3.43742206E-01  8.10400196E+00
  47   47   47     K    19  --   1.18183007E+02  1.99039712E+01 -3.23204814E+00  8.11381058E+00
  48   48   48     K    19  --   1.17476834E+02  1.91096237E+01 -1.23688112E-01  8.11366355E+00
  49   49   49     K    19  --   1.15475974E+02  1.81560561E+01 -6.92351413E-01  8.10708652E+00
  50   50   50     K    19  --   1.15568049E+02  1.76648616E+01 -3.13775984E-01  8.10683608E+00
  51   51   51     K    19  --   1.18845081E+02  2.02991521E+01 -6.64976830E-01  8.10629797E+00
  52   52   52     K    19  --   1.16736537E+02  1.75859839E+01  7.25889530E-02  8.10439498E+00
  53   53   53     Zn   30  --   7.12003827E+01  2.87647521E+01 -4.96879308E+00  1.05155212E+01
  54   54   54     Zn   30  --   5.74048462E+01  2.72929434E+01 -8.43901294E-01  1.04889837E+01
  55   55   55     Zn   30  --   5.78161592E+01  2.75344518E+01  1.38669689E+00  1.04837640E+01
  56   56   56     Sn   50  --   1.34345525E+02  4.67822067E+01 -3.47594712E-01  1.23678019E+01
  57   57   57     Sn   50  --   1.39460728E+02  4.69726842E+01  7.78713072E-01  1.23932265E+01
  58   58   58     Sn   50  --   1.37045065E+02  4.65819228E+01  5.49052685E-01  1.23929529E+01
  59   59   59     Sn   50  --   1.38043410E+02  4.72515799E+01 -7.88149914E+00  1.24021869E+01
  60   60   60     Sn   50  --   1.39013169E+02  4.70458488E+01 -5.88767893E+00  1.23978690E+01
------------------------------------------------------------------------------------------------
  Sum                            5.87385618E+03  9.40974472E+02 -1.02540199E-11  4.74000000E+02
```

The error bar is the root of the sum of the squares of the two changes in each element's mean. It covers the settings and the choice between these two functionals, and not the choice of how to divide space.

| Element | First run (e) | Lighter settings (e) | HSE06 (e) | ± |
| --- | --- | --- | --- | --- |
| K | +0.886 | +0.886 | +0.891 | 0.005 |
| Mg | +1.714 | +1.713 | +1.709 | 0.003 |
| Zn | +1.483 | +1.485 | +1.504 | 0.019 |
| Sn | +1.581 | +1.583 | +1.609 | 0.026 |
| F | -0.829 | -0.829 | -0.836 | 0.006 |

Hirshfeld's rule divides space otherwise. It shares the density at each point among the atoms in proportion to their free, neutral densities, and usually gives smaller charges. Here it was applied to the smooth valence density of the first run.

```
* Integrated atomic properties
# Integrable properties 1 to 4
# Id   cp   ncp   Name  Z   mult     Volume            Pop             Lap          electrons
  1    1    1      F    9   --   5.83345408E+01  9.18461081E+00 -2.48952794E+00  7.19697144E+00
  2    2    2      F    9   --   5.99203287E+01  9.23136291E+00 -2.37072143E+00  7.22741085E+00
  3    3    3      F    9   --   5.89614581E+01  9.21186052E+00 -2.39177761E+00  7.20856631E+00
  4    4    4      F    9   --   5.90848227E+01  9.29747846E+00 -2.53769562E+00  7.19721697E+00
  5    5    5      F    9   --   6.13039859E+01  9.21089518E+00 -2.50582243E+00  7.22522811E+00
  6    6    6      F    9   --   6.09193957E+01  9.32515766E+00 -2.52299742E+00  7.22399181E+00
  7    7    7      F    9   --   6.08942694E+01  9.22486092E+00 -2.35220605E+00  7.22619504E+00
  8    8    8      F    9   --   6.11889869E+01  9.21305117E+00 -2.33751777E+00  7.23894073E+00
  9    9    9      F    9   --   6.52346258E+01  9.24842634E+00 -2.31144796E+00  7.26008022E+00
  10   10   10     F    9   --   6.67184846E+01  9.28725003E+00 -2.17181068E+00  7.30257948E+00
  11   11   11     F    9   --   6.81708190E+01  9.28931429E+00 -1.97294312E+00  7.29286125E+00
  12   12   12     F    9   --   6.18898346E+01  9.24180167E+00 -2.41766928E+00  7.24019031E+00
  13   13   13     F    9   --   5.97947322E+01  9.22503496E+00 -2.43038423E+00  7.19714534E+00
  14   14   14     F    9   --   6.70001443E+01  9.26929675E+00 -2.17876288E+00  7.27075029E+00
  15   15   15     F    9   --   6.72251022E+01  9.28131553E+00 -2.10126973E+00  7.28845069E+00
  16   16   16     F    9   --   5.91425081E+01  9.19090040E+00 -2.48904934E+00  7.20071089E+00
  17   17   17     F    9   --   5.86499405E+01  9.21379230E+00 -2.45228438E+00  7.21663166E+00
  18   18   18     F    9   --   6.22197219E+01  9.22653785E+00 -2.36727435E+00  7.22201610E+00
  19   19   19     F    9   --   6.08214123E+01  9.21530939E+00 -2.37042441E+00  7.22035052E+00
  20   20   20     F    9   --   6.10676784E+01  9.23089223E+00 -2.27718911E+00  7.24179189E+00
  21   21   21     F    9   --   5.99813422E+01  9.21421258E+00 -2.53043381E+00  7.20744004E+00
  22   22   22     F    9   --   6.55511307E+01  9.28394873E+00 -2.00335528E+00  7.29839031E+00
  23   23   23     F    9   --   6.25710478E+01  9.23759952E+00 -2.20329112E+00  7.26276686E+00
  24   24   24     F    9   --   6.75440365E+01  9.28324005E+00 -2.09123981E+00  7.29159288E+00
  25   25   25     F    9   --   5.98085048E+01  9.25862868E+00 -2.37628821E+00  7.23256751E+00
  26   26   26     F    9   --   5.83247137E+01  9.37257139E+00 -2.34153939E+00  7.22259033E+00
  27   27   27     F    9   --   5.92850731E+01  9.20134257E+00 -2.31344865E+00  7.22101551E+00
  28   28   28     F    9   --   6.52553616E+01  9.33419854E+00 -2.13022430E+00  7.27647546E+00
  29   29   29     F    9   --   5.98153714E+01  9.20134886E+00 -2.46317731E+00  7.21863861E+00
  30   30   30     F    9   --   5.76702979E+01  9.22513322E+00 -2.44399923E+00  7.21733658E+00
  31   31   31     F    9   --   6.07276688E+01  9.26231852E+00 -2.19977934E+00  7.24952547E+00
  32   32   32     F    9   --   5.88558021E+01  9.22248270E+00 -2.40785028E+00  7.22861495E+00
  33   33   33     F    9   --   6.25256190E+01  9.24867860E+00 -2.35851673E+00  7.25905877E+00
  34   34   34     F    9   --   5.96978390E+01  9.21807745E+00 -2.36984608E+00  7.21854998E+00
  35   35   35     F    9   --   6.13238170E+01  9.25140809E+00 -2.19382248E+00  7.23601674E+00
  36   36   36     F    9   --   6.17338027E+01  9.23880981E+00 -2.42170456E+00  7.23723198E+00
  37   37   37     Mg   12  --   1.08292039E+02  1.17344695E+01  5.19084241E+00  1.76229197E+00
  38   38   38     Mg   12  --   1.08691464E+02  1.15712658E+01  5.19885805E+00  1.76785452E+00
  39   39   39     Mg   12  --   1.04183917E+02  1.15793019E+01  5.16916152E+00  1.78518209E+00
  40   40   40     Mg   12  --   1.08838606E+02  1.16715497E+01  5.13422144E+00  1.74541597E+00
  41   41   41     K    19  --   1.70395978E+02  1.84209502E+01  2.43968060E+00  8.69992591E+00
  42   42   42     K    19  --   1.62040753E+02  1.84884493E+01  2.50290459E+00  8.71365443E+00
  43   43   43     K    19  --   1.70755962E+02  1.87552931E+01  2.58550880E+00  8.69885698E+00
  44   44   44     K    19  --   1.69288234E+02  1.86397330E+01  2.46090869E+00  8.70212404E+00
  45   45   45     K    19  --   1.64584422E+02  1.88304637E+01  2.54192040E+00  8.67748172E+00
  46   46   46     K    19  --   1.55817372E+02  1.91076283E+01  2.75391538E+00  8.69958061E+00
  47   47   47     K    19  --   1.65710289E+02  1.83644228E+01  2.64992669E+00  8.74017774E+00
  48   48   48     K    19  --   1.65654094E+02  1.95187099E+01  2.64615140E+00  8.72766363E+00
  49   49   49     K    19  --   1.53481822E+02  1.84692995E+01  2.75302399E+00  8.69450531E+00
  50   50   50     K    19  --   1.52043823E+02  1.83221321E+01  2.70052821E+00  8.67819979E+00
  51   51   51     K    19  --   1.61269250E+02  1.83430752E+01  2.72274663E+00  8.69810674E+00
  52   52   52     K    19  --   1.56004743E+02  1.83656242E+01  2.83840259E+00  8.71871126E+00
  53   53   53     Zn   30  --   1.20028640E+02  2.84427150E+01  3.21652784E+00  1.14900035E+01
  54   54   54     Zn   30  --   1.05461818E+02  2.86979804E+01  3.49502831E+00  1.15192007E+01
  55   55   55     Zn   30  --   1.07705033E+02  3.01606899E+01  3.50205294E+00  1.15099861E+01
  56   56   56     Sn   50  --   1.87577696E+02  4.79337378E+01  4.22900269E+00  1.34246194E+01
  57   57   57     Sn   50  --   1.89349636E+02  4.93024058E+01  4.23106626E+00  1.34692782E+01
  58   58   58     Sn   50  --   1.90582180E+02  4.85518050E+01  4.30840425E+00  1.34971063E+01
  59   59   59     Sn   50  --   1.88082195E+02  4.78837557E+01  4.28839262E+00  1.35015096E+01
  60   60   60     Sn   50  --   1.88802001E+02  4.79038984E+01  4.33811606E+00  1.35026728E+01
------------------------------------------------------------------------------------------------
  Sum                            5.87385618E+03  9.31932505E+02 -1.13043797E-10  4.74000001E+02
```

critic2 took 38.7 s, reading the grids included, with 16 threads (AMD EPYC).

| Element | Valence | Mean N | Hirshfeld charge (e) | Bader charge (e) |
| --- | --- | --- | --- | --- |
| K | 9 | 8.704 | +0.296 | +0.886 |
| Mg | 2 | 1.765 | +0.235 | +1.714 |
| Zn | 12 | 11.506 | +0.494 | +1.483 |
| Sn | 14 | 13.479 | +0.521 | +1.581 |
| F | 7 | 7.238 | -0.238 | -0.829 |

The nominal charges are oxidation states that were assumed with the composition, and not calculated, so they need not be this structure's. Against them the mean Bader charges are K +0.89 for +1 (89%), Mg +1.71 for +2 (86%), Zn +1.48 for +2 (74%), Sn +1.58 for +2 (79%) and F -0.83 for -1 (83%).

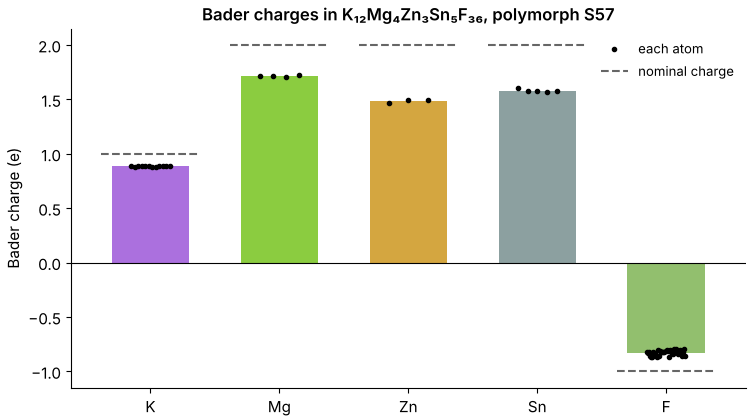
The Bader charge of each atom (dots) and each element's mean (bars), with the assumed nominal charges (dashed).

Neighbours are pairs with no third atom in the sphere that they span, and within 1.2 times either atom's nearest distance, with each distance scaled by the two covalent radii. A contact with under a fifth of the density of the densest one between the same elements is left out, as is one whose line dips twice. Along each pair's straight line the density of all electrons was interpolated, and its least value found. That lies close to the bond critical point of an unbent bond. It is low where closed shells touch, and higher where electrons are shared. Its place divides the distance into two radii.

| Pair | Distance (Å) | In the cell | Least density (e/Å³) | First radius (Å) | Second radius (Å) |
| --- | --- | --- | --- | --- | --- |
| Zn1–F11 | 1.919 | 1 | 0.608 | 0.94 | 0.98 |
| Zn2–F22 | 1.937 | 1 | 0.581 | 0.95 | 0.99 |
| Zn1–F3 | 1.951 | 1 | 0.542 | 0.96 | 1.00 |
| Zn3–F23 | 1.983 | 1 | 0.510 | 0.97 | 1.01 |
| Zn1–F35 | 1.995 | 1 | 0.491 | 0.98 | 1.02 |
| Zn2–F34 | 2.000 | 1 | 0.483 | 0.98 | 1.02 |
| Zn1–F20 | 2.002 | 1 | 0.482 | 0.98 | 1.02 |
| Zn1–F7 | 2.006 | 1 | 0.481 | 0.98 | 1.02 |
| Zn3–F2 | 2.039 | 1 | 0.439 | 1.00 | 1.04 |
| Zn3–F31 | 2.052 | 1 | 0.426 | 1.01 | 1.05 |
| Zn3–F8 | 2.052 | 1 | 0.429 | 1.01 | 1.05 |
| Zn2–F25 | 2.071 | 1 | 0.407 | 1.01 | 1.06 |
| Zn2–F30 | 2.072 | 1 | 0.405 | 1.02 | 1.06 |
| Zn3–F35 | 2.078 | 1 | 0.396 | 1.02 | 1.06 |
| Zn3–F27 | 2.079 | 1 | 0.393 | 1.04 | 1.04 |
| Zn2–F31 | 2.084 | 1 | 0.394 | 1.02 | 1.06 |
| Zn2–F26 | 2.105 | 1 | 0.369 | 1.05 | 1.05 |
| Sn2–F28 | 2.085 | 1 | 0.568 | 1.08 | 1.00 |
| Sn3–F14 | 2.110 | 1 | 0.536 | 1.10 | 1.01 |
| Sn4–F15 | 2.112 | 1 | 0.534 | 1.10 | 1.01 |
| Sn5–F24 | 2.118 | 1 | 0.528 | 1.10 | 1.02 |
| Sn2–F1 | 2.148 | 1 | 0.474 | 1.10 | 1.05 |
| Sn1–F13 | 2.153 | 1 | 0.481 | 1.10 | 1.05 |
| Sn1–F18 | 2.160 | 1 | 0.471 | 1.10 | 1.06 |
| Sn4–F16 | 2.160 | 1 | 0.460 | 1.10 | 1.06 |
| Sn5–F27 | 2.172 | 1 | 0.445 | 1.11 | 1.06 |
| Sn3–F26 | 2.176 | 1 | 0.445 | 1.11 | 1.07 |
| Sn4–F17 | 2.196 | 1 | 0.427 | 1.14 | 1.05 |
| Sn5–F32 | 2.211 | 1 | 0.414 | 1.15 | 1.06 |
| Sn2–F17 | 2.213 | 1 | 0.409 | 1.15 | 1.06 |
| Sn3–F19 | 2.217 | 1 | 0.416 | 1.15 | 1.06 |
| Sn1–F19 | 2.222 | 1 | 0.410 | 1.13 | 1.09 |
| Sn3–F32 | 2.228 | 1 | 0.400 | 1.16 | 1.07 |
| Sn5–F29 | 2.232 | 1 | 0.397 | 1.16 | 1.07 |
| Sn4–F20 | 2.292 | 1 | 0.348 | 1.19 | 1.10 |
| Sn2–F18 | 2.337 | 1 | 0.319 | 1.22 | 1.12 |
| Sn5–F36 | 2.338 | 1 | 0.319 | 1.22 | 1.12 |
| Sn4–F12 | 2.364 | 1 | 0.303 | 1.23 | 1.13 |
| Sn1–F9 | 2.427 | 1 | 0.275 | 1.26 | 1.16 |
| Mg3–F4 | 1.913 | 1 | 0.351 | 0.86 | 1.05 |
| Mg2–F4 | 1.921 | 1 | 0.342 | 0.86 | 1.06 |
| Mg1–F10 | 1.928 | 1 | 0.351 | 0.85 | 1.08 |
| Mg2–F3 | 1.931 | 1 | 0.328 | 0.87 | 1.06 |
| Mg4–F33 | 1.952 | 1 | 0.321 | 0.86 | 1.09 |
| Mg3–F29 | 1.954 | 1 | 0.309 | 0.86 | 1.09 |
| Mg3–F13 | 1.958 | 1 | 0.315 | 0.86 | 1.10 |
| Mg4–F21 | 1.962 | 1 | 0.306 | 0.86 | 1.10 |
| Mg2–F36 | 1.964 | 1 | 0.304 | 0.86 | 1.10 |
| Mg3–F21 | 1.967 | 1 | 0.301 | 0.87 | 1.10 |
| Mg2–F12 | 1.969 | 1 | 0.300 | 0.87 | 1.10 |
| Mg1–F34 | 1.978 | 1 | 0.289 | 0.87 | 1.11 |
| Mg3–F9 | 1.983 | 1 | 0.298 | 0.87 | 1.11 |
| Mg1–F2 | 1.988 | 1 | 0.281 | 0.87 | 1.11 |
| Mg4–F25 | 1.994 | 1 | 0.278 | 0.88 | 1.12 |
| Mg1–F1 | 2.009 | 1 | 0.260 | 0.88 | 1.13 |
| Mg3–F30 | 2.021 | 1 | 0.257 | 0.89 | 1.13 |
| Mg4–F5 | 2.025 | 1 | 0.258 | 0.89 | 1.13 |
| Mg1–F6 | 2.036 | 1 | 0.250 | 0.90 | 1.14 |
| Mg2–F5 | 2.039 | 1 | 0.246 | 0.90 | 1.14 |
| Mg4–F6 | 2.046 | 1 | 0.243 | 0.90 | 1.15 |
| Mg1–F7 | 2.049 | 1 | 0.234 | 0.90 | 1.15 |
| Mg4–F16 | 2.053 | 1 | 0.229 | 0.90 | 1.15 |
| Mg2–F8 | 2.072 | 1 | 0.222 | 0.91 | 1.16 |
| Sn3–Sn4 | 3.427 | 1 | 0.116 | 1.71 | 1.71 |
| K2–F28 | 2.552 | 1 | 0.147 | 1.33 | 1.22 |
| K8–F28 | 2.565 | 1 | 0.143 | 1.33 | 1.23 |
| K2–F15 | 2.582 | 1 | 0.138 | 1.34 | 1.24 |
| K4–F24 | 2.597 | 1 | 0.133 | 1.35 | 1.25 |
| K7–F24 | 2.598 | 1 | 0.133 | 1.35 | 1.25 |
| K12–F32 | 2.614 | 1 | 0.124 | 1.36 | 1.25 |
| K1–F15 | 2.623 | 1 | 0.125 | 1.36 | 1.26 |
| K8–F19 | 2.628 | 1 | 0.119 | 1.37 | 1.26 |
| K10–F17 | 2.637 | 1 | 0.118 | 1.37 | 1.27 |
| K5–F28 | 2.639 | 1 | 0.116 | 1.37 | 1.27 |
| K7–F22 | 2.643 | 1 | 0.123 | 1.37 | 1.27 |
| K7–F32 | 2.643 | 1 | 0.117 | 1.37 | 1.27 |
| K8–F22 | 2.647 | 1 | 0.116 | 1.38 | 1.27 |
| K8–F10 | 2.649 | 1 | 0.121 | 1.38 | 1.27 |
| K3–F14 | 2.650 | 1 | 0.114 | 1.38 | 1.27 |
| K8–F11 | 2.660 | 1 | 0.117 | 1.38 | 1.28 |
| K7–F14 | 2.661 | 1 | 0.114 | 1.38 | 1.28 |
| K4–F15 | 2.671 | 1 | 0.108 | 1.39 | 1.28 |
| K1–F24 | 2.678 | 1 | 0.106 | 1.39 | 1.29 |
| K11–F18 | 2.686 | 1 | 0.103 | 1.40 | 1.29 |
| K9–F27 | 2.690 | 1 | 0.106 | 1.40 | 1.29 |
| K9–F29 | 2.694 | 1 | 0.105 | 1.40 | 1.29 |
| K2–F10 | 2.697 | 1 | 0.109 | 1.40 | 1.29 |
| K2–F33 | 2.701 | 1 | 0.108 | 1.40 | 1.30 |
| K9–F20 | 2.714 | 1 | 0.101 | 1.41 | 1.30 |
| K2–F17 | 2.715 | 1 | 0.099 | 1.41 | 1.30 |
| K7–F23 | 2.723 | 1 | 0.101 | 1.42 | 1.31 |
| K9–F16 | 2.725 | 1 | 0.098 | 1.42 | 1.31 |
| K4–F29 | 2.728 | 1 | 0.099 | 1.42 | 1.31 |
| K5–F22 | 2.735 | 1 | 0.097 | 1.42 | 1.31 |
| K10–F30 | 2.736 | 1 | 0.096 | 1.42 | 1.31 |
| K11–F35 | 2.740 | 1 | 0.095 | 1.42 | 1.32 |
| K3–F35 | 2.743 | 1 | 0.094 | 1.43 | 1.32 |
| K7–F11 | 2.744 | 1 | 0.091 | 1.43 | 1.32 |
| K2–F6 | 2.747 | 1 | 0.096 | 1.43 | 1.32 |
| K6–F22 | 2.747 | 1 | 0.095 | 1.43 | 1.32 |
| K4–F36 | 2.750 | 1 | 0.096 | 1.43 | 1.32 |
| K12–F31 | 2.767 | 1 | 0.089 | 1.44 | 1.33 |
| K9–F8 | 2.768 | 1 | 0.090 | 1.44 | 1.33 |
| K6–F26 | 2.769 | 1 | 0.088 | 1.44 | 1.33 |
| K11–F25 | 2.769 | 1 | 0.090 | 1.44 | 1.33 |
| K3–F11 | 2.771 | 1 | 0.091 | 1.44 | 1.33 |
| K12–F3 | 2.772 | 1 | 0.088 | 1.44 | 1.33 |
| K3–F10 | 2.773 | 1 | 0.091 | 1.41 | 1.36 |
| K8–F18 | 2.775 | 1 | 0.086 | 1.44 | 1.33 |
| K11–F31 | 2.780 | 1 | 0.087 | 1.45 | 1.33 |
| K10–F4 | 2.781 | 1 | 0.087 | 1.45 | 1.33 |
| K9–F5 | 2.786 | 1 | 0.087 | 1.45 | 1.34 |
| K12–F2 | 2.789 | 1 | 0.086 | 1.45 | 1.34 |
| K2–F9 | 2.797 | 1 | 0.083 | 1.45 | 1.34 |
| K1–F20 | 2.799 | 1 | 0.084 | 1.46 | 1.34 |
| K6–F13 | 2.799 | 1 | 0.082 | 1.46 | 1.34 |
| K6–F25 | 2.800 | 1 | 0.084 | 1.46 | 1.34 |
| K7–F31 | 2.800 | 1 | 0.083 | 1.46 | 1.34 |
| K1–F12 | 2.801 | 1 | 0.086 | 1.46 | 1.34 |
| K5–F25 | 2.809 | 1 | 0.082 | 1.46 | 1.35 |
| K3–F8 | 2.810 | 1 | 0.082 | 1.46 | 1.35 |
| K12–F7 | 2.810 | 1 | 0.083 | 1.46 | 1.35 |
| K10–F6 | 2.813 | 1 | 0.081 | 1.46 | 1.35 |
| K6–F2 | 2.817 | 1 | 0.080 | 1.46 | 1.35 |
| K11–F10 | 2.818 | 1 | 0.081 | 1.44 | 1.38 |
| K10–F34 | 2.820 | 1 | 0.080 | 1.47 | 1.35 |
| K11–F1 | 2.824 | 1 | 0.077 | 1.47 | 1.36 |
| K1–F11 | 2.825 | 1 | 0.079 | 1.44 | 1.38 |
| K10–F25 | 2.827 | 1 | 0.079 | 1.47 | 1.36 |
| K5–F9 | 2.831 | 1 | 0.078 | 1.44 | 1.39 |
| K12–F34 | 2.836 | 1 | 0.077 | 1.47 | 1.36 |
| K10–F33 | 2.837 | 1 | 0.077 | 1.45 | 1.39 |
| K10–F1 | 2.837 | 1 | 0.075 | 1.48 | 1.36 |
| K11–F33 | 2.841 | 1 | 0.077 | 1.45 | 1.39 |
| K9–F21 | 2.844 | 1 | 0.076 | 1.45 | 1.39 |
| K10–F5 | 2.847 | 1 | 0.076 | 1.45 | 1.40 |
| K5–F30 | 2.848 | 1 | 0.075 | 1.45 | 1.40 |
| K4–F9 | 2.850 | 1 | 0.073 | 1.48 | 1.37 |
| K3–F2 | 2.851 | 1 | 0.075 | 1.45 | 1.40 |
| K6–F6 | 2.853 | 1 | 0.074 | 1.46 | 1.40 |
| K8–F7 | 2.854 | 1 | 0.074 | 1.48 | 1.37 |
| K10–F12 | 2.855 | 1 | 0.074 | 1.48 | 1.37 |
| K3–F7 | 2.860 | 1 | 0.074 | 1.46 | 1.40 |
| K12–F23 | 2.863 | 1 | 0.072 | 1.46 | 1.40 |
| K12–F26 | 2.869 | 1 | 0.070 | 1.49 | 1.38 |
| K11–F7 | 2.870 | 1 | 0.070 | 1.49 | 1.38 |
| K11–F6 | 2.871 | 1 | 0.072 | 1.46 | 1.41 |
| K9–F3 | 2.872 | 1 | 0.070 | 1.49 | 1.38 |
| K11–F2 | 2.873 | 1 | 0.071 | 1.47 | 1.41 |
| K4–F8 | 2.874 | 1 | 0.071 | 1.47 | 1.41 |
| K1–F5 | 2.880 | 1 | 0.070 | 1.47 | 1.41 |
| K11–F34 | 2.882 | 1 | 0.069 | 1.47 | 1.41 |
| K5–F21 | 2.884 | 1 | 0.070 | 1.47 | 1.41 |
| K12–F8 | 2.890 | 1 | 0.068 | 1.47 | 1.42 |
| K6–F30 | 2.896 | 1 | 0.067 | 1.48 | 1.42 |
| K6–F23 | 2.897 | 1 | 0.067 | 1.48 | 1.42 |
| K4–F23 | 2.899 | 1 | 0.067 | 1.48 | 1.42 |
| K6–F21 | 2.900 | 1 | 0.067 | 1.48 | 1.42 |
| K6–F31 | 2.901 | 1 | 0.067 | 1.48 | 1.42 |
| K1–F16 | 2.905 | 1 | 0.066 | 1.48 | 1.42 |
| K4–F4 | 2.905 | 1 | 0.066 | 1.48 | 1.42 |
| K12–F36 | 2.905 | 1 | 0.066 | 1.48 | 1.42 |
| K1–F33 | 2.914 | 1 | 0.065 | 1.49 | 1.43 |
| K10–F21 | 2.916 | 1 | 0.065 | 1.49 | 1.43 |
| K6–F19 | 2.927 | 1 | 0.061 | 1.52 | 1.40 |
| K3–F3 | 2.928 | 1 | 0.063 | 1.49 | 1.43 |
| K5–F13 | 2.930 | 1 | 0.057 | 1.52 | 1.41 |
| K5–F5 | 2.935 | 1 | 0.062 | 1.50 | 1.44 |
| K9–F12 | 2.939 | 1 | 0.061 | 1.50 | 1.44 |
| K12–F27 | 2.939 | 1 | 0.059 | 1.50 | 1.44 |
| K3–F20 | 2.940 | 1 | 0.061 | 1.50 | 1.44 |
| K9–F4 | 2.951 | 1 | 0.060 | 1.51 | 1.45 |
| K6–F34 | 2.953 | 1 | 0.059 | 1.51 | 1.45 |
| K3–F12 | 2.967 | 1 | 0.059 | 1.51 | 1.45 |
| K9–F36 | 2.981 | 1 | 0.055 | 1.52 | 1.46 |
| K1–F3 | 2.984 | 1 | 0.056 | 1.52 | 1.46 |
| K4–F27 | 2.993 | 1 | 0.054 | 1.53 | 1.47 |
| K5–F4 | 2.995 | 1 | 0.054 | 1.53 | 1.47 |
| K9–F35 | 3.000 | 1 | 0.053 | 1.53 | 1.47 |
| K5–F29 | 3.009 | 1 | 0.053 | 1.53 | 1.47 |
| K10–F16 | 3.027 | 1 | 0.049 | 1.54 | 1.48 |
| K5–F36 | 3.029 | 1 | 0.051 | 1.54 | 1.48 |
| K12–F35 | 3.063 | 1 | 0.046 | 1.56 | 1.50 |
| K2–F1 | 3.074 | 1 | 0.046 | 1.57 | 1.51 |
| K8–F1 | 3.089 | 1 | 0.044 | 1.58 | 1.51 |
| K2–F16 | 3.097 | 1 | 0.043 | 1.58 | 1.52 |
| K7–F19 | 3.115 | 1 | 0.041 | 1.59 | 1.53 |
| K8–F14 | 3.149 | 1 | 0.037 | 1.61 | 1.54 |
| K7–F26 | 3.150 | 1 | 0.039 | 1.61 | 1.54 |
| K7–F27 | 3.191 | 1 | 0.036 | 1.63 | 1.56 |
| K2–Sn2 | 3.479 | 1 | 0.053 | 1.60 | 1.88 |
| K7–Sn3 | 3.482 | 1 | 0.050 | 1.60 | 1.88 |
| K1–Sn4 | 3.549 | 1 | 0.046 | 1.63 | 1.92 |
| K2–Sn1 | 3.549 | 1 | 0.040 | 1.63 | 1.92 |
| K4–Sn5 | 3.552 | 1 | 0.046 | 1.63 | 1.92 |
| K8–Sn1 | 3.587 | 1 | 0.046 | 1.61 | 1.97 |
| K5–Sn5 | 3.643 | 1 | 0.037 | 1.68 | 1.97 |
| K3–Sn4 | 3.644 | 1 | 0.037 | 1.64 | 2.00 |
| K4–Sn3 | 3.712 | 1 | 0.033 | 1.67 | 2.04 |
| K1–Sn2 | 3.788 | 1 | 0.029 | 1.70 | 2.08 |
| K3–Zn1 | 3.362 | 1 | 0.044 | 1.65 | 1.71 |
| K1–Zn1 | 3.414 | 1 | 0.041 | 1.64 | 1.78 |
| K3–Zn3 | 3.427 | 1 | 0.041 | 1.64 | 1.78 |
| K11–Zn2 | 3.433 | 1 | 0.040 | 1.65 | 1.79 |
| K12–Zn2 | 3.463 | 1 | 0.038 | 1.66 | 1.80 |
| K7–K8 | 3.336 | 1 | 0.029 | 1.67 | 1.67 |
| K3–K8 | 3.599 | 1 | 0.020 | 1.80 | 1.80 |
| K6–K7 | 3.736 | 1 | 0.017 | 1.87 | 1.87 |
| K11–K2 | 3.739 | 1 | 0.018 | 1.87 | 1.87 |
| K11–K6 | 3.899 | 1 | 0.015 | 1.95 | 1.95 |
| K12–K3 | 3.966 | 1 | 0.015 | 1.98 | 1.98 |

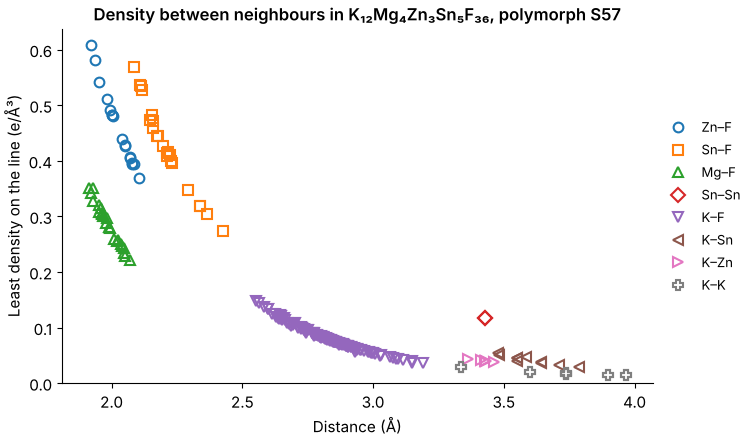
The least electron density on the straight line between each pair of neighbours, against their distance.

This is the density in e/Å³ along the densest contact of each pair of elements, against the share of the way from the first atom to the second.

| Share | Zn–F, 1.92 Å | Sn–F, 2.08 Å | Mg–F, 1.93 Å | Sn–Sn, 3.43 Å | K–F, 2.55 Å | K–Sn, 3.48 Å | K–Zn, 3.36 Å | K–K, 3.34 Å |
| --- | --- | --- | --- | --- | --- | --- | --- | --- |
| 0.15 | 45.4 | 31.6 | 19.6 | 11.3 | 5.36 | 3.62 | 3.78 | 3.83 |
| 0.20 | 22 | 20.6 | 8.6 | 3.24 | 3.73 | 1.94 | 2.13 | 2.19 |
| 0.25 | 9.43 | 10.9 | 3.58 | 1.08 | 2.45 | 0.849 | 0.971 | 1.01 |
| 0.30 | 4.03 | 5.06 | 1.51 | 0.489 | 1.4 | 0.347 | 0.407 | 0.43 |
| 0.35 | 1.86 | 2.35 | 0.695 | 0.275 | 0.741 | 0.145 | 0.17 | 0.178 |
| 0.40 | 0.997 | 1.19 | 0.407 | 0.176 | 0.388 | 0.072 | 0.079 | 0.0771 |
| 0.45 | 0.675 | 0.726 | 0.352 | 0.131 | 0.216 | 0.0534 | 0.0486 | 0.039 |
| 0.50 | 0.609 | 0.576 | 0.422 | 0.116 | 0.152 | 0.0621 | 0.0446 | 0.0295 |
| 0.55 | 0.708 | 0.602 | 0.597 | 0.131 | 0.16 | 0.0926 | 0.0549 | 0.0391 |
| 0.60 | 0.98 | 0.779 | 0.918 | 0.177 | 0.238 | 0.15 | 0.0789 | 0.0773 |
| 0.65 | 1.5 | 1.17 | 1.47 | 0.276 | 0.42 | 0.255 | 0.128 | 0.178 |
| 0.70 | 2.4 | 1.9 | 2.4 | 0.491 | 0.814 | 0.468 | 0.246 | 0.43 |
| 0.75 | 3.91 | 3.19 | 3.96 | 1.09 | 1.65 | 1.03 | 0.583 | 1.01 |
| 0.80 | 6.3 | 5.41 | 6.44 | 3.24 | 3.35 | 3.03 | 1.84 | 2.19 |
| 0.85 | 9.62 | 8.75 | 9.88 | 11.3 | 6.62 | 10.7 | 7.53 | 3.83 |

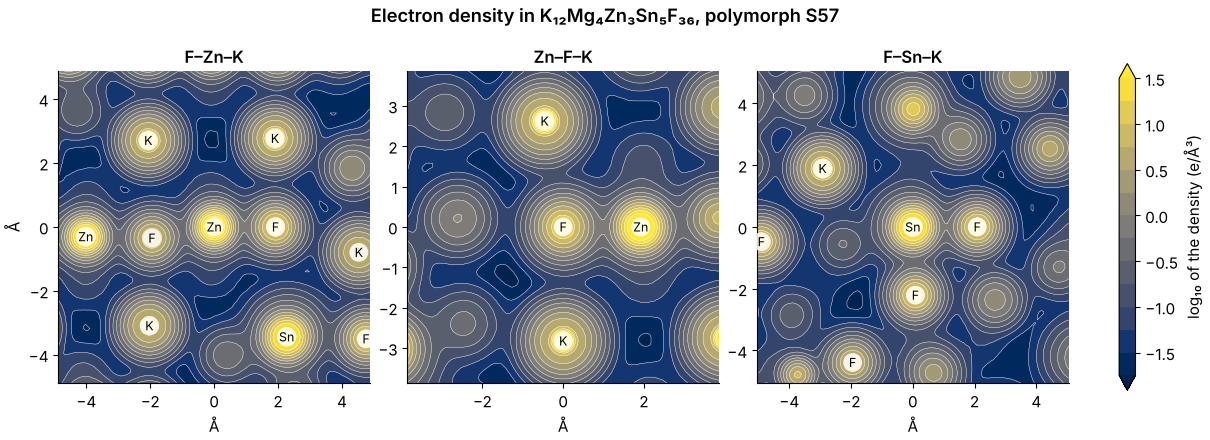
The density of all electrons in planes through F–Zn–K, Zn–F–K and F–Sn–K, with contours a quarter of a decade apart. Atoms within 0.35 Å of a plane are labelled.

The electron localisation function, ELF, is near 1 where electrons pair, 0.5 in a uniform gas, and near 0 between closed shells. It was found from the smooth valence orbitals on a grid of 42×70×80 points, so it is only qualitative near a nucleus, and means nothing inside the cores. These are its values along the same lines.

| Share | Zn–F | Sn–F | Mg–F | Sn–Sn | K–F | K–Sn | K–Zn | K–K |
| --- | --- | --- | --- | --- | --- | --- | --- | --- |
| 0.25 | 0.03 | 0.04 | 0.04 | 0.39 | 0.87 | 0.83 | 0.84 | 0.85 |
| 0.30 | 0.07 | 0.11 | 0.12 | 0.43 | 0.86 | 0.67 | 0.71 | 0.76 |
| 0.35 | 0.12 | 0.18 | 0.26 | 0.45 | 0.78 | 0.26 | 0.33 | 0.50 |
| 0.40 | 0.14 | 0.22 | 0.42 | 0.45 | 0.50 | 0.04 | 0.06 | 0.14 |
| 0.45 | 0.14 | 0.20 | 0.55 | 0.32 | 0.15 | 0.03 | 0.01 | 0.01 |
| 0.50 | 0.18 | 0.19 | 0.65 | 0.23 | 0.04 | 0.08 | 0.01 | 0.01 |
| 0.55 | 0.34 | 0.27 | 0.73 | 0.32 | 0.06 | 0.35 | 0.03 | 0.02 |
| 0.60 | 0.57 | 0.47 | 0.79 | 0.45 | 0.24 | 0.56 | 0.05 | 0.14 |
| 0.65 | 0.75 | 0.69 | 0.83 | 0.45 | 0.57 | 0.53 | 0.07 | 0.49 |
| 0.70 | 0.81 | 0.79 | 0.84 | 0.44 | 0.77 | 0.48 | 0.11 | 0.76 |
| 0.75 | 0.80 | 0.81 | 0.82 | 0.39 | 0.83 | 0.42 | 0.16 | 0.85 |

| Pair | Mean ELF where the density is least |
| --- | --- |
| Zn–F | 0.11 |
| Sn–F | 0.15 |
| Mg–F | 0.47 |
| Sn–Sn | 0.23 |
| K–F | 0.02 |
| K–Sn | 0.02 |
| K–Zn | 0.01 |
| K–K | 0.00 |

Only the outer shell of Mg counts in this ELF, which raises it beside that element even where a bond is ionic. A high value there doesn't show covalent bonding.

Its maxima above 0.6 that lie over 0.45 Å from every nucleus mark bonding pairs, lone pairs, or the closed outer shell of an anion or a cation. One this close to a heavy atom can lie inside its core. In a void with almost no density the function is unreliable. Those over 0.5 Å beyond the nearest atom's covalent radius aren't listed. This is the highest beside each site.

| Nearest site | ELF | Fractional position | Distance (Å) | Next nearest | Its distance (Å) |
| --- | --- | --- | --- | --- | --- |
| K5 | 0.88 | 0.571 0.700 0.950 | 0.68 | F22 | 2.28 |
| K1 | 0.88 | 0.857 0.071 0.288 | 0.68 | F15 | 2.20 |
| K2 | 0.88 | 0.262 0.000 0.025 | 0.67 | F15 | 2.17 |
| K7 | 0.88 | 0.667 0.843 0.488 | 0.66 | F24 | 2.24 |
| K4 | 0.88 | 0.119 0.771 0.212 | 0.65 | F15 | 2.33 |
| K8 | 0.88 | 0.690 0.914 0.762 | 0.66 | F28 | 2.28 |
| K3 | 0.88 | 0.238 0.186 0.538 | 0.68 | F35 | 2.27 |
| K11 | 0.88 | 0.905 0.243 0.712 | 0.68 | F35 | 2.25 |
| K6 | 0.88 | 0.976 0.586 0.800 | 0.67 | F22 | 2.33 |
| K12 | 0.88 | 0.500 0.529 0.550 | 0.68 | F26 | 2.26 |
| K10 | 0.88 | 0.500 0.300 0.038 | 0.67 | F17 | 2.25 |
| K9 | 0.88 | 0.881 0.457 0.238 | 0.69 | F36 | 2.34 |
| Sn4 | 0.87 | 0.452 0.029 0.350 | 1.54 | F14 | 2.51 |
| Sn5 | 0.86 | 0.476 0.814 0.162 | 1.59 | F28 | 2.51 |
| Sn3 | 0.85 | 0.048 0.914 0.412 | 1.51 | F15 | 2.43 |
| F13 | 0.85 | 0.905 0.757 0.862 | 0.56 | F19 | 2.36 |
| Sn2 | 0.85 | 0.905 0.943 0.075 | 1.49 | F9 | 2.52 |
| F17 | 0.85 | 0.452 0.143 0.062 | 0.55 | K10 | 2.13 |
| F19 | 0.85 | 0.929 0.886 0.662 | 0.55 | K8 | 2.13 |
| F32 | 0.85 | 0.524 0.700 0.450 | 0.57 | K12 | 2.21 |
| F26 | 0.85 | 0.286 0.671 0.662 | 0.54 | K6 | 2.24 |
| F18 | 0.85 | 0.952 0.057 0.812 | 0.53 | K11 | 2.24 |
| F27 | 0.85 | 0.833 0.557 0.362 | 0.53 | Zn3 | 2.14 |
| F35 | 0.85 | 0.905 0.329 0.562 | 0.54 | Zn3 | 2.10 |
| F15 | 0.85 | 0.143 0.929 0.238 | 0.56 | K4 | 2.20 |
| F28 | 0.85 | 0.595 0.857 0.975 | 0.54 | K5 | 2.17 |
| F11 | 0.85 | 0.786 0.014 0.488 | 0.56 | Zn1 | 2.17 |
| F16 | 0.85 | 0.071 0.271 0.162 | 0.57 | Mg4 | 2.10 |
| F20 | 0.85 | 0.024 0.214 0.350 | 0.56 | K9 | 2.16 |
| F14 | 0.85 | 0.357 0.986 0.525 | 0.56 | K3 | 2.23 |
| F1 | 0.85 | 0.571 0.200 0.888 | 0.55 | Mg1 | 2.12 |
| F22 | 0.85 | 0.690 0.700 0.800 | 0.56 | Zn2 | 2.14 |
| F9 | 0.85 | 0.286 0.786 0.012 | 0.53 | Mg3 | 2.31 |
| F24 | 0.85 | 0.881 0.829 0.312 | 0.55 | K4 | 2.10 |
| F23 | 0.85 | 0.048 0.686 0.475 | 0.56 | Zn3 | 2.15 |
| F7 | 0.85 | 0.643 0.257 0.650 | 0.55 | Mg1 | 2.10 |
| F31 | 0.85 | 0.738 0.514 0.600 | 0.57 | Zn3 | 2.08 |
| F29 | 0.84 | 0.929 0.614 0.162 | 0.57 | Mg3 | 2.03 |
| F2 | 0.84 | 0.214 0.429 0.638 | 0.54 | Mg1 | 2.07 |
| F30 | 0.84 | 0.286 0.571 0.888 | 0.56 | Mg3 | 1.97 |
| F3 | 0.84 | 0.595 0.357 0.400 | 0.54 | Mg2 | 1.98 |
| F8 | 0.84 | 0.190 0.443 0.350 | 0.57 | Mg2 | 2.11 |
| F34 | 0.84 | 0.500 0.414 0.712 | 0.56 | Mg1 | 1.96 |
| F10 | 0.84 | 0.214 0.143 0.725 | 0.54 | Mg1 | 2.21 |
| F25 | 0.84 | 0.714 0.414 0.900 | 0.56 | Mg4 | 1.99 |
| F36 | 0.84 | 0.619 0.543 0.275 | 0.56 | Mg2 | 2.06 |
| F33 | 0.84 | 0.762 0.229 0.000 | 0.55 | Mg4 | 2.02 |
| F12 | 0.84 | 0.310 0.286 0.262 | 0.55 | Mg2 | 2.12 |
| F4 | 0.84 | 0.357 0.500 0.162 | 0.56 | Mg2 | 1.37 |
| F6 | 0.84 | 0.190 0.343 0.888 | 0.54 | Mg1 | 2.08 |
| F5 | 0.84 | 0.762 0.371 0.162 | 0.57 | Mg4 | 2.08 |
| F21 | 0.84 | 0.024 0.514 0.962 | 0.55 | Mg3 | 1.99 |

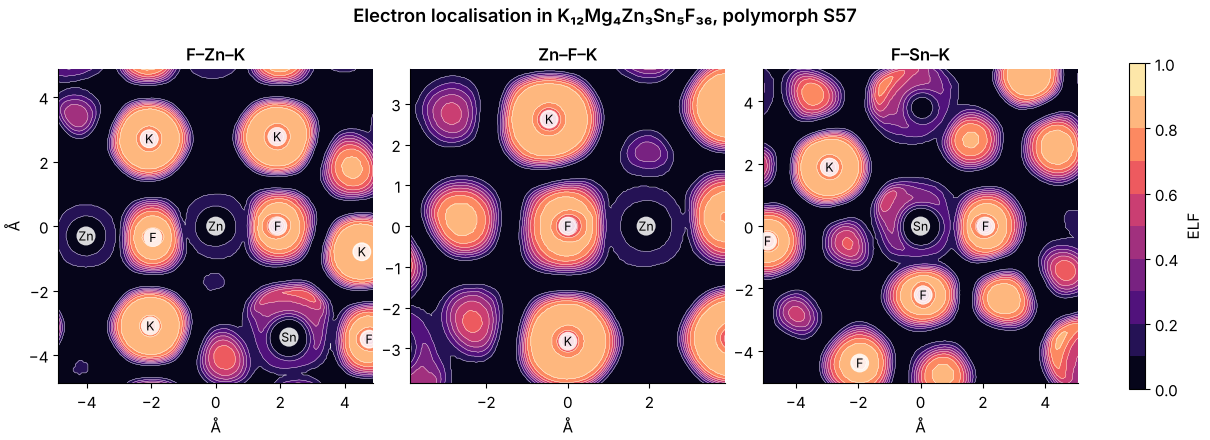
The electron localisation function of the valence electrons in planes through F–Zn–K, Zn–F–K and F–Sn–K. Atoms within 0.35 Å of a plane are labelled, and values inside their cores mean nothing. Any specks or ragged edges where the density is low are numerical noise.

VASP averages an electron's electrostatic energy in the smooth density over a small sphere round each nucleus. Between atoms of one element, a lower energy tends to bind the core electrons more tightly. It isn't a core level, which also feels exchange and correlation, and the true shape of the atom's own shells inside its sphere. So calculated core levels can split by more or less. These are VASP's values in eV, with the atoms in order of atomic number.

```
 average (electrostatic) potential at core
       1-119.3106       2-118.9654       3-119.2722       4-118.9914       5-118.6790
       6-118.7679       7-119.1160       8-118.8641       9-118.5466      10-118.0358
      11-118.5951      12-118.8356      13-119.2816      14-118.8853      15-118.7459
      16-119.3618      17-119.6671      18-119.5984      19-119.5356      20-119.3428
      21-118.9216      22-118.3448      23-118.8268      24-118.7115      25-118.8706
      26-119.2895      27-119.3278      28-118.8778      29-119.2105      30-119.1267
      31-119.0065      32-119.5343      33-118.5862      34-119.0632      35-119.4028
      36-118.8217      37 -39.8954      38 -39.7529      39 -39.7198      40 -39.9655
      41 -82.4095      42 -82.0903      43 -82.3714      44 -82.3114      45 -82.2729
      46 -82.2256      47 -82.1443      48 -82.0280      49 -82.1399      50 -82.1112
      51 -82.1819      52 -82.1830      53 -69.9032      54 -69.4939      55 -69.6487
      56 -82.8952      57 -82.7766      58 -82.7172      59 -82.7899      60 -82.7028
```

| Site | Energy at the core (eV) | Below the element's mean (eV) | Madelung potential of the Bader charges (V) | Of the nominal charges (V) |
| --- | --- | --- | --- | --- |
| K1 | -82.409 | +0.20 | -7.36 | -8.32 |
| K2 | -82.090 | -0.12 | -8.36 | -9.77 |
| K3 | -82.371 | +0.17 | -8.13 | -9.21 |
| K4 | -82.311 | +0.11 | -7.56 | -8.60 |
| K5 | -82.273 | +0.07 | -8.49 | -9.84 |
| K6 | -82.226 | +0.02 | -9.57 | -11.16 |
| K7 | -82.144 | -0.06 | -8.56 | -9.96 |
| K8 | -82.028 | -0.18 | -9.23 | -10.96 |
| K9 | -82.140 | -0.07 | -9.34 | -10.72 |
| K10 | -82.111 | -0.09 | -9.61 | -11.18 |
| K11 | -82.182 | -0.02 | -9.46 | -10.95 |
| K12 | -82.183 | -0.02 | -9.51 | -10.86 |
| Mg1 | -39.895 | +0.06 | -19.97 | -23.72 |
| Mg2 | -39.753 | -0.08 | -19.67 | -23.11 |
| Mg3 | -39.720 | -0.11 | -19.35 | -22.89 |
| Mg4 | -39.965 | +0.13 | -19.84 | -23.39 |
| Zn1 | -69.903 | +0.22 | -16.18 | -21.07 |
| Zn2 | -69.494 | -0.19 | -17.56 | -22.64 |
| Zn3 | -69.649 | -0.03 | -17.52 | -22.51 |
| Sn1 | -82.895 | +0.12 | -14.79 | -18.38 |
| Sn2 | -82.777 | 0.00 | -14.28 | -17.92 |
| Sn3 | -82.717 | -0.06 | -13.95 | -17.40 |
| Sn4 | -82.790 | +0.01 | -13.32 | -16.58 |
| Sn5 | -82.703 | -0.07 | -13.64 | -16.99 |
| F1 | -119.311 | +0.30 | +7.67 | +9.08 |
| F2 | -118.965 | -0.04 | +8.81 | +10.66 |
| F3 | -119.272 | +0.26 | +9.64 | +12.00 |
| F4 | -118.991 | -0.02 | +10.19 | +11.65 |
| F5 | -118.679 | -0.33 | +9.39 | +10.58 |
| F6 | -118.768 | -0.24 | +9.08 | +10.07 |
| F7 | -119.116 | +0.11 | +8.84 | +10.83 |
| F8 | -118.864 | -0.14 | +8.78 | +10.73 |
| F9 | -118.547 | -0.46 | +9.84 | +11.48 |
| F10 | -118.036 | -0.97 | +8.73 | +9.80 |
| F11 | -118.595 | -0.41 | +8.80 | +11.24 |
| F12 | -118.836 | -0.17 | +9.34 | +10.97 |
| F13 | -119.282 | +0.27 | +8.30 | +9.89 |
| F14 | -118.885 | -0.12 | +8.86 | +10.88 |
| F15 | -118.746 | -0.26 | +9.61 | +11.83 |
| F16 | -119.362 | +0.35 | +8.19 | +9.87 |
| F17 | -119.667 | +0.66 | +9.14 | +11.34 |
| F18 | -119.598 | +0.59 | +7.85 | +9.67 |
| F19 | -119.536 | +0.53 | +7.76 | +9.56 |
| F20 | -119.343 | +0.33 | +9.55 | +12.34 |
| F21 | -118.922 | -0.09 | +9.53 | +10.67 |
| F22 | -118.345 | -0.66 | +7.75 | +9.62 |
| F23 | -118.827 | -0.18 | +8.28 | +10.41 |
| F24 | -118.712 | -0.30 | +9.50 | +11.66 |
| F25 | -118.871 | -0.14 | +8.73 | +10.47 |
| F26 | -119.290 | +0.28 | +7.48 | +9.66 |
| F27 | -119.328 | +0.32 | +7.43 | +9.71 |
| F28 | -118.878 | -0.13 | +8.29 | +10.06 |
| F29 | -119.210 | +0.20 | +9.83 | +11.68 |
| F30 | -119.127 | +0.12 | +9.22 | +11.20 |
| F31 | -119.007 | 0.00 | +7.91 | +10.29 |
| F32 | -119.534 | +0.53 | +9.21 | +11.46 |
| F33 | -118.586 | -0.42 | +9.05 | +10.38 |
| F34 | -119.063 | +0.05 | +8.46 | +10.25 |
| F35 | -119.403 | +0.39 | +8.46 | +11.28 |
| F36 | -118.822 | -0.19 | +9.23 | +10.83 |

The Madelung potentials are Ewald sums over point charges at the other nuclei. A higher one binds electrons more tightly, but it leaves out the atom's own charge and the shapes of its neighbours, so it need not follow small shifts. Their energy, E = ½ Σ qV, is -5.65 eV per atom with the Bader charges and -8.32 with the nominal ones.

## Elastic constants of K12Mg4Zn3Sn5F36, polymorph S57

The elastic tensor says how hard the crystal is to deform in each way, and so whether it is mechanically stable, how stiff a polycrystal or a film of it would be, and how fast sound travels in it. It is found here by straining the cell a little, relaxing the atoms and reading the stress.

### The set-up

The calculations are in VASP, with the projector augmented-wave method, plane waves up to 600 eV and r²SCAN+rVV10. The cell has 60 atoms, and its k-mesh is 3×2×2, centred on Γ. There is no spin polarisation or spin–orbit coupling. Every distorted cell keeps that mesh and the same Fourier grids, of which the finer is 144×240×250, so that the errors of the grids cancel between cells. VASP calculates one fixed geometry at a time, which is called a point, and a quasi-Newton optimiser outside it moves the atoms between points, with a first guess at the curvatures that it corrects as it goes. The first point of a run starts from rough orbitals in PBE.

These settings move the minimum a little, so the cell was relaxed again, from where an earlier relaxation had ended, and then the atoms alone. The points' volumes were 870.42, 887.94, 869.40, 869.40, 869.40, 869.40, 869.40, 869.40, 869.40, 869.40, 869.40, 869.40, 869.40, 869.40, 869.40, 869.40, 869.40, 869.40, 869.40, 869.40, 869.40, 869.40 and 869.40 Å³. The second is a deliberate change, which tests the stress against the energy. A soft crystal's stress depends strongly on where its atoms sit, so the limit on forces is 3 meV/Å, or 6 after eight points. A relaxation that never meets its limits ends by calculating its best geometry again. VASP's input for the last of these points was:

```
ENCUT = 600
PREC = Normal
LASPH = True
GGA_COMPAT = False
LMAXMIX = 6
LREAL = False
ISIF = 2
ALGO = Normal
EDIFF = 3e-06
NELM = 100
NELMIN = 14
NBANDS = 291
ISMEAR = 0
SIGMA = 0.03
NGXF = 144
NGYF = 240
NGZF = 250
NGX = 48
NGY = 72
NGZ = 80
AMIX = 0.4
AMIX_MAG = 0.6
BMIX_MAG = 0.3
AMIN = 0.1
METAGGA = R2SCAN
LUSE_VDW = True
IVDW_NL = 2
BPARAM = 11.95
CPARAM = 0.0093
```

At the first point the electrons settled in these cycles, whose columns are the step, the energy in eV, its change, the change of the band energy, the number of evaluations, and the residuals of the orbitals and of the density:

```
DAV:   1    -0.544104760591E+03   -0.54410E+03   -0.10141E+01  8925   0.248E+01    0.321E+00
DAV:   2    -0.543987293100E+03    0.11747E+00   -0.12248E+00  9600   0.103E+01    0.172E+00
DAV:   3    -0.543985411586E+03    0.18815E-02   -0.22710E-01  9600   0.367E+00    0.126E+00
DAV:   4    -0.543991125904E+03   -0.57143E-02   -0.39017E-02  9600   0.200E+00    0.624E-01
DAV:   5    -0.543988428863E+03    0.26970E-02   -0.15009E-02  9600   0.138E+00    0.221E-01
DAV:   6    -0.543988801800E+03   -0.37294E-03   -0.69482E-03  9600   0.516E-01    0.148E-01
DAV:   7    -0.543988727383E+03    0.74416E-04   -0.70327E-04  9585   0.210E-01    0.118E-01
DAV:   8    -0.543988217712E+03    0.50967E-03   -0.32304E-04  9030   0.241E-01    0.391E-02
DAV:   9    -0.543987979577E+03    0.23814E-03   -0.33108E-04  9360   0.168E-01    0.250E-02
DAV:  10    -0.543987984105E+03   -0.45279E-05   -0.60326E-05  8550   0.629E-02    0.180E-02
DAV:  11    -0.543987987957E+03   -0.38518E-05   -0.62140E-06  4455   0.326E-02    0.137E-02
DAV:  12    -0.543987986077E+03    0.18793E-05   -0.57866E-06  4245   0.464E-02
```

For each point the next listing has VASP's last cycle, its energy in eV and its stress, and then the largest force. The stress is in kbar, in the order xx, yy, zz, xy, yz, zx, and is positive in compression. Below, stresses are multiplied by −0.1, to be in GPa and positive in tension, and are put in the order xx, yy, zz, yz, xz, xy.

```
point 1
DAV:  12    -0.543987986077E+03    0.18793E-05   -0.57866E-06  4245   0.464E-02
   1 F= -.54398799E+03 E0= -.54398799E+03  d E =-.127764E-25
  in kB      -2.48470    -2.49429    -2.50500     0.05438    -0.05961     0.04685
  largest force 23.7 meV/Å
point 2
DAV:  12    -0.543941454904E+03   -0.10605E-05   -0.24817E-06  3870   0.265E-02
   1 F= -.54394145E+03 E0= -.54394145E+03  d E =-.619904E-33
  in kB     -10.13148   -10.17814   -10.22885     0.00550    -0.12194     0.09067
  largest force 26.7 meV/Å
point 3
DAV:  14    -0.543988076881E+03   -0.22236E-05   -0.25626E-06  3840   0.208E-02
   1 F= -.54398808E+03 E0= -.54398808E+03  d E =-.240000E-34
  in kB      -1.90550    -1.93345    -1.88833    -0.01927    -0.00057     0.00612
  largest force 10.6 meV/Å
point 4
DAV:   5    -0.543988080105E+03   -0.18909E-06   -0.10789E-06  3480   0.135E-02
   1 F= -.54398808E+03 E0= -.54398808E+03  d E =-.215720E-32
  in kB      -2.08432    -2.10741    -2.06388    -0.01774    -0.00030     0.00334
  largest force 10.9 meV/Å
point 5
DAV:  12    -0.543988061092E+03   -0.22285E-05   -0.67009E-06  4365   0.207E-02
   1 F= -.54398806E+03 E0= -.54398806E+03  d E =-.137923E-30
  in kB      -1.75640    -1.89550    -1.91018    -0.03404     0.11201    -0.05606
  largest force 28.4 meV/Å
point 6
DAV:  12    -0.543988304161E+03    0.20831E-05   -0.88945E-06  4035   0.212E-02
   1 F= -.54398830E+03 E0= -.54398830E+03  d E =-.885588E-29
  in kB      -1.76193    -1.81969    -1.76658    -0.05454     0.03657     0.00100
  largest force 18.3 meV/Å
point 7
DAV:  11    -0.543988245257E+03    0.10004E-05   -0.49111E-06  4335   0.256E-02
   1 F= -.54398825E+03 E0= -.54398825E+03  d E =-.106965E-27
  in kB      -2.08490    -2.14463    -2.10802     0.00451     0.01752    -0.04645
  largest force 13.1 meV/Å
point 8
DAV:  14    -0.543987864750E+03   -0.26272E-06   -0.23202E-06  3480   0.123E-02
   1 F= -.54398786E+03 E0= -.54398786E+03  d E =-.225340E-27
  in kB      -1.97907    -2.02617    -2.09828     0.00245     0.03184    -0.05167
  largest force 14.9 meV/Å
point 9
DAV:  14    -0.543988252017E+03    0.14254E-07   -0.22868E-06  3990   0.342E-02
   1 F= -.54398825E+03 E0= -.54398825E+03  d E =-.258966E-27
  in kB      -2.09136    -2.15686    -2.14896    -0.00737     0.03064    -0.04529
  largest force 9.1 meV/Å
point 10
DAV:  14    -0.543988216770E+03   -0.14006E-06   -0.13781E-06  3120   0.161E-02
   1 F= -.54398822E+03 E0= -.54398822E+03  d E =-.250222E-27
  in kB      -1.90378    -1.98456    -2.00859    -0.05241     0.08208    -0.03666
  largest force 25.0 meV/Å
point 11
DAV:  14    -0.543988310883E+03    0.13999E-07   -0.93810E-07  3120   0.128E-02
   1 F= -.54398831E+03 E0= -.54398831E+03  d E =-.364570E-27
  in kB      -1.92083    -1.99461    -1.98211    -0.02424     0.04826    -0.04258
  largest force 5.7 meV/Å
point 12
DAV:  14    -0.543988330430E+03    0.54543E-06   -0.12252E-06  3120   0.233E-02
   1 F= -.54398833E+03 E0= -.54398833E+03  d E =-.284934E-27
  in kB      -2.37216    -2.41881    -2.45095     0.00643     0.04850    -0.03947
  largest force 5.0 meV/Å
point 13
DAV:  14    -0.543986821570E+03    0.16422E-05   -0.12400E-06  3480   0.187E-02
   1 F= -.54398682E+03 E0= -.54398682E+03  d E =-.117627E-27
  in kB      -2.19999    -2.12110    -2.33870     0.10399     0.05765    -0.03326
  largest force 38.6 meV/Å
point 14
DAV:  14    -0.543988365284E+03   -0.29662E-05   -0.12324E-06  3480   0.144E-02
   1 F= -.54398837E+03 E0= -.54398837E+03  d E =-.315534E-27
  in kB      -2.17829    -2.20281    -2.26268     0.01435     0.04057    -0.01994
  largest force 31.9 meV/Å
point 15
DAV:  14    -0.543987935122E+03   -0.64116E-07   -0.55292E-07  3120   0.957E-03
   1 F= -.54398794E+03 E0= -.54398794E+03  d E =-.145280E-26
  in kB      -2.10325    -2.08700    -2.19587    -0.01720     0.05751    -0.02352
  largest force 27.9 meV/Å
point 16
DAV:  14    -0.543988261602E+03    0.19346E-06   -0.12674E-06  3120   0.146E-02
   1 F= -.54398826E+03 E0= -.54398826E+03  d E =-.918059E-27
  in kB      -2.00913    -2.02726    -2.08360     0.00131     0.05496    -0.03572
  largest force 7.3 meV/Å
point 17
DAV:  14    -0.543988246920E+03   -0.29817E-07   -0.45868E-07  3120   0.978E-03
   1 F= -.54398825E+03 E0= -.54398825E+03  d E =-.340087E-27
  in kB      -2.03435    -2.04927    -2.09701     0.01759     0.05795    -0.03047
  largest force 15.1 meV/Å
point 18
DAV:  14    -0.543988275339E+03   -0.22163E-07   -0.64361E-07  3120   0.116E-02
   1 F= -.54398828E+03 E0= -.54398828E+03  d E =-.387093E-27
  in kB      -1.99072    -2.03835    -2.08703     0.01031     0.06413    -0.02631
  largest force 9.1 meV/Å
point 19
DAV:  14    -0.543988051910E+03    0.68290E-06   -0.14664E-06  3345   0.373E-02
   1 F= -.54398805E+03 E0= -.54398805E+03  d E =-.188406E-26
  in kB      -2.00267    -1.96856    -2.04545    -0.02607     0.03623    -0.04069
  largest force 13.7 meV/Å
point 20
DAV:  14    -0.543988312565E+03   -0.39872E-08   -0.11461E-06  3210   0.132E-02
   1 F= -.54398831E+03 E0= -.54398831E+03  d E =-.734307E-27
  in kB      -1.96938    -1.98723    -2.05137    -0.00396     0.05013    -0.03176
  largest force 5.3 meV/Å
point 21
DAV:  14    -0.543988266761E+03   -0.11433E-06   -0.55244E-07  3120   0.102E-02
   1 F= -.54398827E+03 E0= -.54398827E+03  d E =-.723326E-27
  in kB      -2.02035    -2.00471    -2.08644    -0.02308     0.02632    -0.02611
  largest force 6.2 meV/Å
point 22
DAV:  14    -0.543988325272E+03   -0.22694E-06   -0.10292E-06  3120   0.124E-02
   1 F= -.54398833E+03 E0= -.54398833E+03  d E =-.100721E-26
  in kB      -2.03560    -2.07807    -2.11263     0.00426     0.04831    -0.03793
  largest force 12.9 meV/Å
point 23
DAV:  14    -0.543988325714E+03    0.13031E-07   -0.13911E-07  2760   0.106E-02
   1 F= -.54398833E+03 E0= -.54398833E+03  d E =-.112685E-26
  in kB      -2.02567    -2.06820    -2.10301     0.00403     0.04806    -0.03828
  largest force 5.0 meV/Å
```

The last point's cell, and its atoms' positions in Å and forces in eV/Å, follow. The atoms are in the order 36 F, 4 Mg, 12 K, 3 Zn and 5 Sn.

```
  volume of cell :      869.40
      direct lattice vectors                 reciprocal lattice vectors
     7.058675809  0.002112562  0.000593194     0.141683914 -0.044000000 -0.013256208
     3.327293671 10.714755956 -0.001906645    -0.000025746  0.093332602 -0.026020393
     2.071028444  3.205490781 11.495732207    -0.000007315  0.000017750  0.086985173

 POSITION                                       TOTAL-FORCE (eV/Angst)
 -----------------------------------------------------------------------------------
      6.35510      4.49751     10.02141        -0.000438      0.001780     -0.000467
      3.98669      6.16395      7.27074         0.000873      0.000788      0.001138
      6.32401      4.63589      4.33422         0.000012     -0.000940      0.000448
      4.14678      6.06726      1.49944         0.001975      0.000047     -0.001432
      6.50904      4.52336      1.51090         0.000792     -0.000170      0.000642
      3.96114      6.12648     10.17005        -0.000370      0.000473     -0.000249
      6.33566      4.52410      7.26267        -0.000260      0.000602     -0.000547
      3.97253      6.08258      4.34059         0.000127     -0.000879     -0.000768
      4.12663      8.48550      0.07997         0.000285      0.000215      0.000395
      3.95407      3.77506      8.60611        -0.000472     -0.000384     -0.000098
      6.28843      2.14819      5.75278         0.000857     -0.000357      0.000631
      4.15629      3.68107      2.86895         0.000846      0.000108      0.000205
     11.16661     10.92061     10.21106        -0.001517      0.001439      0.002551
      6.77905     11.90530      6.46177        -0.000342      0.000648      0.001692
      4.67141     11.12144      2.35683         0.000140      0.001297     -0.000199
      1.77405      2.92129      1.62019         0.000767     -0.000368     -0.000695
      3.83414      1.31794      1.06512        -0.000390     -0.001385      0.000095
      8.28632      2.79598      9.38071        -0.003068     -0.000358     -0.003916
      4.24304     11.28820      7.66589        -0.000930     -0.003924     -0.000244
      1.56342      2.97145      4.37654         0.000712      0.001858     -0.000291
      1.79681      5.30327      0.11816         0.001277     -0.000794     -0.000370
      8.58962     10.09818      8.70183         0.000016     -0.000482      0.000690
      3.89081      8.56407      5.82558         0.000796      0.000782      0.000008
      9.16760     10.18486      3.49635         0.000506      0.000275      0.000863
      8.64500      7.70495     10.15120        -0.000098      0.000215      0.000949
      6.07168      9.41575      7.34755         0.001955     -0.002180     -0.002046
      8.65180      7.64139      4.26649        -0.001822      0.000540      0.001671
      8.97866     12.76245     10.92023        -0.001656      0.001180     -0.001780
      8.94334      7.62428      1.60687         0.001561     -0.001903      0.001561
      6.20194      9.30021     10.20224        -0.001734     -0.000200     -0.001709
      8.56940      7.70271      7.19056         0.000919     -0.000105      0.000926
      6.71182      9.30826      4.82733         0.000284      0.002244     -0.001593
      6.58324      2.11941      0.03140        -0.000502      0.000512      0.000237
      6.26354      6.92260      8.69555         0.000961     -0.000748      0.000811
      8.73463      5.16883      5.94867         0.000094      0.000548      0.002001
      6.31169      6.97036      2.96791         0.000233      0.001285      0.000298
      5.10029      5.32316      8.68817        -0.000018     -0.000120      0.000149
      5.24178      5.32444      2.89139        -0.000167      0.000138      0.000339
      2.99680      6.85990      0.19252        -0.000208      0.000283      0.000228
      7.70838      3.71334      0.09490        -0.000118      0.000096      0.000041
      6.41585      2.01997      2.93614        -0.000287      0.001946      0.000402
      3.68510      3.63059     11.28749         0.000161     -0.000762     -0.000425
      3.99795      3.70315      5.83468         0.000509     -0.000260     -0.001773
      4.07681      8.58515      2.92274        -0.001490      0.000219     -0.000056
      8.59956     10.20509     11.43450         0.000583      0.000009      0.000932
      3.82012      8.57762      8.71553        -0.000398     -0.000782     -0.000524
      8.83315     10.26085      6.07286        -0.000291      0.000109      0.000356
      9.17326     12.65514      8.36644         0.000372      0.000412      0.000412
      8.76420      5.29330      2.95869         0.000287      0.001313      0.000507
      4.23059      3.70222      0.02129        -0.000035      0.000892     -0.000753
      8.68371      5.35783      8.68476         0.000276     -0.000674     -0.000726
      6.26125      6.95754      5.86388        -0.000264     -0.001427      0.001139
      7.35860      3.74196      5.72530         0.000029     -0.000497     -0.000362
      7.42427      8.55119      8.70863        -0.000278      0.000323     -0.000374
      2.79255      6.91224      5.79789         0.000510     -0.000134     -0.000638
      5.80096     11.75672      9.17888        -0.000280     -0.000491      0.000187
      7.29840      3.20803     11.45592        -0.000686     -0.000236      0.000730
      5.21695     10.65881      5.78027        -0.000206     -0.001116      0.002211
      2.88606      1.69542      3.00880        -0.001581      0.000768     -0.001621
      7.60729      8.91041      2.84654         0.001191     -0.001664     -0.001787
 -----------------------------------------------------------------------------------
    total drift:                                0.002446      0.005832      0.016346
```

This is the unstrained structure of polymorph S57. Reduced by its symmetry, with the conventional cell in Å and degrees and one atom of each site, it is:

```
P1; a 7.059, b 11.219, c 12.113, α 72.3, β 80.1, γ 72.7
K 0.781 0.112 0.255
K 0.213 0.045 0.982
K 0.326 0.194 0.508
K 0.161 0.725 0.254
K 0.618 0.655 0.995
K 0.048 0.574 0.758
K 0.720 0.799 0.528
K 0.632 0.963 0.728
K 0.970 0.417 0.257
K 0.436 0.345 0.002
K 0.879 0.274 0.755
K 0.503 0.497 0.510
Mg 0.373 0.271 0.756
Mg 0.470 0.422 0.252
Mg 0.120 0.635 0.017
Mg 0.928 0.344 0.008
Zn 0.802 0.200 0.498
Zn 0.560 0.571 0.758
Zn 0.015 0.494 0.504
Sn 0.183 0.858 0.799
Sn 0.741 0.001 0.996
Sn 0.194 0.844 0.503
Sn 0.294 0.080 0.262
Sn 0.648 0.757 0.248
F 0.570 0.159 0.872
F 0.197 0.386 0.633
F 0.635 0.320 0.377
F 0.301 0.527 0.131
F 0.703 0.383 0.131
F 0.157 0.307 0.885
F 0.602 0.233 0.632
F 0.238 0.455 0.378
F 0.210 0.790 0.007
F 0.280 0.128 0.749
F 0.720 0.051 0.500
F 0.389 0.269 0.250
F 0.966 0.753 0.888
F 0.351 0.943 0.562
F 0.141 0.977 0.205
F 0.101 0.230 0.141
F 0.471 0.095 0.093
F 0.927 0.017 0.816
F 0.003 0.854 0.667
F 0.033 0.163 0.381
F 0.020 0.492 0.010
F 0.657 0.716 0.757
F 0.097 0.648 0.507
F 0.804 0.859 0.304
F 0.751 0.455 0.883
F 0.349 0.687 0.639
F 0.833 0.602 0.371
F 0.566 0.907 0.950
F 0.910 0.670 0.140
F 0.334 0.602 0.888
F 0.780 0.532 0.626
F 0.477 0.743 0.420
F 0.839 0.197 0.003
F 0.468 0.420 0.756
F 0.931 0.327 0.517
F 0.548 0.573 0.258
K has 7 to 12 F at 2.55–3.11 Å; Mg has 6 F at 1.91–2.07 Å; Zn has 5 or 6 F at 1.92–2.10 Å; Sn has 4 or 5 F at 2.08–2.48 Å.
```

Tensors and directions refer to the frame that has x along a and y in the plane of a and b. In it the conventional cell's vectors, in Å, are:

```
a = 7.0587 0.0021 0.0006
b = 3.3273 10.7148 -0.0019
c = 2.0710 3.2055 11.4957
```

### The strained cells

Hooke's law in Voigt's notation is σ = C ε, where the indices 1 to 6 stand for xx, yy, zz, yz, xz and xy, and a shear is the engineering strain, twice the tensor's entry. The symmetry of this cell leaves 21 independent constants. Each strain gives six stresses, and 6 strains fix them all. Each is taken with both signs, and half the difference of the two stresses is used, which cancels the stress at rest and the term of second order. In each run the first point has the atoms carried along by the strain, and the later ones relax them at a fixed cell. The last geometry is calculated again, from its own orbitals, since the stress settles later than the energy. The forces' change between such repeats is their noise, and can take them a little over the limit.

Strain 1 is ε₁ = 1%.

```
point 1
DAV:  11    -0.543958638751E+03    0.12029E-05   -0.53463E-06  4050   0.397E-02
   1 F= -.54395864E+03 E0= -.54395864E+03  d E =-.665831E-33
  in kB     -13.69075    -6.69022    -6.02634    -0.21087    -0.25907    -0.02008
  largest force 159.5 meV/Å
point 2
DAV:  11    -0.543968872153E+03    0.27819E-05   -0.46327E-06  4065   0.301E-02
   1 F= -.54396887E+03 E0= -.54396887E+03  d E =-.686357E-17
  in kB     -10.47569    -4.68715    -4.58780     0.10743    -0.10980     0.46251
  largest force 15.1 meV/Å
point 3
DAV:  12    -0.543968726537E+03   -0.25070E-06   -0.82015E-07  3525   0.154E-02
   1 F= -.54396873E+03 E0= -.54396873E+03  d E =-.136742E-10
  in kB     -10.51497    -4.43365    -4.47065     0.16102    -0.24606     0.53718
  largest force 11.6 meV/Å
point 4
DAV:  11    -0.543969043083E+03   -0.16736E-05   -0.19215E-05  6465   0.243E-02
   1 F= -.54396904E+03 E0= -.54396904E+03  d E =-.263042E-33
  in kB     -10.51045    -4.50078    -4.48992     0.17639    -0.18678     0.48532
  largest force 10.5 meV/Å
point 5
DAV:  14    -0.543969083578E+03   -0.20358E-07   -0.10715E-06  3210   0.119E-02
   1 F= -.54396908E+03 E0= -.54396908E+03  d E =-.156734E-31
  in kB     -10.35012    -4.42364    -4.45815     0.15774    -0.16181     0.50197
  largest force 13.8 meV/Å
point 6
DAV:  14    -0.543969140663E+03    0.21864E-07   -0.69665E-07  3120   0.135E-02
   1 F= -.54396914E+03 E0= -.54396914E+03  d E =-.160076E-29
  in kB     -10.32949    -4.40984    -4.40637     0.17644    -0.17483     0.50403
  largest force 4.7 meV/Å
point 7
DAV:  14    -0.543969137635E+03   -0.74608E-07   -0.45299E-07  3120   0.957E-03
   1 F= -.54396914E+03 E0= -.54396914E+03  d E =-.128401E-28
  in kB     -10.36923    -4.45321    -4.46083     0.18743    -0.16572     0.50529
  largest force 2.7 meV/Å
point 8
DAV:  14    -0.543969137731E+03   -0.47294E-08   -0.57006E-08  2760   0.335E-03
   1 F= -.54396914E+03 E0= -.54396914E+03  d E =-.811820E-28
  in kB     -10.35546    -4.43935    -4.44662     0.18711    -0.16588     0.50545
  largest force 1.6 meV/Å
```

The last point's cell, positions and forces are:

```
  volume of cell :      878.09
      direct lattice vectors                 reciprocal lattice vectors
     7.129262600  0.002112600  0.000593200     0.140281103 -0.044000000 -0.013256208
     3.360566600 10.714756000 -0.001906600    -0.000025492  0.093332602 -0.026020393
     2.091738700  3.205490800 11.495732200    -0.000007243  0.000017750  0.086985173

 POSITION                                       TOTAL-FORCE (eV/Angst)
 -----------------------------------------------------------------------------------
      6.42371      4.50403     10.01664         0.000209      0.000280      0.000084
      4.02563      6.16384      7.27206        -0.000334     -0.000714     -0.000089
      6.38158      4.64009      4.33349        -0.000790     -0.000668      0.000328
      4.19088      6.06560      1.49619         0.000568      0.000528      0.000265
      6.57779      4.53076      1.50905         0.000431      0.000418      0.000228
      4.00225      6.13038     10.16804        -0.000048     -0.000287     -0.000424
      6.39507      4.53299      7.25680         0.000211      0.000143     -0.000296
      4.00349      6.07570      4.34128        -0.000182      0.000582     -0.000387
      4.15534      8.48686      0.07690        -0.000029      0.000426     -0.000208
      4.01337      3.77462      8.60885         0.000472     -0.001123     -0.000391
      6.35367      2.15390      5.75372        -0.000112     -0.000252      0.000481
      4.20912      3.67812      2.86093        -0.000186      0.000466     -0.000321
     11.28768     10.91608     10.21142        -0.000176     -0.000138     -0.000285
      6.85438     11.89345      6.45545         0.000590      0.000159     -0.000679
      4.72014     11.12566      2.35851        -0.000503     -0.000277     -0.000497
      1.79060      2.92900      1.61823        -0.000112      0.000517     -0.000130
      3.85344      1.31717      1.05930        -0.000342     -0.000204      0.000467
      8.36986      2.79639      9.39063         0.000776     -0.000263      0.001150
      4.29795     11.29264      7.66358         0.000220      0.000944      0.000002
      1.56341      2.97134      4.37555        -0.000958      0.000317     -0.000136
      1.81479      5.30482      0.11706        -0.000212      0.000217     -0.000173
      8.66476     10.09632      8.69937         0.000099      0.000175      0.000050
      3.91719      8.55567      5.82273        -0.000841      0.000200      0.001273
      9.25773     10.17825      3.49117         0.000424     -0.000198      0.000291
      8.73393      7.70814     10.14973         0.000593      0.000092      0.000036
      6.12674      9.40455      7.35100         0.000064     -0.000142     -0.000684
      8.73035      7.63006      4.27229        -0.000335     -0.000169      0.000315
      9.07073     12.76650     10.92010         0.000265      0.000161      0.000223
      9.04450      7.62040      1.61327         0.000105     -0.000357      0.000296
      6.26527      9.30202     10.20143         0.000246     -0.000193      0.000261
      8.65403      7.69749      7.19300        -0.000251     -0.000438     -0.000011
      6.80047      9.31523      4.83356        -0.000207      0.000141     -0.000128
      6.66030      2.12274      0.03057         0.000228      0.000352     -0.000399
      6.32731      6.92501      8.69723        -0.000002      0.000078     -0.000056
      8.82163      5.16158      5.95337         0.000141     -0.000452     -0.000511
      6.35827      6.97580      2.97297        -0.000263     -0.000413      0.000595
      5.15356      5.32818      8.68718        -0.000062     -0.000227     -0.000107
      5.29191      5.32529      2.89038        -0.000025     -0.000018      0.000108
      3.02717      6.85502      0.19543        -0.000035      0.000152     -0.000153
      7.78668      3.71801      0.09237         0.000030     -0.000006     -0.000009
      6.48205      2.01918      2.93532        -0.000362      0.000461     -0.000121
      3.71777      3.62767     11.28487         0.000831     -0.000210     -0.000149
      4.04073      3.70066      5.83606        -0.000323      0.000119      0.000251
      4.11384      8.58668      2.92611        -0.000344      0.000002      0.000433
      8.67970     10.20494     11.43514         0.000314      0.000181     -0.000202
      3.85335      8.57977      8.71296         0.000142     -0.000063     -0.000221
      8.93522     10.26177      6.06910        -0.000824     -0.000277     -0.000384
      9.27338     12.65335      8.36623        -0.000669      0.000036     -0.000240
      8.84987      5.29141      2.96108        -0.000060      0.000585      0.000011
      4.27937      3.70312      0.01903         0.000027     -0.000136      0.000207
      8.77526      5.35647      8.68601         0.000238     -0.000235     -0.000022
      6.31514      6.96127      5.86486         0.000524     -0.000588     -0.000249
      7.42521      3.74925      5.72185         0.000049     -0.000512      0.000318
      7.49898      8.54835      8.70853        -0.000035      0.000121     -0.000211
      2.81613      6.90564      5.80172         0.000364     -0.000198     -0.000102
      5.85134     11.75701      9.18580         0.000767      0.000485      0.001378
      7.35651      3.21544     11.45554        -0.001106     -0.000052     -0.000975
      5.28860     10.65230      5.78562         0.000065     -0.000478     -0.000645
      2.90268      1.70328      3.00252         0.000553      0.000509     -0.000228
      7.69331      8.90154      2.85287         0.000183      0.000440      0.000768
 -----------------------------------------------------------------------------------
    total drift:                               -0.011616      0.002472      0.027347
```

Strain 1 reversed is ε₁ = −1%.

```
point 1
DAV:  12    -0.543951305367E+03    0.22216E-05   -0.63586E-06  4380   0.450E-02
   1 F= -.54395131E+03 E0= -.54395131E+03  d E =-.619622E-28
  in kB      10.73456     3.28079     2.46880     0.24065     0.40834    -0.04554
  largest force 165.4 meV/Å
point 2
DAV:  11    -0.543959814612E+03    0.19575E-05   -0.48716E-06  4080   0.312E-02
   1 F= -.54395981E+03 E0= -.54395981E+03  d E =-.112274E-24
  in kB       6.80675     0.28118     0.23636    -0.15074     0.29476    -0.55389
  largest force 22.8 meV/Å
point 3
DAV:  12    -0.543958713956E+03    0.93316E-06   -0.26235E-06  3870   0.416E-02
   1 F= -.54395871E+03 E0= -.54395871E+03  d E =-.737170E-23
  in kB       6.96624     0.24627     0.20895    -0.20460     0.34430    -0.70286
  largest force 17.9 meV/Å
point 4
DAV:  13    -0.543959983576E+03   -0.10032E-05   -0.72175E-06  4590   0.355E-02
   1 F= -.54395998E+03 E0= -.54395998E+03  d E =-.541270E-18
  in kB       7.30912     0.66536     0.56663    -0.23549     0.29756    -0.56769
  largest force 18.1 meV/Å
point 5
DAV:  15    -0.543959678898E+03    0.58718E-06   -0.27799E-06  3480   0.212E-02
   1 F= -.54395968E+03 E0= -.54395968E+03  d E =-.280178E-15
  in kB       7.38570     0.69051     0.63934    -0.30278     0.26993    -0.54004
  largest force 16.7 meV/Å
point 6
DAV:  14    -0.543960024161E+03    0.75706E-07   -0.12455E-06  3435   0.145E-02
   1 F= -.54396002E+03 E0= -.54396002E+03  d E =-.130914E-13
  in kB       7.27490     0.65457     0.57915    -0.25009     0.28930    -0.57166
  largest force 5.3 meV/Å
point 7
DAV:  14    -0.543960018981E+03    0.45897E-07   -0.62441E-07  3210   0.121E-02
   1 F= -.54396002E+03 E0= -.54396002E+03  d E =-.319976E-12
  in kB       7.05339     0.50109     0.48476    -0.25254     0.27728    -0.59353
  largest force 9.6 meV/Å
point 8
DAV:  14    -0.543959926735E+03    0.75896E-07   -0.10485E-06  3300   0.130E-02
   1 F= -.54395993E+03 E0= -.54395993E+03  d E =-.602322E-11
  in kB       7.01126     0.48786     0.49849    -0.28226     0.26751    -0.60551
  largest force 7.8 meV/Å
point 9
DAV:  14    -0.543960077158E+03    0.11780E-07   -0.71664E-07  3210   0.119E-02
   1 F= -.54396008E+03 E0= -.54396008E+03  d E =-.196191E-35
  in kB       7.14617     0.56405     0.53220    -0.27714     0.28455    -0.58708
  largest force 10.2 meV/Å
point 10
DAV:  14    -0.543959922769E+03   -0.14478E-06   -0.99000E-07  3390   0.120E-02
   1 F= -.54395992E+03 E0= -.54395992E+03  d E =-.891721E-11
  in kB       7.20419     0.57714     0.51833    -0.25540     0.29438    -0.58079
  largest force 7.0 meV/Å
point 11
DAV:  14    -0.543959941445E+03    0.34895E-07   -0.12870E-06  3300   0.138E-02
   1 F= -.54395994E+03 E0= -.54395994E+03  d E =-.151600E-34
  in kB       7.00260     0.52964     0.43401    -0.24510     0.27880    -0.60550
  largest force 16.5 meV/Å
point 12
DAV:  14    -0.543960003703E+03    0.17887E-06   -0.82636E-07  3480   0.958E-03
   1 F= -.54396000E+03 E0= -.54396000E+03  d E =-.598334E-33
  in kB       7.22216     0.62292     0.58780    -0.27414     0.31034    -0.58955
  largest force 12.8 meV/Å
point 13
DAV:  14    -0.543960084705E+03   -0.84037E-08   -0.11048E-06  3165   0.128E-02
   1 F= -.54396008E+03 E0= -.54396008E+03  d E =-.451040E-33
  in kB       7.13237     0.53590     0.51827    -0.25714     0.28424    -0.58563
  largest force 11.6 meV/Å
point 14
DAV:  14    -0.543960027513E+03   -0.68118E-07   -0.84383E-07  3120   0.105E-02
   1 F= -.54396003E+03 E0= -.54396003E+03  d E =-.188301E-32
  in kB       7.10190     0.52098     0.45858    -0.23681     0.31349    -0.59954
  largest force 6.9 meV/Å
point 15
DAV:  14    -0.543960074847E+03    0.36438E-07   -0.13231E-06  3120   0.161E-02
   1 F= -.54396007E+03 E0= -.54396007E+03  d E =-.785978E-32
  in kB       7.10037     0.56767     0.50380    -0.25540     0.30276    -0.59908
  largest force 14.2 meV/Å
point 16
DAV:  14    -0.543960087231E+03   -0.16129E-06   -0.12742E-06  3120   0.157E-02
   1 F= -.54396009E+03 E0= -.54396009E+03  d E =-.135615E-31
  in kB       7.10840     0.53733     0.49625    -0.26005     0.28990    -0.59511
  largest force 11.8 meV/Å
point 17
DAV:  14    -0.543960074158E+03   -0.14801E-06   -0.62640E-07  3120   0.129E-02
   1 F= -.54396007E+03 E0= -.54396007E+03  d E =-.159367E-31
  in kB       7.08626     0.54230     0.48292    -0.24153     0.31310    -0.60742
  largest force 6.3 meV/Å
point 18
DAV:  14    -0.543960095822E+03   -0.55552E-07   -0.54030E-07  2895   0.706E-03
   1 F= -.54396010E+03 E0= -.54396010E+03  d E =-.508756E-31
  in kB       7.09029     0.54829     0.49073    -0.25790     0.28916    -0.58967
  largest force 8.0 meV/Å
point 19
DAV:  14    -0.543960024059E+03   -0.24967E-06   -0.91266E-07  3375   0.102E-02
   1 F= -.54396002E+03 E0= -.54396002E+03  d E =-.910186E-31
  in kB       7.25292     0.63501     0.55786    -0.24927     0.28873    -0.57217
  largest force 7.4 meV/Å
point 20
DAV:  14    -0.543960024338E+03   -0.73487E-08   -0.10238E-07  2760   0.384E-03
   1 F= -.54396002E+03 E0= -.54396002E+03  d E =-.142270E-30
  in kB       7.25276     0.63394     0.55778    -0.24935     0.28866    -0.57214
  largest force 4.8 meV/Å
```

The last point's cell, positions and forces are:

```
  volume of cell :      860.71
      direct lattice vectors                 reciprocal lattice vectors
     6.988089000  0.002112600  0.000593200     0.143115066 -0.044000001 -0.013256207
     3.294020800 10.714756000 -0.001906600    -0.000026007  0.093332602 -0.026020393
     2.050318100  3.205490800 11.495732200    -0.000007389  0.000017750  0.086985173

 POSITION                                       TOTAL-FORCE (eV/Angst)
 -----------------------------------------------------------------------------------
      6.28606      4.49327     10.02695        -0.001065     -0.001750      0.000387
      3.94871      6.16457      7.26912         0.000397     -0.000339     -0.000588
      6.26266      4.63029      4.33636        -0.000198     -0.001671      0.001061
      4.11021      6.07016      1.49730        -0.000378     -0.000174     -0.000084
      6.44433      4.51888      1.51415        -0.000455     -0.001586      0.000321
      3.91936      6.12433     10.17049        -0.000665     -0.001165     -0.000112
      6.27395      4.51605      7.26819         0.000283     -0.001935      0.001816
      3.93664      6.08438      4.33776         0.000663      0.000323     -0.000640
      4.09549      8.48689      0.08376         0.002450     -0.001685      0.000906
      3.89587      3.77575      8.60419        -0.001706     -0.000037     -0.000811
      6.22478      2.14048      5.75370        -0.000901     -0.000243     -0.001011
      4.10573      3.68351      2.86980        -0.000459      0.000673      0.002209
     11.04353     10.92745     10.21446        -0.001799      0.000418      0.000323
      6.70654     11.91582      6.47138        -0.000497      0.001981      0.001495
      4.62351     11.11765      2.35624        -0.001933      0.000175     -0.001672
      1.75728      2.91394      1.62107        -0.000008     -0.000966      0.000049
      3.81080      1.31697      1.07046         0.002524      0.000067      0.000256
      8.19793      2.79518      9.36873         0.001092      0.000135     -0.000868
      4.18946     11.27677      7.67013        -0.001890     -0.000943     -0.000192
      1.56031      2.97404      4.37611         0.001034     -0.000104     -0.000965
      1.78192      5.30136      0.11919        -0.000020     -0.000808     -0.000397
      8.51310     10.10125      8.70383         0.001754      0.000167      0.000711
      3.86374      8.56949      5.82267         0.001979      0.001195      0.000595
      9.07730     10.19084      3.49990         0.000549      0.000349      0.001694
      8.55633      7.70507     10.15425        -0.000500     -0.000454      0.000212
      6.01862      9.42123      7.33975         0.001638      0.001061     -0.000349
      8.56974      7.65059      4.26320         0.001753      0.001470     -0.000628
      8.88440     12.75914     10.91907         0.000269     -0.000492      0.000574
      8.84709      7.62357      1.60565        -0.001143      0.000684     -0.000615
      6.13680      9.30237     10.19920        -0.000124     -0.000244     -0.000464
      8.48730      7.70713      7.19007         0.000694      0.001052     -0.000120
      6.62848      9.30652      4.81882        -0.002258     -0.001612     -0.001507
      6.50705      2.11832      0.03237        -0.001182     -0.000457      0.000272
      6.20135      6.92007      8.69532         0.000286     -0.000632     -0.000186
      8.64647      5.17405      5.94802         0.000122      0.001812      0.000008
      6.26093      6.96671      2.96990         0.001263     -0.000740     -0.001692
      5.04706      5.31891      8.68917        -0.000428      0.000177      0.000082
      5.19144      5.32373      2.89205         0.000647      0.000121     -0.000240
      2.96735      6.86499      0.19014         0.000713      0.000662     -0.000116
      7.63106      3.71016      0.09720         0.000235      0.000202      0.000022
      6.35020      2.02234      2.93661         0.000487      0.000750     -0.000325
      3.65060      3.63437     11.28962         0.001806      0.002869      0.001818
      3.95559      3.70425      5.83374        -0.000649      0.001449      0.000011
      4.03872      8.58394      2.92096         0.002991     -0.000157      0.001391
      8.51809     10.20481     11.43425         0.000586      0.000420     -0.000995
      3.78676      8.57554      8.71679         0.001277      0.000057     -0.000498
      8.73545     10.25953      6.07610        -0.004163     -0.001653      0.001795
      9.07418     12.65653      8.36618        -0.002783     -0.000307     -0.000500
      8.67739      5.29454      2.95716         0.000209     -0.000007      0.000298
      4.18349      3.70220      0.02242        -0.000848      0.000174     -0.000372
      8.59325      5.35903      8.68466        -0.001343      0.001685     -0.000728
      6.20528      6.95532      5.86234         0.002859     -0.000394     -0.000802
      7.28944      3.73485      5.72974        -0.000084     -0.000556      0.000286
      7.35043      8.55408      8.70778         0.000247      0.000538      0.000263
      2.76800      6.91624      5.79366         0.001074      0.000596     -0.000121
      5.74869     11.75705      9.17466         0.002352     -0.000589     -0.001659
      7.23746      3.20060     11.45558        -0.002988      0.001509      0.000977
      5.14957     10.66514      5.77603        -0.002446     -0.000455     -0.002051
      2.86843      1.68960      3.01440         0.000730     -0.002646      0.000562
      7.52298      8.91696      2.83929        -0.002051      0.002031      0.000913
 -----------------------------------------------------------------------------------
    total drift:                                0.003445      0.001547      0.003617
```

Strain 2 is ε₂ = 1%.

```
point 1
DAV:  15    -0.543957225279E+03    0.39468E-06   -0.11290E-06  3840   0.192E-02
   1 F= -.54395723E+03 E0= -.54395723E+03  d E =-.751250E-33
  in kB      -6.94185   -14.57787    -6.71803    -0.53821     0.16885     0.03133
  largest force 133.5 meV/Å
point 2
DAV:  13    -0.543971211125E+03    0.21653E-05   -0.31857E-06  3840   0.256E-02
   1 F= -.54397121E+03 E0= -.54397121E+03  d E =-.215072E-16
  in kB      -4.47925    -9.76544    -4.87159    -0.14335    -0.06779     0.27946
  largest force 12.9 meV/Å
point 3
DAV:  11    -0.543971341289E+03    0.46253E-06   -0.35794E-06  4020   0.240E-02
   1 F= -.54397134E+03 E0= -.54397134E+03  d E =-.199504E-13
  in kB      -4.43132    -9.70353    -4.84611    -0.09213    -0.12491     0.26625
  largest force 8.2 meV/Å
point 4
DAV:  13    -0.543969474191E+03    0.62602E-06   -0.11478E-05  4740   0.359E-02
   1 F= -.54396947E+03 E0= -.54396947E+03  d E =-.321811E-12
  in kB      -4.19751    -9.48967    -4.75792     0.02321    -0.16066     0.20960
  largest force 23.8 meV/Å
point 5
DAV:  14    -0.543971262278E+03    0.91405E-06   -0.14125E-06  3495   0.184E-02
   1 F= -.54397126E+03 E0= -.54397126E+03  d E =-.346953E-34
  in kB      -4.34880    -9.65039    -4.80212    -0.06434    -0.11830     0.26563
  largest force 11.0 meV/Å
point 6
DAV:  14    -0.543971358504E+03    0.25422E-07   -0.59259E-07  3120   0.131E-02
   1 F= -.54397136E+03 E0= -.54397136E+03  d E =-.106362E-31
  in kB      -4.35207    -9.66338    -4.80177    -0.06044    -0.10791     0.27828
  largest force 6.8 meV/Å
point 7
DAV:  14    -0.543971378038E+03   -0.66771E-07   -0.11759E-06  3120   0.137E-02
   1 F= -.54397138E+03 E0= -.54397138E+03  d E =-.130017E-28
  in kB      -4.36087    -9.66025    -4.81487    -0.09166    -0.10870     0.27780
  largest force 8.1 meV/Å
point 8
DAV:  14    -0.543971376612E+03   -0.72032E-07   -0.10066E-06  3120   0.124E-02
   1 F= -.54397138E+03 E0= -.54397138E+03  d E =-.208271E-26
  in kB      -4.34370    -9.62768    -4.78087    -0.09128    -0.10672     0.26413
  largest force 6.6 meV/Å
point 9
DAV:  14    -0.543971392171E+03    0.12789E-06   -0.63905E-07  3120   0.112E-02
   1 F= -.54397139E+03 E0= -.54397139E+03  d E =-.261065E-25
  in kB      -4.33554    -9.60864    -4.77876    -0.06299    -0.11660     0.28403
  largest force 3.6 meV/Å
point 10
DAV:  14    -0.543971391794E+03    0.15488E-06   -0.68181E-08  2760   0.481E-03
   1 F= -.54397139E+03 E0= -.54397139E+03  d E =-.304149E-24
  in kB      -4.35255    -9.62522    -4.79581    -0.06258    -0.11644     0.28423
  largest force 3.3 meV/Å
```

The last point's cell, positions and forces are:

```
  volume of cell :      878.09
      direct lattice vectors                 reciprocal lattice vectors
     7.058675800  0.002133700  0.000593200     0.141683914 -0.043564357 -0.013256208
     3.327293700 10.821903600 -0.001906600    -0.000025747  0.092408516 -0.026020393
     2.071028400  3.237545700 11.495732200    -0.000007315  0.000017574  0.086985173

 POSITION                                       TOTAL-FORCE (eV/Angst)
 -----------------------------------------------------------------------------------
      6.36032      4.55168     10.01954        -0.000111      0.000335     -0.000175
      3.98693      6.22754      7.27233         0.000001     -0.000021      0.000744
      6.32431      4.69098      4.33502        -0.000731     -0.000705      0.000752
      4.14790      6.12353      1.49819         0.001279     -0.000083     -0.001834
      6.50991      4.57168      1.51127         0.000925      0.000839      0.000514
      3.96457      6.19158     10.17286        -0.000912     -0.001658     -0.000036
      6.33693      4.58197      7.26303        -0.000797     -0.000659     -0.000064
      3.96945      6.13885      4.34181        -0.000483     -0.000690     -0.000722
      4.11908      8.55076      0.07422         0.000296      0.000222      0.000185
      3.95995      3.83179      8.60794        -0.000342     -0.000629     -0.000401
      6.29050      2.19511      5.75759         0.000221     -0.000965      0.001368
      4.15864      3.72798      2.86944        -0.000559     -0.000998     -0.001396
     11.16075     11.01195     10.21336        -0.000380     -0.000238     -0.000014
      6.79434     12.00260      6.45433         0.000077      0.000736      0.000559
      4.67250     11.25393      2.36207         0.000706     -0.000538      0.000799
      1.77170      2.95994      1.62521        -0.001243     -0.000010      0.000336
      3.82420      1.33788      1.06254        -0.001279     -0.001755      0.001949
      8.27507      2.80634      9.38495        -0.000958      0.000071      0.000249
      4.24072     11.39046      7.66647        -0.000180      0.000428     -0.000844
      1.56283      3.01136      4.38512         0.000537     -0.000028      0.001395
      1.79793      5.35080      0.11849         0.001710     -0.000608     -0.000705
      8.58606     10.18349      8.69827         0.001454      0.000644     -0.000221
      3.89214      8.63314      5.81755         0.000930      0.000761     -0.001045
      9.16536     10.27043      3.48541        -0.000661      0.000979     -0.001769
      8.64691      7.78105     10.14982        -0.000151      0.000127     -0.000493
      6.07181      9.50368      7.35007         0.000698      0.000084      0.000200
      8.65364      7.71371      4.26291         0.000755      0.001342      0.000638
      8.97769     12.90930     10.91904         0.000468      0.000028      0.000228
      8.94470      7.68946      1.60389        -0.000277     -0.001966      0.000131
      6.20148      9.38827     10.19935         0.000496      0.001601     -0.000881
      8.57143      7.77537      7.19055         0.000316      0.000891      0.000304
      6.72528      9.39894      4.83062         0.000922      0.002341     -0.002200
      6.58635      2.15570      0.03364        -0.000567      0.000275      0.000789
      6.26640      6.99218      8.69663        -0.000367      0.000682      0.000135
      8.73311      5.22968      5.94553        -0.000865     -0.000140      0.000249
      6.30774      7.03274      2.96960        -0.000522      0.000156      0.001506
      5.10315      5.38461      8.68742         0.000101      0.000116      0.000093
      5.24129      5.37901      2.89170        -0.000116     -0.000057      0.000172
      2.99617      6.91294      0.19236        -0.000327     -0.000208      0.000262
      7.70799      3.75532      0.09594         0.000006      0.000230     -0.000055
      6.41043      2.04369      2.94378        -0.001076     -0.000067     -0.000145
      3.67634      3.67640     11.28371         0.000616     -0.000046     -0.000723
      3.99129      3.74181      5.83948         0.000261      0.000098     -0.002169
      4.08093      8.67164      2.91760         0.001147      0.000237      0.001253
      8.60447     10.31127     11.42478         0.000458     -0.000427      0.000935
      3.82246      8.65253      8.71256         0.000274      0.000304     -0.000110
      8.85274     10.35740      6.07070        -0.000664     -0.000587      0.001318
      9.15804     12.77577      8.35902        -0.000222     -0.000443     -0.000096
      8.76285      5.34794      2.96200        -0.000037      0.000649     -0.000250
      4.23267      3.74233      0.02434        -0.000463     -0.000167      0.000670
      8.68423      5.41161      8.68684         0.000172      0.000954     -0.000436
      6.26171      7.02898      5.85922        -0.000818      0.000012     -0.000677
      7.35558      3.79576      5.72635         0.000318      0.000146     -0.001444
      7.42643      8.62827      8.70890        -0.000236      0.000208      0.000230
      2.79498      6.97899      5.79802         0.000144     -0.000446     -0.000055
      5.78353     11.86572      9.19137         0.000047      0.000077      0.000193
      7.28777      3.25986     11.45484         0.000389      0.000220     -0.000009
      5.23483     10.75101      5.78657        -0.000277     -0.001383      0.001870
      2.87970      1.73313      3.00923        -0.000302      0.001501     -0.001302
      7.61172      8.98043      2.84668         0.000200     -0.001775      0.000245
 -----------------------------------------------------------------------------------
    total drift:                               -0.001542     -0.000116      0.025497
```

Strain 2 reversed is ε₂ = −1%.

```
point 1
DAV:  11    -0.543949749547E+03   -0.27586E-05   -0.53698E-06  4140   0.309E-02
   1 F= -.54394975E+03 E0= -.54394975E+03  d E =-.589406E-28
  in kB       3.40269    11.47608     2.90717     0.71629    -0.12640    -0.12526
  largest force 137.2 meV/Å
point 2
DAV:  12    -0.543961566659E+03    0.11774E-05   -0.10946E-05  4635   0.255E-02
   1 F= -.54396157E+03 E0= -.54396157E+03  d E =-.120714E-19
  in kB       0.83408     6.65551     1.04889     0.17782     0.08152    -0.38419
  largest force 18.6 meV/Å
point 3
DAV:  10    -0.543961646290E+03    0.23544E-05   -0.14318E-05  6240   0.311E-02
   1 F= -.54396165E+03 E0= -.54396165E+03  d E =-.142543E-13
  in kB       0.63575     6.37018     0.94303     0.12650     0.10422    -0.39215
  largest force 11.5 meV/Å
point 4
DAV:  11    -0.543961624366E+03    0.12581E-06   -0.20881E-06  3570   0.168E-02
   1 F= -.54396162E+03 E0= -.54396162E+03  d E =-.297158E-35
  in kB       0.55505     6.37239     0.87034     0.08151     0.06675    -0.38205
  largest force 10.4 meV/Å
point 5
DAV:  14    -0.543961581489E+03   -0.51718E-07   -0.93831E-07  3465   0.136E-02
   1 F= -.54396158E+03 E0= -.54396158E+03  d E =-.187469E-31
  in kB       0.66282     6.57436     0.96174     0.10857     0.05420    -0.35741
  largest force 8.1 meV/Å
point 6
DAV:  14    -0.543961681106E+03    0.65651E-07   -0.99382E-07  3300   0.121E-02
   1 F= -.54396168E+03 E0= -.54396168E+03  d E =-.171478E-28
  in kB       0.71767     6.65017     0.97160     0.13626     0.06061    -0.36921
  largest force 10.2 meV/Å
point 7
DAV:  15    -0.543930128904E+03    0.14138E-06   -0.19575E-05  6180   0.333E-02
   1 F= -.54393013E+03 E0= -.54393013E+03  d E =-.253860E-35
  in kB       1.27610     7.21202     1.17219     0.34814     0.35195    -0.70485
  largest force 88.1 meV/Å
point 8
DAV:  14    -0.543961619140E+03    0.16851E-05   -0.14578E-05  4980   0.450E-02
   1 F= -.54396162E+03 E0= -.54396162E+03  d E =-.519329E-27
  in kB       0.78135     6.64836     1.03423     0.13049     0.08183    -0.39921
  largest force 15.8 meV/Å
point 9
DAV:  14    -0.543957294396E+03    0.13509E-05   -0.39035E-06  3570   0.258E-02
   1 F= -.54395729E+03 E0= -.54395729E+03  d E =-.743055E-27
  in kB       0.89603     6.53815     1.09038     0.13718     0.20769    -0.57873
  largest force 28.9 meV/Å
point 10
DAV:  21    -0.543961290302E+03   -0.11125E-05   -0.24989E-06  3120   0.193E-02
   1 F= -.54396129E+03 E0= -.54396129E+03  d E =-.329859E-26
  in kB       1.96431     7.72215     2.23034     0.09560     0.13629    -0.45995
  largest force 85.1 meV/Å
point 11
DAV:  14    -0.543961536497E+03    0.52965E-06   -0.53389E-07  3210   0.151E-02
   1 F= -.54396154E+03 E0= -.54396154E+03  d E =-.397121E-26
  in kB       0.71970     6.57037     0.97951     0.11520     0.09388    -0.42052
  largest force 9.5 meV/Å
point 12
DAV:  14    -0.543961464554E+03   -0.15789E-08   -0.12189E-06  3480   0.163E-02
   1 F= -.54396146E+03 E0= -.54396146E+03  d E =-.177635E-25
  in kB       0.63380     6.44050     0.94205     0.04334     0.09274    -0.44173
  largest force 15.1 meV/Å
point 13
DAV:  14    -0.543961625605E+03   -0.14721E-06   -0.15568E-06  3285   0.142E-02
   1 F= -.54396163E+03 E0= -.54396163E+03  d E =-.700388E-26
  in kB       0.68247     6.49925     0.97525     0.10300     0.08908    -0.41841
  largest force 15.5 meV/Å
point 14
DAV:  14    -0.543961640222E+03   -0.97265E-07   -0.80374E-07  3120   0.121E-02
   1 F= -.54396164E+03 E0= -.54396164E+03  d E =-.104887E-25
  in kB       0.62774     6.41617     0.92665     0.10078     0.08702    -0.40654
  largest force 8.3 meV/Å
point 15
DAV:  14    -0.543961677302E+03    0.17179E-07   -0.61473E-07  3120   0.112E-02
   1 F= -.54396168E+03 E0= -.54396168E+03  d E =-.996652E-26
  in kB       0.64965     6.48276     0.93882     0.10508     0.09938    -0.41719
  largest force 9.8 meV/Å
point 16
DAV:  14    -0.543961654742E+03   -0.96916E-07   -0.67461E-07  3120   0.122E-02
   1 F= -.54396165E+03 E0= -.54396165E+03  d E =-.164126E-25
  in kB       0.63873     6.43185     0.90993     0.12207     0.10364    -0.42951
  largest force 5.5 meV/Å
point 17
DAV:  14    -0.543961654902E+03   -0.19223E-07   -0.10608E-07  2760   0.393E-03
   1 F= -.54396165E+03 E0= -.54396165E+03  d E =-.192742E-25
  in kB       0.67293     6.46689     0.94490     0.12164     0.10358    -0.42968
  largest force 4.3 meV/Å
```

The last point's cell, positions and forces are:

```
  volume of cell :      860.71
      direct lattice vectors                 reciprocal lattice vectors
     7.058675800  0.002091500  0.000593200     0.141683915 -0.044444445 -0.013256208
     3.327293700 10.607608400 -0.001906600    -0.000025747  0.094275356 -0.026020394
     2.071028400  3.173435900 11.495732200    -0.000007315  0.000017929  0.086985173

 POSITION                                       TOTAL-FORCE (eV/Angst)
 -----------------------------------------------------------------------------------
      6.34915      4.44305     10.02316         0.000254      0.002277      0.000400
      3.98921      6.10275      7.26736        -0.000515     -0.001710      0.000454
      6.32379      4.58619      4.33627        -0.001171     -0.000408     -0.001022
      4.14561      6.00411      1.49740         0.002943      0.002840      0.000429
      6.50834      4.47037      1.51291         0.000832      0.000598     -0.000149
      3.95795      6.06458     10.16431        -0.000919      0.000049     -0.000182
      6.33522      4.46829      7.26191        -0.000177      0.000628      0.001060
      3.97509      6.02977      4.33708         0.000520     -0.001014      0.000256
      4.13769      8.41592      0.08871        -0.001668      0.000825      0.000157
      3.94870      3.71944      8.60282        -0.002536      0.000430      0.000767
      6.28888      2.10395      5.74928         0.000322      0.001205      0.001235
      4.15478      3.63397      2.87417        -0.000234      0.001756     -0.002019
     11.17137     10.83377     10.21359        -0.001800     -0.001449     -0.000079
      6.76239     11.80662      6.47235         0.002245      0.001239      0.000487
      4.66731     10.99437      2.34948         0.002330     -0.000158      0.002024
      1.78148      2.88453      1.60991         0.000000      0.001179     -0.000153
      3.84816      1.29900      1.06935         0.000236     -0.000285      0.000830
      8.29777      2.78475      9.37523        -0.003274      0.000891     -0.002538
      4.24586     11.17994      7.66920        -0.001658     -0.002147     -0.001392
      1.56086      2.93690      4.36065         0.000670      0.000857      0.002467
      1.79194      5.25840      0.11739         0.001767     -0.000851      0.000493
      8.59142     10.01051      8.70697         0.000415     -0.000636     -0.000950
      3.88653      8.49688      5.83396         0.001188     -0.001797      0.000075
      9.17152     10.09378      3.51271        -0.002192      0.000283     -0.002526
      8.64142      7.62928     10.15453         0.000342     -0.000358     -0.000557
      6.07374      9.32323      7.34073         0.001108     -0.001234     -0.000476
      8.64141      7.56508      4.27483         0.002425     -0.000326     -0.000461
      8.97858     12.61775     10.92159        -0.000257      0.001044      0.000817
      8.94770      7.55772      1.61556        -0.000908     -0.000996     -0.000714
      6.19705      9.21058     10.20189         0.000786      0.000205      0.000176
      8.56887      7.62803      7.19225         0.000560     -0.000749      0.000440
      6.69222      9.21821      4.81868         0.002225     -0.001417      0.001564
      6.58165      2.08297      0.02593         0.000347      0.001112      0.000800
      6.26289      6.85074      8.69489        -0.000614      0.000509      0.000394
      8.74053      5.10534      5.95550        -0.000501      0.000161     -0.000597
      6.31475      6.90829      2.95822        -0.000342     -0.002019      0.003447
      5.09776      5.26236      8.68761         0.002183     -0.001621      0.001227
      5.24238      5.26962      2.89090         0.000011     -0.000532     -0.000269
      2.99731      6.80603      0.19340         0.000394     -0.000396     -0.000438
      7.70883      3.67180      0.09324         0.000022     -0.001322     -0.000658
      6.42066      1.99830      2.92835        -0.004134     -0.000065      0.000837
      3.69571      3.58869     11.29110         0.002418     -0.000284     -0.002357
      4.00691      3.66594      5.82930         0.001583      0.000806     -0.002723
      4.07374      8.49795      2.92844         0.000817      0.002268     -0.001189
      8.59255     10.09761     11.44492         0.000202     -0.000644      0.000762
      3.81766      8.50304      8.71861         0.000555     -0.000764      0.000088
      8.80888     10.16139      6.07706        -0.003900     -0.001782      0.000167
      9.18977     12.53425      8.37456         0.000401     -0.000291     -0.000490
      8.76489      5.23918      2.95432         0.000755      0.001371     -0.000102
      4.22838      3.66206      0.01696         0.000102     -0.000607      0.000908
      8.68516      5.30527      8.68206         0.000663     -0.000693      0.000201
      6.26097      6.88675      5.86846        -0.000524      0.000191      0.002079
      7.36324      3.69090      5.72462        -0.000461     -0.000793     -0.002466
      7.42191      8.47073      8.70849        -0.000314      0.001444      0.001479
      2.79018      6.84589      5.79679        -0.001551      0.002047     -0.000311
      5.81862     11.64729      9.16785         0.002850     -0.001685     -0.000570
     10.63718     13.76347     11.45402        -0.003969      0.001103     -0.000061
      5.19736     10.56625      5.77491        -0.003942      0.000057      0.000988
      2.89104      1.65953      3.00839        -0.000263     -0.000171     -0.002671
      7.60429      8.83953      2.84502         0.003353      0.001828      0.000611
 -----------------------------------------------------------------------------------
    total drift:                                0.003331      0.003825      0.003378
```

Strain 3 is ε₃ = 1%.

```
point 1
DAV:  15    -0.543957814861E+03   -0.21828E-05   -0.18132E-06  3840   0.180E-02
   1 F= -.54395781E+03 E0= -.54395781E+03  d E =-.376351E-28
  in kB      -6.15742    -6.59645   -14.17013     0.13700    -0.07723     0.02844
  largest force 170.4 meV/Å
point 2
DAV:  11    -0.543966832629E+03   -0.13179E-05   -0.25942E-05  7830   0.610E-02
   1 F= -.54396683E+03 E0= -.54396683E+03  d E =-.483052E-12
  in kB      -4.53694    -5.00869   -11.11417    -0.13358    -0.41944     0.39016
  largest force 14.9 meV/Å
point 3
DAV:  11    -0.543966581650E+03    0.14079E-05   -0.53444E-06  4935   0.265E-02
   1 F= -.54396658E+03 E0= -.54396658E+03  d E =-.170085E-31
  in kB      -4.37622    -4.79322   -11.18145    -0.05978    -0.41376     0.38111
  largest force 16.4 meV/Å
point 4
DAV:  11    -0.543967066802E+03    0.12795E-05   -0.46485E-06  4095   0.181E-02
   1 F= -.54396707E+03 E0= -.54396707E+03  d E =-.154415E-30
  in kB      -4.48144    -4.92587   -11.19767    -0.07521    -0.42028     0.37526
  largest force 9.1 meV/Å
point 5
DAV:  14    -0.543966985721E+03   -0.66073E-07   -0.87489E-07  3285   0.110E-02
   1 F= -.54396699E+03 E0= -.54396699E+03  d E =-.344969E-29
  in kB      -4.41398    -4.81673   -11.13037    -0.07724    -0.47263     0.38038
  largest force 10.2 meV/Å
point 6
DAV:  14    -0.543967105270E+03   -0.24807E-06   -0.41151E-06  3600   0.191E-02
   1 F= -.54396711E+03 E0= -.54396711E+03  d E =-.114961E-27
  in kB      -4.36861    -4.79747   -11.01371    -0.11106    -0.47616     0.38408
  largest force 20.7 meV/Å
point 7
DAV:  14    -0.543967006516E+03   -0.14208E-06   -0.14213E-06  3135   0.157E-02
   1 F= -.54396701E+03 E0= -.54396701E+03  d E =-.166052E-26
  in kB      -4.36477    -4.76628   -10.98560    -0.13289    -0.45855     0.39322
  largest force 17.2 meV/Å
point 8
DAV:  14    -0.543967015439E+03   -0.90884E-07   -0.75397E-07  3120   0.105E-02
   1 F= -.54396702E+03 E0= -.54396702E+03  d E =-.636714E-27
  in kB      -4.40745    -4.80315   -11.11852    -0.08992    -0.49284     0.39584
  largest force 6.0 meV/Å
point 9
DAV:  14    -0.543967086088E+03   -0.13255E-06   -0.67144E-07  2985   0.105E-02
   1 F= -.54396709E+03 E0= -.54396709E+03  d E =-.332286E-26
  in kB      -4.37950    -4.79138   -11.03041    -0.10707    -0.49458     0.39917
  largest force 9.1 meV/Å
point 10
DAV:  14    -0.543967038984E+03   -0.52169E-07   -0.58570E-07  3120   0.993E-03
   1 F= -.54396704E+03 E0= -.54396704E+03  d E =-.502119E-26
  in kB      -4.36965    -4.77192   -11.03346    -0.11397    -0.47858     0.39929
  largest force 6.7 meV/Å
point 11
DAV:  14    -0.543967050891E+03   -0.88097E-07   -0.88728E-07  3120   0.958E-03
   1 F= -.54396705E+03 E0= -.54396705E+03  d E =-.109538E-25
  in kB      -4.39588    -4.80309   -11.07715    -0.10862    -0.46296     0.37663
  largest force 16.6 meV/Å
point 12
DAV:  14    -0.543967024872E+03    0.59699E-07   -0.53963E-07  3120   0.103E-02
   1 F= -.54396702E+03 E0= -.54396702E+03  d E =-.159478E-25
  in kB      -4.40554    -4.79270   -11.08440    -0.11188    -0.47216     0.36732
  largest force 10.6 meV/Å
point 13
DAV:  14    -0.543967044809E+03   -0.10124E-06   -0.63151E-07  3120   0.117E-02
   1 F= -.54396704E+03 E0= -.54396704E+03  d E =-.514447E-25
  in kB      -4.36259    -4.74998   -11.01335    -0.11235    -0.50102     0.40721
  largest force 5.1 meV/Å
point 14
DAV:  14    -0.543963977202E+03    0.75927E-06   -0.81749E-06  4395   0.249E-02
   1 F= -.54396398E+03 E0= -.54396398E+03  d E =-.199218E-27
  in kB      -4.17707    -4.60443   -10.71701    -0.11275    -0.63652     0.56615
  largest force 33.8 meV/Å
point 15
DAV:  15    -0.543966830747E+03   -0.10610E-05   -0.26210E-06  3840   0.466E-02
   1 F= -.54396683E+03 E0= -.54396683E+03  d E =-.240879E-28
  in kB      -4.29918    -4.69895   -10.91823    -0.11766    -0.53298     0.43298
  largest force 8.7 meV/Å
point 16
DAV:  14    -0.543967035998E+03   -0.16233E-07   -0.74335E-07  3120   0.105E-02
   1 F= -.54396704E+03 E0= -.54396704E+03  d E =-.135895E-24
  in kB      -4.35481    -4.77055   -11.00085    -0.10863    -0.50820     0.41540
  largest force 3.1 meV/Å
point 17
DAV:  14    -0.543967036003E+03   -0.11001E-07   -0.81331E-08  2805   0.358E-03
   1 F= -.54396704E+03 E0= -.54396704E+03  d E =-.173175E-28
  in kB      -4.36625    -4.78309   -11.01294    -0.10859    -0.50816     0.41568
  largest force 4.1 meV/Å
```

The last point's cell, positions and forces are:

```
  volume of cell :      878.09
      direct lattice vectors                 reciprocal lattice vectors
     7.058675800  0.002112600  0.000599100     0.141683914 -0.044000001 -0.013124958
     3.327293700 10.714756000 -0.001925700    -0.000025747  0.093332602 -0.025762766
     2.071028400  3.205490800 11.610689500    -0.000007315  0.000017750  0.086123934

 POSITION                                       TOTAL-FORCE (eV/Angst)
 -----------------------------------------------------------------------------------
      6.35317      4.50441     10.11896         0.000867     -0.000179      0.001226
      3.98829      6.15992      7.34114         0.000565     -0.000521      0.000071
      6.30887      4.61755      4.37055         0.000949      0.003154      0.000266
      4.16163      6.08365      1.51161        -0.003018     -0.002662      0.000759
      6.51071      4.53100      1.52242        -0.000683     -0.000644     -0.000206
      3.95982      6.13305     10.26535        -0.000233     -0.000369     -0.000358
      6.33828      4.52626      7.32993         0.000334     -0.000017      0.000261
      3.96460      6.07430      4.38283         0.000743      0.001523     -0.000528
      4.12283      8.49045      0.06654         0.000398     -0.001234      0.000794
      3.95676      3.77806      8.69617        -0.000167      0.000318      0.000101
      6.30037      2.14653      5.82668         0.000551      0.000210     -0.000363
      4.14950      3.68723      2.87154         0.001003     -0.000720      0.002594
     11.16450     10.91514     10.32599         0.001110     -0.000700      0.000332
      6.79158     11.90099      6.52808        -0.001599      0.000479     -0.000280
      4.66559     11.12303      2.37382        -0.001099     -0.000099     -0.000664
      1.76337      2.92324      1.62946         0.000789      0.000342     -0.001494
      3.82069      1.31920      1.06625         0.000827     -0.000382      0.001232
      8.28419      2.78991      9.49269         0.001464      0.000021      0.002205
      4.25142     11.26864      7.76412         0.001209      0.001011      0.000225
      1.55699      2.97669      4.40584        -0.001497      0.001198     -0.002345
      1.80375      5.30312      0.12566        -0.000793      0.001191      0.000299
      8.59093     10.09293      8.78410        -0.000129     -0.000419     -0.000828
      3.89257      8.55334      5.88128        -0.000659      0.000115      0.000947
      9.16601     10.18464      3.54298        -0.000067     -0.000741      0.000815
      8.64582      7.71275     10.25516        -0.000251     -0.000837     -0.000398
      6.08477      9.40064      7.41263        -0.000117     -0.000059     -0.001468
      8.65439      7.63899      4.31323        -0.001663      0.000107      0.000060
      8.97301     12.76820     11.01965         0.000840     -0.000025     -0.000564
      8.95116      7.62567      1.62915         0.001463      0.000457      0.000433
      6.20223      9.30454     10.30342         0.000216     -0.000078      0.000932
      8.57495      7.69574      7.26509        -0.000698     -0.000997     -0.000626
      6.71004      9.31654      4.87242        -0.003069     -0.000408     -0.002272
      6.57976      2.12776      0.02411        -0.000001     -0.000547      0.000539
      6.26630      6.92426      8.78335        -0.000261     -0.000076      0.000434
      8.73160      5.16656      6.00576         0.001121     -0.000863      0.000206
      6.31325      6.96528      3.02218        -0.000387      0.000577     -0.002861
      5.10150      5.32521      8.77118        -0.000042      0.000061      0.000071
      5.23991      5.32495      2.91710        -0.000121     -0.000117      0.000196
      2.99927      6.86274      0.20119        -0.000245      0.000260     -0.000047
      7.70613      3.71946      0.09172        -0.000105      0.000090     -0.000020
      6.41186      2.02335      2.96504         0.000369      0.000123      0.000240
      3.67909      3.63838     11.39886        -0.000581     -0.000031      0.000030
      3.99993      3.69945      5.89565        -0.000595      0.000522      0.000160
      4.07783      8.58606      2.96386        -0.001071     -0.000730     -0.000163
      8.60169     10.20953     11.54134         0.000386     -0.000195      0.000069
      3.82254      8.57578      8.80303        -0.000357     -0.000717     -0.000045
      8.83605     10.25096      6.13608         0.001952     -0.000432      0.000288
      9.17675     12.65465      8.45123         0.000068      0.001030      0.000639
      8.76178      5.29488      2.98310        -0.000103      0.000310     -0.000719
      4.23125      3.70649      0.01582         0.000496      0.000602     -0.000111
      8.68609      5.35395      8.76748         0.000272      0.000184      0.000269
      6.26065      6.95887      5.92349        -0.000030     -0.000974      0.000175
      7.35511      3.74620      5.77165         0.000148     -0.000419      0.000434
      7.42772      8.54826      8.79618         0.000255     -0.000545     -0.000250
      2.79374      6.90606      5.85653         0.000065      0.000104      0.000003
      5.79621     11.74931      9.29089        -0.000048      0.000789      0.000102
      7.28746      3.21641     11.56337         0.000983      0.000094      0.000089
      5.22539     10.65937      5.86233         0.000512      0.000345     -0.000825
      2.87710      1.70292      3.01972        -0.000901      0.001056     -0.000248
      7.61112      8.90534      2.89132         0.000633      0.000462      0.000189
 -----------------------------------------------------------------------------------
    total drift:                               -0.001925      0.002765      0.002017
```

Strain 3 reversed is ε₃ = −1%.

```
point 1
DAV:  11    -0.543950594091E+03   -0.13080E-05   -0.58053E-06  4155   0.324E-02
   1 F= -.54395059E+03 E0= -.54395059E+03  d E =-.218599E-25
  in kB       2.62626     2.93149    11.12603    -0.20433     0.17493    -0.15765
  largest force 173.5 meV/Å
point 2
DAV:  14    -0.543958285632E+03    0.16633E-05   -0.28795E-06  3570   0.202E-02
   1 F= -.54395829E+03 E0= -.54395829E+03  d E =-.649778E-16
  in kB       0.67374     1.03091     7.72393     0.11070     0.58497    -0.51258
  largest force 18.9 meV/Å
point 3
DAV:  12    -0.543955250262E+03    0.27429E-05   -0.58171E-06  4830   0.429E-02
   1 F= -.54395525E+03 E0= -.54395525E+03  d E =-.110026E-13
  in kB      -0.03231     0.39519     6.39807     0.25603     0.90600    -0.60849
  largest force 31.1 meV/Å
point 4
DAV:  11    -0.543958031925E+03   -0.69381E-06   -0.26647E-05  6615   0.300E-02
   1 F= -.54395803E+03 E0= -.54395803E+03  d E =-.279828E-11
  in kB       0.37333     0.76762     7.23821     0.15081     0.69718    -0.53926
  largest force 11.7 meV/Å
point 5
DAV:  14    -0.543958332313E+03   -0.10010E-05   -0.21154E-06  3540   0.217E-02
   1 F= -.54395833E+03 E0= -.54395833E+03  d E =-.433581E-34
  in kB       0.78909     1.15489     7.78757     0.08821     0.61944    -0.52037
  largest force 10.0 meV/Å
point 6
DAV:  14    -0.543958369117E+03    0.12951E-07   -0.75651E-07  3120   0.876E-03
   1 F= -.54395837E+03 E0= -.54395837E+03  d E =-.282851E-32
  in kB       0.52539     0.89709     7.54511     0.05982     0.61808    -0.50457
  largest force 10.6 meV/Å
point 7
DAV:  14    -0.543958476859E+03   -0.58826E-07   -0.92107E-07  3120   0.169E-02
   1 F= -.54395848E+03 E0= -.54395848E+03  d E =-.354703E-31
  in kB       0.52612     0.90145     7.61154     0.06926     0.59629    -0.50998
  largest force 6.8 meV/Å
point 8
DAV:  14    -0.543958377710E+03   -0.38563E-08   -0.10687E-06  3120   0.141E-02
   1 F= -.54395838E+03 E0= -.54395838E+03  d E =-.102208E-29
  in kB       0.59604     1.00482     7.68782     0.09506     0.55831    -0.49277
  largest force 9.9 meV/Å
point 9
DAV:  14    -0.543958456038E+03    0.17512E-06   -0.73971E-07  3120   0.142E-02
   1 F= -.54395846E+03 E0= -.54395846E+03  d E =-.771673E-29
  in kB       0.56525     0.95775     7.62110     0.07574     0.59388    -0.50572
  largest force 5.7 meV/Å
point 10
DAV:  14    -0.543958456260E+03    0.19500E-08   -0.84064E-08  2760   0.393E-03
   1 F= -.54395846E+03 E0= -.54395846E+03  d E =-.394190E-28
  in kB       0.56738     0.95928     7.62398     0.07559     0.59395    -0.50573
  largest force 4.3 meV/Å
```

The last point's cell, positions and forces are:

```
  volume of cell :      860.71
      direct lattice vectors                 reciprocal lattice vectors
     7.058675800  0.002112600  0.000587300     0.141683914 -0.044000001 -0.013390109
     3.327293700 10.714756000 -0.001887500    -0.000025747  0.093332602 -0.026283226
     2.071028400  3.205490800 11.380774900    -0.000007316  0.000017750  0.087863811

 POSITION                                       TOTAL-FORCE (eV/Angst)
 -----------------------------------------------------------------------------------
      6.35387      4.49222      9.92343         0.000699      0.000896      0.000894
      3.98647      6.16920      7.19878        -0.000679      0.000130      0.000056
      6.33299      4.64321      4.29870        -0.000323     -0.001978     -0.002002
      4.14508      6.05989      1.48213        -0.001030      0.000374      0.001941
      6.51217      4.51894      1.50176        -0.000564      0.000353     -0.000801
      3.96142      6.12203     10.07352        -0.000048      0.000185     -0.000318
      6.33078      4.52049      7.19472        -0.000478      0.000723     -0.001291
      3.97726      6.08516      4.29593        -0.000051     -0.000323      0.001464
      4.12572      8.48544      0.09194         0.000719     -0.000224     -0.002010
      3.94803      3.77424      8.51628         0.000374      0.000274      0.000488
      6.27855      2.14636      5.68123         0.000992      0.000186      0.001250
      4.16060      3.67780      2.85361        -0.000017      0.000331     -0.000942
     11.16347     10.92739     10.09999         0.001490      0.000679      0.001792
      6.76996     11.90768      6.40000         0.000363     -0.000482      0.002125
      4.67992     11.11934      2.34267        -0.001270      0.000612     -0.001188
      1.78208      2.91735      1.61205        -0.000364      0.000026     -0.001143
      3.84601      1.31586      1.06231         0.000154      0.000086     -0.000270
      8.27899      2.80177      9.26029        -0.000053     -0.000783      0.001151
      4.23172     11.30095      7.56856         0.001481     -0.002988      0.002650
      1.57408      2.96641      4.35183        -0.000762      0.000619     -0.002934
      1.79606      5.30092      0.11377         0.000091      0.000511      0.000782
      8.58718     10.10437      8.61899        -0.000032     -0.000509     -0.000526
      3.89383      8.57183      5.76275        -0.001046     -0.000995      0.000996
      9.16941     10.18554      3.44505        -0.000454      0.000057      0.002496
      8.64430      7.70209     10.04959         0.000360      0.000058     -0.000335
      6.05853      9.42639      7.28147         0.001117     -0.001077     -0.001712
      8.65095      7.64465      4.22142        -0.000396      0.000449     -0.000186
      8.97955     12.75773     10.82067        -0.000523      0.001307     -0.001669
      8.93609      7.61794      1.58858         0.001137      0.000635      0.000432
      6.19870      9.29974     10.09710         0.000405     -0.000228      0.000665
      8.56868      7.71120      7.11679         0.000095     -0.000352     -0.000425
      6.72199      9.30423      4.78509        -0.000686     -0.000085      0.000234
      6.58518      2.11434      0.03768         0.000102     -0.000143     -0.000825
      6.26351      6.91979      8.60817        -0.000009      0.000517     -0.000464
      8.73417      5.17274      5.89206         0.000835      0.000311      0.000025
      6.31161      6.97368      2.93089        -0.000563     -0.000982      0.000390
      5.09810      5.32172      8.60417        -0.000134     -0.000130      0.000034
      5.24455      5.32374      2.86571         0.000132     -0.000024     -0.000076
      2.99475      6.85869      0.18517         0.000068      0.000126     -0.000302
      7.71118      3.70889      0.09831        -0.000086      0.000030      0.000210
      6.42080      2.01825      2.90621         0.001305      0.000414     -0.000701
      3.68813      3.62484     11.17687         0.000528     -0.000557      0.000673
      3.99610      3.70569      5.77430        -0.000367     -0.000280      0.000482
      4.07591      8.58395      2.88558        -0.001107      0.000122     -0.000059
      8.59656     10.20100     11.32677        -0.000245      0.000428     -0.000211
      3.81738      8.57959      8.62754        -0.000629     -0.000216      0.000430
      8.83662     10.27140      6.00875        -0.001393     -0.000137     -0.000566
      9.16449     12.65404      8.28033        -0.000078      0.000243      0.000032
      8.76532      5.29050      2.93669         0.000520     -0.000292     -0.000453
      4.23026      3.70038      0.02525         0.000259     -0.000999      0.000418
      8.68104      5.36231      8.60151         0.000070      0.000921      0.000023
      6.26390      6.95448      5.80383         0.000234      0.000820      0.000367
      7.36250      3.73457      5.68033        -0.000130     -0.000213      0.000885
      7.42108      8.55474      8.61889         0.000295     -0.000129      0.000092
      2.79237      6.91741      5.73658         0.000081      0.000362      0.000513
      5.80075     11.76501      9.06866        -0.001249      0.000094      0.000285
      7.30601      3.19962     11.34429         0.000297      0.000125     -0.000962
      5.21229     10.65627      5.70066         0.000444      0.000797     -0.000555
      2.89734      1.68939      2.99632         0.000129      0.000218     -0.000853
      7.60358      8.91339      2.80335        -0.000010      0.000111     -0.000496
 -----------------------------------------------------------------------------------
    total drift:                                0.003534      0.002740      0.000377
```

Strain 4 is ε₄ = 1.5%.

```
point 1
DAV:  11    -0.543964645145E+03    0.14198E-05   -0.31136E-06  3840   0.338E-02
   1 F= -.54396465E+03 E0= -.54396465E+03  d E =-.138467E-32
  in kB      -2.19995    -1.49596    -1.92313     0.00615    -5.81492     0.13277
  largest force 89.4 meV/Å
point 2
DAV:  12    -0.543972180778E+03   -0.52738E-06   -0.62667E-06  4200   0.460E-02
   1 F= -.54397218E+03 E0= -.54397218E+03  d E =-.375625E-14
  in kB      -2.49615    -2.34018    -2.94013     0.46454    -3.82010     0.08956
  largest force 11.4 meV/Å
point 3
DAV:  10    -0.543972311157E+03    0.22259E-05   -0.86797E-06  4440   0.231E-02
   1 F= -.54397231E+03 E0= -.54397231E+03  d E =-.480820E-34
  in kB      -2.29525    -2.07987    -2.73687     0.58741    -3.75922     0.07509
  largest force 10.3 meV/Å
point 4
DAV:  10    -0.543972377372E+03    0.13341E-05   -0.15882E-05  6480   0.269E-02
   1 F= -.54397238E+03 E0= -.54397238E+03  d E =-.236748E-31
  in kB      -2.30392    -2.05506    -2.74725     0.59898    -3.83115     0.08736
  largest force 7.7 meV/Å
point 5
DAV:  14    -0.543972390070E+03    0.14604E-06   -0.61945E-07  3120   0.126E-02
   1 F= -.54397239E+03 E0= -.54397239E+03  d E =-.229133E-28
  in kB      -2.30318    -2.11544    -2.72516     0.52925    -3.90131     0.07881
  largest force 4.8 meV/Å
point 6
DAV:  14    -0.543972405451E+03   -0.49477E-08   -0.61619E-07  3120   0.106E-02
   1 F= -.54397241E+03 E0= -.54397241E+03  d E =-.401142E-27
  in kB      -2.30718    -2.12923    -2.72079     0.53614    -3.92336     0.07926
  largest force 9.2 meV/Å
point 7
DAV:  14    -0.543972386962E+03   -0.58091E-07   -0.46744E-07  3120   0.864E-03
   1 F= -.54397239E+03 E0= -.54397239E+03  d E =-.271695E-26
  in kB      -2.29602    -2.12600    -2.73695     0.55160    -3.87429     0.06039
  largest force 5.5 meV/Å
point 8
DAV:  14    -0.543972394321E+03    0.34197E-07   -0.56023E-07  3120   0.981E-03
   1 F= -.54397239E+03 E0= -.54397239E+03  d E =-.140903E-25
  in kB      -2.28481    -2.08123    -2.70705     0.54637    -3.86720     0.07770
  largest force 7.2 meV/Å
point 9
DAV:  14    -0.543972374091E+03   -0.59263E-07   -0.59455E-07  3120   0.974E-03
   1 F= -.54397237E+03 E0= -.54397237E+03  d E =-.452071E-25
  in kB      -2.29933    -2.10670    -2.73251     0.55185    -3.88341     0.08230
  largest force 7.9 meV/Å
point 10
DAV:  14    -0.543972389419E+03    0.26856E-07   -0.67566E-07  3120   0.118E-02
   1 F= -.54397239E+03 E0= -.54397239E+03  d E =-.645785E-25
  in kB      -2.27727    -2.11399    -2.71522     0.56101    -3.88375     0.06404
  largest force 5.5 meV/Å
point 11
DAV:  14    -0.543972389680E+03   -0.59343E-07   -0.71135E-08  2760   0.467E-03
   1 F= -.54397239E+03 E0= -.54397239E+03  d E =-.134782E-24
  in kB      -2.29934    -2.13615    -2.73703     0.56083    -3.88397     0.06419
  largest force 3.6 meV/Å
```

The last point's cell, positions and forces are:

```
  volume of cell :      869.35
      direct lattice vectors                 reciprocal lattice vectors
     7.058675800  0.002117000  0.000609000     0.141683914 -0.043903048 -0.012926935
     3.327293700 10.714741700  0.078454100    -0.000025746  0.093533016 -0.026721891
     2.071028400  3.291708800 11.519773400    -0.000007315 -0.000634675  0.086989933

 POSITION                                       TOTAL-FORCE (eV/Angst)
 -----------------------------------------------------------------------------------
      6.36010      4.58393     10.06963        -0.000129      0.000335      0.001071
      3.98770      6.22141      7.31862         0.000114     -0.000735     -0.000243
      6.33203      4.68190      4.37777        -0.000404     -0.000990     -0.000009
      4.14398      6.06573      1.53388        -0.000185      0.002037      0.001007
      6.51306      4.53162      1.55077        -0.000579     -0.000462     -0.000715
      3.95871      6.20258     10.21939         0.000224      0.001007     -0.000153
      6.33616      4.57867      7.30376        -0.000362     -0.000728      0.000704
      3.96810      6.11558      4.38117         0.000628     -0.000003      0.000166
      4.12400      8.48494      0.12467        -0.000680      0.000377     -0.000673
      3.95960      3.83677      8.65631         0.000132      0.001057      0.001640
      6.28785      2.19721      5.78307        -0.001890     -0.000671     -0.000349
      4.16666      3.69709      2.91653        -0.001065      0.000429     -0.000389
     11.15922     11.01102     10.28418         0.000534     -0.002637     -0.002397
      6.77920     11.94924      6.53144        -0.001830     -0.000041     -0.000293
      4.67838     11.13930      2.45435        -0.000481      0.000219     -0.000142
      1.78927      2.94011      1.64735        -0.000824      0.000473     -0.000037
      3.84801      1.31394      1.09397         0.000105      0.000211      0.000799
      8.28122      2.87475      9.39251        -0.001266     -0.000783     -0.000201
      4.25226     11.35010      7.74206        -0.000167      0.001992     -0.000426
      1.56929      3.00712      4.41428        -0.000820      0.000714     -0.000382
      1.79166      5.30512      0.14870         0.000259     -0.000189      0.000612
      8.58920     10.16007      8.76184        -0.000284     -0.000308     -0.000187
      3.88250      8.60635      5.86620         0.000576     -0.000667      0.000930
      9.16308     10.20623      3.55947         0.002553     -0.001228     -0.000039
      8.63842      7.77975     10.21169         0.000020      0.000033     -0.000739
      6.07017      9.45665      7.39830        -0.000752      0.001777      0.002225
      8.63283      7.65890      4.32027         0.002020     -0.001505     -0.000970
      8.98110     12.84555     11.02889         0.000727     -0.000157      0.001077
      8.94338      7.62995      1.65608        -0.000829      0.000202     -0.001485
      6.19420      9.38395     10.25957         0.001310     -0.001374      0.001263
      8.56878      7.75710      7.24546         0.000312      0.000005     -0.000255
      6.69846      9.35117      4.87097        -0.000763      0.000413     -0.001160
      6.58831      2.11742      0.07416         0.000792      0.000488     -0.000512
      6.26165      6.98926      8.74869         0.000692     -0.000159     -0.001103
      8.74183      5.20674      6.00253        -0.001317      0.000397      0.000184
      6.30131      6.99731      2.99530         0.001451     -0.000420      0.000069
      5.10176      5.38799      8.73412         0.000159      0.000044      0.000080
      5.24272      5.34492      2.93156         0.000172     -0.000004     -0.000122
      2.98997      6.86069      0.23543         0.000306      0.000043     -0.000332
      7.70907      3.71235      0.12749         0.000027     -0.000151     -0.000054
      6.42543      2.04374      2.96743        -0.001182     -0.000002      0.000006
      3.68982      3.71047     11.33242         0.001731      0.000574      0.000202
      4.00236      3.75007      5.87135         0.000123      0.001161      0.002125
      4.06934      8.60289      2.98057         0.002135     -0.000377     -0.001215
      8.59486     10.28225     11.50512         0.000657     -0.000293     -0.000856
      3.82028      8.64706      8.77576         0.000208     -0.000083     -0.001509
      8.82389     10.30893      6.13350        -0.001733      0.000271      0.000964
      9.18328     12.70870      8.47461        -0.000350      0.000396      0.000285
      8.76482      5.31220      2.99957         0.000356      0.000165      0.000380
      4.23032      3.70123      0.05362        -0.000524     -0.000257      0.000314
      8.68632      5.43249      8.73326         0.000054     -0.000730      0.000554
      6.25842      7.00261      5.91352         0.001051      0.000016     -0.000602
      7.36589      3.78542      5.76700         0.000415     -0.000074      0.000509
      7.41965      8.61754      8.76641        -0.000360     -0.000108     -0.000191
      2.78881      6.95522      5.84671         0.000002      0.000111      0.000187
      5.79998     11.84542      9.25727         0.000653     -0.000038     -0.000171
      7.30198      3.28851     11.48935         0.000490      0.000633      0.000046
      5.21272     10.70755      5.85191        -0.001886     -0.000408      0.000066
      2.89259      1.71551      3.03413        -0.001922      0.001157     -0.000501
      7.60398      8.93019      2.89877         0.001596     -0.001156      0.000945
 -----------------------------------------------------------------------------------
    total drift:                                0.005026      0.013083      0.008447
```

Strain 4 reversed is ε₄ = −1.5%.

```
point 1
DAV:  11    -0.543964518066E+03    0.12741E-05   -0.34081E-06  3840   0.306E-02
   1 F= -.54396452E+03 E0= -.54396452E+03  d E =-.489274E-32
  in kB      -1.00633    -1.74055    -1.34808    -0.04885     5.88292    -0.17363
  largest force 90.0 meV/Å
point 2
DAV:  12    -0.543972043593E+03   -0.19400E-05   -0.20076E-05  6435   0.601E-02
   1 F= -.54397204E+03 E0= -.54397204E+03  d E =-.800964E-25
  in kB      -1.80945    -2.02942    -1.29689    -0.50687     3.94736    -0.12979
  largest force 10.8 meV/Å
point 3
DAV:  11    -0.543972249628E+03   -0.13639E-05   -0.16309E-05  5445   0.193E-02
   1 F= -.54397225E+03 E0= -.54397225E+03  d E =-.668660E-18
  in kB      -1.57676    -1.81200    -1.14369    -0.59045     3.95577    -0.14867
  largest force 5.0 meV/Å
point 4
DAV:  16    -0.543971497098E+03   -0.45616E-06   -0.14603E-05  4710   0.220E-02
   1 F= -.54397150E+03 E0= -.54397150E+03  d E =-.978022E-12
  in kB      -1.36347    -1.65376    -1.06611    -0.62162     4.06851    -0.21431
  largest force 13.7 meV/Å
point 5
DAV:  15    -0.543972240815E+03   -0.19532E-05   -0.38760E-06  3675   0.179E-02
   1 F= -.54397224E+03 E0= -.54397224E+03  d E =-.200584E-33
  in kB      -1.39036    -1.64070    -0.97294    -0.58360     4.02135    -0.15990
  largest force 4.6 meV/Å
point 6
DAV:  14    -0.543972002896E+03   -0.36875E-07   -0.71044E-07  3165   0.119E-02
   1 F= -.54397200E+03 E0= -.54397200E+03  d E =-.821856E-31
  in kB      -1.59723    -1.85152    -1.22177    -0.54401     4.10845    -0.19132
  largest force 5.3 meV/Å
point 7
DAV:  14    -0.543972212616E+03    0.11634E-06   -0.72945E-07  3120   0.116E-02
   1 F= -.54397221E+03 E0= -.54397221E+03  d E =-.374456E-30
  in kB      -1.59276    -1.83456    -1.19089    -0.56415     4.03760    -0.16868
  largest force 6.1 meV/Å
point 8
DAV:  14    -0.543972229114E+03   -0.59517E-07   -0.36170E-07  3030   0.837E-03
   1 F= -.54397223E+03 E0= -.54397223E+03  d E =-.103104E-29
  in kB      -1.61542    -1.85510    -1.19744    -0.55133     4.02547    -0.16899
  largest force 5.8 meV/Å
point 9
DAV:  14    -0.543972232038E+03   -0.58695E-07   -0.69529E-07  3120   0.926E-03
   1 F= -.54397223E+03 E0= -.54397223E+03  d E =-.211347E-29
  in kB      -1.59702    -1.81225    -1.19220    -0.55312     4.01678    -0.16224
  largest force 7.7 meV/Å
point 10
DAV:  14    -0.543972233939E+03   -0.33047E-07   -0.68051E-07  3120   0.106E-02
   1 F= -.54397223E+03 E0= -.54397223E+03  d E =-.276844E-29
  in kB      -1.60625    -1.82199    -1.18463    -0.57226     4.03716    -0.16256
  largest force 5.8 meV/Å
point 11
DAV:  14    -0.543972234125E+03   -0.70577E-08   -0.83128E-08  2760   0.386E-03
   1 F= -.54397223E+03 E0= -.54397223E+03  d E =-.375604E-29
  in kB      -1.62311    -1.83956    -1.20160    -0.57217     4.03724    -0.16242
  largest force 3.4 meV/Å
```

The last point's cell, positions and forces are:

```
  volume of cell :      869.35
      direct lattice vectors                 reciprocal lattice vectors
     7.058675800  0.002108200  0.000577400     0.141683915 -0.044101903 -0.013586972
     3.327293700 10.714770300 -0.082267300    -0.000025747  0.093142688 -0.025321823
     2.071028400  3.119272800 11.471691000    -0.000007316  0.000670177  0.086990199

 POSITION                                       TOTAL-FORCE (eV/Angst)
 -----------------------------------------------------------------------------------
      6.34796      4.41291      9.97411         0.000727     -0.000723     -0.000945
      3.98834      6.10848      7.22067        -0.000573     -0.000328     -0.000146
      6.31529      4.59522      4.29560        -0.000885     -0.002098     -0.000470
      4.15368      6.06065      1.45874         0.001246      0.001984     -0.000292
      6.50850      4.51195      1.47524         0.000657      0.001976     -0.000111
      3.96173      6.05187     10.11805         0.000011     -0.000744      0.000636
      6.33567      4.47070      7.22221        -0.000033      0.000280     -0.000620
      3.97409      6.05091      4.29598        -0.000430     -0.001585      0.000081
      4.13242      8.48392      0.03928         0.000026      0.000096     -0.000282
      3.94801      3.71451      8.55381         0.000237      0.000421     -0.001214
      6.29403      2.09959      5.72521         0.000329      0.000087     -0.000279
      4.14906      3.66337      2.82540        -0.000303      0.000790     -0.003037
     11.17150     10.83782     10.14674        -0.000300      0.000243     -0.000542
      6.77890     11.85968      6.39552        -0.000386      0.000657     -0.000213
      4.66423     11.10497      2.25787         0.000604      0.000038      0.000675
      1.76365      2.90272      1.58834        -0.001024      0.000181      0.001052
      3.82371      1.32079      1.03765        -0.000203     -0.000620     -0.000811
      8.28769      2.71829      9.36209         0.000993     -0.000626      0.000371
      4.23389     11.21481      7.59655        -0.000486      0.000102     -0.000538
      1.55534      2.93997      4.33402         0.001289     -0.000838      0.001374
      1.80094      5.30259      0.08560         0.001079     -0.000692      0.000935
      8.58945     10.03537      8.64153        -0.000627      0.000712      0.000872
      3.89810      8.52256      5.78229         0.000248      0.000103     -0.000375
      9.17052     10.16309      3.43428        -0.000501      0.000009     -0.000350
      8.64892      7.63220     10.09352         0.000338     -0.000577      0.000328
      6.07670      9.36888      7.29100        -0.000148      0.000733      0.000012
      8.66347      7.62323      4.21822         0.000356     -0.000365     -0.001002
      8.97400     12.68111     10.80953         0.001508     -0.000440      0.000788
      8.95020      7.61409      1.56558        -0.000469      0.000338     -0.000179
      6.20425      9.22048     10.13870        -0.000288     -0.000390      0.000329
      8.57192      7.64691      7.13703        -0.000490      0.000404      0.000237
      6.71957      9.26856      4.77695         0.000394      0.000635      0.000507
      6.57841      2.12158     -0.01241        -0.000370      0.000594      0.000493
      6.26613      6.85546      8.64397        -0.000071     -0.000367     -0.000138
      8.73166      5.12849      5.89892        -0.000670      0.000775     -0.000595
      6.31933      6.94462      2.93717         0.000388      0.000092      0.003357
      5.09869      5.25871      8.64074         0.000048      0.000218      0.000084
      5.24158      5.30340      2.85159         0.000041     -0.000028     -0.000063
      3.00433      6.85862      0.15150        -0.000117      0.000056      0.000063
      7.70770      3.71455      0.06187         0.000059      0.000018     -0.000225
      6.40664      1.99684      2.90625         0.000348     -0.000394      0.000773
      3.68076      3.55278     11.24158        -0.000507     -0.000519     -0.000646
      3.99576      3.65466      5.79529        -0.000025      0.000321     -0.000653
      4.08453      8.56970      2.86623        -0.000241      0.000217     -0.000918
      8.60387     10.12860     11.36415         0.000002     -0.000304      0.000460
      3.81996      8.50881      8.65667        -0.000671      0.000021      0.000422
      8.83920     10.20976      6.01183         0.001267     -0.000064      0.000578
      9.16261     12.60068      8.25690         0.000216      0.000329      0.000046
      8.76297      5.27420      2.91815         0.000267      0.000052     -0.000128
      4.23118      3.70317     -0.01236        -0.000260     -0.000976      0.000554
      8.68237      5.28331      8.63578         0.000052     -0.000311     -0.000172
      6.26283      6.91450      5.81524        -0.000904      0.000075      0.000181
      7.35359      3.70074      5.68528         0.000152      0.000086      0.000071
      7.42870      8.48376      8.64981        -0.000039      0.000133      0.000420
      2.79621      6.86894      5.74794         0.000057      0.000216      0.000135
      5.80071     11.66845      9.10435        -0.000650     -0.000398     -0.000124
      7.29454      3.12676     11.41945        -0.001664      0.000831     -0.000985
      5.21913     10.61086      5.71135         0.000355     -0.000354      0.000439
      2.87970      1.67574      2.98238        -0.000125     -0.000096     -0.000239
      7.61108      8.88923      2.79253         0.000167      0.000011      0.000020
 -----------------------------------------------------------------------------------
    total drift:                                0.000093     -0.000272      0.015174
```

Strain 5 is ε₅ = 1.5%.

```
point 1
DAV:  15    -0.543965409191E+03   -0.24687E-05   -0.15740E-06  3840   0.201E-02
   1 F= -.54396541E+03 E0= -.54396541E+03  d E =-.110178E-26
  in kB      -1.87256    -1.87873    -1.80172    -0.53786     0.19845    -5.58725
  largest force 113.0 meV/Å
point 2
DAV:  12    -0.543972374830E+03    0.22238E-05   -0.39853E-06  4095   0.421E-02
   1 F= -.54397237E+03 E0= -.54397237E+03  d E =-.209236E-18
  in kB      -1.37647    -1.79376    -1.55557    -0.34434     0.23716    -3.88521
  largest force 12.3 meV/Å
point 3
DAV:  10    -0.543972360639E+03   -0.84341E-06   -0.87168E-06  4635   0.240E-02
   1 F= -.54397236E+03 E0= -.54397236E+03  d E =-.769085E-15
  in kB      -1.13590    -1.50956    -1.30215    -0.34044     0.18126    -3.75183
  largest force 7.3 meV/Å
point 4
DAV:   8    -0.543972526402E+03    0.19002E-05   -0.15769E-05  6300   0.315E-02
   1 F= -.54397253E+03 E0= -.54397253E+03  d E =-.131557E-12
  in kB      -1.20712    -1.58939    -1.39444    -0.32375     0.20389    -3.80830
  largest force 28.4 meV/Å
point 5
DAV:  15    -0.543937604388E+03   -0.25805E-05   -0.42511E-06  4020   0.274E-02
   1 F= -.54393760E+03 E0= -.54393760E+03  d E =-.388818E-11
  in kB      -1.09207    -1.73722    -1.78714    -0.11229     0.47050    -4.44580
  largest force 98.4 meV/Å
point 6
DAV:  19    -0.543970107691E+03    0.16910E-05   -0.75085E-06  4800   0.757E-02
   1 F= -.54397011E+03 E0= -.54397011E+03  d E =-.153022E-29
  in kB      -0.95807    -1.43632    -1.32692    -0.27021     0.31624    -4.02156
  largest force 11.1 meV/Å
point 7
DAV:  15    -0.543972378526E+03   -0.29938E-05   -0.22766E-05  4890   0.433E-02
   1 F= -.54397238E+03 E0= -.54397238E+03  d E =-.122842E-27
  in kB      -1.01361    -1.40813    -1.25181    -0.32510     0.22301    -3.88916
  largest force 17.3 meV/Å
point 8
DAV:  14    -0.543972259886E+03   -0.11154E-07   -0.67932E-07  3120   0.116E-02
   1 F= -.54397226E+03 E0= -.54397226E+03  d E =-.945508E-25
  in kB      -1.12463    -1.55672    -1.37280    -0.31520     0.24955    -3.93723
  largest force 15.9 meV/Å
point 9
DAV:  14    -0.543972373222E+03    0.60313E-06   -0.25230E-06  3330   0.203E-02
   1 F= -.54397237E+03 E0= -.54397237E+03  d E =-.767048E-28
  in kB      -0.92297    -1.34066    -1.18394    -0.32190     0.24179    -3.90906
  largest force 10.4 meV/Å
point 10
DAV:  14    -0.543972276807E+03    0.41886E-06   -0.12869E-05  4095   0.278E-02
   1 F= -.54397228E+03 E0= -.54397228E+03  d E =-.256377E-27
  in kB      -3.28456    -3.74896    -3.55991    -0.31401     0.27200    -3.95123
  largest force 15.9 meV/Å
point 11
DAV:  14    -0.543972329756E+03   -0.21544E-07   -0.67404E-07  3075   0.994E-03
   1 F= -.54397233E+03 E0= -.54397233E+03  d E =-.383674E-27
  in kB      -1.15869    -1.59459    -1.41063    -0.31732     0.24503    -3.91616
  largest force 23.6 meV/Å
point 12
DAV:  14    -0.543972364485E+03   -0.24957E-07   -0.50510E-07  2895   0.810E-03
   1 F= -.54397236E+03 E0= -.54397236E+03  d E =-.497151E-27
  in kB      -1.09631    -1.54868    -1.36036    -0.32343     0.24993    -3.91620
  largest force 12.9 meV/Å
point 13
DAV:  14    -0.543972403875E+03    0.30283E-07   -0.81000E-07  3120   0.120E-02
   1 F= -.54397240E+03 E0= -.54397240E+03  d E =-.531987E-27
  in kB      -1.08464    -1.53941    -1.31830    -0.32222     0.24018    -3.92268
  largest force 14.7 meV/Å
point 14
DAV:  14    -0.543972407789E+03    0.24088E-06   -0.84275E-07  3120   0.182E-02
   1 F= -.54397241E+03 E0= -.54397241E+03  d E =-.225973E-27
  in kB      -1.09487    -1.52260    -1.33008    -0.32397     0.22058    -3.90354
  largest force 9.8 meV/Å
point 15
DAV:  14    -0.543972386143E+03   -0.33404E-07   -0.14492E-06  3120   0.154E-02
   1 F= -.54397239E+03 E0= -.54397239E+03  d E =-.409626E-27
  in kB      -1.09643    -1.50341    -1.33834    -0.35247     0.23103    -3.88713
  largest force 10.5 meV/Å
point 16
DAV:  14    -0.543972442085E+03   -0.73007E-07   -0.70684E-07  3120   0.991E-03
   1 F= -.54397244E+03 E0= -.54397244E+03  d E =-.667902E-27
  in kB      -1.09398    -1.53813    -1.33834    -0.31754     0.23325    -3.89494
  largest force 9.0 meV/Å
point 17
DAV:  14    -0.543972432352E+03   -0.49164E-07   -0.67755E-07  3120   0.107E-02
   1 F= -.54397243E+03 E0= -.54397243E+03  d E =-.196685E-27
  in kB      -1.10193    -1.52503    -1.29476    -0.32623     0.20551    -3.89165
  largest force 8.5 meV/Å
point 18
DAV:  14    -0.543972466772E+03   -0.40452E-06   -0.81154E-07  3120   0.111E-02
   1 F= -.54397247E+03 E0= -.54397247E+03  d E =-.434861E-27
  in kB      -1.08607    -1.50633    -1.29413    -0.34410     0.21256    -3.89248
  largest force 8.0 meV/Å
point 19
DAV:  14    -0.543972460097E+03   -0.20928E-05   -0.29973E-06  3840   0.264E-02
   1 F= -.54397246E+03 E0= -.54397246E+03  d E =-.163113E-23
  in kB      -1.10956    -1.52714    -1.31458    -0.34383     0.21104    -3.89346
  largest force 4.7 meV/Å
point 20
DAV:   9    -0.543972517393E+03    0.83284E-06   -0.17079E-06  3840   0.373E-02
   1 F= -.54397252E+03 E0= -.54397252E+03  d E =-.191836E-16
  in kB      -1.38769    -1.80874    -1.60263    -0.33794     0.22610    -3.85969
  largest force 40.4 meV/Å
point 21
DAV:  15    -0.543938058683E+03    0.71674E-06   -0.90657E-06  4695   0.292E-02
   1 F= -.54393806E+03 E0= -.54393806E+03  d E =-.462422E-34
  in kB      -1.93358    -2.27252    -1.91432    -0.42398     0.38992    -3.45970
  largest force 76.9 meV/Å
point 22
DAV:  16    -0.543969778951E+03   -0.63628E-07   -0.46552E-06  3930   0.230E-02
   1 F= -.54396978E+03 E0= -.54396978E+03  d E =-.313311E-28
  in kB      -1.23945    -1.53800    -1.41775    -0.37500     0.26183    -3.72660
  largest force 21.1 meV/Å
point 23
DAV:  14    -0.543972070714E+03   -0.66640E-07   -0.33753E-06  3690   0.191E-02
   1 F= -.54397207E+03 E0= -.54397207E+03  d E =-.215693E-26
  in kB      -1.21480    -1.61293    -1.39816    -0.34804     0.23633    -3.81170
  largest force 21.4 meV/Å
point 24
DAV:  14    -0.543972412270E+03   -0.37716E-06   -0.84894E-07  3210   0.247E-02
   1 F= -.54397241E+03 E0= -.54397241E+03  d E =-.254417E-25
  in kB      -1.36066    -1.77952    -1.56877    -0.34237     0.23578    -3.84489
  largest force 7.0 meV/Å
point 25
DAV:  14    -0.543972434146E+03   -0.25098E-06   -0.14116E-06  3165   0.182E-02
   1 F= -.54397243E+03 E0= -.54397243E+03  d E =-.479577E-25
  in kB      -1.13462    -1.52307    -1.36397    -0.36026     0.22086    -3.84219
  largest force 13.6 meV/Å
point 26
DAV:  14    -0.543972370324E+03    0.10888E-06   -0.58592E-07  3120   0.938E-03
   1 F= -.54397237E+03 E0= -.54397237E+03  d E =-.119605E-24
  in kB      -1.10127    -1.44741    -1.27686    -0.36378     0.18838    -3.84103
  largest force 10.3 meV/Å
point 27
DAV:  14    -0.543971996980E+03   -0.51076E-06   -0.36977E-06  3540   0.237E-02
   1 F= -.54397200E+03 E0= -.54397200E+03  d E =-.145521E-24
  in kB      -1.04105    -1.37424    -1.09213    -0.39547     0.11101    -3.83733
  largest force 17.6 meV/Å
point 28
DAV:  16    -0.543972405396E+03   -0.12985E-05   -0.15163E-05  5250   0.499E-02
   1 F= -.54397241E+03 E0= -.54397241E+03  d E =-.724424E-28
  in kB      -0.75910    -1.10986    -0.91623    -0.35874     0.17871    -3.83910
  largest force 10.3 meV/Å
point 29
DAV:  14    -0.543972336140E+03   -0.23848E-06   -0.94344E-07  3120   0.163E-02
   1 F= -.54397234E+03 E0= -.54397234E+03  d E =-.407386E-27
  in kB      -1.14005    -1.50256    -1.29376    -0.34656     0.18211    -3.84279
  largest force 12.7 meV/Å
point 30
DAV:  14    -0.543972448677E+03   -0.98997E-07   -0.10022E-06  3120   0.103E-02
   1 F= -.54397245E+03 E0= -.54397245E+03  d E =-.257308E-27
  in kB      -1.14296    -1.50637    -1.31150    -0.35926     0.19869    -3.83868
  largest force 12.6 meV/Å
point 31
DAV:  14    -0.543972447676E+03   -0.68670E-07   -0.72708E-07  3120   0.120E-02
   1 F= -.54397245E+03 E0= -.54397245E+03  d E =-.831317E-27
  in kB      -1.10220    -1.49062    -1.27082    -0.37568     0.18807    -3.84864
  largest force 6.4 meV/Å
point 32
DAV:  14    -0.543972474325E+03   -0.92747E-07   -0.54050E-07  3120   0.970E-03
   1 F= -.54397247E+03 E0= -.54397247E+03  d E =-.615347E-27
  in kB      -1.12897    -1.48885    -1.30163    -0.35948     0.18625    -3.85379
  largest force 6.4 meV/Å
point 33
DAV:  14    -0.543972458557E+03   -0.72658E-07   -0.94634E-07  3120   0.119E-02
   1 F= -.54397246E+03 E0= -.54397246E+03  d E =-.450919E-27
  in kB      -1.09656    -1.46935    -1.27406    -0.35140     0.19229    -3.83704
  largest force 13.1 meV/Å
point 34
DAV:  14    -0.543972466598E+03   -0.19922E-07   -0.56804E-07  3120   0.100E-02
   1 F= -.54397247E+03 E0= -.54397247E+03  d E =-.159396E-26
  in kB      -1.09745    -1.51356    -1.29822    -0.36152     0.20877    -3.84193
  largest force 6.5 meV/Å
point 35
DAV:  14    -0.543972478872E+03    0.30857E-07   -0.70622E-07  3120   0.115E-02
   1 F= -.54397248E+03 E0= -.54397248E+03  d E =-.954523E-27
  in kB      -1.12388    -1.51696    -1.29752    -0.35963     0.18542    -3.85271
  largest force 7.6 meV/Å
point 36
DAV:  14    -0.543972486628E+03   -0.74266E-07   -0.52938E-07  3120   0.940E-03
   1 F= -.54397249E+03 E0= -.54397249E+03  d E =-.154041E-26
  in kB      -1.11607    -1.49528    -1.31102    -0.35633     0.19675    -3.85603
  largest force 5.3 meV/Å
point 37
DAV:  14    -0.543972486934E+03   -0.92405E-08   -0.63849E-08  2760   0.354E-03
   1 F= -.54397249E+03 E0= -.54397249E+03  d E =-.183424E-26
  in kB      -1.12270    -1.50160    -1.31781    -0.35611     0.19687    -3.85608
  largest force 5.0 meV/Å
```

The last point's cell, positions and forces are:

```
  volume of cell :      869.35
      direct lattice vectors                 reciprocal lattice vectors
     7.058680200  0.002112600  0.053533300     0.141791313 -0.044000001 -0.014319643
     3.327279400 10.714756000  0.023048100     0.000169416  0.093332602 -0.026021664
     2.157246400  3.205490800 11.511264900    -0.000659742  0.000017750  0.086990121

 POSITION                                       TOTAL-FORCE (eV/Angst)
 -----------------------------------------------------------------------------------
      6.42672      4.49834     10.06027         0.000694     -0.000724     -0.001240
      4.03804      6.16200      7.30286         0.000372      0.000419     -0.000172
      6.34096      4.62329      4.38041         0.001167      0.001075     -0.000161
      4.17219      6.07625      1.52974        -0.000964     -0.002278     -0.000192
      6.52314      4.52739      1.56242        -0.000014     -0.000197     -0.000809
      4.03727      6.12915     10.20221        -0.000035     -0.000724      0.000390
      6.38121      4.52583      7.30847         0.000677      0.001240     -0.000963
      4.00082      6.07646      4.36814         0.000755      0.001156      0.000240
      4.12948      8.48841      0.10263         0.000926     -0.001283      0.001003
      4.01364      3.77641      8.64859         0.000799     -0.000729     -0.001009
      6.32855      2.14456      5.80480         0.000256      0.000390     -0.000127
      4.16958      3.68401      2.89199         0.001023     -0.000959      0.001487
     11.24811     10.91719     10.31117         0.000829     -0.000209      0.000446
      6.82305     11.90812      6.50712        -0.001484      0.001036     -0.001827
      4.68646     11.12031      2.40534        -0.000086      0.000611     -0.000234
      1.77994      2.91742      1.63383        -0.000355      0.001666      0.001140
      3.82710      1.31483      1.07842        -0.002583      0.000785     -0.001751
      8.34293      2.79161      9.41221         0.001875      0.000311      0.002249
      4.30034     11.28211      7.71075         0.000513      0.000244      0.000996
      1.59363      2.97734      4.38230         0.000467     -0.000649      0.000541
      1.80701      5.30115      0.13886         0.000112     -0.000088     -0.000710
      8.66075     10.09923      8.75982         0.000198     -0.000131      0.000232
      3.94764      8.55768      5.84884        -0.001690      0.000837      0.001539
      9.19644     10.18545      3.55276        -0.000697      0.000285      0.000857
      8.72791      7.70867     10.21750         0.000039     -0.000735     -0.000137
      6.13021      9.41944      7.39984         0.000641     -0.000233     -0.001158
      8.69030      7.64415      4.33373        -0.001595      0.000258      0.001257
      9.05414     12.76218     10.99144        -0.001323     -0.000161     -0.000639
      8.96499      7.62036      1.68496         0.000520     -0.000952      0.000436
      6.28669      9.29478     10.25058        -0.000347     -0.000118     -0.000346
      8.62597      7.70365      7.25379        -0.000460     -0.000470      0.000454
      6.76577      9.31101      4.89271        -0.002317     -0.000491     -0.001016
      6.57649      2.12530      0.08818        -0.000795      0.000599      0.001118
      6.33061      6.92279      8.73915        -0.000742      0.000776      0.000362
      8.77215      5.17075      6.01157         0.001504     -0.000819     -0.000127
      6.34000      6.96751      3.02658        -0.000715      0.000204     -0.002018
      5.16164      5.32552      8.72711        -0.000054     -0.000058      0.000062
      5.26257      5.32474      2.93054        -0.000184     -0.000096      0.000048
      3.01017      6.85797      0.21754        -0.000146     -0.000141      0.000018
      7.70902      3.71571      0.15395        -0.000108      0.000044     -0.000041
      6.43171      2.02446      2.98701        -0.001082      0.000809     -0.000645
      3.75897      3.62924     11.32563         0.000523      0.001097     -0.000088
      4.03619      3.70303      5.86891        -0.000070     -0.000846      0.000631
      4.10370      8.58095      2.94733         0.000430      0.000011      0.000733
      8.68881     10.20533     11.49541        -0.000453      0.000074     -0.000504
      3.89029      8.57936      8.74587        -0.000314      0.000996      0.000359
      8.88309     10.26144      6.13338         0.000288     -0.001048     -0.000163
      9.23532     12.65960      8.43725        -0.000876     -0.000296     -0.000017
      8.78627      5.29320      3.02452        -0.001318     -0.000231     -0.000005
      4.22928      3.70183      0.05329        -0.000303      0.000451     -0.000146
      8.74927      5.35968      8.75130        -0.000172      0.001227     -0.000305
      6.31162      6.95683      5.91141         0.000292     -0.000206     -0.000234
      7.39154      3.74549      5.77570        -0.000350      0.000230     -0.000209
      7.49488      8.55143      8.76546        -0.000147     -0.000182      0.000024
      2.83921      6.91090      5.81756        -0.000198     -0.000124     -0.000072
      5.86824     11.75966      9.20912        -0.000422      0.001366     -0.000005
      7.37250      3.20714     11.49580         0.004530     -0.001320     -0.001812
      5.26638     10.65492      5.82406         0.003069     -0.001716      0.001250
      2.90041      1.69498      3.02694        -0.000481      0.000430     -0.000821
      7.63828      8.91022      2.90686         0.000382     -0.000415      0.001829
 -----------------------------------------------------------------------------------
    total drift:                               -0.000771      0.010324      0.017149
```

Strain 5 reversed is ε₅ = −1.5%.

```
point 1
DAV:  11    -0.543965275287E+03    0.22344E-07   -0.60374E-06  4185   0.359E-02
   1 F= -.54396528E+03 E0= -.54396528E+03  d E =-.379411E-12
  in kB      -1.65719    -1.86568    -1.83102     0.48709    -0.11268     5.52253
  largest force 112.8 meV/Å
point 2
DAV:  14    -0.543972115300E+03   -0.46745E-06   -0.29951E-06  3780   0.225E-02
   1 F= -.54397212E+03 E0= -.54397212E+03  d E =-.780532E-20
  in kB      -2.66569    -2.53289    -2.65598     0.30360     0.00097     3.81484
  largest force 15.9 meV/Å
point 3
DAV:  12    -0.543970475446E+03    0.26873E-05   -0.21666E-06  3840   0.380E-02
   1 F= -.54397048E+03 E0= -.54397048E+03  d E =-.860619E-13
  in kB      -2.96815    -2.81364    -2.93245     0.37041     0.21576     3.27876
  largest force 22.0 meV/Å
point 4
DAV:  12    -0.543972103622E+03   -0.10016E-05   -0.38803E-06  4110   0.310E-02
   1 F= -.54397210E+03 E0= -.54397210E+03  d E =-.165669E-11
  in kB      -2.78246    -2.59630    -2.72194     0.32934     0.04501     3.62685
  largest force 11.2 meV/Å
point 5
DAV:  14    -0.543971981592E+03    0.61067E-07   -0.10253E-06  3480   0.117E-02
   1 F= -.54397198E+03 E0= -.54397198E+03  d E =-.135339E-34
  in kB      -2.86112    -2.58744    -2.66788     0.36690     0.01287     3.54776
  largest force 15.2 meV/Å
point 6
DAV:  14    -0.543972276418E+03   -0.87683E-07   -0.80834E-07  3165   0.136E-02
   1 F= -.54397228E+03 E0= -.54397228E+03  d E =-.106040E-33
  in kB      -2.78079    -2.55365    -2.64893     0.33568    -0.00768     3.70751
  largest force 3.3 meV/Å
point 7
DAV:  14    -0.543972273966E+03   -0.37347E-07   -0.47879E-07  3120   0.842E-03
   1 F= -.54397227E+03 E0= -.54397227E+03  d E =-.587658E-33
  in kB      -2.77162    -2.55586    -2.63644     0.33159    -0.01262     3.75607
  largest force 9.5 meV/Å
point 8
DAV:  14    -0.543972277949E+03   -0.45853E-07   -0.60102E-07  3075   0.105E-02
   1 F= -.54397228E+03 E0= -.54397228E+03  d E =-.160547E-32
  in kB      -2.74987    -2.53410    -2.62976     0.33047    -0.01025     3.75755
  largest force 8.9 meV/Å
point 9
DAV:  14    -0.543972243858E+03    0.32887E-08   -0.69039E-07  3120   0.122E-02
   1 F= -.54397224E+03 E0= -.54397224E+03  d E =-.501717E-31
  in kB      -2.76466    -2.53794    -2.59861     0.31428    -0.03212     3.71862
  largest force 4.8 meV/Å
point 10
DAV:  14    -0.543972243784E+03   -0.72250E-08   -0.71489E-08  2775   0.322E-03
   1 F= -.54397224E+03 E0= -.54397224E+03  d E =-.145147E-30
  in kB      -2.77554    -2.54866    -2.60954     0.31392    -0.03226     3.71841
  largest force 3.4 meV/Å
```

The last point's cell, positions and forces are:

```
  volume of cell :      869.35
      direct lattice vectors                 reciprocal lattice vectors
     7.058671400  0.002112600 -0.052346900     0.141592456 -0.044000000 -0.012194264
     3.327308000 10.714756000 -0.026861300    -0.000220912  0.093332602 -0.026022050
     1.984810400  3.205490800 11.480199500     0.000645110  0.000017750  0.086990011

 POSITION                                       TOTAL-FORCE (eV/Angst)
 -----------------------------------------------------------------------------------
      6.28008      4.49990      9.98643        -0.000672     -0.001040     -0.001293
      3.93886      6.16557      7.23499         0.000110      0.000385      0.000591
      6.29828      4.64299      4.29389         0.000392      0.000022     -0.001119
      4.13458      6.06249      1.46111        -0.000195     -0.001316      0.000336
      6.49999      4.51755      1.46430         0.000223      0.000961     -0.000045
      3.88419      6.12761     10.13463         0.000495     -0.000121      0.000575
      6.29047      4.51995      7.21861        -0.001669      0.000119      0.000011
      3.94067      6.08969      4.30858        -0.000647     -0.001474     -0.000196
      4.12286      8.48551      0.05515         0.001863      0.000101     -0.000305
      3.89281      3.77543      8.56465         0.000220      0.000227      0.000940
      6.25449      2.14683      5.70523        -0.002171      0.000088     -0.000613
      4.14055      3.68182      2.83912        -0.000041     -0.000332      0.000652
     11.07966     10.92967     10.11830         0.001160     -0.001604      0.001709
      6.73018     11.90427      6.41953        -0.001087     -0.000492      0.000662
      4.66012     11.12351      2.31005        -0.000471      0.000430      0.001932
      1.77198      2.92295      1.60237        -0.000136     -0.000338     -0.000486
      3.84841      1.31858      1.05750        -0.000190      0.000306     -0.002678
      8.21963      2.79902      9.33846        -0.000390      0.000070     -0.003323
      4.17958     11.27249      7.62634         0.001716      0.001953      0.001234
      1.53192      2.97119      4.36681         0.000691     -0.000161     -0.001219
      1.78905      5.30564      0.09958         0.001497     -0.000337      0.000661
      8.51711     10.09748      8.64578         0.000201      0.000799     -0.000984
      3.83503      8.57100      5.80114         0.000778      0.000463     -0.001618
      9.13769     10.18419      3.43923        -0.000952     -0.000973     -0.002273
      8.55970      7.70475     10.08898         0.001197      0.000767      0.000052
      6.02061      9.40644      7.28563        -0.001442      0.000293      0.001195
      8.61039      7.64077      4.20401         0.000673      0.000318     -0.000014
      8.90194     12.76372     10.84982        -0.000267      0.001486     -0.000240
      8.92913      7.62383      1.53576         0.000847      0.000162      0.001561
      6.11011      9.30994     10.14678         0.002420     -0.000462      0.000796
      8.51725      7.70102      7.13026        -0.000403      0.000439     -0.000838
      6.65327      9.31057      4.75200        -0.000887     -0.000718      0.001056
      6.59149      2.11437     -0.02760         0.000424      0.000756      0.001566
      6.19848      6.92167      8.65176         0.000355     -0.000521     -0.000073
      8.69634      5.16685      5.88763        -0.000686     -0.000090      0.000169
      6.28669      6.97129      2.91794        -0.000553     -0.000205     -0.001820
      5.03933      5.32106      8.64839         0.000188      0.000080     -0.000013
      5.22215      5.32456      2.85244        -0.000128     -0.000212      0.000056
      2.98424      6.86322      0.16843         0.000079      0.000644     -0.000803
      7.70882      3.71191      0.03587        -0.000156     -0.000021      0.000038
      6.40049      2.01603      2.88586         0.001078     -0.000146     -0.000992
      3.61352      3.63490     11.25078         0.000297     -0.000011      0.001177
      3.96118      3.70404      5.79988        -0.000860     -0.000417      0.001204
      4.05207      8.59129      2.89931        -0.001811     -0.000532      0.001695
      8.51003     10.20455     11.37371         0.000488      0.000057     -0.001058
      3.75039      8.57575      8.68408         0.000122      0.000593     -0.000319
      8.77702     10.25795      6.01241        -0.000138     -0.000019     -0.000736
      9.10745     12.64779      8.29584         0.001137      0.000769      0.000026
      8.74177      5.29385      2.89436        -0.000516     -0.000153      0.000075
      4.23215      3.70297     -0.01156         0.000629      0.000900     -0.000430
      8.61913      5.35566      8.61829         0.000210      0.000343      0.000725
      6.21281      6.95950      5.81584        -0.000508     -0.001336     -0.000185
      7.32675      3.73663      5.67660        -0.001158      0.000323      0.001092
      7.35377      8.55119      8.65079         0.000044      0.000103     -0.000660
      2.74619      6.91367      5.77731         0.000186      0.000206      0.000284
      5.72790     11.75334      9.14976        -0.000452     -0.001048      0.000066
      7.22523      3.20799     11.41259        -0.002324     -0.000050     -0.000424
      5.16289     10.66254      5.73739         0.001160      0.000118      0.001255
      2.87408      1.69868      2.99174        -0.002945     -0.000652     -0.000101
      7.57726      8.90917      2.78331         0.002979      0.000501      0.001462
 -----------------------------------------------------------------------------------
    total drift:                                0.003039     -0.002479      0.008429
```

Strain 6 is ε₆ = 1.5%.

```
point 1
DAV:  15    -0.543960465611E+03   -0.79152E-06   -0.15740E-06  3840   0.198E-02
   1 F= -.54396047E+03 E0= -.54396047E+03  d E =-.659855E-27
  in kB      -2.28647    -2.91696    -1.89120    -6.78574     0.09633    -0.55197
  largest force 126.0 meV/Å
point 2
DAV:  14    -0.543971487117E+03   -0.20633E-06   -0.36555E-06  3885   0.259E-02
   1 F= -.54397149E+03 E0= -.54397149E+03  d E =-.254653E-26
  in kB      -1.64190    -2.13624    -2.16928    -4.09384     0.54574    -0.36053
  largest force 23.3 meV/Å
point 3
DAV:  11    -0.543970875638E+03    0.28065E-05   -0.39680E-06  4020   0.252E-02
   1 F= -.54397088E+03 E0= -.54397088E+03  d E =-.160939E-22
  in kB      -1.40123    -1.95959    -2.27821    -3.53536     0.77714    -0.40283
  largest force 26.5 meV/Å
point 4
DAV:  11    -0.543971617616E+03    0.14255E-05   -0.29704E-06  3705   0.210E-02
   1 F= -.54397162E+03 E0= -.54397162E+03  d E =-.128766E-20
  in kB      -1.54696    -2.08458    -2.22420    -3.90698     0.62171    -0.34117
  largest force 10.2 meV/Å
point 5
DAV:  14    -0.543971650186E+03   -0.11427E-06   -0.15223E-06  3120   0.151E-02
   1 F= -.54397165E+03 E0= -.54397165E+03  d E =-.128050E-18
  in kB      -1.42460    -2.01180    -2.09264    -3.91467     0.65457    -0.35998
  largest force 16.6 meV/Å
point 6
DAV:  14    -0.543971613888E+03   -0.57618E-07   -0.10503E-06  3120   0.125E-02
   1 F= -.54397161E+03 E0= -.54397161E+03  d E =-.368546E-17
  in kB      -1.46765    -2.05801    -2.09757    -4.00596     0.61603    -0.36911
  largest force 9.1 meV/Å
point 7
DAV:  14    -0.543971567544E+03    0.84263E-07   -0.82069E-07  3210   0.102E-02
   1 F= -.54397157E+03 E0= -.54397157E+03  d E =-.328555E-16
  in kB      -1.56473    -2.07054    -2.13567    -4.00881     0.59029    -0.37166
  largest force 7.3 meV/Å
point 8
DAV:  14    -0.543971684082E+03   -0.97192E-07   -0.80191E-07  3120   0.123E-02
   1 F= -.54397168E+03 E0= -.54397168E+03  d E =-.714217E-15
  in kB      -1.52064    -2.04296    -2.13136    -4.00132     0.60649    -0.37482
  largest force 4.4 meV/Å
point 9
DAV:  14    -0.543971448063E+03   -0.20340E-05   -0.12707E-06  3120   0.326E-02
   1 F= -.54397145E+03 E0= -.54397145E+03  d E =-.177387E-13
  in kB      -1.53868    -2.04365    -2.16904    -4.00892     0.60846    -0.38515
  largest force 10.0 meV/Å
point 10
DAV:  14    -0.543971680098E+03   -0.76230E-07   -0.10711E-06  3120   0.128E-02
   1 F= -.54397168E+03 E0= -.54397168E+03  d E =-.561067E-13
  in kB      -1.47865    -2.00554    -2.08378    -4.01947     0.60824    -0.37693
  largest force 7.6 meV/Å
point 11
DAV:  14    -0.543971689648E+03   -0.72985E-07   -0.73058E-07  3120   0.131E-02
   1 F= -.54397169E+03 E0= -.54397169E+03  d E =-.289782E-12
  in kB      -1.50074    -2.04339    -2.10319    -4.03734     0.61720    -0.38575
  largest force 9.4 meV/Å
point 12
DAV:  14    -0.543971670918E+03   -0.35703E-07   -0.58865E-07  3120   0.107E-02
   1 F= -.54397167E+03 E0= -.54397167E+03  d E =-.122328E-11
  in kB      -1.53316    -2.06727    -2.10789    -4.02048     0.58813    -0.36726
  largest force 4.7 meV/Å
point 13
DAV:  14    -0.543971670796E+03   -0.63592E-08   -0.73928E-08  2760   0.343E-03
   1 F= -.54397167E+03 E0= -.54397167E+03  d E =-.527637E-11
  in kB      -1.53712    -2.07145    -2.11234    -4.01979     0.58817    -0.36697
  largest force 3.7 meV/Å
```

The last point's cell, positions and forces are:

```
  volume of cell :      869.35
      direct lattice vectors                 reciprocal lattice vectors
     7.058691600  0.055052700  0.000593200     0.142021904 -0.045065166 -0.013256208
     3.407654400 10.739710700 -0.001906600    -0.000725783  0.093338046 -0.026020393
     2.095069600  3.221023500 11.495732200    -0.000007449  0.000017806  0.086985173

 POSITION                                       TOTAL-FORCE (eV/Angst)
 -----------------------------------------------------------------------------------
      6.40191      4.54664     10.02506        -0.001835      0.000629      0.000860
      4.03633      6.19483      7.26999        -0.000107      0.000075     -0.000474
      6.35964      4.67685      4.33755         0.001639      0.002475     -0.000138
      4.18438      6.09607      1.49967         0.000876     -0.000064     -0.000998
      6.54780      4.57927      1.51102        -0.000308     -0.000541      0.000227
      4.01703      6.15950     10.17352        -0.000762     -0.000154     -0.000616
      6.38462      4.56667      7.27031        -0.000916      0.000258     -0.000972
      4.01276      6.10759      4.33956        -0.000047      0.000291     -0.000675
      4.18177      8.50556      0.07704         0.000752      0.000510     -0.000214
      4.00030      3.81519      8.61047        -0.000262      0.000401      0.000390
      6.31699      2.19733      5.76031        -0.000195      0.000342     -0.000400
      4.19643      3.70973      2.86872        -0.000485      0.000570      0.000360
     11.24559     11.01546     10.20423         0.000373     -0.001568     -0.000328
      6.83403     11.95911      6.45061         0.000333      0.000071      0.000639
      4.77509     11.15850      2.36512         0.000230      0.000440     -0.000465
      1.80327      2.93879      1.62570        -0.000216     -0.000290     -0.000416
      3.84734      1.34389      1.05948         0.000153      0.000166      0.001580
      8.31606      2.85862      9.37429        -0.001417     -0.000117     -0.000600
      4.32478     11.32503      7.66919        -0.000019     -0.001040     -0.000175
      1.59451      2.98055      4.38034         0.000120     -0.000311      0.001404
      1.83237      5.32149      0.11442         0.000165     -0.000362      0.000370
      8.65120     10.15785      8.69722        -0.000466     -0.000487      0.000387
      3.94238      8.58947      5.82171        -0.000242     -0.000573     -0.000313
      9.21399     10.25842      3.47908         0.001632     -0.001095      0.001186
      8.70442      7.77211     10.14875        -0.000875     -0.000294      0.000429
      6.13173      9.46085      7.34794         0.000273     -0.000203      0.000514
      8.70613      7.70883      4.25845        -0.001416     -0.001055      0.000934
      9.09842     12.83209     10.93484        -0.000841      0.000079     -0.000281
      8.98592      7.69728      1.60032         0.000839     -0.001126      0.000901
      6.26620      9.34210     10.20037         0.000202      0.000649     -0.000681
      8.62045      7.76669      7.18608         0.000866     -0.000107      0.000081
      6.77872      9.36091      4.83872        -0.000438      0.000431     -0.002006
      6.61422      2.17773      0.03653         0.000088     -0.000722     -0.000580
      6.31709      6.96833      8.69435        -0.000400     -0.000070     -0.000002
      8.77142      5.23690      5.94507        -0.000097     -0.000555      0.001137
      6.35131      7.01503      2.97374         0.000708      0.000772     -0.001397
      5.15041      5.36400      8.69045         0.000190     -0.000156      0.000044
      5.28039      5.36231      2.89324        -0.000338     -0.000437      0.000297
      3.03752      6.88135      0.18924        -0.000235     -0.000058      0.000360
      7.74288      3.77431      0.09570        -0.000013     -0.000249      0.000279
      6.44139      2.07130      2.93939        -0.000800     -0.000016     -0.000952
      3.71792      3.65513     11.28823         0.002627      0.000965     -0.000056
      4.03367      3.73024      5.83431         0.000607      0.000396      0.001280
      4.12460      8.61710      2.91782        -0.000995      0.000922     -0.001577
      8.66784     10.27002     11.43740         0.000583     -0.000484      0.000799
      3.88201      8.60680      8.71322        -0.000710      0.000735      0.000368
      8.89507     10.33272      6.06597        -0.000155      0.001277      0.000390
      9.27316     12.71920      8.37971         0.000033      0.000123      0.000104
      8.80146      5.36009      2.96125         0.000053      0.000706     -0.001613
      4.26648      3.73139      0.02236         0.001177     -0.003253      0.001256
      8.73376      5.41925      8.68556         0.001143      0.001349     -0.000284
      6.31075      7.00233      5.86351        -0.000641      0.001616     -0.000632
      7.39677      3.79300      5.73209        -0.000317     -0.000886     -0.000237
      7.48487      8.60247      8.70477        -0.000279     -0.000191      0.000209
      2.84161      6.93283      5.79563         0.000003      0.000177     -0.000051
      5.89321     11.78169      9.17452        -0.000198     -0.000378      0.000147
      7.33993      3.25696     11.45524        -0.000448     -0.000466     -0.000668
      5.27477     10.70328      5.77710         0.000744      0.001120      0.000802
      2.91463      1.71323      3.00760         0.000135     -0.000110     -0.001636
      7.65079      8.97040      2.84800        -0.000065     -0.000130      0.001702
 -----------------------------------------------------------------------------------
    total drift:                               -0.007206      0.004295      0.006794
```

Strain 6 reversed is ε₆ = −1.5%.

```
point 1
DAV:  11    -0.543960516882E+03   -0.20395E-05   -0.71381E-06  4335   0.335E-02
   1 F= -.54396052E+03 E0= -.54396052E+03  d E =-.545674E-30
  in kB      -1.22662    -0.64384    -2.01356     6.86100     0.03245     0.48049
  largest force 135.5 meV/Å
point 2
DAV:  13    -0.543972091084E+03    0.86628E-07   -0.51670E-06  4200   0.353E-02
   1 F= -.54397209E+03 E0= -.54397209E+03  d E =-.655573E-18
  in kB      -2.00262    -1.58306    -1.75826     3.96891    -0.42523     0.28356
  largest force 16.0 meV/Å
point 3
DAV:  11    -0.543972015693E+03    0.11825E-05   -0.57775E-06  4665   0.274E-02
   1 F= -.54397202E+03 E0= -.54397202E+03  d E =-.633551E-14
  in kB      -2.24356    -1.85758    -1.99876     4.06022    -0.46670     0.23794
  largest force 6.0 meV/Å
point 4
DAV:  13    -0.543966853272E+03    0.28931E-05   -0.31152E-06  3855   0.413E-02
   1 F= -.54396685E+03 E0= -.54396685E+03  d E =-.319440E-11
  in kB      -2.35267    -2.02647    -2.27097     4.09486    -0.52851     0.14154
  largest force 34.9 meV/Å
point 5
DAV:  14    -0.543971820078E+03    0.26414E-05   -0.67363E-06  4305   0.412E-02
   1 F= -.54397182E+03 E0= -.54397182E+03  d E =-.391905E-30
  in kB      -2.20147    -1.78197    -1.97248     4.06630    -0.50123     0.25563
  largest force 17.5 meV/Å
point 6
DAV:  14    -0.543972017728E+03    0.13533E-08   -0.94668E-07  3120   0.124E-02
   1 F= -.54397202E+03 E0= -.54397202E+03  d E =-.919116E-28
  in kB      -2.19163    -1.75686    -1.93165     4.05736    -0.49264     0.25513
  largest force 7.5 meV/Å
point 7
DAV:  14    -0.543971977183E+03   -0.90578E-07   -0.73890E-07  3120   0.117E-02
   1 F= -.54397198E+03 E0= -.54397198E+03  d E =-.171934E-26
  in kB      -2.21800    -1.75051    -1.95987     4.05439    -0.50960     0.26504
  largest force 12.2 meV/Å
point 8
DAV:  14    -0.543971937748E+03   -0.85971E-06   -0.81772E-07  3120   0.195E-02
   1 F= -.54397194E+03 E0= -.54397194E+03  d E =-.335781E-25
  in kB      -2.19017    -1.79872    -1.99408     4.05107    -0.44855     0.22553
  largest force 9.6 meV/Å
point 9
DAV:  14    -0.543972048612E+03    0.38767E-06   -0.86450E-07  3120   0.214E-02
   1 F= -.54397205E+03 E0= -.54397205E+03  d E =-.549678E-28
  in kB      -2.13765    -1.72344    -1.86533     4.01658    -0.51448     0.26889
  largest force 10.0 meV/Å
point 10
DAV:  14    -0.543972134320E+03   -0.54060E-07   -0.51302E-07  3075   0.104E-02
   1 F= -.54397213E+03 E0= -.54397213E+03  d E =-.216706E-27
  in kB      -2.19886    -1.76334    -1.91175     4.00437    -0.51295     0.27204
  largest force 7.6 meV/Å
point 11
DAV:  14    -0.543972134280E+03    0.15472E-06   -0.13661E-06  3120   0.215E-02
   1 F= -.54397213E+03 E0= -.54397213E+03  d E =-.746369E-27
  in kB      -2.20690    -1.76538    -1.91511     4.02386    -0.51873     0.26639
  largest force 12.4 meV/Å
point 12
DAV:  14    -0.543972117849E+03   -0.67979E-07   -0.10975E-06  3120   0.136E-02
   1 F= -.54397212E+03 E0= -.54397212E+03  d E =-.155356E-26
  in kB      -2.07209    -1.64631    -1.81969     4.03654    -0.49678     0.26259
  largest force 6.6 meV/Å
point 13
DAV:  14    -0.543972157457E+03    0.32000E-07   -0.56646E-07  3120   0.110E-02
   1 F= -.54397216E+03 E0= -.54397216E+03  d E =-.105871E-25
  in kB      -2.19627    -1.76223    -1.90488     4.00570    -0.50687     0.27063
  largest force 7.1 meV/Å
point 14
DAV:  15    -0.543972152049E+03   -0.20880E-05   -0.19121E-06  3840   0.185E-02
   1 F= -.54397215E+03 E0= -.54397215E+03  d E =-.439300E-20
  in kB      -2.23300    -1.80203    -1.94161     4.00637    -0.50728     0.27033
  largest force 5.2 meV/Å
point 15
DAV:   9    -0.543972296128E+03    0.21323E-05   -0.24882E-06  4065   0.390E-02
   1 F= -.54397230E+03 E0= -.54397230E+03  d E =-.693278E-15
  in kB      -2.43132    -2.00202    -2.09728     3.94130    -0.48494     0.28673
  largest force 56.2 meV/Å
point 16
DAV:  15    -0.543934598767E+03   -0.20627E-05   -0.19429E-05  6180   0.262E-02
   1 F= -.54393460E+03 E0= -.54393460E+03  d E =-.129558E-26
  in kB      -2.86134    -2.29912    -2.13991     3.36872    -0.29460     0.39984
  largest force 85.0 meV/Å
point 17
DAV:  14    -0.543968927034E+03    0.24006E-05   -0.24557E-05  6855   0.464E-02
   1 F= -.54396893E+03 E0= -.54396893E+03  d E =-.617025E-24
  in kB      -2.24390    -1.68740    -1.74559     3.75756    -0.47509     0.36462
  largest force 18.1 meV/Å
point 18
DAV:  14    -0.543971801424E+03    0.55363E-06   -0.23628E-06  3615   0.172E-02
   1 F= -.54397180E+03 E0= -.54397180E+03  d E =-.794429E-27
  in kB      -2.28478    -1.83625    -1.89474     3.89030    -0.46893     0.30585
  largest force 14.4 meV/Å
point 19
DAV:  14    -0.543972130366E+03    0.39043E-07   -0.65034E-07  3120   0.975E-03
   1 F= -.54397213E+03 E0= -.54397213E+03  d E =-.176801E-25
  in kB      -2.30025    -1.86593    -1.95072     3.92766    -0.47139     0.29288
  largest force 6.3 meV/Å
point 20
DAV:  14    -0.543972175953E+03   -0.14826E-06   -0.79196E-07  3255   0.132E-02
   1 F= -.54397218E+03 E0= -.54397218E+03  d E =-.613927E-25
  in kB      -2.22582    -1.74565    -1.89369     3.90846    -0.48593     0.29329
  largest force 11.3 meV/Å
point 21
DAV:  14    -0.543972130379E+03   -0.11682E-06   -0.11011E-06  3480   0.123E-02
   1 F= -.54397213E+03 E0= -.54397213E+03  d E =-.904995E-25
  in kB      -2.19513    -1.67550    -1.84642     3.89080    -0.51241     0.28789
  largest force 4.2 meV/Å
point 22
DAV:  14    -0.543972183978E+03    0.26725E-07   -0.69071E-07  3120   0.108E-02
   1 F= -.54397218E+03 E0= -.54397218E+03  d E =-.165782E-24
  in kB      -2.21284    -1.67599    -1.83009     3.90950    -0.53253     0.29124
  largest force 8.7 meV/Å
point 23
DAV:  14    -0.543972161896E+03   -0.85944E-07   -0.86678E-07  3120   0.119E-02
   1 F= -.54397216E+03 E0= -.54397216E+03  d E =-.290734E-24
  in kB      -2.22215    -1.70053    -1.86576     3.92986    -0.50099     0.28924
  largest force 10.4 meV/Å
point 24
DAV:  14    -0.543972156924E+03   -0.38897E-07   -0.62508E-07  3165   0.108E-02
   1 F= -.54397216E+03 E0= -.54397216E+03  d E =-.296009E-24
  in kB      -2.22237    -1.73389    -1.86561     3.90003    -0.51430     0.30282
  largest force 4.5 meV/Å
point 25
DAV:  14    -0.543972156917E+03   -0.26848E-08   -0.77668E-08  2760   0.384E-03
   1 F= -.54397216E+03 E0= -.54397216E+03  d E =-.353532E-24
  in kB      -2.22376    -1.73461    -1.86600     3.90011    -0.51396     0.30257
  largest force 4.1 meV/Å
```

The last point's cell, positions and forces are:

```
  volume of cell :      869.35
      direct lattice vectors                 reciprocal lattice vectors
     7.058660000 -0.050827500  0.000593200     0.141361865 -0.042939786 -0.013256207
     3.246933000 10.689801300 -0.001906600     0.000674286  0.093337659 -0.026020394
     2.046987200  3.189958100 11.495732200    -0.000007183  0.000017696  0.086985173

 POSITION                                       TOTAL-FORCE (eV/Angst)
 -----------------------------------------------------------------------------------
      6.30575      4.45316     10.01956         0.000699     -0.001095     -0.001217
      3.93975      6.13283      7.26897        -0.000322     -0.000329      0.000352
      6.28071      4.58808      4.33445        -0.000995     -0.000465      0.000764
      4.12406      6.04379      1.49205        -0.002269     -0.000694      0.001739
      6.47576      4.46896      1.51446        -0.000119     -0.000230     -0.000179
      3.90452      6.09676     10.16482         0.000210     -0.000470     -0.000451
      6.28520      4.47950      7.25662         0.000522      0.000637     -0.000790
      3.92941      6.05605      4.33845         0.000168      0.000256      0.000367
      4.07122      8.47005      0.08184         0.000475     -0.000600      0.001443
      3.90465      3.73705      8.60337         0.001358      0.000463      0.000218
      6.26197      2.09410      5.74828         0.000554      0.000544      0.000120
      4.11311      3.65676      2.86135         0.000224     -0.000581     -0.000256
     11.08297     10.83144     10.22704         0.000884     -0.000392     -0.002036
      6.71925     11.85273      6.47861         0.000899     -0.001127     -0.001504
      4.56889     11.08602      2.35150         0.000563     -0.000899     -0.000270
      1.74624      2.90232      1.61193        -0.000213     -0.000063      0.000429
      3.82342      1.28816      1.07334        -0.001265      0.001381     -0.001863
      8.24446      2.73213      9.37275         0.003506     -0.000204      0.001996
      4.15672     11.23010      7.66780         0.001062      0.003759     -0.001291
      1.52828      2.96408      4.36973         0.000710      0.001961     -0.000438
      1.76692      5.28530      0.12548        -0.000743     -0.000437     -0.001133
      8.52847     10.03850      8.70627         0.000114     -0.000490     -0.000104
      3.84158      8.53705      5.82684        -0.000876      0.001251      0.001082
      9.12107     10.11132      3.51204         0.000466      0.000503      0.000164
      8.58666      7.64318     10.15660        -0.000479     -0.001111     -0.000387
      6.02017      9.36229      7.33752        -0.001893      0.000477      0.001158
      8.59703      7.57589      4.27948         0.000518      0.000122      0.000418
      8.85459     12.69633     10.90382         0.000968     -0.000066      0.000855
      8.91165      7.54723      1.62223        -0.002564      0.000186     -0.001241
      6.13338      9.26224     10.19789         0.000234     -0.000961      0.000624
      8.52269      7.63628      7.19731        -0.000558      0.000607     -0.000491
      6.64331      9.26047      4.80616        -0.000966     -0.001591      0.001776
      6.55159      2.06542      0.02616         0.000473      0.000127     -0.000164
      6.21255      6.87590      8.69729        -0.000356     -0.000044     -0.000252
      8.69648      5.09847      5.95367        -0.000374      0.001171     -0.000424
      6.27601      6.92384      2.97247        -0.000245     -0.000970      0.000498
      5.04942      5.28303      8.68541        -0.000129     -0.000265     -0.000016
      5.20490      5.28705      2.88948         0.000350      0.000067     -0.000179
      2.95974      6.84033      0.19701         0.000334      0.000729      0.000299
      7.67528      3.65494      0.09448         0.000131      0.000102      0.000690
      6.38931      1.96985      2.93202         0.000749     -0.000360      0.000435
      3.65049      3.60974     11.28939         0.001063     -0.000057      0.000225
      3.96060      3.67568      5.83419         0.000196     -0.000628      0.000016
      4.03379      8.55417      2.93178        -0.000935     -0.000592     -0.000528
      8.53214     10.14180     11.43049         0.000207     -0.000746      0.000394
      3.76079      8.54887      8.71720        -0.000367     -0.000211      0.000036
      8.76810     10.18547      6.07910        -0.000551      0.000624     -0.000023
      9.06703     12.58792      8.35155        -0.000205      0.000313     -0.000544
      8.72666      5.22580      2.95891        -0.000042      0.000114     -0.000610
      4.19457      3.67488      0.01977        -0.000249     -0.000837     -0.000396
      8.63285      5.29673      8.68447         0.000318     -0.000292     -0.000193
      6.21460      6.91297      5.86306        -0.000948     -0.000983      0.000427
      7.31830      3.68885      5.72080        -0.000922     -0.000493     -0.000440
      7.36493      8.49974      8.71179         0.000260      0.001029     -0.000585
      2.74396      6.89016      5.79966         0.000230      0.000486     -0.000683
      5.70196     11.73388      9.18401         0.001436      0.000601      0.001133
      7.25443      3.15910     11.45182         0.000695     -0.000564      0.001510
      5.15756     10.61186      5.78483        -0.000549      0.002145      0.000245
      2.85749      1.68059      3.01106        -0.000608     -0.000736      0.000319
      7.56787      8.84772      2.84165        -0.000834     -0.000071     -0.001038
 -----------------------------------------------------------------------------------
    total drift:                               -0.000292      0.011772      0.016564
```

### From the stresses to their changes

With a finite basis, VASP's normal stresses carry an offset, which its energies don't, and which falls as one over the volume. It can be read from any strain that changes the volume, provided that both its cells settled and stayed in the same state. Between the two signs, Simpson's rule gives the work per volume as (σ₊ + 4σ₀ + σ₋)·ε/3, and the excess of that over the rise in energy per volume, divided by the change in relative volume, is the offset.

| strain | work (MPa) | rise in energy (MPa) | change in relative volume | offset (GPa) |
| --- | --- | --- | --- | --- |
| 1 | 3.74 | -1.68 | 0.020 | 0.271 |
| 2 | 3.81 | -1.79 | 0.020 | 0.280 |
| 3 | 3.93 | -1.58 | 0.020 | 0.276 |

Their median, 0.276 GPa, times the unstrained volume over the cell's own, is taken off every normal stress from here on. The values span 0.010 GPa. That leaves the unstrained cell with a stress of -0.073 -0.069 -0.065 -0.005 0.004 0.000 GPa.

Strain 1. Less the offset, the relaxed stress is 0.763 0.171 0.172 0.017 -0.051 -0.019 GPa, and the opposite strain's -1.004 -0.342 -0.334 -0.029 0.057 0.025. Half their difference is 0.883 0.256 0.253 0.023 -0.054 -0.022 GPa. From the first points, with the atoms clamped, it is 1.224 0.501 0.428 0.033 -0.001 0.023 GPa. The atoms relaxed away from where the strain put them. Taking half the difference between the two signs, the root mean square and the largest shift of each element are, in mÅ: F 10.6 and 20.7; Mg 4.7 and 5.6; K 6.2 and 12.1; Zn 7.5 and 10.0; Sn 14.7 and 19.1.

Strain 2. Less the offset, the relaxed stress is 0.162 0.690 0.207 0.012 -0.028 0.006 GPa, and the opposite strain's -0.346 -0.925 -0.373 -0.010 0.043 -0.012. Half their difference is 0.254 0.807 0.290 0.011 -0.036 0.009 GPa. From the first points, with the atoms clamped, it is 0.520 1.305 0.484 -0.015 -0.008 0.063 GPa. The atoms relaxed away from where the strain put them. Taking half the difference between the two signs, the root mean square and the largest shift of each element are, in mÅ: F 14.1 and 27.9; Mg 9.0 and 15.2; K 11.6 and 22.6; Zn 10.1 and 15.5; Sn 22.0 and 24.2.

Strain 3. Less the offset, the relaxed stress is 0.164 0.205 0.828 0.051 -0.042 0.011 GPa, and the opposite strain's -0.335 -0.374 -1.041 -0.059 0.051 -0.008. Half their difference is 0.249 0.290 0.935 0.055 -0.046 0.009 GPa. From the first points, with the atoms clamped, it is 0.442 0.479 1.268 0.013 -0.009 -0.017 GPa. The atoms relaxed away from where the strain put them. Taking half the difference between the two signs, the root mean square and the largest shift of each element are, in mÅ: F 13.0 and 28.4; Mg 5.7 and 7.2; K 7.0 and 10.6; Zn 9.0 and 13.5; Sn 19.8 and 24.0.

Strain 4. Less the offset, the relaxed stress is -0.046 -0.062 -0.002 0.388 -0.006 -0.056 GPa, and the opposite strain's -0.113 -0.092 -0.156 -0.404 0.016 0.057. Half their difference is 0.034 0.015 0.077 0.396 -0.011 -0.057 GPa. From the first points, with the atoms clamped, it is 0.060 -0.012 0.029 0.585 -0.015 -0.003 GPa. The atoms relaxed away from where the strain put them. Taking half the difference between the two signs, the root mean square and the largest shift of each element are, in mÅ: F 16.8 and 27.9; Mg 7.4 and 11.9; K 13.2 and 19.6; Zn 9.6 and 14.2; Sn 15.7 and 22.9.

Strain 5. Less the offset, the relaxed stress is -0.163 -0.126 -0.144 -0.020 0.386 0.036 GPa, and the opposite strain's 0.002 -0.021 -0.015 0.003 -0.372 -0.031. Half their difference is -0.083 -0.052 -0.065 -0.011 0.379 0.034 GPa. From the first points, with the atoms clamped, it is 0.011 0.001 -0.001 -0.016 0.555 0.051 GPa. The atoms relaxed away from where the strain put them. Taking half the difference between the two signs, the root mean square and the largest shift of each element are, in mÅ: F 12.5 and 28.3; Mg 6.6 and 12.0; K 7.6 and 15.7; Zn 8.3 and 12.8; Sn 13.0 and 18.0.

Strain 6. Less the offset, the relaxed stress is -0.122 -0.069 -0.065 -0.059 0.037 0.402 GPa, and the opposite strain's -0.053 -0.102 -0.089 0.051 -0.030 -0.390. Half their difference is -0.034 0.017 0.012 -0.055 0.033 0.396 GPa. From the first points, with the atoms clamped, it is 0.053 0.114 -0.006 -0.003 0.052 0.682 GPa. The atoms relaxed away from where the strain put them. Taking half the difference between the two signs, the root mean square and the largest shift of each element are, in mÅ: F 16.2 and 34.9; Mg 9.4 and 13.3; K 11.5 and 20.2; Zn 8.7 and 12.9; Sn 21.5 and 25.9.

### Checks

The energies give a second estimate of each strain's stiffness, ε·Cε/|ε|², which owes nothing to the stresses. It can be much noisier, since the number of plane waves changes in steps with the cell, and so is only a check against gross errors. The sag is the work done on a cell, by the trapezoid rule, less its rise in energy, as a mean over the two signs. It is near zero if the response is linear, and large if the atoms or electrons fell into another state.

| strain | stiffness from the stresses (GPa) | from the energies (GPa) | mean sag (meV/atom) | largest shift of an atom (mÅ) | largest stress that the fit misses (GPa) |
| --- | --- | --- | --- | --- | --- |
| 1 | 88.3 | 87.5 | 0.004 | 23.5 | 0.002 |
| 2 | 80.7 | 80.4 | 0.002 | 28.4 | 0.001 |
| 3 | 93.5 | 94.3 | -0.004 | 30.3 | 0.003 |
| 4 | 26.4 | 26.2 | 0.002 | 30.1 | 0.002 |
| 5 | 25.2 | 26.1 | -0.009 | 33.9 | 0.001 |
| 6 | 26.4 | 26.9 | -0.005 | 36.2 | 0.001 |

To test the k-mesh, strain 1's relaxed cells were calculated again on a 4×3×2 mesh, without relaxing further. Less the offset, the stress came out, in GPa, as:

```
strain 1          0.7606 0.1680 0.1687 0.0170 -0.0504 -0.0188
strain 1 reversed -1.0044 -0.3426 -0.3354 -0.0285 0.0571 0.0248
```

Divided by the strain's smallest component, 1%, the change in half their difference moves a constant by at most 0.11 GPa.

To test the strain's size, strain 6 was repeated at half of it.

For ε₆ = 0.75%, the points were:

```
point 1
DAV:  11    -0.543981347259E+03   -0.58443E-06   -0.22703E-06  3840   0.389E-02
   1 F= -.54398135E+03 E0= -.54398135E+03  d E =-.536364E-30
  in kB      -1.94672    -2.29224    -1.75876    -3.39546     0.06442    -0.29614
  largest force 63.7 meV/Å
point 2
DAV:  13    -0.543984122818E+03    0.76588E-06   -0.25533E-06  3705   0.215E-02
   1 F= -.54398412E+03 E0= -.54398412E+03  d E =-.138713E-20
  in kB      -1.94163    -2.24821    -2.19253    -2.06478     0.31094    -0.19976
  largest force 20.2 meV/Å
point 3
DAV:  14    -0.543982189584E+03    0.20344E-06   -0.32069E-06  3525   0.192E-02
   1 F= -.54398219E+03 E0= -.54398219E+03  d E =-.181764E-15
  in kB      -1.58189    -1.84670    -2.18041    -1.16803     0.56970    -0.17513
  largest force 32.4 meV/Å
point 4
DAV:  11    -0.543984040801E+03   -0.98316E-06   -0.29583E-05  7815   0.312E-02
   1 F= -.54398404E+03 E0= -.54398404E+03  d E =-.617735E-13
  in kB      -1.93206    -2.22369    -2.33326    -1.80171     0.39722    -0.18676
  largest force 15.0 meV/Å
point 5
DAV:  14    -0.543984104276E+03   -0.33906E-08   -0.48146E-07  3120   0.102E-02
   1 F= -.54398410E+03 E0= -.54398410E+03  d E =-.188270E-11
  in kB      -1.74118    -2.06954    -2.13866    -1.85273     0.41358    -0.20809
  largest force 10.4 meV/Å
point 6
DAV:  14    -0.543984163660E+03    0.47959E-06   -0.97610E-07  3255   0.181E-02
   1 F= -.54398416E+03 E0= -.54398416E+03  d E =-.360140E-35
  in kB      -1.80999    -2.10730    -2.10257    -2.03627     0.35843    -0.22445
  largest force 6.6 meV/Å
point 7
DAV:  14    -0.543984198925E+03    0.21551E-07   -0.74928E-07  3120   0.161E-02
   1 F= -.54398420E+03 E0= -.54398420E+03  d E =-.100382E-33
  in kB      -1.78043    -2.07036    -2.02975    -2.07213     0.30062    -0.20052
  largest force 4.1 meV/Å
point 8
DAV:  14    -0.543984203706E+03   -0.72068E-07   -0.53367E-07  3120   0.104E-02
   1 F= -.54398420E+03 E0= -.54398420E+03  d E =-.152308E-32
  in kB      -1.77576    -2.09201    -2.08031    -2.00939     0.32542    -0.20304
  largest force 3.6 meV/Å
point 9
DAV:  14    -0.543984193558E+03   -0.52591E-07   -0.60503E-07  3120   0.102E-02
   1 F= -.54398419E+03 E0= -.54398419E+03  d E =-.618812E-32
  in kB      -1.78830    -2.08366    -2.10861    -2.00404     0.35150    -0.19792
  largest force 7.3 meV/Å
point 10
DAV:  14    -0.543984210790E+03   -0.64712E-07   -0.77458E-07  2895   0.109E-02
   1 F= -.54398421E+03 E0= -.54398421E+03  d E =-.197648E-31
  in kB      -1.81499    -2.10924    -2.09740    -2.03352     0.32184    -0.19793
  largest force 13.4 meV/Å
point 11
DAV:  14    -0.543984174702E+03   -0.15474E-06   -0.82113E-07  3120   0.121E-02
   1 F= -.54398417E+03 E0= -.54398417E+03  d E =-.397543E-31
  in kB      -1.80882    -2.13643    -2.09798    -2.01398     0.32528    -0.22393
  largest force 8.8 meV/Å
point 12
DAV:  14    -0.543984190345E+03   -0.98305E-07   -0.15401E-06  3120   0.146E-02
   1 F= -.54398419E+03 E0= -.54398419E+03  d E =-.648464E-31
  in kB      -1.80757    -2.09390    -2.11330    -2.01761     0.34977    -0.19881
  largest force 17.2 meV/Å
point 13
DAV:  14    -0.543984153595E+03    0.27736E-07   -0.54140E-07  3120   0.125E-02
   1 F= -.54398415E+03 E0= -.54398415E+03  d E =-.256043E-30
  in kB      -1.66862    -1.94229    -1.97676    -2.02550     0.34337    -0.19597
  largest force 7.3 meV/Å
point 14
DAV:  14    -0.543984185742E+03    0.76179E-08   -0.58796E-07  3120   0.105E-02
   1 F= -.54398419E+03 E0= -.54398419E+03  d E =-.163193E-30
  in kB      -1.80219    -2.11597    -2.08299    -2.03636     0.31650    -0.21208
  largest force 6.9 meV/Å
point 15
DAV:  14    -0.543984177906E+03   -0.73822E-07   -0.63657E-07  3120   0.103E-02
   1 F= -.54398418E+03 E0= -.54398418E+03  d E =-.438265E-30
  in kB      -1.78528    -2.09267    -2.10461    -2.02778     0.32902    -0.20628
  largest force 8.8 meV/Å
point 16
DAV:  14    -0.543984181321E+03   -0.28005E-07   -0.54392E-07  3120   0.973E-03
   1 F= -.54398418E+03 E0= -.54398418E+03  d E =-.614789E-30
  in kB      -1.80486    -2.10445    -2.10381    -2.03117     0.33562    -0.19752
  largest force 3.9 meV/Å
point 17
DAV:  14    -0.543984181062E+03   -0.10790E-07   -0.56834E-08  2760   0.313E-03
   1 F= -.54398418E+03 E0= -.54398418E+03  d E =-.798749E-30
  in kB      -1.79660    -2.09627    -2.09491    -2.03093     0.33565    -0.19794
  largest force 3.4 meV/Å
```

For ε₆ = −0.75%, the points were:

```
point 1
DAV:  11    -0.543981131320E+03   -0.28815E-05   -0.55917E-06  4110   0.340E-02
   1 F= -.54398113E+03 E0= -.54398113E+03  d E =-.386605E-12
  in kB      -1.61049    -1.34807    -2.01161     3.42399     0.03388     0.21985
  largest force 66.7 meV/Å
point 2
DAV:  11    -0.543984068486E+03    0.20668E-05   -0.18490E-05  5280   0.425E-02
   1 F= -.54398407E+03 E0= -.54398407E+03  d E =-.209764E-21
  in kB      -2.29022    -2.12349    -2.17865     1.99309    -0.17727     0.13013
  largest force 14.6 meV/Å
point 3
DAV:  12    -0.543983376086E+03   -0.40382E-06   -0.32766E-06  3885   0.292E-02
   1 F= -.54398338E+03 E0= -.54398338E+03  d E =-.547409E-12
  in kB      -2.18195    -2.11950    -2.13291     1.95776    -0.19391     0.04227
  largest force 30.8 meV/Å
point 4
DAV:  14    -0.543983980246E+03   -0.20406E-05   -0.86760E-06  5055   0.383E-02
   1 F= -.54398398E+03 E0= -.54398398E+03  d E =-.400842E-34
  in kB      -2.38505    -2.21308    -2.28408     2.19843    -0.16264     0.11706
  largest force 49.7 meV/Å
point 5
DAV:  14    -0.543983010869E+03   -0.12869E-06   -0.15448E-06  3480   0.142E-02
   1 F= -.54398301E+03 E0= -.54398301E+03  d E =-.610080E-31
  in kB      -2.28256    -2.02534    -2.23504     2.46378    -0.16317     0.10517
  largest force 15.1 meV/Å
point 6
DAV:  14    -0.543983974067E+03   -0.23047E-06   -0.18614E-06  3480   0.178E-02
   1 F= -.54398397E+03 E0= -.54398397E+03  d E =-.173636E-28
  in kB      -2.15969    -1.97005    -2.06234     2.16359    -0.17416     0.10472
  largest force 6.0 meV/Å
point 7
DAV:  14    -0.543983872973E+03   -0.93278E-07   -0.77085E-07  3120   0.114E-02
   1 F= -.54398387E+03 E0= -.54398387E+03  d E =-.282544E-27
  in kB      -2.12097    -1.92343    -2.04877     2.15346    -0.18825     0.12578
  largest force 8.7 meV/Å
point 8
DAV:  14    -0.543984024228E+03   -0.12958E-07   -0.79102E-07  3120   0.107E-02
   1 F= -.54398402E+03 E0= -.54398402E+03  d E =-.146200E-26
  in kB      -2.12704    -1.91607    -2.04200     2.10016    -0.19494     0.13113
  largest force 6.3 meV/Å
point 9
DAV:  14    -0.543983936219E+03   -0.45366E-07   -0.58287E-07  3120   0.117E-02
   1 F= -.54398394E+03 E0= -.54398394E+03  d E =-.878552E-26
  in kB      -2.10727    -1.87010    -2.02420     2.03412    -0.22784     0.14657
  largest force 11.7 meV/Å
point 10
DAV:  14    -0.543983997912E+03    0.10611E-06   -0.62314E-07  3120   0.121E-02
   1 F= -.54398400E+03 E0= -.54398400E+03  d E =-.743161E-26
  in kB      -2.15682    -1.93990    -2.05378     2.08861    -0.20918     0.11774
  largest force 9.0 meV/Å
point 11
DAV:  14    -0.543983981712E+03   -0.11676E-06   -0.80696E-07  3120   0.131E-02
   1 F= -.54398398E+03 E0= -.54398398E+03  d E =-.364054E-26
  in kB      -2.18185    -1.92968    -2.04723     2.01094    -0.22733     0.11802
  largest force 11.1 meV/Å
point 12
DAV:  14    -0.543984023220E+03   -0.80036E-09   -0.48949E-07  3120   0.110E-02
   1 F= -.54398402E+03 E0= -.54398402E+03  d E =-.402781E-25
  in kB      -2.16225    -1.92551    -2.01505     1.98892    -0.26115     0.14555
  largest force 4.9 meV/Å
point 13
DAV:  14    -0.543984023336E+03   -0.35652E-08   -0.69306E-08  2760   0.319E-03
   1 F= -.54398402E+03 E0= -.54398402E+03  d E =-.671696E-25
  in kB      -2.15468    -1.91680    -2.00713     1.98944    -0.26152     0.14594
  largest force 4.7 meV/Å
```

Less the offset, the relaxed stress is -0.096 -0.066 -0.066 -0.034 0.020 0.203 GPa, and the opposite strain's -0.060 -0.084 -0.075 0.026 -0.015 -0.199. Half their difference is -0.018 0.009 0.004 -0.030 0.017 0.201 GPa. Doubled, that is -0.036 0.018 0.009 -0.060 0.034 0.402 GPa, against the whole strain's -0.034 0.017 0.012 -0.055 0.033 0.396. The difference has a part of 0.0013 GPa that is common to the three normal stresses, and at most 0.0060 GPa besides. The first is read as noise in the pressure, which any strain would have, and over a normal strain of 1% it is 0.13 GPa in a constant. The second holds noise as well as any curvature, and over the whole strain's smallest component, 1.5%, it is 0.40 GPa.

### The tensor

A least-squares fit of a tensor with the crystal's symmetry to all these stresses has 15 to spare. It leaves at most 0.27 GPa unexplained in a constant, and a standard deviation of 0.14 GPa. With the atoms relaxed it is, in GPa:

```
    88.3     25.5     25.1      2.3     -5.5     -2.3
    25.5     80.7     29.0      1.0     -3.5      1.1
    25.1     29.0     93.5      5.2     -4.4      0.9
     2.3      1.0      5.2     26.4     -0.8     -3.7
    -5.5     -3.5     -4.4     -0.8     25.2      2.2
    -2.3      1.1      0.9     -3.7      2.2     26.4
```

With the atoms clamped it is:

```
   122.4     51.1     43.5      3.8      0.5      3.1
    51.1    130.5     48.2     -1.0     -0.2      7.2
    43.5     48.2    126.8      1.7     -0.4     -0.8
     3.8     -1.0      1.7     39.0     -1.0     -0.2
     0.5     -0.2     -0.4     -1.0     37.0      3.4
     3.1      7.2     -0.8     -0.2      3.4     45.5
```

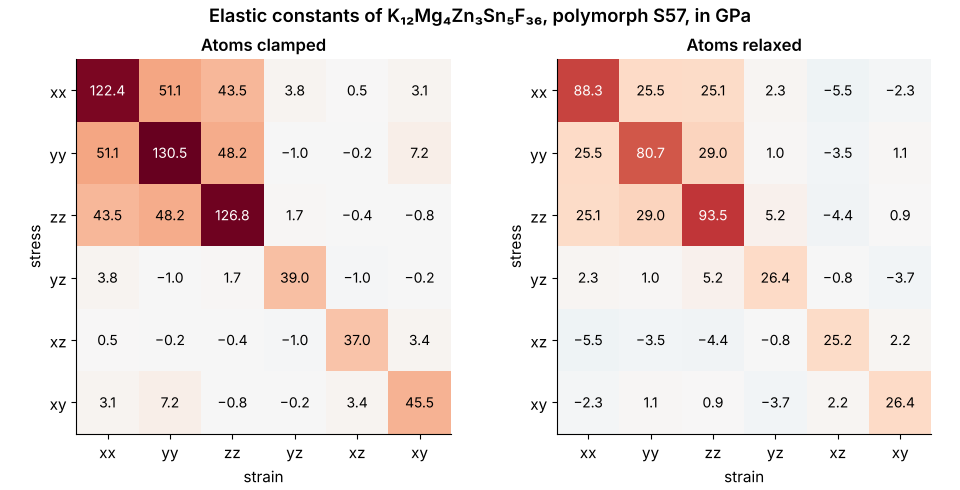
The elastic constants of polymorph S57 in GPa, with the atoms carried along by the strain (left) and after they relax (right). The atoms' own relaxation lowers the six diagonal constants by 26 to 42%.

The error bar of a constant is taken as the root of the summed squares of the fit's scatter, the change with the mesh and the change with the size of the strain, which is √(0.14² + 0.11² + 0.40²) = 0.44 GPa. A constant with an index of 1, 2 or 3 also has the noise in the pressure, which makes √(0.44² + 0.13²) = 0.46 GPa. It covers those alone, as far as the runs here test them. It leaves out the cutoff, the Fourier grids, the limit on forces, the stress left in the unstrained cell, the functional's error and the effect of temperature.

A crystal is mechanically stable if every strain costs energy, which needs all six eigenvalues to be positive in Kelvin's form, where each shear's row and column is multiplied by √2. They are 43.3, 48.9, 54.2, 62.5, 66.9 and 142.8 GPa. It is mechanically stable, since the tensor's least eigenvalue is 43.3 GPa, for a strain in the proportions ε₃ = −0.18, ε₄ = 0.87, ε₅ = −0.6, ε₆ = 1. This tests uniform strains only. The atoms relax within each strained cell's own size and symmetry, so an unstable vibration need not show.

### A polycrystal's moduli

The compliance is the tensor's inverse. In 1/TPa it is:

```
   13.09    -3.19    -2.43    -0.30     1.86     1.13
   -3.19    14.76    -3.69     0.35     0.80    -0.77
   -2.43    -3.69    12.69    -2.26     1.18    -0.89
   -0.30     0.35    -2.26    39.12     0.28     5.53
    1.86     0.80     1.18     0.28    40.63    -3.31
    1.13    -0.77    -0.89     5.53    -3.31    39.09
```

Voigt's bound gives every grain the same strain. With A = C₁₁ + C₂₂ + C₃₃ = 262.5, B = C₁₂ + C₁₃ + C₂₃ = 79.6 and D = C₄₄ + C₅₅ + C₆₆ = 78.1 GPa, the bulk modulus is (A + 2B)/9 = 46.9 GPa and the shear modulus (A − B + 3D)/15 = 27.8 GPa. Reuss's bound gives every grain the same stress. The same sums of the compliance are A′ = 40.54, B′ = -9.32 and D′ = 118.84 per TPa, so the bulk modulus is 1/(A′ + 2B′) = 45.7 GPa and the shear modulus 15/(4A′ − 4B′ + 3D′) = 27.0 GPa.

Hill's means of the two bounds are K = 46.3 GPa and G = 27.4 GPa. Young's modulus is then 9KG/(3K + G) = 68.6 GPa, and Poisson's ratio (3K − 2G)/(6K + 2G) = 0.253. The universal index of anisotropy comes from the ratios of the bounds, as 5 × 27.803/26.979 + 46.863/45.668 − 6 = 0.18, where an isotropic solid has 0.

Pugh's ratio K/G is 1.69. The larger it is, the more easily the crystal shears for its resistance to compression.

### How it depends on direction

Written with four indices, C_ijkl is the entry of Voigt's matrix, and S_ijkl is that of the compliance above, halved for each of its two pairs of indices that is a shear. Along a unit vector n, Young's modulus is 1/(S_ijkl n_i n_j n_k n_l), and the linear compressibility, by which a pressure shortens that direction, is S_ijkk n_i n_j. The shear modulus and Poisson's ratio also depend on a second direction at right angles, so the table has their ranges. The squares of the three sound speeds are the eigenvalues of C_ijkl n_j n_l over the density. The directions are those of the conventional cell.

| direction | Young's modulus (GPa) | linear compressibility (1/TPa) | shear modulus (GPa) | Poisson's ratio | sound speeds (km/s) |
| --- | --- | --- | --- | --- | --- |
| [1 0 0] | 76.4 | 7.46 | 23.1 to 27.4 | 0.18 to 0.25 | 2.45, 2.67, 4.78 |
| [0 1 0] | 68.2 | 7.69 | 23.4 to 27.8 | 0.21 to 0.27 | 2.46, 2.68, 4.57 |
| [0 0 1] | 78.2 | 6.72 | 23.9 to 26.1 | 0.21 to 0.27 | 2.49, 2.59, 4.90 |
| [1 1 0] | 65.3 | 7.41 | 24.9 to 29.1 | 0.18 to 0.33 | 2.53, 2.75, 4.54 |
| [1 −1 0] | 64.9 | 7.99 | 23.2 to 31.8 | 0.19 to 0.29 | 2.46, 2.86, 4.53 |
| [1 0 1] | 62.6 | 8.31 | 22.2 to 32.0 | 0.19 to 0.29 | 2.40, 2.86, 4.48 |
| [1 0 −1] | 81.5 | 5.02 | 26.1 to 30.7 | 0.25 to 0.34 | 2.60, 2.83, 5.05 |
| [0 1 1] | 64.2 | 6.91 | 26.7 to 30.7 | 0.21 to 0.35 | 2.62, 2.80, 4.62 |
| [0 1 −1] | 66.0 | 7.64 | 22.9 to 30.1 | 0.13 to 0.36 | 2.43, 2.79, 4.60 |
| [1 1 1] | 60.5 | 7.60 | 25.9 to 31.3 | 0.22 to 0.32 | 2.59, 2.84, 4.45 |
| [1 1 −1] | 67.4 | 6.28 | 26.9 to 30.7 | 0.25 to 0.32 | 2.69, 2.82, 4.68 |
| [1 −1 1] | 55.2 | 9.14 | 26.4 to 29.2 | 0.21 to 0.29 | 2.61, 2.74, 4.29 |
| [1 −1 −1] | 72.0 | 6.08 | 27.4 to 29.4 | 0.22 to 0.35 | 2.68, 2.74, 4.84 |

Over all directions, given as Cartesian unit vectors, Young's modulus runs from 52.6 GPa along (0.57, -0.56, 0.60) to 84.3 GPa along (-0.16, 0.30, 0.94), and the linear compressibility runs from 4.87 per TPa along (-0.56, 0.24, 0.79) to 9.51 per TPa along (0.62, -0.50, 0.60). The shear modulus runs from 22.0 to 33.3 GPa, and Poisson's ratio from 0.13 to 0.38.

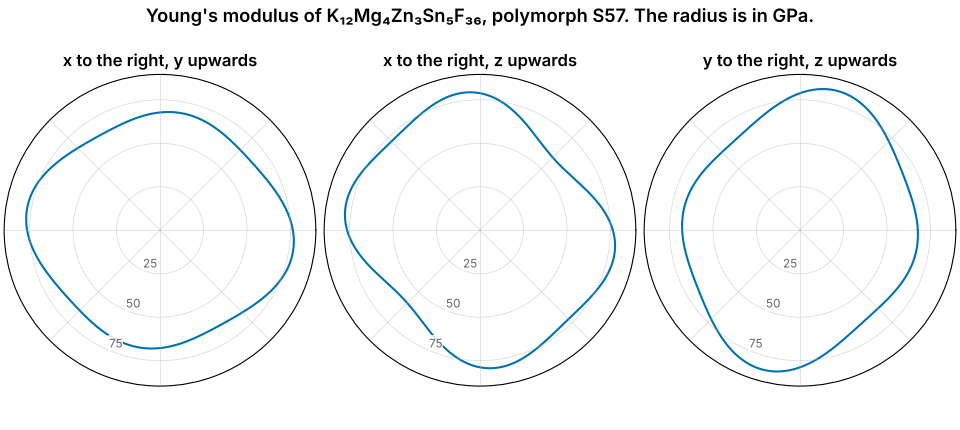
Young's modulus of polymorph S57 along each direction in the three Cartesian planes. An isotropic solid would give three equal circles. Over all directions, in these planes or not, it runs from 52.6 to 84.3 GPa.

### Sound and the Debye temperature

With the standard atomic masses, the cell's 2040.03 u in 869.40 Å³ make a density ρ of 3.896 g/cm³. In a polycrystal the longitudinal speed is √((K + 4G/3)/ρ) = 4.609 km/s and the transverse √(G/ρ) = 2.651 km/s. With these as v_l and v_t, Debye's mean speed is v = [(2/v_t³ + 1/v_l³)/3]^(−1/3) = 2.944 km/s. Averaging the single crystal's own 1/v³ over directions gives 2.934 km/s instead. With 60 atoms in the cell, Debye's wave number is k_D = (6π² N/V)^(1/3) = 1.5988 per Å, and the Debye temperature is ħ k_D v/k_B = 360 K. It governs the lattice's heat capacity at low temperatures, and ignores the optical branches.

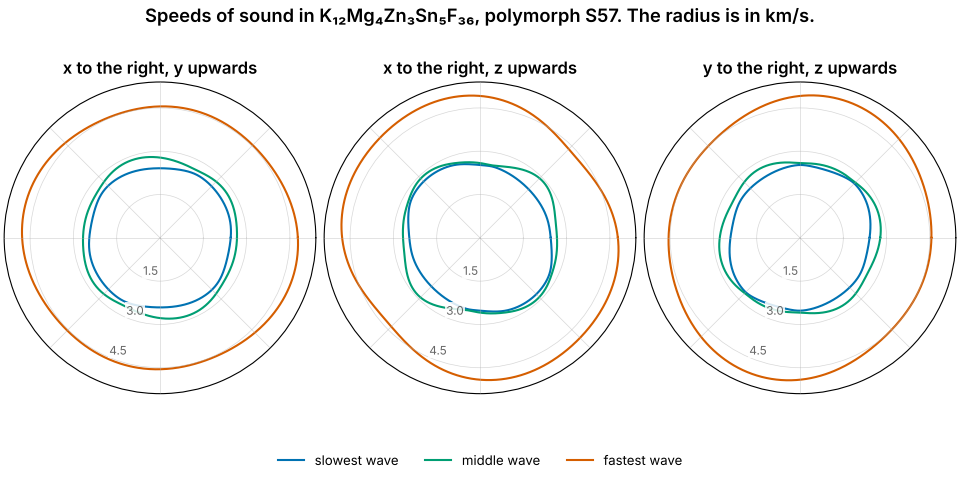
The phase speeds of the three sound waves of polymorph S57 along each direction in the three Cartesian planes. In these planes the slowest falls to 2.38 km/s, and the fastest reaches 5.00 km/s.

For error bars, the working above was repeated on 1,000 tensors. In each, every independent constant was shifted by a Gaussian draw with a standard deviation of 0.44 GPa. The noise in the pressure, 0.13 GPa, was drawn once for all the constants whose indices are both at most 3, and separately for each that has one such index. Half the range that holds the middle 68% of the results gives K = 46.3 ± 0.2 GPa, G = 27.4 ± 0.2 GPa, a Young's modulus of 68.6 ± 0.4 GPa, a Poisson's ratio of 0.253 ± 0.002, a longitudinal speed of 4.61 ± 0.01 km/s, a transverse speed of 2.65 ± 0.01 km/s and a Debye temperature of 360 ± 1 K. These leave out the uncertainty of Hill's mean itself, which the bounds put within ±0.6 GPa for K and ±0.4 GPa for G.

### Films

A film that is held to a substrate has an equal strain e in its plane and no stress on its faces. Its energy per volume is M e², where M is the plane's biaxial modulus, and its strain along the normal is proportional to e. The tensor gives these for the low-index planes:

| plane | biaxial modulus (GPa) | normal strain over e | energy at a misfit of 2% (meV/atom) |
| --- | --- | --- | --- |
| (1 0 0) | 100.4 | -0.53 | 3.6 |
| (0 1 0) | 101.6 | -0.66 | 3.7 |
| (0 0 1) | 93.6 | -0.57 | 3.4 |
| (1 1 0) | 90.1 | -0.66 | 3.3 |
| (1 0 1) | 98.4 | -0.76 | 3.6 |
| (1 0 −1) | 84.2 | -0.61 | 3.0 |
| (1 −1 0) | 96.6 | -0.69 | 3.5 |
| (0 1 1) | 86.4 | -0.69 | 3.1 |
| (0 1 −1) | 96.4 | -0.70 | 3.5 |
| (1 1 1) | 96.8 | -0.71 | 3.5 |
| (1 1 −1) | 79.4 | -0.72 | 2.9 |
| (1 −1 1) | 93.6 | -0.85 | 3.4 |
| (1 −1 −1) | 91.1 | -0.59 | 3.3 |

### How far to trust it

These are the constants of a perfect crystal at 0 K without vibrations. Warming usually softens a crystal, and pores soften a polycrystal much more. No error bar here covers the functional's own error. The cell has no centre of inversion, so a strain may polarise it. These constants are at zero electric field, and the sound speeds leave out the stiffening that such a polarisation would bring.

## Compression and biaxial strain of K12Mg4Zn3Sn5F36, polymorph S57

The elastic constants hold for small strains. These calculations go further, to see how the crystal stiffens under pressure, which of its bonds give way, and what it would cost to hold it to a substrate. They also follow its gap.

### The set-up

The settings and the unstrained structure are those of the elastic constants: VASP with plane waves up to 600 eV and r²SCAN+rVV10, in a cell of 60 atoms with a 3×2×2 k-mesh. There is no spin polarisation or spin–orbit coupling. Normal stresses first have the finite basis's offset taken off, which the strained cells put at 0.276 GPa, with tension positive, times the unstrained volume over the cell's own. The unstrained cell keeps a stress of -0.073 -0.069 -0.065 -0.005 0.004 0.000 GPa, with tension positive and in the order xx, yy, zz, yz, xz, xy. All pressures, stresses and energies here are counted from the unstrained cell's. A gap is the least over the k-mesh and the two k-points at which an earlier k-mesh had its band edges, so an edge that moved elsewhere, or to another k-point that was equivalent before the strain, would be missed. The k-points are in the calculated cell's reciprocal vectors. A relaxation starts from a guess in the open learned potential PET-OMat, as far as that stays near the start, and DFT takes it to forces under 10 meV/Å, or 20 after eight points. One that doesn't get there may end by repeating its best geometry. For each point the listings have VASP's last cycle, its energy in eV and its stress, and then the largest force. The stress is in kbar, in the order xx, yy, zz, xy, yz, zx, and is positive in compression, so a tenth of the mean of the first three is a pressure in GPa. The unstrained cell's last point was:

```
DAV:  14    -0.543988325714E+03    0.13031E-07   -0.13911E-07  2760   0.106E-02
   1 F= -.54398833E+03 E0= -.54398833E+03  d E =-.112685E-26
  in kB      -2.02567    -2.06820    -2.10301     0.00403     0.04806    -0.03828
```

The levels, in eV, are:

```
on the mesh  k = 0.3333 0.0000 0.0000  highest filled 2.0778  lowest empty 6.2367
on the mesh  k = 0.0000 0.5000 0.5000  highest filled 2.0469  lowest empty 6.0966
at an edge   k = 0.2500 0.3333 0.0000  highest filled 2.0798  lowest empty 6.2518
at an edge   k = 0.0000 0.3333 0.5000  highest filled 2.0471  lowest empty 6.1193
```

The gap is 6.0966 − 2.0798 = 4.0168 eV.

### Under pressure

At each pressure the cell and the atoms relax to the least enthalpy, E + PV. The cell keeps its atoms and whatever symmetry it has, so a transition that needs a larger or less symmetric one would not show. Space groups are those found within 0.01 Å.

At a target of 1.50 GPa the points were:

```
point 1
DAV:  12    -0.543885323874E+03    0.10465E-06   -0.74554E-06  4590   0.421E-02
   1 F= -.54388532E+03 E0= -.54388532E+03  d E =-.235675E-11
  in kB      10.85979    10.83314    10.80859     0.03915     0.06717     0.06492
  largest force 38.1 meV/Å
point 2
DAV:  11    -0.543860271629E+03   -0.25944E-05   -0.12100E-05  5400   0.380E-02
   1 F= -.54386027E+03 E0= -.54386027E+03  d E =-.705400E-22
  in kB      13.14771    13.09003    13.04661     0.03330     0.01769    -0.03666
  largest force 7.5 meV/Å
```

The last point's cell, positions and forces are:

```
  volume of cell :      843.59
      direct lattice vectors                 reciprocal lattice vectors
     6.984781831  0.005115768 -0.017687682     0.143168209 -0.044505845 -0.012945618
     3.297059598 10.605095465  0.003505467    -0.000135916  0.094345272 -0.026385246
     2.020956075  3.188177431 11.389500993     0.000222379 -0.000098154  0.087788176

 POSITION                                       TOTAL-FORCE (eV/Angst)
 -----------------------------------------------------------------------------------
      6.25728      4.45136      9.93382        -0.001729      0.002661      0.000639
      3.93118      6.11753      7.19800         0.000344     -0.000888      0.003242
      6.26453      4.58574      4.29409         0.002648      0.004691     -0.000201
      4.10125      6.00836      1.48258        -0.002822     -0.002618     -0.002402
      6.44257      4.46818      1.49364        -0.000795      0.000890     -0.000806
      3.89375      6.06951     10.07669         0.000087      0.000248      0.000765
      6.25077      4.46567      7.19742         0.000256     -0.000219     -0.000005
      3.93716      6.04039      4.29650         0.001286     -0.003150     -0.001451
      4.10790      8.41776      0.10116        -0.002201     -0.000607     -0.000554
      3.86357      3.73114      8.51567        -0.001462     -0.001414     -0.000573
      6.19495      2.10262      5.67296         0.000913     -0.001503      0.001583
      4.10302      3.63942      2.85500        -0.001778     -0.000243     -0.000834
     11.01650     10.86027     10.09178        -0.000034      0.000159      0.002079
      6.65436     11.82996      6.42376         0.004992      0.003531     -0.000328
      4.63321     10.98636      2.34273        -0.003012      0.001069     -0.003582
      1.77049      2.87449      1.61015         0.001815      0.002850     -0.001938
      3.84347      1.29967      1.07176        -0.001519     -0.002227      0.005754
      8.17470      2.80313      9.23650         0.002406      0.000258     -0.000921
     11.14382     11.18705      7.56461         0.003684     -0.000614      0.001944
      1.56443      2.93437      4.35184        -0.002385      0.005332     -0.001376
      1.78171      5.25161      0.11687        -0.001510      0.000299     -0.001340
      8.49005     10.02935      8.62131         0.001818      0.001060     -0.000153
      3.83875      8.52017      5.77683         0.004491      0.001690      0.001311
      9.06615     10.10984      3.45496         0.002410      0.001776      0.002054
      8.52734      7.63936     10.05036         0.001521     -0.001667      0.000119
      5.99283      9.34637      7.26017        -0.000198      0.000860      0.002427
      8.55171      7.59087      4.21050        -0.005440     -0.004970     -0.001129
      8.86445     12.62463     10.82197        -0.002856     -0.001274      0.000558
      8.83229      7.55763      1.57342         0.001700     -0.001840     -0.002927
      6.10667      9.22687     10.10047        -0.001358     -0.001488      0.000213
      8.46227      7.65089      7.10924         0.000342      0.000062      0.001507
      6.58387      9.21016      4.74933         0.002190      0.004943     -0.001294
      6.51135      2.07843      0.02319        -0.002012      0.000422     -0.001988
      6.17639      6.85914      8.60750        -0.000194     -0.001628      0.000342
      8.63010      5.12730      5.88551         0.000632     -0.001999      0.000948
      6.25999      6.90915      2.92061         0.000706     -0.000220      0.001472
      5.02140      5.26804      8.60756         0.000011      0.000387     -0.000966
      5.19019      5.27213      2.86261        -0.000733      0.001571      0.000681
      2.96523      6.81188      0.18312        -0.000147     -0.003485      0.001954
      7.63572      3.66605      0.08525         0.000643      0.001713      0.000117
      6.35859      2.00487      2.88989        -0.001456     -0.001167      0.000397
      3.64294      3.60266     11.19136         0.000231     -0.000240     -0.002077
      3.94774      3.68035      5.76791         0.001105     -0.000704      0.001944
      4.02548      8.49794      2.89591         0.001967      0.001735     -0.001033
      8.48087     10.10787     11.33503        -0.000477     -0.000713     -0.001296
      3.76316      8.51542      8.63789        -0.002385     -0.004701      0.002435
      8.67742     10.17403      6.00646         0.001561      0.003181      0.002123
      9.06019     12.53996      8.28885        -0.001403      0.000352     -0.001382
      8.67232      5.24347      2.91996         0.000145     -0.000110     -0.001346
      4.18375      3.66160      0.01885         0.000838      0.000594     -0.001106
      8.56822      5.32527      8.59185         0.000753     -0.000110     -0.000375
      6.19053      6.88727      5.80317        -0.001357     -0.001053      0.001166
      7.28405      3.67944      5.68264         0.003666     -0.003250      0.002654
      7.32284      8.48816      8.61667        -0.003306      0.000319      0.002991
      2.74739      6.86279      5.73873        -0.002063     -0.003855     -0.002280
      5.74459     11.66568      9.06114         0.000972      0.004519     -0.003949
     10.52924     13.76224     11.34670         0.000780      0.002038     -0.005040
      5.09794     10.57817      5.69296        -0.001517      0.000190      0.004946
      2.88644      1.65170      3.00340        -0.002287      0.002249     -0.005763
      7.50136      8.85394      2.78233         0.001527     -0.003689      0.002047
 -----------------------------------------------------------------------------------
    total drift:                               -0.008272     -0.009167      0.005363
```

The levels, in eV, are:

```
on the mesh  k = 0.3333 0.0000 0.0000  highest filled 2.3967  lowest empty 6.4989
on the mesh  k = 0.0000 0.5000 0.5000  highest filled 2.3402  lowest empty 6.3675
at an edge   k = 0.2500 0.3333 0.0000  highest filled 2.3895  lowest empty 6.5280
at an edge   k = 0.0000 0.3333 0.5000  highest filled 2.3413  lowest empty 6.3882
```

The gap is 6.3675 − 2.3967 = 3.9708 eV.

At a target of 4.00 GPa the points were:

```
point 1
DAV:  12    -0.543396616744E+03    0.21586E-05   -0.26346E-06  3930   0.377E-02
   1 F= -.54339662E+03 E0= -.54339662E+03  d E =-.161700E-20
  in kB      33.13856    33.02289    33.12024     0.04289     0.12937     0.14966
  largest force 97.3 meV/Å
point 2
DAV:  11    -0.543274630086E+03   -0.19086E-05   -0.18241E-05  6255   0.476E-02
   1 F= -.54327463E+03 E0= -.54327463E+03  d E =-.111415E-30
  in kB      38.05257    38.00419    37.88517     0.06574     0.00481    -0.03598
  largest force 20.9 meV/Å
point 3
DAV:  14    -0.543267685445E+03    0.12113E-05   -0.58991E-06  3840   0.262E-02
   1 F= -.54326769E+03 E0= -.54326769E+03  d E =-.295506E-22
  in kB      37.95550    37.88961    37.90640    -0.00706     0.06038    -0.02577
  largest force 15.6 meV/Å
point 4
DAV:  15    -0.543187992567E+03    0.28165E-06   -0.47475E-06  4230   0.313E-02
   1 F= -.54318799E+03 E0= -.54318799E+03  d E =-.145129E-28
  in kB      38.82466    38.66805    38.44408     0.27838     0.28918     0.07338
  largest force 103.8 meV/Å
point 5
DAV:  15    -0.543264556864E+03    0.68092E-06   -0.68209E-06  4200   0.343E-02
   1 F= -.54326456E+03 E0= -.54326456E+03  d E =-.769197E-22
  in kB      37.79806    37.74583    37.82667    -0.05562     0.06968    -0.04818
  largest force 21.6 meV/Å
point 6
DAV:  11    -0.543268259433E+03    0.25543E-05   -0.10704E-05  5205   0.342E-02
   1 F= -.54326826E+03 E0= -.54326826E+03  d E =-.112963E-19
  in kB      37.54034    37.48241    37.48944    -0.00838     0.05843    -0.03698
  largest force 9.3 meV/Å
```

The last point's cell, positions and forces are:

```
  volume of cell :      809.15
      direct lattice vectors                 reciprocal lattice vectors
     6.882883117  0.008607434 -0.043232737     0.145265833 -0.045193131 -0.012519330
     3.254377955 10.459690871  0.003493942    -0.000288290  0.095703784 -0.026843144
     1.951076102  3.158104397 11.238626265     0.000558898 -0.000203602  0.088939032

 POSITION                                       TOTAL-FORCE (eV/Angst)
 -----------------------------------------------------------------------------------
      6.11894      4.38703      9.81143         0.001668     -0.000587     -0.001382
      3.85921      6.05247      7.08963        -0.000704      0.000627      0.000622
      6.18660      4.54857      4.24862         0.000755     -0.006339     -0.001156
      4.03048      5.89222      1.44356        -0.000119      0.004172      0.003204
      6.35254      4.37511      1.47422         0.000008      0.002187     -0.001631
      3.80084      5.99778      9.93228         0.000418     -0.000849      0.000249
      6.13779      4.39217      7.10041        -0.000769      0.000724     -0.000729
      3.88385      5.99420      4.22338         0.000665     -0.001262      0.003916
      4.09717      8.31244      0.14224        -0.000265      0.001836      0.002286
      3.74322      3.67023      8.38438         0.000273      0.000033     -0.000818
      6.07342      2.04539      5.56542        -0.002168     -0.000680     -0.001686
      4.03866      3.57755      2.85491         0.000205      0.000577     -0.002778
     10.80773     10.79233      9.93810        -0.000591     -0.003394     -0.003958
      6.46378     11.74756      6.37780        -0.001348      0.000365      0.001510
      4.56875     10.82034      2.30338         0.003065     -0.001422      0.003941
      1.78988      2.81648      1.57084        -0.003171     -0.001459      0.003366
      3.87722      1.27006      1.09225        -0.001601      0.002077     -0.003672
      8.01274      2.80554      9.00712         0.000593      0.000177      0.000262
     10.92056     11.00892      7.43505        -0.001609      0.004776     -0.005259
      1.54070      2.89785      4.27480         0.003975     -0.003638      0.005597
      1.74359      5.19519      0.10661         0.003111     -0.002720     -0.000190
      8.34994      9.93105      8.50699         0.001279      0.000033     -0.002025
      3.74997      8.46170      5.71367        -0.001303     -0.000340     -0.000332
      8.94128      9.98638      3.41400        -0.003021      0.001710     -0.002709
      8.35556      7.54651      9.91071         0.001231      0.000296     -0.001677
      5.89883      9.25174      7.11846        -0.002139     -0.000182      0.000988
      8.37889      7.50425      4.14625         0.006324      0.001458     -0.001617
      8.70382     12.43915     10.67286         0.000905      0.000514      0.000059
      8.70515      7.46352      1.54242        -0.006894      0.001990     -0.002278
      5.95962      9.11811      9.94423         0.004908     -0.001116      0.002446
      8.31667      7.56978      7.00197        -0.001210      0.000498     -0.002450
      6.37931      9.07701      4.61605         0.000827     -0.004960      0.003585
      6.42256      2.02150     -0.00459         0.000016      0.001076      0.002151
      6.05609      6.77064      8.47855        -0.000624      0.000607     -0.000120
      8.50415      5.05345      5.80078        -0.003180      0.001693     -0.000412
      6.18157      6.82607      2.81333         0.000063     -0.000021      0.004749
      4.91500      5.19160      8.48709        -0.000003     -0.000197      0.000399
      5.12015      5.19889      2.81786         0.000385     -0.000286     -0.000656
      2.92520      6.74546      0.16803         0.000540      0.001497     -0.000289
      7.53593      3.60450      0.06673         0.000096     -0.000354     -0.000039
      6.26892      1.97568      2.81946         0.001206     -0.000203     -0.000898
      3.58942      3.56642     11.04767         0.003801      0.001101      0.002421
      3.88910      3.65500      5.67074        -0.000573      0.001652     -0.000123
      3.97048      8.38015      2.85284         0.003784     -0.000293      0.000403
      8.31410      9.96906     11.18539         0.000028      0.000339     -0.000873
      3.68053      8.42037      8.52939         0.000329      0.001781      0.000055
      8.44249     10.05111      5.91378        -0.009244     -0.000687     -0.000384
      8.90184     12.38351      8.16705        -0.001206     -0.000447     -0.000730
      8.54787      5.17609      2.85373         0.001661     -0.000927      0.000899
      4.12068      3.60105      0.01065         0.000514     -0.001912      0.001003
      8.41027      5.28247      8.45907         0.000221      0.002134     -0.000358
      6.08899      6.79880      5.71786         0.001033      0.000722     -0.001043
      7.18685      3.59873      5.61591         0.000085     -0.000491      0.000939
      7.18018      8.40011      8.48761         0.000376      0.000784     -0.000018
      2.68147      6.78919      5.65576         0.000389      0.000881      0.000598
      5.66387     11.54421      8.88762        -0.000609      0.000390     -0.002077
     10.39801     13.53864     11.17362        -0.000039     -0.001440      0.000328
      4.92037     10.46852      5.57144        -0.003954     -0.001226     -0.002915
      2.87743      1.59733      2.99316         0.002591     -0.002275      0.003572
      7.36807      8.77123      2.68782        -0.000987      0.001003     -0.002266
 -----------------------------------------------------------------------------------
    total drift:                               -0.003314      0.002310     -0.002838
```

The levels, in eV, are:

```
on the mesh  k = 0.3333 0.0000 0.0000  highest filled 2.8473  lowest empty 6.8645
on the mesh  k = 0.0000 0.5000 0.5000  highest filled 2.7574  lowest empty 6.7384
at an edge   k = 0.2500 0.3333 0.0000  highest filled 2.8295  lowest empty 6.9171
at an edge   k = 0.0000 0.3333 0.5000  highest filled 2.7590  lowest empty 6.7585
```

The gap is 6.7384 − 2.8473 = 3.8911 eV.

At a target of 7.00 GPa the points were:

```
point 1
DAV:  12    -0.542441331594E+03   -0.10343E-05   -0.14579E-05  5355   0.337E-02
   1 F= -.54244133E+03 E0= -.54244133E+03  d E =-.198658E-28
  in kB      59.94926    59.69244    59.80333     0.04548     0.20910     0.34309
  largest force 161.7 meV/Å
point 2
DAV:  12    -0.542149291671E+03    0.28373E-05   -0.32219E-06  4110   0.490E-02
   1 F= -.54214929E+03 E0= -.54214929E+03  d E =-.129177E-12
  in kB      68.34140    68.26295    68.11400     0.17112    -0.01111     0.01803
  largest force 37.2 meV/Å
point 3
DAV:  15    -0.542140825743E+03   -0.41356E-06   -0.48890E-06  3930   0.220E-02
   1 F= -.54214083E+03 E0= -.54214083E+03  d E =-.432185E-32
  in kB      68.16219    68.04966    68.10450     0.00549     0.08688    -0.03337
  largest force 23.2 meV/Å
point 4
DAV:  11    -0.542142116950E+03   -0.69922E-07   -0.16922E-05  5850   0.269E-02
   1 F= -.54214212E+03 E0= -.54214212E+03  d E =-.138367E-29
  in kB      67.65914    67.55997    67.59118     0.02816     0.10801    -0.03594
  largest force 15.9 meV/Å
point 5
DAV:  11    -0.542150756391E+03   -0.13056E-05   -0.15500E-05  5835   0.310E-02
   1 F= -.54215076E+03 E0= -.54215076E+03  d E =-.526603E-25
  in kB      67.42070    67.38626    67.35453     0.02279     0.04435    -0.03774
  largest force 9.6 meV/Å
point 6
DAV:  15    -0.542180226465E+03   -0.15572E-05   -0.48803E-06  4275   0.348E-02
   1 F= -.54218023E+03 E0= -.54218023E+03  d E =-.243393E-27
  in kB      65.01873    65.50714    64.44465     0.36359    -0.43696     0.04570
  largest force 125.0 meV/Å
point 7
DAV:  15    -0.542151666294E+03   -0.73594E-06   -0.32292E-06  3960   0.219E-02
   1 F= -.54215167E+03 E0= -.54215167E+03  d E =-.511942E-25
  in kB      67.38151    67.39711    67.34200    -0.03337    -0.01380    -0.04464
  largest force 17.7 meV/Å
point 8
DAV:   8    -0.542145463651E+03   -0.25223E-05   -0.10050E-05  5640   0.268E-02
   1 F= -.54214546E+03 E0= -.54214546E+03  d E =-.993588E-25
  in kB      67.69107    67.69699    67.62180    -0.00310     0.01325    -0.04843
  largest force 31.1 meV/Å
point 9
DAV:  15    -0.542095948446E+03   -0.29633E-06   -0.22706E-05  6135   0.358E-02
   1 F= -.54209595E+03 E0= -.54209595E+03  d E =-.448557E-27
  in kB      68.78709    68.51927    68.32956     0.34821     0.30627     0.02515
  largest force 53.3 meV/Å
point 10
DAV:  14    -0.542126831312E+03   -0.24602E-06   -0.78135E-06  4785   0.276E-02
   1 F= -.54212683E+03 E0= -.54212683E+03  d E =-.771228E-26
  in kB      68.17702    68.07051    68.05604     0.07610     0.14879    -0.04078
  largest force 23.7 meV/Å
point 11
DAV:  15    -0.542197203074E+03    0.27059E-05   -0.22179E-05  6720   0.365E-02
   1 F= -.54219720E+03 E0= -.54219720E+03  d E =-.345478E-25
  in kB      65.97183    66.21490    66.20177    -0.32335    -0.37762    -0.01604
  largest force 74.5 meV/Å
point 12
DAV:  16    -0.542152643164E+03   -0.25232E-06   -0.18437E-06  3735   0.152E-02
   1 F= -.54215264E+03 E0= -.54215264E+03  d E =-.197749E-24
  in kB      67.41212    67.39344    67.44112    -0.08736     0.01751    -0.05957
  largest force 9.3 meV/Å
```

The last point's cell, positions and forces are:

```
  volume of cell :      776.58
      direct lattice vectors                 reciprocal lattice vectors
     6.785678316  0.017648467 -0.066867438     0.147369445 -0.045975488 -0.012109762
     3.222385425 10.327773317  0.004684943    -0.000521648  0.097001453 -0.027334821
     1.888167001  3.133205367 11.082586258     0.000889383 -0.000318401  0.090170136

 POSITION                                       TOTAL-FORCE (eV/Angst)
 -----------------------------------------------------------------------------------
      6.00802      4.33402      9.67410        -0.002553      0.001574     -0.000480
      3.78933      6.00008      6.99025        -0.000002     -0.000463      0.000715
      6.12445      4.48702      4.18812        -0.000562     -0.001744     -0.001473
      3.95988      5.81147      1.42747        -0.000829      0.002255      0.002188
      6.27244      4.31933      1.44243        -0.001065      0.001392     -0.001816
      3.72462      5.92951      9.79435         0.000104     -0.000912      0.001500
      6.02876      4.33656      6.99282         0.000138     -0.000047      0.000828
      3.84083      5.93243      4.16668         0.000463     -0.000751     -0.000718
      4.08294      8.22370      0.19541         0.000328      0.001455     -0.001913
      3.63648      3.62100      8.25595        -0.000948     -0.001243      0.000688
      5.95056      2.00103      5.45249         0.001391     -0.002798      0.000776
      3.98589      3.52393      2.82724        -0.000667     -0.002057     -0.001094
     10.61863     10.72404      9.76457        -0.001012      0.000542     -0.001226
      6.28755     11.68617      6.33479         0.001923     -0.004202     -0.004576
      4.52721     10.66500      2.28368        -0.001503     -0.002657     -0.001884
      1.79460      2.76253      1.55428        -0.003831      0.000613     -0.000549
      3.88482      1.24954      1.09122        -0.003991      0.000255     -0.003846
      7.86196      2.81188      8.76438         0.001392      0.000223      0.002609
     10.71718     10.87650      7.28658        -0.004595      0.001533      0.004090
      1.54334      2.85877      4.22188         0.001223      0.001603      0.000212
      1.72997      5.13575      0.09888        -0.000722     -0.000410     -0.000505
      8.22559      9.84483      8.37333         0.001622      0.001595      0.000910
      3.66405      8.40406      5.64279         0.001842      0.000494     -0.001055
      8.82018      9.88798      3.35091         0.000914      0.000157      0.000944
      8.21318      7.47033      9.75914        -0.000594      0.000457     -0.000029
      5.79921      9.17735      6.98924         0.008256     -0.000927      0.000209
      8.24403      7.43902      4.06168         0.004039     -0.000703      0.000971
      8.56269     12.28035     10.51820        -0.000136     -0.001665      0.000518
      8.55879      7.38531      1.48848        -0.001820     -0.002815     -0.002568
      5.84835      9.01794      9.80310         0.001610     -0.000849      0.001283
      8.17610      7.50587      6.88327        -0.001603      0.002216     -0.001742
      6.20818      8.93924      4.50827         0.001246      0.002306      0.003985
      6.33986      1.98519     -0.01896        -0.000415     -0.001682      0.000977
      5.94644      6.69795      8.34969        -0.000079      0.000354      0.000358
      8.37727      4.99980      5.71381         0.000291      0.000487     -0.000175
      6.10779      6.75214      2.74548        -0.001937      0.001020      0.000149
      4.82015      5.12746      8.36739        -0.000099      0.000750     -0.001759
      5.06026      5.13463      2.77592        -0.000774     -0.001187      0.001282
      2.89394      6.69036      0.15157        -0.000505     -0.000737     -0.001088
      7.44905      3.55753      0.05252        -0.000216      0.000992     -0.000441
      6.20045      1.96459      2.75194        -0.000899      0.000801     -0.000222
      3.53194      3.53386     10.90664        -0.001331     -0.000422      0.000092
      3.83824      3.63710      5.57560        -0.001256      0.000131     -0.002846
      3.90260      8.26215      2.81568         0.000755     -0.000277      0.003759
      8.16424      9.84986     11.02262         0.000672     -0.000317      0.003669
      3.61087      8.33730      8.41636         0.003649      0.003911     -0.001725
      8.23543      9.95020      5.80624        -0.005972     -0.002049      0.001941
      8.75884     12.24810      8.04063         0.001680      0.000182      0.000929
      8.43597      5.12035      2.79231        -0.000494      0.001376     -0.001085
      4.06982      3.55501      0.00755        -0.000790      0.001273     -0.000275
      8.26671      5.25586      8.32783        -0.000350     -0.000621      0.001207
      5.99913      6.70657      5.63145         0.001306      0.000333     -0.001113
      7.10463      3.51877      5.55664        -0.000745     -0.000596      0.000031
      7.05150      8.32614      8.35514        -0.001207     -0.000214      0.001822
      2.62308      6.71949      5.57196         0.001392     -0.003514      0.001058
      5.59813     11.44194      8.69929         0.001239     -0.003292      0.002706
     10.27999     13.34482     10.99582         0.000951     -0.000648      0.000955
      4.76459     10.36165      5.44379         0.004057      0.004792     -0.002459
      2.88265      1.54941      2.98048         0.002422      0.000069      0.003250
      7.23266      8.69757      2.60086        -0.001399      0.004658     -0.007946
 -----------------------------------------------------------------------------------
    total drift:                                0.016974     -0.008883     -0.002351
```

The levels, in eV, are:

```
on the mesh  k = 0.3333 0.0000 0.0000  highest filled 3.2948  lowest empty 7.2315
on the mesh  k = 0.0000 0.5000 0.5000  highest filled 3.1589  lowest empty 7.1145
at an edge   k = 0.2500 0.3333 0.0000  highest filled 3.2677  lowest empty 7.2992
at an edge   k = 0.0000 0.3333 0.5000  highest filled 3.1628  lowest empty 7.1320
```

The gap is 7.1145 − 3.2948 = 3.8197 eV.

Together, the points are:

| pressure (GPa) | volume (Å³/atom) | energy (meV/atom) | a, b, c (Å) | space group | gap (eV) | K–F (Å) | Mg–F (Å) | Sn–F (Å) | Zn–F (Å) |
| --- | --- | --- | --- | --- | --- | --- | --- | --- | --- |
| 0.000 | 14.490 | 0.00 | 7.0587, 11.2195, 12.1126 | P1 | 4.017 | 2.8102 | 1.9877 | 2.2233 | 2.0243 |
| 1.524 | 14.060 | 2.13 | 6.9848, 11.1058, 11.9987 | P1 | 3.971 | 2.7822 | 1.9753 | 2.2186 | 2.0134 |
| 3.978 | 13.486 | 12.00 | 6.8830, 10.9543, 11.8358 | P1 | 3.891 | 2.7447 | 1.9575 | 2.2140 | 1.9980 |
| 6.981 | 12.943 | 30.59 | 6.7860, 10.8188, 11.6707 | P1 | 3.820 | 2.7075 | 1.9401 | 2.2119 | 1.9831 |

By 6.98 GPa the crystal's lengths have changed by -3.69% on average, and its mean bond lengths by -3.65% for K–F, -2.40% for Mg–F, -0.51% for Sn–F and -2.04% for Zn–F. The columns of bonds follow the same pairs of atoms at every pressure, those that at rest are within 1.2 times an atom's nearest distance and under 1 Å longer than the sum of the covalent radii, or else under 1.1 times that sum, counting only a cation's distances to anions.

The Birch–Murnaghan equation of third order is P = (3K/2)(x⁷ − x⁵)[1 + (3/4)(K′ − 4)(x² − 1)], with x = (V₀/V)^(1/3). With V₀ held at 14.490 Å³/atom, a fit to 4 points gives K = 46.2 ± 0.7 GPa and K′ = 5.13 ± 0.29, where the error bars are the standard errors of the fit. It returns the pressures 0.000 1.505 3.993 6.977 GPa, and misses none by more than 0.020. A single crystal under pressure has the same stress everywhere, so K should equal Reuss's bound from the elastic tensor, which is 45.7 GPa.

The parabola through the three points nearest to zero pressure gives the gap a slope of -29.3 ± 5.9 meV/GPa. Against the logarithm of the volume the slope, which is the gap's deformation potential, is +1.36 ± 0.30 eV. The error bar is the largest change as further points join the fit.

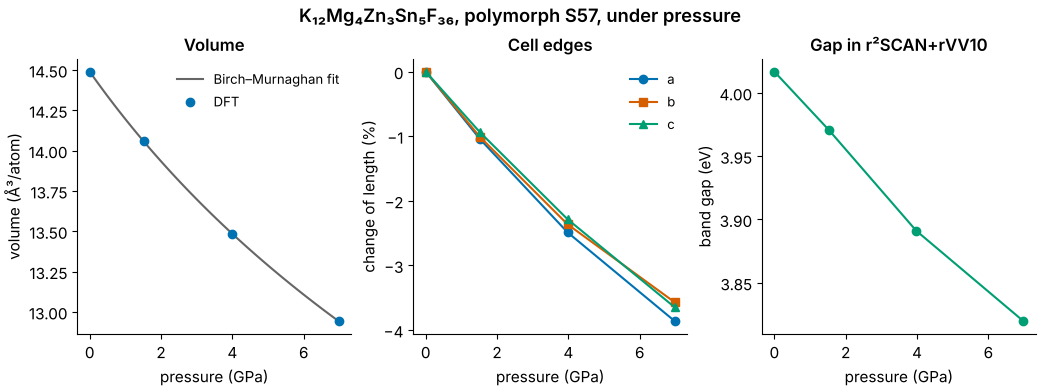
The volume of polymorph S57 against pressure (left), and the change in its cell's edges (middle) and its gap in DFT (right). That is the conventional P1 cell of these runs, whose a, b and c at rest are 7.06, 11.22 and 12.11 Å. At 6.98 GPa the volume is 10.7% smaller than at rest.

### As a strained film

The (0 0 1) planes are the lattice's most widely spaced, with the normal (0.00, 0.00, 1.00), and are the one orientation tried for a film. That plane is stretched or squeezed equally in all directions, as a substrate would hold it, with a positive misfit for a stretch, while the atoms, the thickness and the tilt of the cell's third axis relax. The cell is bulk crystal, with no surface or interface.

At a misfit of -2.0% the points were:

```
point 1
DAV:  13    -0.543753659878E+03   -0.29731E-05   -0.71477E-06  4260   0.223E-02
   1 F= -.54375366E+03 E0= -.54375366E+03  d E =-.957326E-28
  in kB      18.57350    16.66533    -4.82136    -0.52406     0.09176     0.09417
  largest force 66.3 meV/Å
point 2
DAV:  13    -0.543757960783E+03    0.68630E-06   -0.48696E-06  4290   0.281E-02
   1 F= -.54375796E+03 E0= -.54375796E+03  d E =-.624282E-18
  in kB      19.76750    18.28536    -2.20899    -0.25105     0.04723    -0.01562
  largest force 8.6 meV/Å
```

The last point's cell, positions and forces are:

```
  volume of cell :      844.93
      direct lattice vectors                 reciprocal lattice vectors
     6.917503064  0.002054778 -0.017685344     0.144541599 -0.044903390 -0.012740048
     3.260748153 10.500445360 -0.015057996    -0.000093925  0.095226405 -0.025674058
     1.999130835  3.136507343 11.626154045     0.000219751  0.000055030  0.085960334

 POSITION                                       TOTAL-FORCE (eV/Angst)
 -----------------------------------------------------------------------------------
      6.17818      4.38143     10.13683        -0.000959      0.004349     -0.000771
      3.89362      6.03378      7.33593         0.000348     -0.001719      0.000692
      6.19495      4.51587      4.35832        -0.003421     -0.000270     -0.000788
      4.06249      5.96876      1.50909         0.000083     -0.000783     -0.000262
      6.36957      4.42199      1.50775        -0.000868      0.001264     -0.002109
      3.84518      5.99511     10.26551        -0.000232      0.000219      0.000698
      6.19707      4.39325      7.33553        -0.000417      0.001533      0.002069
      3.89488      5.96927      4.37664         0.000707     -0.001971     -0.001944
      4.07587      8.35426      0.07157        -0.001442     -0.001515      0.003395
      3.80587      3.66329      8.68628        -0.001466      0.000651     -0.000337
      6.13860      2.05028      5.80127         0.007046      0.000739      0.001201
      4.04374      3.59813      2.88363        -0.002746     -0.000058     -0.003129
     10.90460     10.72966     10.29951        -0.002604      0.000051     -0.001582
      6.60091     11.71988      6.55848         0.002461      0.002194     -0.000235
      4.55624     10.85860      2.34179        -0.002694      0.001822     -0.002404
      1.73420      2.83742      1.61712         0.003025      0.003356     -0.000291
      3.79809      1.28613      1.08064        -0.001352     -0.001398      0.002810
      8.11205      2.75855      9.48176         0.000719      0.000389     -0.001197
      4.12675     11.05193      7.75565         0.006443      0.003240     -0.002638
      1.54051      2.90250      4.39086         0.001664      0.002542      0.004467
      1.76493      5.20583      0.11926        -0.000974     -0.000552     -0.001562
      8.42150      9.91723      8.78785         0.000869      0.000681      0.000386
      3.80966      8.42498      5.89625         0.002543     -0.001048      0.001097
      8.98708     10.01474      3.56934         0.002833      0.001285      0.000604
      8.43878      7.54965     10.25526         0.000410     -0.000101      0.000648
      5.95432      9.23169      7.39033        -0.000143     -0.000481     -0.002581
      8.47328      7.49975      4.29020        -0.000759     -0.000086      0.001991
      8.75933     12.46645     11.00929        -0.001803     -0.001421     -0.001015
      8.74300      7.50201      1.59676        -0.001883     -0.001643     -0.004576
      6.04903      9.11830     10.30990        -0.000861     -0.003221      0.001569
      8.38404      7.55333      7.25176         0.000717     -0.003065      0.001722
      6.50160      9.11655      4.83941        -0.004596      0.006336      0.003112
      6.42691      2.05182     -0.00027        -0.002691     -0.000088     -0.002547
      6.11482      6.77286      8.77825        -0.000460      0.000048     -0.000259
      8.54636      5.05168      6.00289         0.000228     -0.001574      0.001020
      6.20742      6.83776      2.98414         0.000831     -0.002674      0.002653
      4.96653      5.18934      8.77476         0.000933     -0.000572     -0.000185
      5.13414      5.21583      2.90729         0.000038      0.000969      0.001069
      2.93665      6.76495      0.18353         0.001098     -0.004979      0.001075
      7.55251      3.62852      0.07118         0.001025      0.002088      0.000571
      6.28386      1.98318      2.93459         0.001121     -0.000756      0.001935
      3.60368      3.55782     11.41951        -0.000084     -0.000497     -0.000677
      3.91565      3.62998      5.87326        -0.001899     -0.003349      0.001923
      3.98362      8.40451      2.96517        -0.003812      0.001480     -0.004274
      8.39664      9.98734     11.56170         0.000661     -0.000610     -0.000555
      3.73012      8.41325      8.81201        -0.001201     -0.003519      0.004522
      8.58194     10.04702      6.14026         0.003939      0.007512     -0.001573
      8.98386     12.41289      8.45200         0.000729     -0.000789     -0.000327
      8.58563      5.18954      2.94848         0.000678      0.000000     -0.001170
      4.13422      3.62621     -0.00027        -0.000266      0.003655     -0.000653
      8.48031      5.24529      8.75268         0.000611     -0.000969      0.000082
      6.12957      6.80624      5.92475        -0.000381     -0.005153     -0.000216
      7.20938      3.62440      5.76799         0.000620     -0.001894      0.002323
      7.25473      8.38909      8.79105        -0.005537     -0.000294     -0.001104
      2.71975      6.77903      5.85039        -0.000855     -0.003783     -0.000712
      5.70166     11.52297      9.25577         0.001131      0.007086     -0.004452
     10.41901     13.59511     11.55903         0.000310     -0.000353      0.002404
      5.04196     10.48304      5.83288         0.001719      0.004229      0.000998
      2.84532      1.61720      3.02786        -0.002941     -0.004611      0.001857
      7.42626      8.78035      2.86349         0.003807     -0.001922     -0.002767
 -----------------------------------------------------------------------------------
    total drift:                               -0.005380     -0.009113     -0.011475
```

The levels, in eV, are:

```
on the mesh  k = 0.3333 0.0000 0.0000  highest filled 2.3890  lowest empty 6.4957
on the mesh  k = 0.0000 0.5000 0.5000  highest filled 2.2929  lowest empty 6.3423
at an edge   k = 0.2500 0.3333 0.0000  highest filled 2.3756  lowest empty 6.5025
at an edge   k = 0.0000 0.3333 0.5000  highest filled 2.2946  lowest empty 6.3632
```

The gap is 6.3423 − 2.3890 = 3.9533 eV.

At a misfit of +2.0% the points were:

```
point 1
DAV:  12    -0.543640567302E+03    0.53176E-06   -0.21946E-05  5925   0.471E-02
   1 F= -.54364057E+03 E0= -.54364057E+03  d E =-.549777E-22
  in kB     -33.02285   -33.86309   -18.26389    -1.20940    -0.25233     0.16127
  largest force 528.0 meV/Å
point 2
DAV:  14    -0.543808919553E+03   -0.21824E-06   -0.87326E-06  4470   0.295E-02
   1 F= -.54380892E+03 E0= -.54380892E+03  d E =-.704658E-32
  in kB     -20.37802   -18.83327    -3.13652     0.04918    -0.04999     0.16032
  largest force 27.6 meV/Å
point 3
DAV:  11    -0.543812673132E+03   -0.44906E-06   -0.29971E-05  7080   0.543E-02
   1 F= -.54381267E+03 E0= -.54381267E+03  d E =-.968403E-31
  in kB     -19.41448   -17.35167    -1.97576     0.21902     0.04889    -0.03686
  largest force 11.1 meV/Å
point 4
DAV:  11    -0.543812830088E+03    0.35956E-06   -0.22591E-06  4095   0.198E-02
   1 F= -.54381283E+03 E0= -.54381283E+03  d E =-.623347E-28
  in kB     -19.37755   -17.17436    -2.19078     0.17538     0.06272    -0.07630
  largest force 8.8 meV/Å
```

The last point's cell, positions and forces are:

```
  volume of cell :      895.00
      direct lattice vectors                 reciprocal lattice vectors
     7.199847774  0.002158604  0.018755970     0.138940658 -0.043146240 -0.013779737
     3.393839468 10.929051420 -0.000376111     0.000040922  0.091485639 -0.026237560
     2.141462434  3.262179080 11.377970044    -0.000229035  0.000074148  0.087910988

 POSITION                                       TOTAL-FORCE (eV/Angst)
 -----------------------------------------------------------------------------------
      6.53001      4.60885      9.91213         0.001165     -0.002630      0.001637
      4.07789      6.28789      7.20978         0.000054      0.000207      0.000085
      6.46609      4.76393      4.30309         0.000290     -0.002088      0.000373
      4.22995      6.16500      1.48780        -0.000447      0.001387     -0.000247
      6.65147      4.63660      1.50618         0.000026     -0.000840     -0.000857
      4.07464      6.24909     10.07958        -0.000344     -0.000924      0.000408
      6.47239      4.65820      7.18943         0.000037     -0.002976     -0.000111
      4.04897      6.18028      4.30674         0.000231      0.001103     -0.000198
      4.16859      8.61477      0.08062         0.001179      0.003352     -0.001988
      4.10311      3.87866      8.52844        -0.001018     -0.000164      0.000965
      6.42027      2.25662      5.70090         0.001321     -0.006705      0.002612
      4.28105      3.76248      2.85040        -0.001623     -0.003306     -0.000037
     11.42834     11.08192     10.11719         0.001333      0.003250     -0.001604
      6.97451     12.07149      6.37620        -0.004563      0.005921      0.001823
      4.77642     11.39346      2.36200         0.000094     -0.000063      0.000195
      1.80596      3.01272      1.62569         0.000388     -0.003417      0.000240
      3.84465      1.35652      1.04108         0.002457     -0.002828      0.002947
      8.45039      2.81555      9.31316         0.001833     -0.000988      0.003630
      4.36273     11.52781      7.56090         0.001736      0.000520     -0.001017
      1.58521      3.03925      4.36647         0.000619     -0.002318      0.000336
      1.83565      5.39682      0.11221         0.000076      0.000133     -0.000272
      8.75736     10.26366      8.61552        -0.001011      0.001693      0.000489
      3.96370      8.68747      5.74967         0.000107      0.002382      0.000379
      9.35931     10.33646      3.43072         0.000768      0.000390      0.000140
      8.85449      7.84992     10.05130        -0.000548      0.000598      0.000243
      6.18370      9.58299      7.30872         0.002394      0.004058     -0.002517
      8.82870      7.76107      4.23869        -0.000218      0.002710      0.000035
      9.18638     13.05410     10.82405         0.000263      0.000005      0.001192
      9.14290      7.73880      1.61038        -0.002991      0.001799     -0.001287
      6.36314      9.46431     10.10513         0.000749      0.001961     -0.000685
      8.75394      7.83733      7.13295         0.000094      0.000986      0.000213
      6.94940      9.48914      4.82529        -0.005031      0.002582     -0.002573
      6.74125      2.19738      0.06248        -0.001392     -0.004493     -0.000858
      6.41058      7.06327      8.61930         0.000363      0.000255     -0.000178
      8.92281      5.27665      5.90396        -0.000247     -0.001168      0.000213
      6.40280      7.10955      2.94848         0.001783      0.001591     -0.000897
      5.23068      5.44950      8.60612        -0.001559     -0.000820     -0.000133
      5.35142      5.43347      2.87237        -0.000742      0.000278      0.000230
      3.05871      6.95044      0.19307        -0.000853     -0.001331      0.002060
      7.86525      3.80269      0.11260         0.000064      0.000105      0.000206
      6.54470      2.06579      2.93127         0.000081     -0.003001     -0.000392
      3.75392      3.70428     11.16577         0.001535     -0.003202      0.000653
      4.08502      3.77924      5.78780         0.000324     -0.001014      0.000070
      4.16866      8.75118      2.88447         0.001673      0.002267      0.001126
      8.79573     10.40000     11.32058         0.001679      0.003834     -0.000008
      3.91299      8.72329      8.61872        -0.001416      0.001636     -0.000211
      9.10302     10.45793      6.01137        -0.008428      0.002599     -0.000264
      9.35477     12.88913      8.27386         0.000953     -0.000742      0.000573
      8.94502      5.39342      2.96328         0.000797      0.000343     -0.000150
      4.33049      3.78132      0.03752        -0.000412     -0.001980      0.000786
      8.88259      5.46730      8.62171        -0.000124     -0.002894     -0.000090
      6.38805      7.10066      5.80628         0.001092      0.002717     -0.001648
      7.50488      3.85722      5.68204         0.005850      0.000766     -0.002153
      7.59607      8.69939      8.62892        -0.000892     -0.000255      0.000467
      2.86103      7.03369      5.74365         0.001549     -0.000589     -0.000671
      5.89338     11.97966      9.10526        -0.001252     -0.000185     -0.002022
      7.41986      3.31296     11.35343         0.000843      0.000613     -0.002980
      5.41492     10.82496      5.72646        -0.000414     -0.003322      0.001815
      2.91729      1.77503      2.98745         0.002478      0.001419     -0.002944
      7.79779      9.03470      2.83220        -0.002754      0.000784      0.002853
 -----------------------------------------------------------------------------------
    total drift:                                0.004684      0.001047      0.002368
```

The levels, in eV, are:

```
on the mesh  k = 0.0000 0.5000 0.0000  highest filled 1.8107  lowest empty 5.9322
on the mesh  k = 0.0000 0.5000 0.5000  highest filled 1.7932  lowest empty 5.8497
at an edge   k = 0.2500 0.3333 0.0000  highest filled 1.7990  lowest empty 5.9902
at an edge   k = 0.0000 0.3333 0.5000  highest filled 1.7918  lowest empty 5.8730
```

The gap is 5.8497 − 1.8107 = 4.0390 eV.

The stress that the unstrained cell keeps does work on any strain, which would favour one sign. So the strain energy is the energy less V₀ σ₀:ε, where ε is the whole strain of the relaxed cell. Together, the points are:

| misfit (%) | energy (meV/atom) | strain energy (meV/atom) | from the elastic tensor (meV/atom) | mean tension in the plane (GPa) | strain along the normal (%) | space group | gap (eV) |
| --- | --- | --- | --- | --- | --- | --- | --- |
| -2.0 | 3.84 | 3.65 | 3.38 | -2.115 | 1.19 | P1 | 3.953 |
| 0.0 | 0.00 | 0.00 | 0.00 | 0.000 | 0.00 | P1 | 4.017 |
| 2.0 | 2.92 | 3.12 | 3.38 | 1.631 | -1.05 | P1 | 4.039 |

The elastic tensor gives this plane a biaxial modulus M of 93.6 GPa, an energy of M e² per volume, and a strain along the normal of -0.57 e. The strain energies depart from that as the response stops being linear.

A strain can split a band edge or change which band it is, so the gap's slope is given for each side, from the unstrained point and the nearest other. For each 1% by which the misfit rises it is +32 meV when squeezed and +11 meV when stretched.

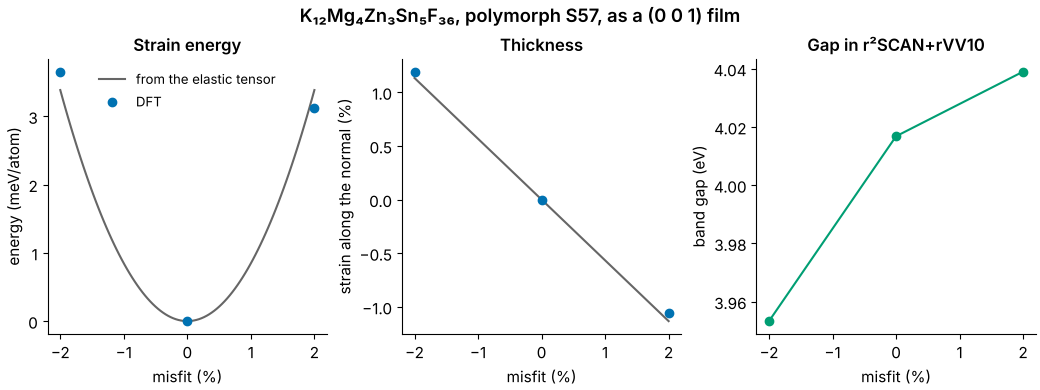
The strain energy of polymorph S57 when its (0 0 1) plane is stretched or squeezed equally in all directions (left), and its strain along the normal (middle) and its gap in DFT (right). The grey lines are what the elastic tensor predicts.

### How far to trust it

The error bars are those of the fits, and leave out the functional's error and the effect of temperature. These runs follow this polymorph alone, in its own cell and symmetry, so they would miss most transitions. These gaps are those of r²SCAN+rVV10, which are usually too small, so their changes mean more than their sizes.

## Ideal strength of K12Mg4Zn3Sn5F36, polymorph S57

The ideal strength is the highest stress that a perfect crystal bears before it gives way. A real one fails at its flaws far sooner, but the ideal strength sets the limit, and shows which bonds go first and whether shear or tension is the easier way to fail.

The settings and the unstrained structure are those of the elastic constants: VASP with plane waves up to 600 eV and r²SCAN+rVV10, in a cell of 60 atoms with a 3×2×2 k-mesh. There is no spin polarisation or spin–orbit coupling. A load is applied in steps, each to the last one's relaxed cell. One strain is imposed, and the other five and the atoms relax until those stresses match the unstrained cell's, to forces under 10 meV/Å, or 20 after eight points. A relaxation starts from a guess in the open learned potential PET-OMat, where that stays near the start. That guess could break a bond too soon, so where the stress falls by over 3% straight after its highest, the step is done again without it. A load ends once its stress has fallen by about 2% from its highest, or after twelve steps, or at a step that doesn't settle. So only the first peak is found, which may be a slip or a change of structure rather than a fracture. The first pull is across the most widely spaced planes. The shear slides the most widely spaced planes along their shortest repeat, in one sense only. The cell keeps whatever symmetry the load leaves it, so a weaker way of failing that breaks that symmetry, or needs a larger cell, would be missed. The numbers of k-points and of points in the Fourier grids stay as they were, so along a stretch the k-mesh gets finer and the grids coarser.

For each point the listings have VASP's last cycle, its energy in eV and its stress, and then the largest force. The stress is in kbar, in the order xx, yy, zz, xy, yz, zx, and is positive in compression. In the tables it is multiplied by −0.1 and resolved on the load. It is the true stress, and the strain is the engineering one. Normal stresses first have the finite basis's offset taken off, which is 0.276 GPa, with tension positive, times the unstrained volume over the cell's own. The unstrained cell keeps a stress of -0.073 -0.069 -0.065 -0.005 0.004 0.000 GPa, with tension positive and in the order xx, yy, zz, yz, xz, xy. Indices are the conventional cell's, and Cartesian directions refer to the frame that has x along a and y in the plane of a and b. The unstrained cell's last point was:

```
DAV:  14    -0.543988325714E+03    0.13031E-07   -0.13911E-07  2760   0.106E-02
   1 F= -.54398833E+03 E0= -.54398833E+03  d E =-.112685E-26
  in kB      -2.02567    -2.06820    -2.10301     0.00403     0.04806    -0.03828
```

Gaps are followed on the k-mesh alone, whose points are in the calculated cell's reciprocal vectors, so the true one may be smaller.

The levels, in eV, are:

```
on the mesh  k = 0.3333 0.0000 0.0000  highest filled 2.0778  lowest empty 6.2367
on the mesh  k = 0.0000 0.5000 0.5000  highest filled 2.0469  lowest empty 6.0966
```

The gap is 6.0966 − 2.0778 = 4.0188 eV.

### The pull across (0 0 1)

In Cartesian axes the pull is along (0.00, 0.00, 1.00). Each step adds a strain of 4% to the last cell. At step 3 the stress fell when the relaxation started from the guess, so that run is set aside, and from that step on the listings are of runs without one.

Step 1:

```
point 1
DAV:  14    -0.543669591863E+03   -0.20594E-05   -0.27858E-06  3840   0.218E-02
   1 F= -.54366959E+03 E0= -.54366959E+03  d E =-.227699E-29
  in kB       0.05855    -0.55352   -27.89743    -0.76913     0.32690     0.12523
  largest force 73.0 meV/Å
point 2
DAV:  16    -0.543680123648E+03   -0.46606E-06   -0.49189E-06  4110   0.260E-02
   1 F= -.54368012E+03 E0= -.54368012E+03  d E =-.124305E-16
  in kB      -1.97339    -2.05067   -30.14251    -0.04929     0.19536    -0.16470
  largest force 82.8 meV/Å
point 3
DAV:  11    -0.543684137591E+03    0.28377E-05   -0.10145E-05  5460   0.597E-02
   1 F= -.54368414E+03 E0= -.54368414E+03  d E =-.415200E-11
  in kB      -2.12940    -2.09861   -29.84188     0.12599    -0.03220    -0.02642
  largest force 25.7 meV/Å
point 4
DAV:  11    -0.543684275063E+03    0.67378E-06   -0.22969E-06  3660   0.192E-02
   1 F= -.54368428E+03 E0= -.54368428E+03  d E =-.337657E-30
  in kB      -1.94586    -1.97260   -29.62935    -0.00801     0.00831    -0.03195
  largest force 6.1 meV/Å
```

The last point's cell, positions and forces are:

```
  volume of cell :      888.59
      direct lattice vectors                 reciprocal lattice vectors
     7.011503830 -0.009364883  0.013116603     0.142588237 -0.044287416 -0.013167502
     3.287637164 10.595761246 -0.036491406     0.000172012  0.094239044 -0.024665489
     2.073314541  3.123165859 11.947089254    -0.000156021  0.000336468  0.083641514

 POSITION                                       TOTAL-FORCE (eV/Angst)
 -----------------------------------------------------------------------------------
      6.31073      4.41053     10.40015        -0.000340     -0.000148     -0.001057
      3.96834      6.04120      7.53913        -0.000040      0.000827      0.002646
      6.22808      4.49230      4.46916         0.000276     -0.000558      0.000458
      4.15103      6.05406      1.55107        -0.002704     -0.000715     -0.001587
      6.45526      4.47562      1.54833         0.000976      0.000236     -0.001405
      3.93655      6.03489     10.53382         0.000120      0.000208     -0.000127
      6.31070      4.43433      7.52206        -0.002503      0.000023      0.001086
      3.92583      5.97886      4.49864        -0.000089     -0.001299      0.001008
      4.09909      8.42178      0.01396         0.000928     -0.000260     -0.000631
      3.92916      3.68441      8.94801        -0.000258      0.000396      0.000522
      6.28708      2.06215      6.03701         0.000747     -0.002785      0.001839
      4.08818      3.64154      2.88280        -0.000020     -0.002813      0.000381
     11.09703     10.73626     10.65320        -0.000563     -0.002078     -0.000612
      6.76186     11.75611      6.72059         0.001471      0.000903      0.000675
      4.58626     10.96917      2.36421        -0.000391     -0.000553     -0.000643
      1.72184      2.87427      1.63117        -0.001136      0.001824     -0.001234
      3.77892      1.29650      1.06929        -0.000356      0.001327     -0.002807
      8.25928      2.70844      9.82432         0.000212      0.000972      0.000717
      4.24098     11.07469      8.03311        -0.002839      0.002121      0.000338
      1.51941      2.92615      4.44896         0.001833      0.001264     -0.000949
      1.79554      5.25459      0.13865        -0.000367      0.000134     -0.000951
      8.55263      9.93752      9.01516         0.001028      0.000236      0.000145
      3.87298      8.42276      6.05546         0.002077      0.001205     -0.001688
      9.10125     10.07257      3.69493         0.001907     -0.000573     -0.000242
      8.59854      7.59520     10.55290         0.000773     -0.002012     -0.000122
      6.08217      9.24201      7.59310        -0.002037     -0.001238      0.004488
      8.60174      7.53574      4.44863         0.000987     -0.002586     -0.001990
      8.89400     12.57086     11.26609        -0.000440     -0.000056     -0.000634
      8.90290      7.55788      1.68841         0.000009     -0.000220     -0.000944
      6.17559      9.15967     10.60090         0.000097     -0.000335      0.000704
      8.52661      7.54873      7.47494        -0.000478      0.001922     -0.000089
      6.62202      9.20482      4.99376         0.004026     -0.003191      0.003262
      8.58319      5.22273     11.93914        -0.000053      0.000323      0.000297
      6.23170      6.81059      9.02971        -0.000020     -0.001739      0.000177
      8.67707      5.05279      6.16286        -0.000894      0.001134      0.001351
      6.28548      6.85947      3.15029         0.000332      0.002854     -0.000097
      5.07464      5.21976      9.00872         0.000185      0.000335      0.000002
      5.19598      5.24992      2.98294        -0.000061      0.000059     -0.000917
      2.98201      6.81372      0.21331         0.000060      0.002353     -0.000817
      7.64018      3.67874      0.07849        -0.000301     -0.000844      0.000289
      6.35038      1.98430      3.01722        -0.000273      0.000691     -0.000286
      3.66461      3.56784     11.72055        -0.000881      0.000386      0.001057
      3.98949      3.62098      6.06339        -0.000798      0.001576      0.001461
      4.04589      8.47710      3.09285         0.000990     -0.000971     -0.000129
      8.55742     10.05539     11.85110        -0.000317     -0.000550     -0.000552
      3.80636      8.44261      9.05071         0.001076      0.001635     -0.001130
      8.75660     10.07598      6.31525         0.001200     -0.000585     -0.000414
      9.13072     12.48580      8.66838         0.000017      0.000367      0.001013
      8.69758      5.22226      3.03799        -0.000815      0.001159     -0.000516
      6.26352      6.79128     11.93827        -0.000599     -0.000322     -0.000381
      8.63792      5.23278      9.00588        -0.001130     -0.000460     -0.000191
      6.22149      6.85192      6.09531         0.000013     -0.000093      0.000163
      7.29961      3.66569      5.89334         0.002998      0.000292      0.001049
      7.39098      8.41064      9.04692         0.000429     -0.000524     -0.000148
      2.77854      6.78735      6.01882         0.000187      0.000959      0.000746
      5.77432     11.56034      9.57997         0.000994     -0.001625      0.001926
      7.24354      3.12586     11.87561         0.000302     -0.000405      0.001296
      5.18149     10.53149      6.08190        -0.001730      0.000920     -0.003905
      2.83548      1.66524      3.04298        -0.000046     -0.001140      0.000735
      7.55729      8.80240      3.01487        -0.003772      0.002038     -0.002638
 -----------------------------------------------------------------------------------
    total drift:                                0.008569     -0.004749      0.006071
```

The levels, in eV, are:

```
on the mesh  k = 0.3333 0.0000 0.0000  highest filled 1.8526  lowest empty 6.0699
on the mesh  k = 0.0000 0.5000 0.5000  highest filled 1.7998  lowest empty 5.8756
```

The gap is 5.8756 − 1.8526 = 4.0230 eV.

Step 2:

```
point 1
DAV:  16    -0.542781591282E+03   -0.29099E-05   -0.12558E-06  3840   0.179E-02
   1 F= -.54278159E+03 E0= -.54278159E+03  d E =-.890076E-17
  in kB       0.19875    -0.35784   -48.19525    -0.65377     0.54874    -0.00411
  largest force 99.8 meV/Å
point 2
DAV:  16    -0.542824888702E+03   -0.34721E-06   -0.21425E-06  3480   0.208E-02
   1 F= -.54282489E+03 E0= -.54282489E+03  d E =-.227864E-30
  in kB      -1.79696    -2.13659   -49.96708    -0.13265     0.29165     0.11162
  largest force 109.5 meV/Å
point 3
DAV:  14    -0.542833290201E+03   -0.70771E-06   -0.55683E-06  4785   0.372E-02
   1 F= -.54283329E+03 E0= -.54283329E+03  d E =-.628725E-28
  in kB      -2.56777    -2.86469   -50.90413    -0.21140     0.34447    -0.33097
  largest force 80.2 meV/Å
point 4
DAV:  14    -0.542837119120E+03    0.39912E-06   -0.24296E-06  3600   0.200E-02
   1 F= -.54283712E+03 E0= -.54283712E+03  d E =-.388549E-25
  in kB      -1.95939    -2.02856   -50.78763     0.07845    -0.07386    -0.10139
  largest force 35.2 meV/Å
point 5
DAV:  11    -0.542837386214E+03    0.54834E-06   -0.36990E-06  4185   0.229E-02
   1 F= -.54283739E+03 E0= -.54283739E+03  d E =-.372992E-24
  in kB      -1.89550    -1.90232   -50.72616     0.07080    -0.05476    -0.07380
  largest force 20.3 meV/Å
point 6
DAV:  12    -0.542836291682E+03   -0.12526E-06   -0.12021E-06  3570   0.130E-02
   1 F= -.54283629E+03 E0= -.54283629E+03  d E =-.106500E-23
  in kB      -1.97714    -2.03297   -50.81034    -0.07672     0.00003    -0.05831
  largest force 28.6 meV/Å
point 7
DAV:  12    -0.542837555350E+03   -0.12458E-05   -0.38999E-06  3720   0.167E-02
   1 F= -.54283756E+03 E0= -.54283756E+03  d E =-.613159E-23
  in kB      -1.97985    -2.04246   -50.83466    -0.01308    -0.02712    -0.07252
  largest force 7.0 meV/Å
point 8
DAV:  10    -0.542837589714E+03    0.53341E-06   -0.25522E-06  3825   0.192E-02
   1 F= -.54283759E+03 E0= -.54283759E+03  d E =-.610665E-23
  in kB      -1.90422    -1.98992   -50.85499    -0.05085    -0.01504    -0.07308
  largest force 18.9 meV/Å
point 9
DAV:   8    -0.542837617812E+03    0.23185E-05   -0.45293E-06  4545   0.231E-02
   1 F= -.54283762E+03 E0= -.54283762E+03  d E =-.185198E-22
  in kB      -1.82303    -1.86400   -50.73348    -0.01374    -0.03719    -0.06920
  largest force 5.3 meV/Å
```

The last point's cell, positions and forces are:

```
  volume of cell :      909.85
      direct lattice vectors                 reciprocal lattice vectors
     6.974693066 -0.026450123  0.025011183     0.143253854 -0.044444317 -0.013082873
     3.244221492 10.479737416 -0.077776921     0.000444302  0.095111653 -0.023315831
     2.074993682  3.033683939 12.414767242    -0.000285820  0.000685401  0.080429521

 POSITION                                       TOTAL-FORCE (eV/Angst)
 -----------------------------------------------------------------------------------
      6.28102      4.32038     10.77858         0.000026     -0.000544      0.000225
      3.94038      5.91889      7.82695        -0.001096      0.000166      0.000204
      6.12019      4.31986      4.60200        -0.002537     -0.003160     -0.000980
      4.15179      6.05383      1.61736         0.000151      0.002396      0.002213
      6.40751      4.43335      1.58179        -0.000727      0.000462     -0.000309
      3.91722      5.94184     10.91407        -0.000039     -0.000220      0.000418
      6.28012      4.35314      7.77813        -0.001277      0.000132     -0.000288
      3.87229      5.86285      4.67412         0.000278     -0.000879      0.000819
      6.15055     11.39355     12.35644        -0.001318      0.000389     -0.000698
      3.91057      3.59166      9.30085         0.000236     -0.000053      0.000486
      6.30922      1.96510      6.37145         0.004731     -0.000764      0.001865
      4.01585      3.60705      2.86942        -0.001417      0.001709     -0.003528
     11.03790     10.54261     11.11970         0.000667     -0.002346     -0.001997
      6.76247     11.59306      7.01895         0.001813     -0.001114     -0.000769
      4.50180     10.80606      2.34478         0.000589      0.001774      0.001068
      1.66927      2.82373      1.62577        -0.001893      0.000675      0.000317
      3.73943      1.26726      1.06407        -0.002113      0.000785     -0.000550
      8.24235      2.60987     10.26420         0.001539      0.000118      0.004066
      4.24186     10.86048      8.42471         0.000654      0.002155     -0.001755
      1.44737      2.85396      4.49502        -0.000479      0.001003     -0.001929
      1.79603      5.21481      0.16958         0.000688     -0.000952     -0.000112
      8.52472      9.76299      9.32069         0.000332     -0.000431     -0.000932
      3.85271      8.27234      6.27397         0.001008     -0.000010      0.000161
      9.03644      9.97461      3.89079        -0.002458      0.000007     -0.004702
      8.56581      7.48190     10.96673         0.000823     -0.000395     -0.000617
      6.07983      9.05823      7.86156        -0.000760      0.000644      0.001628
      8.55629      7.43369      4.63611         0.002188      0.000463     -0.001415
      8.80588     12.37614     11.58991        -0.000178     -0.000042      0.000515
      8.86305      7.50362      1.77530        -0.002059     -0.000006     -0.000551
      6.15827      9.01339     11.01561         0.001811      0.000370      0.001049
      8.48471      7.37901      7.75541         0.000276      0.000033     -0.000880
      6.54315      9.10663      5.18824         0.003124     -0.000858      0.002531
      8.52353      5.11805     12.37291        -0.000581     -0.000119      0.000820
      6.20606      6.69468      9.37868         0.000316      0.000305      0.000217
      8.62475      4.91583      6.35095        -0.002296      0.000855     -0.000841
      6.25406      6.73650      3.35966         0.001446     -0.002540      0.003689
      5.05591      5.11277      9.33413         0.000148      0.000061     -0.000286
      5.14868      5.17051      3.07669         0.000033      0.000048     -0.000046
      2.96149      6.78365      0.25352        -0.000425     -0.000128     -0.000246
      7.58478      3.64922      0.05478        -0.000210      0.000273     -0.000324
      6.28035      1.93745      2.99016         0.000533     -0.000352      0.000322
      3.64814      3.50365     12.15787        -0.000170      0.000212     -0.000736
      3.99664      3.53318      6.32796         0.000287      0.000497     -0.000379
      4.00985      8.37160      3.32460         0.000402     -0.000008      0.000206
      8.51509      9.90316     12.29003        -0.000929      0.000167     -0.000205
      3.78924      8.30052      9.40573        -0.000447     -0.000317      0.000663
      8.69896      9.88632      6.55280        -0.001836     -0.001390      0.002632
      9.08731     12.30466      8.96191        -0.000454     -0.000060      0.000074
      8.63813      5.14827      3.11819        -0.000491     -0.001195     -0.000331
      6.22620      6.66956     12.37171        -0.000542      0.000476     -0.000365
      8.59703      5.09311      9.32866         0.000427      0.000375     -0.000405
      6.18480      6.73614      6.32907         0.000429      0.000484     -0.000849
      7.24739      3.56298      6.03945         0.000388      0.000179      0.000880
      7.36394      8.26378      9.40008        -0.000248      0.000048     -0.000101
      2.75926      6.65352      6.25434        -0.000018     -0.000269      0.000210
      5.75300     11.35473     10.00537        -0.000676     -0.000420     -0.000302
      7.19479      3.02762     12.28119         0.000627     -0.000005     -0.000219
      5.15518     10.39626      6.42221        -0.000343     -0.000547      0.001774
      2.78143      1.63294      3.06050        -0.001247     -0.000082     -0.001721
      7.50489      8.69561      3.20711         0.003296      0.001944      0.000322
 -----------------------------------------------------------------------------------
    total drift:                                0.023004     -0.005537      0.029046
```

The levels, in eV, are:

```
on the mesh  k = 0.3333 0.0000 0.0000  highest filled 1.6272  lowest empty 5.8818
on the mesh  k = 0.0000 0.5000 0.5000  highest filled 1.5502  lowest empty 5.6258
```

The gap is 5.6258 − 1.6272 = 3.9986 eV.

Step 3:

```
point 1
DAV:  15    -0.541349530874E+03    0.97581E-06   -0.22522E-06  3416   0.200E-02
   1 F= -.54134953E+03 E0= -.54134953E+03  d E =-.316216E-16
  in kB     -12.82199   -15.28502   -82.74127    -0.91403     0.22482    -0.48142
  largest force 607.6 meV/Å
point 2
DAV:  15    -0.541555420696E+03    0.28029E-05   -0.56670E-06  3832   0.280E-02
   1 F= -.54155542E+03 E0= -.54155542E+03  d E =-.238683E-18
  in kB      -2.55166    -3.11537   -66.80303    -0.65595     0.36580    -0.07941
  largest force 120.6 meV/Å
point 3
DAV:  14    -0.541570315133E+03    0.49236E-07   -0.12939E-05  4856   0.337E-02
   1 F= -.54157032E+03 E0= -.54157032E+03  d E =-.508388E-15
  in kB      -1.32622    -1.35367   -64.69602    -0.14863     0.16751    -0.27742
  largest force 92.0 meV/Å
point 4
DAV:  16    -0.541574970525E+03   -0.27882E-06   -0.71933E-06  3928   0.302E-02
   1 F= -.54157497E+03 E0= -.54157497E+03  d E =-.717953E-19
  in kB      -0.62839    -0.58500   -60.58188     0.09612     0.51286    -0.45474
  largest force 156.1 meV/Å
point 5
DAV:  12    -0.541584146606E+03    0.64221E-06   -0.79557E-06  4088   0.342E-02
   1 F= -.54158415E+03 E0= -.54158415E+03  d E =-.414243E-14
  in kB      -1.27161    -1.22343   -60.17598     0.21453     0.22308    -0.16472
  largest force 85.4 meV/Å
point 6
DAV:  14    -0.541594440729E+03    0.23854E-05   -0.49591E-06  3696   0.362E-02
   1 F= -.54159444E+03 E0= -.54159444E+03  d E =-.712713E-12
  in kB      -2.06750    -2.25481   -59.28075     0.04835     0.00260     0.06148
  largest force 69.1 meV/Å
point 7
DAV:  14    -0.541590114270E+03    0.22463E-05   -0.20484E-05  5672   0.396E-02
   1 F= -.54159011E+03 E0= -.54159011E+03  d E =-.196956E-11
  in kB      -2.60463    -3.20985   -55.03991    -0.37220     0.19436     0.05282
  largest force 193.9 meV/Å
point 8
DAV:  22    -0.541591758160E+03    0.77140E-07   -0.25807E-06  3320   0.226E-02
   1 F= -.54159176E+03 E0= -.54159176E+03  d E =-.319594E-21
  in kB      -4.37127    -5.04638   -56.74402    -0.44637     0.15892     0.10970
  largest force 191.1 meV/Å
point 9
DAV:  17    -0.541610882254E+03   -0.64814E-06   -0.26170E-06  3560   0.296E-02
   1 F= -.54161088E+03 E0= -.54161088E+03  d E =-.248080E-26
  in kB       0.18449     0.11839   -52.12272    -0.39328     0.06313    -0.34992
  largest force 67.1 meV/Å
point 10
DAV:  17    -0.541628809281E+03   -0.36613E-06   -0.70678E-06  3968   0.268E-02
   1 F= -.54162881E+03 E0= -.54162881E+03  d E =-.959702E-25
  in kB      -0.41349    -0.59528   -51.23519    -0.21778     0.38500    -0.79696
  largest force 130.3 meV/Å
point 11
DAV:  16    -0.541649062496E+03   -0.12865E-06   -0.13462E-05  4552   0.349E-02
   1 F= -.54164906E+03 E0= -.54164906E+03  d E =-.570273E-16
  in kB      -2.08324    -1.98489   -49.28352     0.29508     0.58787    -0.09681
  largest force 107.2 meV/Å
point 12
DAV:  16    -0.541653207768E+03   -0.13581E-05   -0.10384E-05  4112   0.348E-02
   1 F= -.54165321E+03 E0= -.54165321E+03  d E =-.170190E-15
  in kB      -3.19244    -3.05284   -51.49445     0.36726     0.27989     0.51763
  largest force 188.5 meV/Å
point 13
DAV:  15    -0.541660827017E+03   -0.19343E-06   -0.22493E-05  5952   0.368E-02
   1 F= -.54166083E+03 E0= -.54166083E+03  d E =-.636939E-14
  in kB      -2.61453    -3.10243   -48.61596    -0.64917     0.42699     0.09066
  largest force 240.2 meV/Å
point 14
DAV:  12    -0.541671282018E+03    0.16778E-05   -0.82923E-06  4280   0.362E-02
   1 F= -.54167128E+03 E0= -.54167128E+03  d E =-.283196E-14
  in kB      -1.72053    -1.79955   -48.30065    -0.19028     0.13200     0.09802
  largest force 59.1 meV/Å
point 15
DAV:  14    -0.541674709029E+03    0.13576E-05   -0.78897E-06  4104   0.324E-02
   1 F= -.54167471E+03 E0= -.54167471E+03  d E =-.183209E-12
  in kB      -1.72370    -1.76659   -47.67611    -0.05866     0.31460     0.24973
  largest force 57.6 meV/Å
point 16
DAV:  12    -0.541674992777E+03   -0.17465E-05   -0.96677E-06  4088   0.314E-02
   1 F= -.54167499E+03 E0= -.54167499E+03  d E =-.481169E-20
  in kB      -4.02602    -4.06940   -49.95197    -0.06179     0.30662     0.25973
  largest force 56.1 meV/Å
point 17
DAV:  12    -0.541673070034E+03   -0.25157E-05   -0.31858E-06  3656   0.302E-02
   1 F= -.54167307E+03 E0= -.54167307E+03  d E =-.949696E-33
  in kB       0.31059     0.26850   -46.84411    -0.02871     0.01439    -0.05552
  largest force 32.6 meV/Å
point 18
DAV:  16    -0.541677157397E+03    0.25577E-05   -0.17512E-06  3296   0.193E-02
   1 F= -.54167716E+03 E0= -.54167716E+03  d E =-.429627E-23
  in kB      -0.91893    -0.98324   -47.49156     0.00981     0.03119    -0.09923
  largest force 19.4 meV/Å
point 19
DAV:  12    -0.541679849794E+03   -0.19959E-05   -0.17243E-05  5488   0.478E-02
   1 F= -.54167985E+03 E0= -.54167985E+03  d E =-.134056E-19
  in kB      -1.82391    -1.87118   -47.31925     0.03121     0.04531    -0.09596
  largest force 14.8 meV/Å
point 20
DAV:  11    -0.541679664448E+03   -0.38238E-06   -0.16789E-05  4800   0.276E-02
   1 F= -.54167966E+03 E0= -.54167966E+03  d E =-.163636E-18
  in kB      -1.79563    -1.83750   -47.37040     0.00192     0.01564    -0.03765
  largest force 13.2 meV/Å
point 21
DAV:  11    -0.541680264147E+03   -0.13402E-07   -0.29507E-06  3552   0.270E-02
   1 F= -.54168026E+03 E0= -.54168026E+03  d E =-.253985E-17
  in kB      -1.78277    -1.81855   -47.24191    -0.00959     0.02772    -0.03997
  largest force 11.8 meV/Å
point 22
DAV:  15    -0.541673810232E+03   -0.15005E-05   -0.11697E-05  4216   0.541E-02
   1 F= -.54167381E+03 E0= -.54167381E+03  d E =-.160142E-13
  in kB      -2.25811    -2.43800   -46.10148    -0.18134     0.28072    -0.26629
  largest force 105.1 meV/Å
point 23
DAV:  14    -0.541681453004E+03    0.24649E-05   -0.45417E-06  3872   0.442E-02
   1 F= -.54168145E+03 E0= -.54168145E+03  d E =-.421701E-15
  in kB      -1.81827    -1.83671   -46.67470     0.02330     0.03998    -0.05586
  largest force 10.8 meV/Å
point 24
DAV:  10    -0.541681587627E+03    0.10520E-05   -0.60004E-06  3728   0.298E-02
   1 F= -.54168159E+03 E0= -.54168159E+03  d E =-.770296E-15
  in kB      -1.93289    -1.98418   -46.79194    -0.00448     0.01278    -0.03094
  largest force 7.0 meV/Å
```

The last point's cell, positions and forces are:

```
  volume of cell :      937.32
      direct lattice vectors                 reciprocal lattice vectors
     6.989289554 -0.093842301 -0.111349862     0.142344889 -0.043437205 -0.009287034
     3.150878435 10.331166786 -0.026441784     0.000920820  0.096453530 -0.023489440
     1.795976422  3.125998028 12.906536418     0.001229953 -0.000177145  0.077351875

 POSITION                                       TOTAL-FORCE (eV/Angst)
 -----------------------------------------------------------------------------------
      6.00563      4.39003     11.26426        -0.000493     -0.000134     -0.000392
      3.52211      5.92873      8.36467         0.000510     -0.001295      0.001808
      6.07814      4.12749      4.36513         0.000099     -0.000841     -0.001342
      4.27492      5.98465      1.44286         0.000881      0.001156     -0.002843
      6.53243      4.34972      1.39635        -0.000136     -0.001388     -0.002149
      3.64095      5.97197     11.40107        -0.000477      0.001548     -0.001565
      5.82840      4.41793      8.37184         0.001480     -0.000120      0.001571
      3.61373      5.85059      5.35344        -0.000193      0.000506     -0.000361
      5.82380     11.42368     12.68402        -0.000792     -0.000351     -0.002142
      3.56113      3.58418      9.89741         0.000485     -0.000270     -0.000484
      6.18100      2.09275      6.57132         0.000739      0.000047     -0.000175
      4.00159      3.62751      2.69301        -0.000695      0.001903     -0.002283
     10.73887     10.42297     11.40846         0.000379     -0.001138     -0.001617
      6.49641     11.54672      7.39334        -0.000366     -0.000428      0.002410
      4.46900     10.56203      2.47272         0.000331     -0.000227     -0.001029
      1.68268      2.71945      1.59745         0.000032     -0.000775     -0.000824
      3.82981      1.18185      1.08836         0.001080      0.001427     -0.000188
      7.93622      2.62334     10.60437         0.001438      0.000222      0.001998
      3.91057     10.79152      8.70676        -0.000218      0.000155     -0.001106
      1.43464      2.82765      4.45893        -0.000462     -0.001135      0.002011
      1.85963      5.12237      0.13893        -0.000424     -0.000423     -0.001185
      8.24912      9.69683      9.58531         0.000403     -0.002458     -0.001902
      3.51684      8.32482      6.77851        -0.000392     -0.001220      0.001502
      8.88584      9.86937      4.15159         0.001167      0.000303      0.000465
      8.30753      7.44933     11.29452        -0.000911      0.001750     -0.001458
      5.84314      8.99751      8.12232        -0.001341      0.000491     -0.000503
      8.38782      7.27383      4.75755        -0.001016      0.000428      0.002582
      8.45557     12.27530     11.94806        -0.000425      0.000204     -0.001814
      8.91215      7.31308      1.67064         0.001306      0.000791     -0.000781
      5.91840      9.05462     11.36820        -0.000198     -0.000312     -0.001324
      8.14051      7.28510      7.97941         0.000288      0.000293      0.000562
      6.27507      8.93043      5.27880         0.000398      0.001334     -0.000226
      8.27893      5.10271     12.77638         0.000209      0.001129     -0.001481
      5.85903      6.74485      9.81696         0.000612      0.000018     -0.000279
      8.27678      4.76196      6.56349         0.000866     -0.001517     -0.000894
      6.04640      6.63512      3.44947        -0.001287     -0.002184     -0.000642
      4.70625      5.12471      9.81593        -0.000156     -0.000016     -0.000576
      5.32238      5.01121      2.76902         0.000925      0.002548      0.001121
      2.93828      6.73940      0.24478        -0.000358     -0.000232     -0.000928
      9.44346      6.64479     12.76111        -0.000370      0.000095     -0.000248
      6.30297      1.74988      2.71762         0.001031     -0.000562     -0.001261
      3.43536      3.58015     12.66669         0.002929     -0.000657     -0.000425
      3.88671      3.61854      6.74110        -0.000358     -0.003439      0.002539
      3.84281      8.24043      3.77861         0.000935      0.001778      0.002973
      8.26488      9.84378     12.63317        -0.001293     -0.003900     -0.001280
      3.48409      8.31104      9.80602        -0.000040     -0.000032     -0.003516
      8.37881      9.82132      6.81338        -0.005019     -0.000563      0.003014
      8.77979     12.24405      9.27392         0.003042      0.000474      0.002525
      8.76194      5.07046      3.03654        -0.004397     -0.001467      0.002094
      5.96484      6.68676     12.71875         0.000005      0.001018     -0.006916
      8.21572      5.02977      9.56506         0.001001      0.003179      0.005219
      5.86371      6.62695      6.72919         0.001105      0.000827      0.006164
      7.23008      3.38275      5.75301         0.001386      0.000692     -0.000146
      7.05334      8.25444      9.75983         0.001648      0.001790      0.001369
      9.43626      6.54332      6.61659         0.000223     -0.001268      0.001072
      5.44620     11.36050     10.44381         0.001924     -0.000305      0.000197
      6.95588      3.02314     12.62519         0.002062     -0.002510      0.001825
      4.86047     10.35020      6.80673        -0.003982      0.003470     -0.003976
      2.83929      1.59905      3.02626         0.000195      0.001508      0.001996
      7.35551      8.56850      3.43637        -0.005318      0.000081      0.003245
 -----------------------------------------------------------------------------------
    total drift:                                0.002974      0.002595      0.010119
```

The levels, in eV, are:

```
on the mesh  k = 0.0000 0.0000 0.0000  highest filled 1.3613  lowest empty 5.3138
on the mesh  k = 0.0000 0.5000 0.5000  highest filled 1.2557  lowest empty 5.2942
```

The gap is 5.2942 − 1.3613 = 3.9329 eV.

The table follows the longest of each kind of bond that the unstrained crystal has, which are the contacts within 1.2 times an atom's nearest distance and under 1 Å longer than the sum of the covalent radii, or else under 1.1 times that sum, counting only a cation's distances to anions. Together, the steps are:

| strain (%) | stress (GPa) | energy (meV/atom) | volume (Å³/atom) | space group | gap on the mesh (eV) | longest K–F (Å) | longest Mg–F (Å) | longest Sn–F (Å) | longest Zn–F (Å) |
| --- | --- | --- | --- | --- | --- | --- | --- | --- | --- |
| 0.00 | -0.065 | 0.00 | 14.490 | P1 | 4.019 | 3.113 | 2.070 | 2.480 | 2.105 |
| 4.00 | 2.693 | 5.07 | 14.810 | P1 | 4.023 | 3.253 | 2.108 | 2.482 | 2.126 |
| 8.16 | 4.810 | 19.18 | 15.164 | P1 | 3.999 | 3.492 | 2.159 | 2.496 | 2.178 |
| 12.48 | 4.423 | 38.45 | 15.622 | P1 | 3.933 | 4.050 | 3.210 | 2.668 | 3.146 |

In the relaxed steps the other five stresses stay within 0.012 GPa of the unstrained cell's. The first step's rise in stress over its strain is 69.0 GPa, where the elastic tensor, calculated separately, gives 78.8 for a very small one. The work of a step is the mean of stress times volume at its two ends, times its logarithmic strain, summed over the components. Up to step 2 that comes to 18.8 meV per atom, against a rise in energy of 19.2.

The highest stress is 4.81 GPa, at step 2, so the peak lies at a strain between 4.0 and 12.5%. If the curve bends downwards, no step rises by more than the one before it, so the peak is at most 2 × 4.810 − 2.693 = 6.93 GPa. The strength is then 4.81 to 6.93 GPa. At step 3 the bond that has stretched most in proportion, which need not be the longest, is Zn–F, from 2.01 Å at rest to 3.15. By the last relaxed step a new bond has formed, K–F, from 3.33 Å at rest to 2.94, so the structure is rearranging and not only stretching. A contact that was no bond at rest counts as a new one once it comes from beyond 1.25 to within 1.15 times its atom's nearest distance at rest, or from beyond 1.5 to within 1.2, if it is then under 1 Å longer than the sum of the covalent radii.

### The shear on (0 0 −1) along [1 0 0]

In Cartesian axes the plane's normal is (0.00, 0.00, -1.00), and the side that it faces slides along (1.00, 0.00, 0.00). Each step adds a strain of 5.3% to the last cell. At step 3 the stress fell when the relaxation started from the guess, so that run is set aside, and from that step on the listings are of runs without one.

Step 1:

```
point 1
DAV:  11    -0.543785554542E+03   -0.21562E-05   -0.26567E-06  3840   0.302E-02
   1 F= -.54378555E+03 E0= -.54378555E+03  d E =-.665869E-14
  in kB      -1.81170    -2.18727    -2.30135    -0.02948     0.77569    12.99570
  largest force 44.2 meV/Å
point 2
DAV:  15    -0.543792245514E+03   -0.28157E-05   -0.11916E-05  5565   0.339E-02
   1 F= -.54379225E+03 E0= -.54379225E+03  d E =-.613038E-25
  in kB      -2.27829    -2.42145    -2.29368    -0.01631     0.19283    13.46381
  largest force 27.2 meV/Å
point 3
DAV:  13    -0.543793671610E+03   -0.25925E-06   -0.63826E-06  4470   0.271E-02
   1 F= -.54379367E+03 E0= -.54379367E+03  d E =-.219043E-23
  in kB      -2.10342    -2.08349    -2.18788     0.06104     0.00524    13.41173
  largest force 13.5 meV/Å
point 4
DAV:  14    -0.543785596176E+03    0.80637E-06   -0.92766E-06  4890   0.265E-02
   1 F= -.54378560E+03 E0= -.54378560E+03  d E =-.146479E-22
  in kB      -1.94530    -1.96952    -2.04219     0.02763     0.11807    12.94009
  largest force 31.2 meV/Å
point 5
DAV:  12    -0.543792456691E+03   -0.92792E-06   -0.78308E-06  4965   0.311E-02
   1 F= -.54379246E+03 E0= -.54379246E+03  d E =-.173861E-18
  in kB      -1.90413    -1.95526    -1.99384     0.01548     0.05955    13.24816
  largest force 5.2 meV/Å
```

The last point's cell, positions and forces are:

```
  volume of cell :      866.23
      direct lattice vectors                 reciprocal lattice vectors
     7.044098316  0.017843119  0.000602045     0.142075615 -0.044341631 -0.005663466
     3.344315741 10.714519369  0.008202529    -0.000234416  0.093424471 -0.026131194
     1.462022847  3.217108287 11.488718150    -0.000007278 -0.000064378  0.087060866

 POSITION                                       TOTAL-FORCE (eV/Angst)
 -----------------------------------------------------------------------------------
      5.82236      4.51760     10.06360         0.000685     -0.001142     -0.000710
      3.62598      6.18947      7.25506        -0.000032      0.000451     -0.000247
      6.15225      4.71819      4.35829        -0.000088     -0.002014      0.001262
      4.02756      6.01287      1.48763         0.000557      0.004632     -0.001520
      6.43184      4.50992      1.51911         0.000142      0.000786     -0.000903
      3.43056      6.13977     10.15447         0.000249     -0.000633      0.000441
      5.97299      4.52577      7.27562        -0.000421      0.000228      0.000072
      3.74983      6.11472      4.33796        -0.000334     -0.000540      0.001123
      4.13364      8.46936      0.12151         0.000881      0.000109      0.001485
      3.50854      3.79179      8.56616         0.001027     -0.000942     -0.000069
      5.99145      2.17680      5.73751        -0.000514     -0.001056     -0.000121
      4.04954      3.67341      2.91905        -0.000867     -0.002792     -0.001909
     10.59957     10.98080     10.16908        -0.000852     -0.000134     -0.001379
      6.43115     11.91839      6.49192        -0.000184     -0.000178     -0.000101
      4.58620     11.13603      2.32532        -0.000249     -0.001797      0.001031
      1.74893      2.93911      1.61141        -0.002634     -0.000974      0.001423
      3.85991      1.32290      1.14573        -0.000708      0.001090     -0.001741
      7.80118      2.83493      9.44466        -0.000275     -0.000297      0.000333
      3.83831     11.27561      7.63872        -0.001349     -0.000157     -0.000775
      1.34209      2.96891      4.38857         0.002351     -0.000579      0.000764
      1.76051      5.31910      0.09047         0.000982     -0.000818      0.000001
      8.10824     10.11424      8.72438        -0.000069      0.000420     -0.000660
      3.53747      8.59916      5.83473         0.000280      0.000821     -0.001747
      8.96310     10.19439      3.53972        -0.000199      0.000770     -0.000290
      8.07154      7.71498     10.15357        -0.000117      0.000620     -0.000743
      5.68956      9.40990      7.30063        -0.000862      0.000320      0.000337
      8.37159      7.64472      4.26746         0.002413      0.000346     -0.000575
      8.43981     12.77978     10.91736        -0.000187     -0.000655      0.000230
      8.83910      7.64854      1.58845        -0.002914      0.000861     -0.000920
      5.62517      9.34165     10.17854         0.000565      0.000310     -0.000116
      8.18084      7.72211      7.19590        -0.000896      0.001734     -0.001308
      6.37233      9.32552      4.74646         0.001255     -0.002236      0.002426
      6.61402      2.10971      0.01368        -0.000460     -0.000537      0.001205
      5.80218      6.93536      8.70403        -0.000117      0.000374     -0.000276
      8.43997      5.17731      5.97911         0.000350      0.001423     -0.000404
      6.12611      6.99479      2.90962         0.000515      0.002831      0.004120
      4.65471      5.33080      8.68389        -0.000120      0.000142      0.000138
      5.09734      5.33101      2.89592        -0.000480     -0.000652     -0.000606
      2.95252      6.87109      0.19031        -0.000772      0.000645     -0.001145
      7.70439      3.71976      0.09675        -0.000596     -0.000117     -0.000827
      6.27865      2.01644      2.93220        -0.000493      0.000317      0.000678
      3.14122      3.65398     11.25563         0.000639     -0.001437      0.000312
      3.70687      3.72080      5.82303         0.000475      0.000085     -0.003329
      3.91376      8.61192      2.94524        -0.000073     -0.000746      0.000576
      7.98134     10.21792     11.44472        -0.000346      0.000192      0.002317
      3.35151      8.58095      8.70643        -0.000321      0.001537     -0.000883
      8.46482     10.27489      6.08876        -0.000363      0.000494     -0.000125
      8.73255     12.65326      8.36947         0.000461     -0.000791     -0.000405
      8.60381      5.31135      2.96053         0.000023      0.001285      0.000793
      4.24007      3.70189      0.02283        -0.000976      0.001468      0.003804
      8.22057      5.37491      8.68233        -0.000454     -0.000443     -0.000272
      5.92657      6.98328      5.86582         0.001319     -0.000501     -0.004987
      7.08519      3.74735      5.75147         0.001190     -0.001173      0.003001
      6.94714      8.56870      8.69858        -0.000066     -0.000375      0.000274
      2.47599      6.92556      5.79556         0.000241     -0.000592      0.000498
      5.32353     11.75472      9.22558         0.002162     -0.000155      0.000057
      8.62205     10.71938      0.01106         0.003637     -0.001722      0.002566
      4.86994     10.69031      5.76583        -0.003027      0.001865     -0.001096
      2.77039      1.70374      3.03119         0.002317     -0.000577      0.002248
      7.41432      8.92588      2.82519        -0.002303      0.000609     -0.003325
 -----------------------------------------------------------------------------------
    total drift:                                0.011088      0.003993      0.018194
```

The levels, in eV, are:

```
on the mesh  k = 0.0000 0.5000 0.0000  highest filled 2.0746  lowest empty 6.1644
on the mesh  k = 0.0000 0.5000 0.5000  highest filled 2.0461  lowest empty 6.0962
```

The gap is 6.0962 − 2.0746 = 4.0216 eV.

Step 2:

```
point 1
DAV:  11    -0.543198310236E+03    0.21549E-05   -0.43710E-06  4020   0.367E-02
   1 F= -.54319831E+03 E0= -.54319831E+03  d E =-.183344E-30
  in kB      -1.39373    -2.04912    -2.15666    -0.24016     0.74234    25.90284
  largest force 64.2 meV/Å
point 2
DAV:  15    -0.543215322506E+03   -0.56592E-06   -0.14590E-05  5250   0.471E-02
   1 F= -.54321532E+03 E0= -.54321532E+03  d E =-.207674E-15
  in kB      -2.46240    -2.62003    -2.48232    -0.03164     0.28640    26.51460
  largest force 66.9 meV/Å
point 3
DAV:   9    -0.543216668032E+03    0.18519E-05   -0.34166E-06  4155   0.368E-02
   1 F= -.54321667E+03 E0= -.54321667E+03  d E =-.139030E-33
  in kB      -2.15312    -2.19742    -2.19192    -0.00586     0.04042    26.65268
  largest force 7.8 meV/Å
```

The last point's cell, positions and forces are:

```
  volume of cell :      865.83
      direct lattice vectors                 reciprocal lattice vectors
     7.036491452  0.032695971  0.000627228     0.142323682 -0.044672800  0.001992639
     3.362775168 10.714754330  0.027868335    -0.000432272  0.093533271 -0.026280230
     0.855125344  3.237727590 11.509245084    -0.000006710 -0.000224046  0.086950198

 POSITION                                       TOTAL-FORCE (eV/Angst)
 -----------------------------------------------------------------------------------
      5.29096      4.54439     10.12656        -0.001023      0.001378     -0.001099
      3.27282      6.22021      7.25936         0.000521      0.001102      0.000981
      5.98204      4.77815      4.38291         0.000561     -0.002293      0.000110
      3.92410      5.98679      1.48042         0.000495      0.001479     -0.000575
      6.36362      4.52362      1.52443         0.000061     -0.000172     -0.000292
      2.90293      6.15872     10.17213        -0.000294      0.000813     -0.001039
      5.61009      4.53106      7.30053        -0.000957     -0.000198     -0.001123
      3.52585      6.12682      4.35215         0.001046     -0.000254     -0.001660
      4.12588      8.46387      0.16330         0.000473     -0.001863     -0.001833
      3.06347      3.81725      8.55332         0.000357      0.000369      0.000159
      5.70993      2.20372      5.74359        -0.002212      0.001388     -0.001140
      3.94964      3.66949      2.94062         0.000959      0.003723     -0.002538
     10.04105     11.03920     10.15305         0.001100     -0.001011     -0.000484
      6.10091     11.93098      6.54683         0.001475     -0.000687      0.000825
      4.52076     11.14290      2.32824         0.000333      0.000587     -0.002650
      1.69896      2.95775      1.63370         0.002705      0.000185      0.000407
      3.84220      1.32897      1.20897        -0.002996      0.001487      0.002596
      7.30365      2.87400      9.54445         0.000656      0.002072      0.001166
      3.44198     11.24735      7.63893        -0.000973     -0.001287      0.000138
      1.13832      2.96868      4.43970        -0.005887      0.003715      0.002255
      1.74091      5.32729      0.07055        -0.000558      0.000742     -0.002346
      7.63918     10.13319      8.76881         0.001272     -0.000625     -0.000053
      3.19938      8.62818      5.84782        -0.001174     -0.002178      0.002688
      8.74645     10.22506      3.58046        -0.000564     -0.000166      0.002807
      7.50805      7.73238     10.18322        -0.000961     -0.001667      0.000139
      5.32224      9.40587      7.27523        -0.000004     -0.001258     -0.000220
      8.12763      7.65916      4.26384        -0.003158     -0.001674     -0.000161
      7.90292     12.80291     10.95154        -0.000991     -0.000345     -0.002257
      8.72817      7.67508      1.56709         0.003638     -0.001544     -0.001320
      5.06441      9.40433     10.18308        -0.002053      0.001184      0.001387
      7.80408      7.74938      7.21631         0.000475     -0.000944      0.001342
      6.08201      9.35174      4.70087         0.000780     -0.000680     -0.001569
      6.64616      2.10714      0.01158         0.001558      0.001887     -0.001939
      5.34562      6.95579      8.73719        -0.000273     -0.000153      0.000003
      8.13924      5.20171      6.03083         0.002841      0.003134      0.002075
      5.93705      7.02656      2.90842        -0.001899     -0.005294      0.003027
      4.21273      5.34376      8.70305        -0.000526     -0.000482      0.000868
      4.95399      5.34312      2.90953        -0.001188      0.002182     -0.001628
      2.90040      6.89316      0.19818        -0.000268     -0.000385      0.000178
      7.70817      3.72843      0.10487         0.000413     -0.000442      0.001756
      6.16702      2.02580      2.93781        -0.001016     -0.001181      0.000869
      2.58668      3.67932     11.26270         0.003504      0.003567     -0.003387
      3.41535      3.74151      5.83306        -0.000392      0.003053      0.001360
      3.72773      8.63698      2.99081         0.001175     -0.000769     -0.002023
      7.36087     10.23402     11.48885         0.002309     -0.002629     -0.002735
      2.89212      8.58777      8.72438        -0.000981     -0.001906      0.001455
      8.12996     10.30134      6.11753        -0.006758     -0.002813      0.002627
      8.29354     12.65435      8.40715         0.000411      0.000364     -0.000821
      8.44933      5.33122      2.97646        -0.000622      0.000316     -0.000456
      4.25316      3.71118      0.02515         0.000858     -0.002370     -0.001425
      7.76429      5.39425      8.70687         0.000959      0.002087      0.000452
      5.60254      7.00395      5.87783        -0.001214      0.001562      0.002234
      6.81715      3.75606      5.78661         0.000246     -0.003895      0.002881
      6.48948      8.58696      8.70126         0.000306      0.002395      0.000861
      2.16042      6.94394      5.81189         0.000160      0.001671     -0.001330
      4.83943     11.75306      9.30662         0.004861     -0.001058      0.003099
      8.68309     10.72157      0.07027         0.003518     -0.002514     -0.001137
      4.54248     10.72873      5.78062         0.000713      0.001662     -0.001516
      2.67548      1.71121      3.05182        -0.000402     -0.000939     -0.000527
      7.20951      8.95022      2.82638        -0.001394      0.001572      0.000540
 -----------------------------------------------------------------------------------
    total drift:                                0.002876     -0.001424     -0.018653
```

The levels, in eV, are:

```
on the mesh  k = 0.0000 0.5000 0.0000  highest filled 2.0291  lowest empty 6.1091
on the mesh  k = 0.0000 0.5000 0.5000  highest filled 1.9926  lowest empty 6.0639
```

The gap is 6.0639 − 2.0291 = 4.0348 eV.

Step 3:

```
point 1
DAV:  24    -0.542153634056E+03    0.10475E-05   -0.96734E-07  3368   0.134E-02
   1 F= -.54215363E+03 E0= -.54215363E+03  d E =-.202092E-30
  in kB       4.90589     3.79758     9.27760     0.41668    -0.59846    47.25987
  largest force 390.2 meV/Å
point 2
DAV:  19    -0.542273350476E+03   -0.59903E-06   -0.58529E-06  4056   0.252E-02
   1 F= -.54227335E+03 E0= -.54227335E+03  d E =-.313331E-17
  in kB      -3.90401    -4.36894    -4.50620    -0.26922     0.80106    37.06231
  largest force 117.5 meV/Å
point 3
DAV:  16    -0.542273327576E+03   -0.57460E-06   -0.18130E-06  3416   0.217E-02
   1 F= -.54227333E+03 E0= -.54227333E+03  d E =-.186793E-13
  in kB      -3.25547    -3.72198    -3.85390    -0.26829     0.81174    37.05763
  largest force 119.2 meV/Å
point 4
DAV:  13    -0.542296343715E+03    0.82773E-06   -0.44181E-06  3808   0.402E-02
   1 F= -.54229634E+03 E0= -.54229634E+03  d E =-.543134E-34
  in kB      -1.82759    -2.52270    -2.09889    -0.53126     0.84212    34.99972
  largest force 147.5 meV/Å
point 5
DAV:  14    -0.542294361800E+03    0.11241E-06   -0.55881E-06  3904   0.291E-02
   1 F= -.54229436E+03 E0= -.54229436E+03  d E =-.311172E-29
  in kB      -0.90151    -0.48160    -0.36743     0.21564    -0.38769    35.32807
  largest force 205.9 meV/Å
point 6
DAV:  13    -0.542311257783E+03   -0.63580E-06   -0.20486E-05  6624   0.476E-02
   1 F= -.54231126E+03 E0= -.54231126E+03  d E =-.182652E-24
  in kB      -0.35601    -0.78140    -0.23059    -0.11344     0.29070    31.95203
  largest force 89.3 meV/Å
point 7
DAV:  19    -0.542316536943E+03   -0.23350E-05   -0.10786E-05  4328   0.432E-02
   1 F= -.54231654E+03 E0= -.54231654E+03  d E =-.247623E-18
  in kB      -2.65398    -2.81624    -2.98389     0.15736     0.07837    31.63616
  largest force 117.6 meV/Å
point 8
DAV:  13    -0.542325479458E+03   -0.17510E-05   -0.48383E-06  3848   0.381E-02
   1 F= -.54232548E+03 E0= -.54232548E+03  d E =-.367586E-17
  in kB      -2.24802    -2.42112    -2.36782     0.03839     0.18070    30.57725
  largest force 61.8 meV/Å
point 9
DAV:  14    -0.542337011355E+03   -0.81549E-07   -0.23617E-05  6056   0.554E-02
   1 F= -.54233701E+03 E0= -.54233701E+03  d E =-.834027E-17
  in kB      -1.80034    -1.76780    -1.55367    -0.04763     0.25072    28.12403
  largest force 141.3 meV/Å
point 10
DAV:  13    -0.542341413304E+03    0.14380E-05   -0.63663E-06  4224   0.350E-02
   1 F= -.54234141E+03 E0= -.54234141E+03  d E =-.437315E-18
  in kB      -2.15887    -1.68058    -1.62068     0.09034    -0.17270    29.20021
  largest force 232.4 meV/Å
point 11
DAV:  15    -0.542355176464E+03   -0.40366E-06   -0.49213E-06  3760   0.271E-02
   1 F= -.54235518E+03 E0= -.54235518E+03  d E =-.727249E-16
  in kB      -1.89417    -1.84696    -2.11114     0.09166    -0.01746    27.07134
  largest force 128.8 meV/Å
point 12
DAV:  14    -0.542357452717E+03   -0.23101E-05   -0.53732E-06  3816   0.424E-02
   1 F= -.54235745E+03 E0= -.54235745E+03  d E =-.106868E-13
  in kB      -1.44309    -1.68900    -2.19165     0.12646     0.04760    26.41075
  largest force 191.2 meV/Å
point 13
DAV:  15    -0.542368206359E+03    0.23940E-06   -0.92591E-06  4504   0.400E-02
   1 F= -.54236821E+03 E0= -.54236821E+03  d E =-.468276E-13
  in kB      -2.14454    -2.61829    -2.33405    -0.03878     0.03611    25.02709
  largest force 131.9 meV/Å
point 14
DAV:  12    -0.542368256594E+03    0.20768E-05   -0.21777E-05  5848   0.491E-02
   1 F= -.54236826E+03 E0= -.54236826E+03  d E =-.326554E-25
  in kB      -1.39038    -1.86263    -1.59437    -0.03162     0.03707    25.02343
  largest force 131.5 meV/Å
point 15
DAV:  15    -0.542376037678E+03    0.19455E-05   -0.70821E-06  3960   0.417E-02
   1 F= -.54237604E+03 E0= -.54237604E+03  d E =-.329735E-11
  in kB      -2.75941    -2.76477    -2.86501    -0.12569     0.13232    24.41308
  largest force 20.2 meV/Å
point 16
DAV:  13    -0.542379777350E+03   -0.28410E-05   -0.29854E-05  7152   0.498E-02
   1 F= -.54237978E+03 E0= -.54237978E+03  d E =-.658584E-29
  in kB      -1.91717    -1.84087    -2.07414    -0.06994     0.19903    23.10001
  largest force 35.4 meV/Å
point 17
DAV:  15    -0.542379777788E+03   -0.12666E-05   -0.26472E-06  3440   0.258E-02
   1 F= -.54237978E+03 E0= -.54237978E+03  d E =-.155519E-25
  in kB      -1.85095    -1.76246    -1.99899    -0.06062     0.19653    23.10238
  largest force 36.7 meV/Å
point 18
DAV:  13    -0.542382712183E+03   -0.21361E-05   -0.24148E-06  3528   0.278E-02
   1 F= -.54238271E+03 E0= -.54238271E+03  d E =-.246688E-30
  in kB      -2.03986    -2.12567    -2.09925    -0.00861     0.07500    22.63763
  largest force 8.3 meV/Å
point 19
DAV:  11    -0.542383360127E+03    0.18740E-05   -0.39385E-06  3600   0.279E-02
   1 F= -.54238336E+03 E0= -.54238336E+03  d E =-.767212E-24
  in kB      -2.11346    -2.15224    -2.15918     0.03895     0.04690    22.32518
  largest force 10.3 meV/Å
point 20
DAV:  17    -0.542372593769E+03    0.13529E-06   -0.41063E-06  3616   0.283E-02
   1 F= -.54237259E+03 E0= -.54237259E+03  d E =-.223100E-20
  in kB      -1.89485    -1.67041    -1.78895     0.25897    -0.06116    19.35052
  largest force 99.1 meV/Å
point 21
DAV:  13    -0.542384271509E+03    0.68832E-06   -0.25606E-05  6480   0.806E-02
   1 F= -.54238427E+03 E0= -.54238427E+03  d E =-.271800E-16
  in kB      -2.04461    -2.01449    -2.13470     0.07242     0.01526    21.52798
  largest force 22.2 meV/Å
point 22
DAV:  12    -0.542384915056E+03    0.51710E-06   -0.52941E-06  3704   0.272E-02
   1 F= -.54238492E+03 E0= -.54238492E+03  d E =-.513326E-14
  in kB      -1.91205    -1.88158    -1.97903     0.08200     0.01925    21.08144
  largest force 24.7 meV/Å
point 23
DAV:  21    -0.542384916578E+03   -0.54498E-06   -0.24297E-06  3392   0.205E-02
   1 F= -.54238492E+03 E0= -.54238492E+03  d E =-.103151E-29
  in kB      -1.89286    -1.86429    -1.96209     0.08243     0.02492    21.08338
  largest force 24.8 meV/Å
point 24
DAV:  14    -0.542388042934E+03   -0.56512E-06   -0.41143E-06  3632   0.396E-02
   1 F= -.54238804E+03 E0= -.54238804E+03  d E =-.104454E-21
  in kB      -1.90891    -2.00176    -1.98776    -0.05849     0.07456    20.94285
  largest force 27.7 meV/Å
point 25
DAV:  15    -0.542392963638E+03   -0.26926E-05   -0.12663E-05  5048   0.418E-02
   1 F= -.54239296E+03 E0= -.54239296E+03  d E =-.880385E-18
  in kB      -2.32724    -2.51004    -2.40507    -0.25166     0.23031    19.85827
  largest force 61.4 meV/Å
point 26
DAV:  14    -0.542404573289E+03   -0.29008E-05   -0.10564E-05  4632   0.772E-02
   1 F= -.54240457E+03 E0= -.54240457E+03  d E =-.140287E-12
  in kB      -2.35468    -2.74943    -2.58755    -0.47775     0.33192    18.36577
  largest force 118.8 meV/Å
```

The last point's cell, positions and forces are:

```
  volume of cell :      886.54
      direct lattice vectors                 reciprocal lattice vectors
     7.106981680 -0.028296573  0.001084874     0.140531655 -0.043572053  0.010289045
     3.302406901 10.705468917  0.230006543     0.000378056  0.093889440 -0.027733893
     0.214887552  3.458715047 11.711953185    -0.000020442 -0.001839823  0.085926557

 POSITION                                       TOTAL-FORCE (eV/Angst)
 -----------------------------------------------------------------------------------
      4.81057      4.67999     10.40127        -0.002175     -0.000461     -0.011381
      2.73467      6.36374      7.52063         0.007330     -0.001644      0.008700
      5.60630      4.93967      4.38150         0.011624     -0.011042      0.003948
      4.49437      5.94868      1.44371        -0.029098     -0.016899      0.073478
      6.73742      4.29323      1.26355         0.027744     -0.020833     -0.009927
      2.48330      6.23674     10.37667         0.012883     -0.010874     -0.011994
      5.10924      4.68692      7.48181        -0.009663      0.003322     -0.005597
      2.90501      6.16116      4.66473         0.014538     -0.006819      0.017623
      4.27182      8.42755      0.20031        -0.007154      0.007293     -0.008772
      2.62988      3.92191      8.78187         0.000040      0.005243      0.002747
      5.11902      2.39380      5.87362        -0.007147      0.002593     -0.011051
      3.43858      3.97801      3.01401        -0.008720     -0.048431      0.006578
      9.67808     11.01180     10.45385         0.001846      0.006634     -0.005239
      5.67099     12.02646      6.87389        -0.003857     -0.001174     -0.002210
      4.90167     10.75946      2.62395        -0.008609      0.037936      0.013823
      1.59790      2.64340      1.65188         0.088513     -0.060932      0.037347
      4.03407      1.50148      1.44769        -0.040683      0.019806      0.039202
      6.84290      2.95931      9.84394         0.002809      0.002783     -0.003086
      2.97559     11.43953      7.87079        -0.006988      0.001636     -0.009568
      7.70404      3.04365      4.83064        -0.001840     -0.002818      0.012336
      2.37187      8.55353     11.76291        -0.003993     -0.001818     -0.008668
      7.21834     10.28072      8.99672        -0.001863      0.000313      0.002348
      2.64530      8.75289      6.05340         0.008026      0.013212      0.004794
      8.05577     10.47201      3.76906        -0.003027      0.048560      0.013182
      7.23600      7.81453     10.26439         0.001516      0.003067     -0.002218
      4.83933      9.52757      7.50156        -0.011434      0.006392      0.005575
      7.65411      7.64889      4.45321         0.042854     -0.052975      0.085969
      7.51794     12.88304     11.30318        -0.005671      0.003022     -0.004698
      9.05768      7.23325      1.71454         0.051973     -0.010372      0.005245
      4.73300      9.61084     10.37684        -0.007052     -0.009194      0.000281
      7.32873      7.89657      7.41614        -0.007666      0.003348      0.011301
      5.76844      9.56157      4.93508        -0.010594      0.015269      0.020494
      7.14747      5.33146     11.53501        -0.006869     -0.000807     -0.022917
      4.89632      7.09726      8.97059         0.004095     -0.001673      0.002667
      7.61088      5.33236      6.26616        -0.006043     -0.004523      0.007561
      4.99755      7.44987      3.58667        -0.037775      0.010358     -0.004402
      3.74711      5.47921      8.93000        -0.004734      0.004210      0.007594
      4.24675      5.69283      3.30986        -0.019428      0.008650     -0.068589
      3.16802      6.74160      0.33386         0.010945     -0.008234      0.012106
      8.24224      6.99316     11.72854        -0.002607     -0.000411      0.022611
      6.27854      2.12391      2.85764        -0.006842      0.020502     -0.007071
      2.25032      3.80229     11.51153        -0.003366      0.000027     -0.015327
      2.80290      3.84182      6.11152        -0.001763      0.012519      0.008418
      2.96296      8.94546      3.36079        -0.016521     -0.012334     -0.002231
      7.09253     10.27077     11.74876         0.006753     -0.003654      0.010988
      2.44136      8.74912      8.94897        -0.004851     -0.011216      0.001581
      7.74792     10.47678      6.37650         0.000981     -0.002240      0.001079
      7.86150     12.77292      8.74545        -0.005981      0.004918      0.002280
      8.02180      5.24284      3.20078        -0.007130      0.032379     -0.000975
      4.75908      7.15384     11.72920         0.008299      0.005846     -0.007663
      7.35409      5.47326      8.88031         0.004492      0.003765     -0.003281
      5.06954      7.17855      6.18914        -0.000530     -0.000055      0.003305
      6.27299      3.90901      5.91422        -0.027646      0.003189     -0.023704
      6.07824      8.72643      8.91789         0.005539      0.002453      0.000371
      8.68403      7.06487      6.07933        -0.026401      0.011588     -0.034304
      4.37941     11.88351      9.67160         0.009648     -0.009150      0.005950
      8.90320     10.62263      0.23756         0.020273     -0.021723      0.011104
      4.11406     10.94193      6.07300        -0.012249     -0.013054     -0.003359
      2.79731      1.79011      3.13447         0.007766      0.077143     -0.061433
      6.58908      8.94774      3.09744         0.017483     -0.032611     -0.112921
 -----------------------------------------------------------------------------------
    total drift:                               -0.008402      0.006179     -0.010729
```

The levels, in eV, are:

```
on the mesh  k = 0.0000 0.0000 0.0000  highest filled 1.6453  lowest empty 6.1432
on the mesh  k = 0.3333 0.5000 0.5000  highest filled 1.5624  lowest empty 6.0299
```

The gap is 6.0299 − 1.6453 = 4.3846 eV.

The table follows the longest of each kind of bond that the unstrained crystal has, which are the contacts within 1.2 times an atom's nearest distance and under 1 Å longer than the sum of the covalent radii, or else under 1.1 times that sum, counting only a cation's distances to anions. Together, the steps are:

| strain (%) | stress (GPa) | energy (meV/atom) | volume (Å³/atom) | space group | gap on the mesh (eV) | longest K–F (Å) | longest Mg–F (Å) | longest Sn–F (Å) | longest Zn–F (Å) |
| --- | --- | --- | --- | --- | --- | --- | --- | --- | --- |
| 0.00 | -0.004 | 0.00 | 14.490 | P1 | 4.019 | 3.113 | 2.070 | 2.480 | 2.105 |
| 5.32 | 1.325 | 3.26 | 14.437 | P1 | 4.022 | 3.097 | 2.124 | 2.481 | 2.130 |
| 10.64 | 2.665 | 12.86 | 14.431 | P1 | 4.035 | 3.152 | 2.176 | 2.494 | 2.212 |
| 16.14 | 1.837 | 26.40 | 14.776 | P1 | 4.385 | 4.067 | 3.514 | 3.308 | 2.173 |

At step 3 the atoms were still moving when the relaxation stopped, with a force of 119 meV/Å, so that row is no relaxed state. In the relaxed steps the other five stresses stay within 0.013 GPa of the unstrained cell's. The first step's rise in stress over its strain is 25.0 GPa, where the elastic tensor, calculated separately, gives 24.6 for a very small one. The work of a step is the mean of stress times volume at its two ends, times its logarithmic strain, summed over the components. Up to step 2 that comes to 12.8 meV per atom, against a rise in energy of 12.9.

The stress was at its highest in the last relaxed step, and the next step did not settle, so that stress, 2.67 GPa at a strain of 10.6%, is only a lower bound on this path's strength.

### All the loads

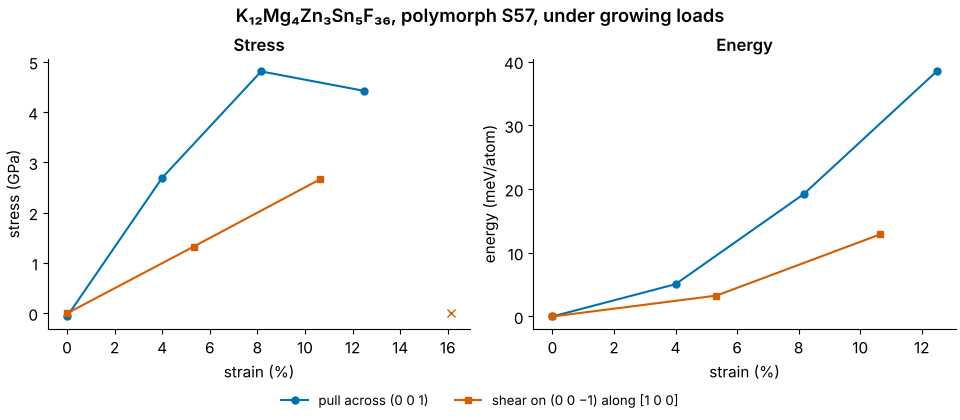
The stress (left) and the energy (right) of polymorph S57 along each load, with the other strains and the atoms relaxed at every step. A curve's peak, which lies near its highest point, is its ideal strength. A curve that ends without a peak gives only a lower bound on its strength. A cross at zero stress marks the strain of a further step, which isn't drawn since its atoms didn't settle.

In the shear on (0 0 −1) along [1 0 0], the atoms were still moving when the last step stopped, with a force of 119 meV/Å. By then one Sn–F contact had come from 2.69 Å at rest to a bond's 2.41, so the structure may have been changing into another. These strengths are for a perfect crystal at 0 K, with its symmetry kept, and along these loads alone. The weakest direction may be another, and vibrations and flaws would lower them all. Their ranges come from the steps' size alone, and leave out the k-mesh and the functional's error.

## Vibrations at the zone centre, in DFT: polymorph S57 of K12Mg4Zn3Sn5F36

### The relaxed cell

Frequencies are curvatures of the energy at its minimum, and a low one moves a lot with a small error in the structure. So the cell and the atoms were relaxed again with the settings that give the forces: r²SCAN+rVV10 in our DFT code, with projector-augmented waves up to 500 eV and a mesh of 4×3×2 k-points through Γ. All the runs here are without spin polarisation or spin–orbit coupling. Our DFT code's steps follow, between which the energy can also shift slightly as the basis follows the cell. The aim was forces under 0.004 eV/Å and stresses under 0.01 GPa.

| Step | Energy above the lowest (meV/atom) | Largest force component (eV/Å) | Pressure (GPa) |
| --- | --- | --- | --- |
| 1 | 0.107 | 0.1023 | 0.000 |
| 2 | 0.045 | 0.0394 | 0.033 |
| 3 | 0.024 | 0.0144 | 0.018 |
| 4 | 0.021 | 0.0119 | -0.008 |
| 5 | 0.020 | 0.0072 | -0.005 |
| 6 | 0.017 | 0.0026 | 0.001 |
| 7 | 0.000 | 0.0026 | -0.001 |

The volume went from 14.507 to 14.535 Å³ per atom. The total energy at rest is -1592.9351 eV per atom, which compares only with runs of the same build and settings. The space group is P1 and the point group 1. The gap on this mesh is 4.04 eV. The primitive cell that it returned, averaged over that symmetry, has these vectors, as rows in Å. They fix the Cartesian axes x, y and z of every tensor below:

```
 7.0664   0.0010   0.0031
 3.3293  10.7257  -0.0025
 2.0768   3.2068  11.5069
```

| Atom | Fractional coordinates in the primitive cell |
| --- | --- |
| F1 | 0.57034 0.15881 0.87190 |
| F2 | 0.19701 0.38591 0.63221 |
| F3 | 0.63408 0.31890 0.37755 |
| F4 | 0.30140 0.52783 0.13036 |
| F5 | 0.70308 0.38288 0.13166 |
| F6 | 0.15681 0.30707 0.88467 |
| F7 | 0.60321 0.23298 0.63155 |
| F8 | 0.23663 0.45430 0.37787 |
| F9 | 0.20949 0.79053 0.00671 |
| F10 | 0.28021 0.12820 0.74851 |
| F11 | 0.72092 0.05088 0.50066 |
| F12 | 0.38818 0.26889 0.24906 |
| F13 | 0.96635 0.75345 0.88805 |
| F14 | 0.35324 0.94202 0.56166 |
| F15 | 0.14030 0.97728 0.20526 |
| F16 | 0.10111 0.23033 0.14139 |
| F17 | 0.46914 0.09535 0.09221 |
| F18 | 0.92673 0.01604 0.81691 |
| F19 | 0.00448 0.85450 0.66711 |
| F20 | 0.03231 0.16356 0.38034 |
| F21 | 0.01968 0.49197 0.01042 |
| F22 | 0.65805 0.71526 0.75661 |
| F23 | 0.09777 0.64664 0.50669 |
| F24 | 0.80456 0.85883 0.30404 |
| F25 | 0.75084 0.45512 0.88277 |
| F26 | 0.34883 0.68719 0.63894 |
| F27 | 0.83276 0.60208 0.37130 |
| F28 | 0.56534 0.90748 0.94991 |
| F29 | 0.91039 0.66946 0.14057 |
| F30 | 0.33458 0.60272 0.88708 |
| F31 | 0.78022 0.53130 0.62541 |
| F32 | 0.47878 0.74328 0.42042 |
| F33 | 0.83802 0.19702 0.00269 |
| F34 | 0.46792 0.42007 0.75629 |
| F35 | 0.93115 0.32732 0.51716 |
| F36 | 0.54830 0.57283 0.25960 |
| Mg1 | 0.37348 0.27063 0.75557 |
| Mg2 | 0.46975 0.42150 0.25187 |
| Mg3 | 0.12014 0.63535 0.01700 |
| Mg4 | 0.92705 0.34403 0.00821 |
| K1 | 0.78020 0.11166 0.25590 |
| K2 | 0.21125 0.04497 0.98176 |
| K3 | 0.32619 0.19337 0.50741 |
| K4 | 0.16147 0.72544 0.25467 |
| K5 | 0.61737 0.65524 0.99439 |
| K6 | 0.04873 0.57354 0.75800 |
| K7 | 0.72205 0.79937 0.52813 |
| K8 | 0.63198 0.96286 0.72778 |
| K9 | 0.96923 0.41682 0.25759 |
| K10 | 0.43604 0.34523 0.00175 |
| K11 | 0.87952 0.27375 0.75525 |
| K12 | 0.50314 0.49658 0.51019 |
| Zn1 | 0.80238 0.20014 0.49782 |
| Zn2 | 0.56047 0.57141 0.75731 |
| Zn3 | 0.01450 0.49399 0.50441 |
| Sn1 | 0.18157 0.85859 0.79912 |
| Sn2 | 0.73879 0.00175 0.99692 |
| Sn3 | 0.19613 0.84369 0.50346 |
| Sn4 | 0.29312 0.08029 0.26135 |
| Sn5 | 0.64873 0.75676 0.24830 |

### Displaced cells and force constants

Each atom that symmetry doesn't relate to an earlier one was moved by 0.015 Å, in as many directions as its site's symmetry needs, and in both senses unless symmetry turns one into the other. That takes 360 cells, where there would be 360 without symmetry. Our DFT code returned these energies in eV (at zero smearing) and forces along x, y and z in eV/Å, with the shifts in Å:

```
at rest; energy -95576.108313
F1 -0.00012 0.00017 0.00020
F2 -0.00007 -0.00021 -0.00025
F3 0.00042 0.00053 0.00064
F4 0.00043 -0.00047 0.00045
F5 0.00020 0.00021 0.00024
F6 -0.00024 0.00005 0.00008
F7 -0.00081 0.00044 0.00003
F8 -0.00004 -0.00035 -0.00048
F9 0.00001 -0.00089 0.00079
F10 0.00058 0.00065 -0.00050
F11 -0.00093 0.00056 -0.00084
F12 0.00005 0.00066 -0.00033
F13 0.00149 -0.00055 0.00084
F14 0.00052 0.00001 -0.00069
F15 0.00004 0.00003 0.00065
F16 -0.00052 0.00016 -0.00071
F17 -0.00006 0.00017 0.00043
F18 -0.00027 -0.00088 0.00058
F19 -0.00016 -0.00022 -0.00112
F20 0.00077 -0.00017 -0.00018
F21 0.00013 0.00004 0.00059
F22 0.00064 -0.00012 -0.00023
F23 0.00044 -0.00021 0.00022
F24 0.00045 -0.00041 -0.00023
F25 -0.00025 0.00000 0.00007
F26 0.00025 -0.00125 -0.00087
F27 0.00033 -0.00037 -0.00005
F28 -0.00031 -0.00062 -0.00024
F29 -0.00015 -0.00059 0.00011
F30 0.00026 -0.00101 0.00112
F31 0.00035 -0.00015 -0.00022
F32 -0.00018 -0.00011 0.00063
F33 0.00000 -0.00006 0.00015
F34 -0.00026 -0.00022 -0.00027
F35 0.00051 0.00121 -0.00086
F36 -0.00025 -0.00026 0.00014
Mg1 0.00005 -0.00081 -0.00062
Mg2 -0.00015 -0.00023 0.00002
Mg3 -0.00078 0.00152 -0.00233
Mg4 0.00013 -0.00046 0.00082
K1 -0.00013 0.00004 -0.00053
K2 -0.00085 -0.00012 -0.00012
K3 0.00154 -0.00020 0.00088
K4 0.00005 0.00000 0.00033
K5 0.00017 0.00041 -0.00017
K6 0.00016 0.00040 -0.00010
K7 -0.00065 -0.00061 0.00084
K8 0.00054 0.00028 -0.00001
K9 -0.00055 -0.00019 0.00032
K10 0.00018 -0.00029 -0.00044
K11 -0.00003 -0.00038 0.00049
K12 0.00024 -0.00028 0.00055
Zn1 -0.00178 -0.00067 0.00132
Zn2 -0.00062 0.00211 -0.00030
Zn3 -0.00036 -0.00020 0.00050
Sn1 -0.00171 0.00265 -0.00046
Sn2 0.00155 -0.00024 -0.00076
Sn3 -0.00034 0.00122 0.00181
Sn4 0.00067 -0.00081 -0.00117
Sn5 -0.00055 0.00114 -0.00117

F1 moved by 0.01500 0.00000 0.00001; energy -95576.107742
F1 -0.07593 0.03173 -0.03483
F2 0.00175 -0.00170 0.00218
F3 0.00047 0.00033 0.00143
F4 0.00042 -0.00103 0.00027
F5 0.00018 0.00044 0.00018
F6 0.01102 -0.00823 -0.00236
F7 -0.00453 0.00125 0.00365
F8 -0.00009 -0.00063 0.00018
F9 0.00131 -0.00164 -0.00011
F10 0.01282 0.00558 0.00749
F11 -0.00105 0.00120 -0.00022
F12 0.00009 0.00096 -0.00038
F13 0.00184 -0.00160 -0.00003
F14 0.00093 0.00061 -0.00061
F15 0.00089 0.00070 0.00050
F16 -0.00007 0.00047 -0.00163
F17 -0.00409 0.00192 -0.00689
F18 0.01114 -0.01335 -0.00266
F19 -0.00043 -0.00042 -0.00118
F20 0.00062 0.00014 0.00024
F21 0.00019 -0.00123 -0.00015
F22 0.00090 -0.00023 -0.00034
F23 0.00042 -0.00068 0.00073
F24 0.00051 -0.00041 0.00117
F25 0.00029 0.00021 -0.00035
F26 0.00041 -0.00199 -0.00031
F27 0.00109 -0.00133 0.00124
F28 -0.00515 0.00604 -0.00583
F29 -0.00013 -0.00198 0.00042
F30 0.00038 -0.00218 0.00079
F31 0.00018 -0.00013 0.00012
F32 -0.00102 0.00047 0.00295
F33 0.00819 0.00304 0.00492
F34 -0.00393 -0.00443 0.00116
F35 0.00040 0.00090 -0.00071
F36 -0.00107 -0.00219 0.00053
Mg1 0.01859 -0.00526 0.00724
Mg2 0.00019 0.00044 -0.00039
Mg3 -0.00114 0.00362 -0.00159
Mg4 -0.00402 -0.00104 0.00381
K1 -0.00023 -0.00086 -0.00147
K2 -0.00611 -0.00270 0.00425
K3 0.00124 -0.00053 -0.00056
K4 -0.00028 0.00046 -0.00030
K5 0.00028 0.00081 0.00034
K6 -0.00018 0.00175 -0.00041
K7 -0.00071 -0.00077 0.00024
K8 0.00259 -0.00256 -0.00075
K9 -0.00066 0.00028 0.00019
K10 0.00295 0.00096 0.00136
K11 0.00205 -0.00008 -0.00009
K12 0.00056 0.00036 -0.00049
Zn1 -0.00084 -0.00138 -0.00015
Zn2 0.00037 0.00372 -0.00022
Zn3 -0.00131 0.00073 -0.00114
Sn1 -0.00512 0.00526 0.00171
Sn2 0.03292 -0.01562 0.02021
Sn3 -0.00014 0.00085 0.00091
Sn4 0.00041 -0.00194 -0.00037
Sn5 -0.00035 0.00291 -0.00428

F1 moved by -0.01500 0.00000 -0.00001; energy -95576.107744
F1 0.07599 -0.03141 0.03615
F2 -0.00190 0.00130 -0.00270
F3 0.00038 0.00073 -0.00013
F4 0.00045 0.00009 0.00062
F5 0.00022 -0.00002 0.00031
F6 -0.01171 0.00855 0.00255
F7 0.00293 -0.00038 -0.00346
F8 0.00002 -0.00007 -0.00116
F9 -0.00130 -0.00014 0.00170
F10 -0.01189 -0.00440 -0.00871
F11 -0.00081 -0.00007 -0.00146
F12 0.00002 0.00036 -0.00028
F13 0.00112 0.00049 0.00171
F14 0.00011 -0.00059 -0.00078
F15 -0.00080 -0.00063 0.00082
F16 -0.00096 -0.00016 0.00023
F17 0.00405 -0.00158 0.00756
F18 -0.01142 0.01120 0.00371
F19 0.00012 -0.00003 -0.00107
F20 0.00093 -0.00050 -0.00061
F21 0.00008 0.00132 0.00134
F22 0.00038 -0.00001 -0.00011
F23 0.00046 0.00026 -0.00029
F24 0.00040 -0.00042 -0.00162
F25 -0.00082 -0.00020 0.00048
F26 0.00009 -0.00051 -0.00142
F27 -0.00044 0.00059 -0.00135
F28 0.00458 -0.00719 0.00528
F29 -0.00017 0.00080 -0.00020
F30 0.00014 0.00014 0.00146
F31 0.00052 -0.00016 -0.00055
F32 0.00065 -0.00069 -0.00168
F33 -0.00801 -0.00307 -0.00442
F34 0.00343 0.00388 -0.00166
F35 0.00061 0.00151 -0.00103
F36 0.00057 0.00168 -0.00025
Mg1 -0.01966 0.00457 -0.00999
Mg2 -0.00049 -0.00090 0.00043
Mg3 -0.00043 -0.00058 -0.00307
Mg4 0.00430 0.00007 -0.00221
K1 -0.00003 0.00094 0.00041
K2 0.00432 0.00247 -0.00450
K3 0.00183 0.00013 0.00233
K4 0.00038 -0.00046 0.00097
K5 0.00006 0.00000 -0.00067
K6 0.00049 -0.00096 0.00021
K7 -0.00059 -0.00046 0.00144
K8 -0.00153 0.00309 0.00072
K9 -0.00043 -0.00065 0.00045
K10 -0.00261 -0.00154 -0.00225
K11 -0.00171 -0.00055 0.00087
K12 -0.00008 -0.00091 0.00158
Zn1 -0.00270 0.00003 0.00277
Zn2 -0.00160 0.00052 -0.00037
Zn3 0.00059 -0.00115 0.00216
Sn1 0.00170 0.00008 -0.00264
Sn2 -0.02943 0.01430 -0.02071
Sn3 -0.00054 0.00158 0.00273
Sn4 0.00089 0.00034 -0.00194
Sn5 -0.00074 -0.00064 0.00193

F1 moved by 0.00445 0.01433 0.00000; energy -95576.107824
F1 0.00715 -0.07052 0.03077
F2 -0.00088 -0.00033 -0.00203
F3 0.00040 0.00044 0.00039
F4 0.00040 0.00104 0.00096
F5 0.00052 0.00091 0.00128
F6 -0.00559 0.00089 0.00127
F7 -0.00107 -0.00326 -0.00244
F8 0.00001 -0.00017 -0.00095
F9 -0.00019 0.00077 0.00121
F10 0.00561 -0.00196 0.00328
F11 -0.00121 -0.00027 -0.00047
F12 -0.00032 -0.00017 0.00058
F13 0.00115 0.00108 0.00105
F14 0.00069 0.00021 -0.00019
F15 -0.00067 -0.00098 -0.00010
F16 0.00003 -0.00088 0.00083
F17 0.00054 -0.00522 -0.00079
F18 -0.00822 0.00304 0.00266
F19 -0.00001 0.00055 -0.00018
F20 0.00115 -0.00084 -0.00050
F21 -0.00007 0.00169 0.00118
F22 0.00095 0.00209 -0.00014
F23 0.00067 0.00074 -0.00043
F24 0.00030 -0.00044 -0.00145
F25 0.00068 0.00194 0.00046
F26 -0.00044 0.00103 -0.00216
F27 -0.00041 0.00075 -0.00153
F28 0.00139 0.01613 -0.00978
F29 -0.00030 0.00074 -0.00024
F30 -0.00027 0.00228 0.00146
F31 0.00126 0.00061 -0.00174
F32 0.00034 -0.00017 -0.00123
F33 0.00538 -0.00351 0.00610
F34 -0.00004 0.01498 -0.00912
F35 0.00054 0.00081 -0.00174
F36 0.00047 0.00156 -0.00023
Mg1 0.00259 0.01190 -0.00104
Mg2 -0.00035 -0.00119 -0.00058
Mg3 -0.00023 -0.00215 -0.00258
Mg4 -0.00037 -0.00173 -0.00198
K1 -0.00005 0.00133 -0.00066
K2 -0.00242 0.00324 0.00028
K3 0.00155 0.00064 0.00072
K4 0.00022 -0.00074 0.00117
K5 -0.00014 -0.00229 -0.00018
K6 0.00068 -0.00164 0.00027
K7 -0.00067 -0.00124 0.00114
K8 0.00061 -0.00115 -0.00323
K9 -0.00047 -0.00067 0.00019
K10 0.00055 0.00010 -0.00261
K11 -0.00084 0.00267 0.00107
K12 0.00024 -0.00079 0.00235
Zn1 -0.00193 0.00104 0.00225
Zn2 -0.00291 -0.00452 0.00065
Zn3 -0.00030 -0.00100 0.00277
Sn1 -0.00094 -0.00105 -0.00212
Sn2 -0.00409 0.03272 -0.01743
Sn3 -0.00034 -0.00007 0.00230
Sn4 0.00038 0.00191 -0.00115
Sn5 -0.00074 -0.00089 0.00197

F1 moved by -0.00445 -0.01433 0.00000; energy -95576.107818
F1 -0.00810 0.07154 -0.03146
F2 0.00074 -0.00010 0.00154
F3 0.00045 0.00062 0.00091
F4 0.00047 -0.00197 -0.00005
F5 -0.00011 -0.00050 -0.00079
F6 0.00511 -0.00085 -0.00111
F7 -0.00056 0.00412 0.00263
F8 -0.00009 -0.00053 -0.00002
F9 0.00019 -0.00254 0.00037
F10 -0.00444 0.00329 -0.00429
F11 -0.00065 0.00140 -0.00122
F12 0.00042 0.00148 -0.00122
F13 0.00183 -0.00218 0.00063
F14 0.00034 -0.00018 -0.00120
F15 0.00076 0.00105 0.00140
F16 -0.00107 0.00119 -0.00224
F17 -0.00064 0.00557 0.00146
F18 0.00777 -0.00478 -0.00153
F19 -0.00029 -0.00100 -0.00207
F20 0.00039 0.00048 0.00013
F21 0.00033 -0.00161 0.00001
F22 0.00032 -0.00233 -0.00032
F23 0.00021 -0.00116 0.00086
F24 0.00060 -0.00038 0.00100
F25 -0.00116 -0.00194 -0.00033
F26 0.00093 -0.00351 0.00041
F27 0.00105 -0.00149 0.00141
F28 -0.00216 -0.01805 0.00967
F29 0.00000 -0.00190 0.00045
F30 0.00078 -0.00428 0.00078
F31 -0.00054 -0.00090 0.00129
F32 -0.00071 -0.00005 0.00248
F33 -0.00530 0.00338 -0.00574
F34 -0.00053 -0.01507 0.00832
F35 0.00048 0.00160 0.00001
F36 -0.00096 -0.00205 0.00051
Mg1 -0.00251 -0.01351 -0.00021
Mg2 0.00005 0.00073 0.00059
Mg3 -0.00133 0.00516 -0.00208
Mg4 0.00061 0.00082 0.00361
K1 -0.00022 -0.00126 -0.00040
K2 0.00067 -0.00352 -0.00049
K3 0.00152 -0.00104 0.00103
K4 -0.00012 0.00073 -0.00051
K5 0.00048 0.00311 -0.00015
K6 -0.00036 0.00243 -0.00046
K7 -0.00063 0.00001 0.00055
K8 0.00046 0.00159 0.00319
K9 -0.00062 0.00029 0.00044
K10 -0.00021 -0.00041 0.00189
K11 0.00091 -0.00337 -0.00016
K12 0.00023 0.00024 -0.00124
Zn1 -0.00162 -0.00240 0.00036
Zn2 0.00163 0.00870 -0.00122
Zn3 -0.00043 0.00061 -0.00176
Sn1 -0.00246 0.00630 0.00121
Sn2 0.00785 -0.03374 0.01685
Sn3 -0.00035 0.00249 0.00134
Sn4 0.00094 -0.00351 -0.00116
Sn5 -0.00036 0.00315 -0.00431

F1 moved by 0.00257 0.00397 0.01424; energy -95576.107576
F1 -0.03815 0.02478 -0.10392
F2 0.00173 -0.00236 0.00208
F3 0.00085 0.00024 0.00339
F4 0.00045 -0.00035 0.00064
F5 0.00039 0.00081 0.00059
F6 0.00164 -0.00182 -0.00461
F7 -0.00340 0.00113 0.02053
F8 -0.00018 -0.00059 0.00106
F9 0.00131 -0.00247 -0.00149
F10 0.01190 0.00445 0.00315
F11 -0.00085 0.00250 0.00117
F12 0.00037 0.00158 0.00063
F13 0.00238 -0.00099 -0.00123
F14 0.00130 0.00086 0.00031
F15 0.00055 0.00030 0.00139
F16 -0.00074 0.00092 -0.00045
F17 -0.00637 -0.00044 0.02746
F18 -0.00615 0.00490 -0.00421
F19 -0.00094 0.00051 0.00010
F20 -0.00126 0.00196 0.00251
F21 -0.00005 -0.00017 -0.00024
F22 0.00076 0.00041 -0.00068
F23 0.00015 -0.00142 0.00103
F24 0.00053 -0.00058 0.00155
F25 -0.00046 0.00016 -0.00192
F26 0.00087 -0.00231 0.00053
F27 0.00137 -0.00186 0.00219
F28 -0.00385 -0.00129 -0.00623
F29 -0.00010 -0.00209 0.00055
F30 0.00063 -0.00113 -0.00067
F31 0.00002 -0.00100 0.00047
F32 -0.00125 0.00032 0.00363
F33 0.00727 0.00246 0.00202
F34 -0.00187 -0.00905 0.00009
F35 -0.00059 0.00038 0.00080
F36 -0.00117 -0.00243 0.00102
Mg1 0.01008 -0.00220 0.01831
Mg2 -0.00031 -0.00015 -0.00208
Mg3 -0.00119 0.00292 -0.00060
Mg4 -0.00148 -0.00232 0.00358
K1 -0.00047 -0.00104 -0.00245
K2 -0.00193 -0.00039 0.00437
K3 0.00059 -0.00111 -0.00178
K4 -0.00026 0.00081 -0.00081
K5 0.00035 0.00092 0.00084
K6 -0.00010 0.00138 0.00044
K7 -0.00074 -0.00089 -0.00040
K8 0.00061 -0.00546 -0.00031
K9 -0.00048 -0.00011 -0.00068
K10 0.00080 0.00067 0.00387
K11 0.00136 0.00097 0.00309
K12 0.00037 0.00144 -0.00153
Zn1 0.00145 -0.00365 -0.00557
Zn2 0.00054 0.00462 0.00096
Zn3 -0.00079 0.00185 -0.00264
Sn1 -0.00259 0.00015 0.00345
Sn2 0.02295 -0.01539 0.04107
Sn3 -0.00001 0.00098 -0.00145
Sn4 0.00439 -0.00406 -0.00770
Sn5 -0.00021 0.00374 -0.00565

F1 moved by -0.00257 -0.00397 -0.01424; energy -95576.107572
F1 0.03845 -0.02421 0.10366
F2 -0.00190 0.00196 -0.00257
F3 0.00000 0.00083 -0.00213
F4 0.00042 -0.00059 0.00024
F5 0.00002 -0.00039 -0.00013
F6 -0.00203 0.00186 0.00477
F7 0.00183 -0.00023 -0.02108
F8 0.00010 -0.00010 -0.00203
F9 -0.00129 0.00069 0.00307
F10 -0.01094 -0.00319 -0.00417
F11 -0.00101 -0.00141 -0.00286
F12 -0.00027 -0.00025 -0.00129
F13 0.00059 -0.00012 0.00290
F14 -0.00028 -0.00085 -0.00169
F15 -0.00048 -0.00024 -0.00010
F16 -0.00032 -0.00060 -0.00099
F17 0.00596 0.00073 -0.02560
F18 0.00556 -0.00657 0.00542
F19 0.00064 -0.00096 -0.00232
F20 0.00279 -0.00230 -0.00288
F21 0.00031 0.00024 0.00142
F22 0.00051 -0.00066 0.00024
F23 0.00072 0.00100 -0.00059
F24 0.00037 -0.00025 -0.00200
F25 -0.00004 -0.00018 0.00205
F26 -0.00036 -0.00019 -0.00225
F27 -0.00073 0.00112 -0.00230
F28 0.00324 0.00021 0.00567
F29 -0.00020 0.00090 -0.00034
F30 -0.00011 -0.00090 0.00291
F31 0.00068 0.00072 -0.00088
F32 0.00089 -0.00055 -0.00237
F33 -0.00707 -0.00253 -0.00165
F34 0.00135 0.00857 -0.00055
F35 0.00164 0.00206 -0.00253
F36 0.00067 0.00193 -0.00075
Mg1 -0.01140 0.00161 -0.02087
Mg2 0.00002 -0.00032 0.00213
Mg3 -0.00038 0.00012 -0.00404
Mg4 0.00173 0.00140 -0.00190
K1 0.00020 0.00111 0.00141
K2 0.00018 0.00013 -0.00459
K3 0.00250 0.00072 0.00354
K4 0.00035 -0.00081 0.00147
K5 0.00000 -0.00010 -0.00117
K6 0.00042 -0.00058 -0.00065
K7 -0.00056 -0.00033 0.00207
K8 0.00045 0.00599 0.00022
K9 -0.00061 -0.00026 0.00132
K10 -0.00045 -0.00100 -0.00458
K11 -0.00139 -0.00172 -0.00214
K12 0.00010 -0.00202 0.00262
Zn1 -0.00505 0.00233 0.00826
Zn2 -0.00178 -0.00037 -0.00156
Zn3 0.00007 -0.00227 0.00364
Sn1 -0.00082 0.00511 -0.00438
Sn2 -0.01877 0.01327 -0.04121
Sn3 -0.00068 0.00147 0.00506
Sn4 -0.00300 0.00242 0.00534
Sn5 -0.00088 -0.00146 0.00331

F2 moved by 0.01500 0.00000 0.00001; energy -95576.107701
F1 0.00170 -0.00124 0.00219
F2 -0.08149 0.02535 -0.05039
F3 0.00121 0.00019 -0.00005
F4 0.00039 -0.00041 0.00097
F5 0.00026 0.00027 0.00034
F6 -0.00330 0.00043 0.00166
F7 0.01219 -0.00928 -0.00301
F8 -0.00495 0.00142 0.00361
F9 0.00000 -0.00090 0.00099
F10 -0.00370 -0.00098 0.00004
F11 -0.00102 -0.00060 -0.00150
F12 -0.00012 0.00083 -0.00011
F13 0.00136 -0.00056 0.00088
F14 0.00004 -0.00031 -0.00116
F15 0.00010 0.00000 0.00085
F16 -0.00047 0.00013 -0.00025
F17 -0.00022 0.00017 0.00111
F18 -0.00008 -0.00058 0.00060
F19 -0.00023 -0.00035 -0.00151
F20 0.00045 0.00089 0.00084
F21 0.00000 0.00025 0.00087
F22 0.00055 -0.00113 -0.00086
F23 -0.00562 -0.00652 0.00107
F24 0.00056 -0.00061 0.00004
F25 0.00068 -0.00019 -0.00039
F26 0.00052 -0.00014 -0.00149
F27 0.00158 -0.00114 0.00117
F28 -0.00025 -0.00081 0.00003
F29 -0.00015 -0.00063 0.00048
F30 0.00017 -0.00014 0.00170
F31 0.01446 -0.00920 -0.00481
F32 0.00008 0.00059 0.00035
F33 0.00001 -0.00008 -0.00008
F34 0.01437 0.00742 0.00816
F35 0.01484 0.01230 0.00450
F36 -0.00028 -0.00022 -0.00023
Mg1 0.02179 -0.00874 0.01281
Mg2 0.00086 -0.00064 -0.00024
Mg3 -0.00061 0.00132 -0.00292
Mg4 0.00073 -0.00069 0.00054
K1 -0.00021 0.00010 -0.00058
K2 -0.00058 0.00003 -0.00049
K3 0.00472 0.00015 0.00201
K4 0.00032 0.00022 -0.00013
K5 0.00011 0.00043 -0.00023
K6 0.00326 -0.00060 0.00021
K7 -0.00093 0.00051 0.00069
K8 0.00047 0.00140 -0.00018
K9 -0.00091 -0.00042 -0.00065
K10 -0.00010 -0.00044 -0.00157
K11 -0.00042 -0.00100 0.00184
K12 0.00136 -0.00120 0.00149
Zn1 -0.00785 -0.00177 0.00421
Zn2 -0.00638 -0.00002 0.00259
Zn3 0.02075 -0.00798 0.01651
Sn1 -0.00137 0.00258 -0.00031
Sn2 0.00083 0.00039 -0.00173
Sn3 0.00108 0.00154 0.00294
Sn4 0.00091 -0.00098 -0.00207
Sn5 -0.00147 0.00158 -0.00178

F2 moved by -0.01500 0.00000 -0.00001; energy -95576.107704
F1 -0.00195 0.00158 -0.00176
F2 0.08125 -0.02577 0.05008
F3 -0.00038 0.00087 0.00131
F4 0.00047 -0.00054 -0.00007
F5 0.00015 0.00014 0.00013
F6 0.00281 -0.00033 -0.00162
F7 -0.01361 0.00993 0.00306
F8 0.00488 -0.00211 -0.00450
F9 0.00001 -0.00089 0.00059
F10 0.00484 0.00245 -0.00114
F11 -0.00085 0.00170 -0.00019
F12 0.00022 0.00050 -0.00055
F13 0.00162 -0.00055 0.00079
F14 0.00099 0.00034 -0.00023
F15 -0.00001 0.00007 0.00045
F16 -0.00057 0.00019 -0.00118
F17 0.00009 0.00017 -0.00025
F18 -0.00044 -0.00120 0.00056
F19 -0.00008 -0.00010 -0.00072
F20 0.00110 -0.00125 -0.00123
F21 0.00026 -0.00018 0.00030
F22 0.00073 0.00090 0.00041
F23 0.00652 0.00600 -0.00058
F24 0.00034 -0.00022 -0.00049
F25 -0.00115 0.00018 0.00055
F26 -0.00004 -0.00233 -0.00026
F27 -0.00089 0.00039 -0.00127
F28 -0.00037 -0.00042 -0.00051
F29 -0.00014 -0.00055 -0.00027
F30 0.00034 -0.00186 0.00055
F31 -0.01399 0.00913 0.00442
F32 -0.00045 -0.00080 0.00090
F33 0.00000 -0.00003 0.00038
F34 -0.01464 -0.00772 -0.00846
F35 -0.01404 -0.01007 -0.00639
F36 -0.00023 -0.00029 0.00050
Mg1 -0.02078 0.00622 -0.01253
Mg2 -0.00112 0.00017 0.00027
Mg3 -0.00096 0.00172 -0.00173
Mg4 -0.00050 -0.00022 0.00112
K1 -0.00006 -0.00003 -0.00047
K2 -0.00113 -0.00028 0.00026
K3 -0.00164 -0.00057 -0.00027
K4 -0.00023 -0.00023 0.00079
K5 0.00023 0.00039 -0.00010
K6 -0.00294 0.00141 -0.00040
K7 -0.00038 -0.00174 0.00099
K8 0.00063 -0.00084 0.00016
K9 -0.00019 0.00005 0.00129
K10 0.00046 -0.00015 0.00068
K11 0.00005 0.00017 -0.00072
K12 -0.00050 0.00075 -0.00060
Zn1 0.00430 0.00047 -0.00152
Zn2 0.00513 0.00418 -0.00322
Zn3 -0.02241 0.00843 -0.01719
Sn1 -0.00205 0.00270 -0.00060
Sn2 0.00226 -0.00085 0.00020
Sn3 -0.00174 0.00090 0.00068
Sn4 0.00042 -0.00065 -0.00025
Sn5 0.00036 0.00069 -0.00056

F2 moved by 0.00445 0.01433 0.00000; energy -95576.107890
F1 -0.00101 0.00009 -0.00122
F2 0.00014 -0.05887 0.02269
F3 0.00062 -0.00037 0.00179
F4 0.00047 -0.00063 0.00063
F5 0.00016 -0.00006 0.00060
F6 -0.00076 -0.00316 -0.00059
F7 -0.00573 0.00113 0.00058
F8 -0.00008 -0.00357 -0.00089
F9 0.00007 -0.00048 0.00052
F10 -0.00045 0.01632 -0.01179
F11 -0.00147 0.00205 -0.00043
F12 0.00027 0.00094 0.00029
F13 0.00233 0.00079 0.00077
F14 0.00224 0.00263 0.00013
F15 0.00025 0.00039 0.00030
F16 -0.00062 0.00006 -0.00068
F17 0.00003 -0.00004 -0.00004
F18 -0.00040 0.00049 -0.00020
F19 0.00022 0.00100 -0.00033
F20 0.00051 0.00106 0.00095
F21 0.00011 -0.00023 0.00133
F22 0.00010 0.00130 0.00014
F23 0.00105 0.01433 -0.00858
F24 0.00025 -0.00002 -0.00072
F25 -0.00009 -0.00092 0.00111
F26 0.00071 0.00109 -0.00123
F27 -0.00002 -0.00067 -0.00097
F28 -0.00056 -0.00011 -0.00077
F29 -0.00013 -0.00058 -0.00004
F30 0.00035 0.00026 0.00174
F31 -0.00373 -0.00013 0.00054
F32 0.00002 0.00046 -0.00037
F33 0.00012 -0.00042 -0.00027
F34 0.00701 -0.00105 0.00483
F35 0.00685 0.00071 0.00374
F36 -0.00016 -0.00048 -0.00025
Mg1 -0.00082 0.01679 -0.00631
Mg2 -0.00025 0.00090 -0.00066
Mg3 -0.00093 0.00089 -0.00283
Mg4 0.00007 0.00094 0.00033
K1 -0.00007 -0.00032 -0.00070
K2 -0.00096 -0.00038 0.00140
K3 0.00216 -0.00003 -0.00105
K4 0.00002 -0.00013 0.00141
K5 0.00027 -0.00003 -0.00043
K6 0.00090 0.00251 -0.00064
K7 -0.00003 -0.00231 0.00116
K8 0.00146 -0.00189 0.00026
K9 -0.00056 0.00044 -0.00029
K10 0.00014 0.00038 -0.00105
K11 -0.00123 0.00303 0.00144
K12 0.00124 0.00338 0.00043
Zn1 -0.00223 -0.00243 -0.00097
Zn2 -0.00145 0.00046 -0.00215
Zn3 -0.00243 0.01267 -0.00458
Sn1 -0.00297 -0.00140 -0.00026
Sn2 0.00169 -0.00096 0.00086
Sn3 -0.00287 -0.00456 0.00186
Sn4 0.00067 -0.00195 -0.00136
Sn5 -0.00055 0.00065 0.00041

F2 moved by -0.00445 -0.01433 0.00000; energy -95576.107896
F1 0.00077 0.00027 0.00162
F2 -0.00044 0.05859 -0.02342
F3 0.00022 0.00143 -0.00050
F4 0.00039 -0.00032 0.00027
F5 0.00024 0.00047 -0.00012
F6 0.00028 0.00326 0.00066
F7 0.00410 -0.00020 -0.00052
F8 -0.00003 0.00290 0.00002
F9 -0.00006 -0.00131 0.00107
F10 0.00165 -0.01539 0.01110
F11 -0.00038 -0.00092 -0.00126
F12 -0.00016 0.00040 -0.00095
F13 0.00064 -0.00189 0.00091
F14 -0.00121 -0.00262 -0.00151
F15 -0.00017 -0.00033 0.00100
F16 -0.00043 0.00026 -0.00075
F17 -0.00016 0.00038 0.00089
F18 -0.00014 -0.00225 0.00136
F19 -0.00053 -0.00145 -0.00191
F20 0.00102 -0.00140 -0.00132
F21 0.00015 0.00030 -0.00014
F22 0.00116 -0.00156 -0.00060
F23 -0.00024 -0.01450 0.00878
F24 0.00065 -0.00081 0.00027
F25 -0.00042 0.00091 -0.00098
F26 -0.00020 -0.00359 -0.00050
F27 0.00068 -0.00009 0.00087
F28 -0.00006 -0.00112 0.00029
F29 -0.00017 -0.00060 0.00026
F30 0.00018 -0.00229 0.00051
F31 0.00448 -0.00023 -0.00100
F32 -0.00039 -0.00069 0.00163
F33 -0.00011 0.00031 0.00057
F34 -0.00749 0.00056 -0.00533
F35 -0.00589 0.00178 -0.00554
F36 -0.00035 -0.00004 0.00054
Mg1 0.00104 -0.01833 0.00517
Mg2 -0.00002 -0.00138 0.00067
Mg3 -0.00065 0.00216 -0.00184
Mg4 0.00018 -0.00185 0.00133
K1 -0.00019 0.00039 -0.00035
K2 -0.00074 0.00012 -0.00164
K3 0.00091 -0.00069 0.00263
K4 0.00008 0.00014 -0.00075
K5 0.00008 0.00085 0.00009
K6 -0.00060 -0.00137 0.00064
K7 -0.00126 0.00109 0.00052
K8 -0.00038 0.00245 -0.00027
K9 -0.00054 -0.00081 0.00092
K10 0.00022 -0.00097 0.00017
K11 0.00108 -0.00383 -0.00040
K12 -0.00063 -0.00390 0.00057
Zn1 -0.00133 0.00105 0.00358
Zn2 0.00018 0.00380 0.00157
Zn3 0.00176 -0.01325 0.00569
Sn1 -0.00045 0.00669 -0.00067
Sn2 0.00140 0.00047 -0.00238
Sn3 0.00217 0.00699 0.00178
Sn4 0.00067 0.00032 -0.00096
Sn5 -0.00056 0.00164 -0.00277

F2 moved by 0.00257 0.00397 0.01424; energy -95576.107588
F1 0.00212 -0.00247 0.00258
F2 -0.05483 0.02350 -0.09824
F3 -0.00021 0.00143 0.00138
F4 0.00065 -0.00034 0.00310
F5 -0.00021 0.00081 0.00224
F6 -0.00188 -0.00054 0.01607
F7 0.00153 -0.00170 -0.00585
F8 -0.00399 0.00160 0.01640
F9 0.00006 -0.00100 0.00162
F10 -0.00028 -0.00825 -0.00147
F11 -0.00121 0.00100 -0.00154
F12 0.00021 0.00218 0.00137
F13 0.00170 0.00035 0.00129
F14 0.00011 0.00048 -0.00216
F15 0.00048 0.00001 0.00170
F16 0.00007 -0.00022 0.00202
F17 -0.00059 0.00023 0.00273
F18 -0.00047 -0.00139 0.00095
F19 -0.00017 -0.00005 -0.00309
F20 0.00013 0.00161 0.00168
F21 0.00029 0.00142 0.00269
F22 0.00001 0.00026 -0.00113
F23 -0.00354 -0.01306 -0.00026
F24 0.00057 -0.00088 0.00020
F25 -0.00102 0.00107 0.00093
F26 -0.00006 0.00015 -0.00357
F27 0.00193 -0.00221 0.00166
F28 -0.00020 -0.00105 0.00025
F29 -0.00029 -0.00044 0.00157
F30 0.00040 0.00046 0.00216
F31 0.00541 -0.00393 -0.00852
F32 -0.00012 -0.00066 0.00087
F33 -0.00105 -0.00108 0.00161
F34 0.01402 0.00583 0.00368
F35 0.01405 0.01086 0.00079
F36 -0.00129 -0.00134 0.00143
Mg1 0.01346 -0.00598 0.02931
Mg2 0.00265 -0.00209 -0.00538
Mg3 -0.00117 0.00058 -0.00514
Mg4 0.00270 -0.00213 -0.00500
K1 -0.00003 -0.00030 -0.00165
K2 -0.00070 0.00143 -0.00191
K3 0.00253 -0.00143 0.00438
K4 0.00018 0.00135 -0.00131
K5 0.00034 -0.00008 -0.00134
K6 0.00129 -0.00134 0.00306
K7 -0.00097 -0.00009 0.00196
K8 0.00027 0.00067 0.00117
K9 -0.00147 -0.00087 -0.00223
K10 -0.00071 -0.00079 -0.00317
K11 0.00174 0.00115 0.00402
K12 -0.00039 0.00052 0.00539
Zn1 -0.00474 -0.00376 0.00312
Zn2 -0.00334 -0.00167 0.00305
Zn3 0.01549 -0.00561 0.03038
Sn1 -0.00154 0.00245 0.00068
Sn2 0.00135 0.00174 -0.00356
Sn3 0.00128 0.00234 0.00533
Sn4 0.00040 -0.00176 -0.00493
Sn5 -0.00091 0.00306 -0.00375

F2 moved by -0.00257 -0.00397 -0.01424; energy -95576.107596
F1 -0.00235 0.00281 -0.00218
F2 0.05483 -0.02393 0.09780
F3 0.00107 -0.00037 -0.00008
F4 0.00022 -0.00060 -0.00223
F5 0.00061 -0.00040 -0.00176
F6 0.00136 0.00060 -0.01551
F7 -0.00327 0.00267 0.00593
F8 0.00400 -0.00232 -0.01780
F9 -0.00004 -0.00078 -0.00005
F10 0.00143 0.00964 0.00033
F11 -0.00065 0.00013 -0.00013
F12 -0.00011 -0.00087 -0.00202
F13 0.00129 -0.00144 0.00038
F14 0.00092 -0.00047 0.00078
F15 -0.00040 0.00005 -0.00039
F16 -0.00112 0.00053 -0.00343
F17 0.00046 0.00010 -0.00187
F18 -0.00006 -0.00036 0.00020
F19 -0.00014 -0.00039 0.00085
F20 0.00141 -0.00197 -0.00204
F21 -0.00002 -0.00133 -0.00151
F22 0.00125 -0.00050 0.00067
F23 0.00446 0.01264 0.00078
F24 0.00033 0.00005 -0.00065
F25 0.00051 -0.00108 -0.00080
F26 0.00056 -0.00265 0.00183
F27 -0.00126 0.00146 -0.00171
F28 -0.00042 -0.00018 -0.00074
F29 -0.00001 -0.00073 -0.00135
F30 0.00012 -0.00247 0.00007
F31 -0.00464 0.00360 0.00810
F32 -0.00025 0.00043 0.00041
F33 0.00104 0.00095 -0.00131
F34 -0.01429 -0.00620 -0.00419
F35 -0.01326 -0.00859 -0.00252
F36 0.00080 0.00084 -0.00115
Mg1 -0.01170 0.00296 -0.02869
Mg2 -0.00298 0.00165 0.00543
Mg3 -0.00040 0.00245 0.00049
Mg4 -0.00240 0.00120 0.00662
K1 -0.00024 0.00037 0.00059
K2 -0.00100 -0.00165 0.00168
K3 0.00053 0.00079 -0.00280
K4 -0.00008 -0.00137 0.00197
K5 0.00001 0.00089 0.00101
K6 -0.00098 0.00238 -0.00309
K7 -0.00033 -0.00113 -0.00028
K8 0.00082 -0.00012 -0.00118
K9 0.00039 0.00049 0.00287
K10 0.00105 0.00020 0.00228
K11 -0.00183 -0.00191 -0.00299
K12 0.00092 -0.00106 -0.00434
Zn1 0.00122 0.00241 -0.00053
Zn2 0.00207 0.00589 -0.00360
Zn3 -0.01810 0.00659 -0.03131
Sn1 -0.00188 0.00282 -0.00158
Sn2 0.00174 -0.00220 0.00206
Sn3 -0.00195 0.00011 -0.00171
Sn4 0.00094 0.00016 0.00258
Sn5 -0.00020 -0.00079 0.00138

F3 moved by 0.01500 0.00000 0.00001; energy -95576.107574
F1 -0.00007 0.00013 0.00065
F2 0.00073 -0.00025 -0.00104
F3 -0.09891 0.05321 -0.08632
F4 0.00189 -0.00158 0.00254
F5 -0.00300 0.00059 0.00059
F6 -0.00019 0.00013 0.00017
F7 -0.00522 0.00201 0.00370
F8 0.01592 -0.01100 -0.00306
F9 0.00007 -0.00114 0.00120
F10 0.00044 0.00056 -0.00085
F11 -0.00591 -0.00363 -0.00040
F12 0.01274 0.00945 0.00820
F13 0.00149 -0.00065 0.00100
F14 0.00066 0.00042 -0.00076
F15 0.00043 0.00013 0.00098
F16 0.00039 0.00000 -0.00122
F17 0.00023 0.00048 -0.00033
F18 -0.00016 -0.00109 0.00106
F19 0.00010 -0.00050 -0.00113
F20 0.01513 -0.01202 -0.00496
F21 0.00027 0.00006 0.00040
F22 0.00060 -0.00017 -0.00008
F23 0.00032 -0.00138 -0.00032
F24 0.00035 -0.00066 -0.00049
F25 -0.00027 0.00006 0.00039
F26 0.00024 -0.00135 -0.00084
F27 0.00125 0.00023 -0.00025
F28 -0.00031 -0.00066 -0.00008
F29 0.00013 -0.00032 -0.00007
F30 0.00023 -0.00109 0.00154
F31 0.00019 0.00058 0.00018
F32 0.00001 -0.00050 0.00042
F33 -0.00009 0.00011 0.00038
F34 -0.00038 0.00008 -0.00009
F35 0.01314 0.00789 0.00515
F36 -0.00448 -0.00249 0.00079
Mg1 0.00097 -0.00133 -0.00088
Mg2 0.02930 -0.01287 0.02685
Mg3 -0.00159 0.00186 -0.00293
Mg4 0.00056 -0.00066 0.00075
K1 0.00246 -0.00080 -0.00015
K2 -0.00085 -0.00007 -0.00023
K3 -0.00007 -0.00175 0.00348
K4 -0.00021 0.00105 0.00002
K5 0.00042 0.00057 -0.00050
K6 0.00009 0.00044 -0.00011
K7 -0.00059 -0.00036 0.00091
K8 0.00098 0.00054 -0.00045
K9 -0.00101 -0.00098 0.00117
K10 0.00004 -0.00058 -0.00146
K11 -0.00036 -0.00070 -0.00056
K12 0.00306 -0.00004 0.00164
Zn1 0.03104 -0.02504 0.04039
Zn2 -0.00042 0.00193 -0.00069
Zn3 -0.00597 -0.00148 0.00394
Sn1 -0.00204 0.00303 -0.00099
Sn2 0.00153 -0.00022 -0.00130
Sn3 -0.00071 0.00240 0.00194
Sn4 -0.00504 -0.00221 0.00246
Sn5 0.00042 0.00164 -0.00073

F3 moved by -0.01500 0.00000 -0.00001; energy -95576.107560
F1 -0.00016 0.00021 -0.00025
F2 -0.00086 -0.00017 0.00057
F3 0.10004 -0.05169 0.08760
F4 -0.00101 0.00065 -0.00167
F5 0.00338 -0.00017 0.00002
F6 -0.00030 -0.00003 0.00000
F7 0.00361 -0.00115 -0.00372
F8 -0.01634 0.01061 0.00211
F9 -0.00005 -0.00064 0.00037
F10 0.00072 0.00074 -0.00014
F11 0.00406 0.00485 -0.00133
F12 -0.01284 -0.00829 -0.00908
F13 0.00148 -0.00045 0.00067
F14 0.00037 -0.00041 -0.00061
F15 -0.00036 -0.00007 0.00032
F16 -0.00145 0.00031 -0.00022
F17 -0.00035 -0.00015 0.00117
F18 -0.00038 -0.00067 0.00010
F19 -0.00042 0.00006 -0.00110
F20 -0.01336 0.01141 0.00455
F21 -0.00002 0.00001 0.00077
F22 0.00067 -0.00007 -0.00037
F23 0.00056 0.00098 0.00077
F24 0.00055 -0.00016 0.00004
F25 -0.00023 -0.00007 -0.00025
F26 0.00026 -0.00115 -0.00089
F27 -0.00063 -0.00095 0.00013
F28 -0.00030 -0.00057 -0.00040
F29 -0.00043 -0.00085 0.00028
F30 0.00029 -0.00093 0.00070
F31 0.00050 -0.00087 -0.00060
F32 -0.00038 0.00027 0.00085
F33 0.00009 -0.00021 -0.00007
F34 -0.00014 -0.00052 -0.00046
F35 -0.01194 -0.00539 -0.00671
F36 0.00397 0.00180 -0.00043
Mg1 -0.00090 -0.00029 -0.00035
Mg2 -0.03056 0.01343 -0.02892
Mg3 0.00003 0.00118 -0.00171
Mg4 -0.00026 -0.00028 0.00089
K1 -0.00273 0.00085 -0.00091
K2 -0.00086 -0.00017 0.00000
K3 0.00293 0.00129 -0.00163
K4 0.00030 -0.00107 0.00064
K5 -0.00007 0.00025 0.00016
K6 0.00023 0.00036 -0.00010
K7 -0.00071 -0.00088 0.00077
K8 0.00009 0.00002 0.00045
K9 0.00023 0.00068 -0.00067
K10 0.00030 -0.00001 0.00059
K11 0.00031 -0.00006 0.00154
K12 -0.00259 -0.00053 -0.00055
Zn1 -0.03389 0.02229 -0.03557
Zn2 -0.00083 0.00230 0.00009
Zn3 0.00526 0.00102 -0.00298
Sn1 -0.00137 0.00226 0.00007
Sn2 0.00155 -0.00025 -0.00021
Sn3 0.00002 0.00004 0.00167
Sn4 0.00639 0.00065 -0.00476
Sn5 -0.00148 0.00065 -0.00161

F3 moved by 0.00445 0.01433 0.00000; energy -95576.107932
F1 -0.00030 0.00013 0.00008
F2 -0.00017 -0.00102 0.00070
F3 0.02091 -0.06045 0.04052
F4 -0.00019 -0.00112 -0.00068
F5 -0.00044 -0.00313 0.00009
F6 -0.00026 -0.00025 0.00036
F7 -0.00049 -0.00314 -0.00197
F8 -0.00575 -0.00035 0.00025
F9 -0.00005 -0.00046 -0.00002
F10 0.00075 0.00020 -0.00101
F11 -0.00070 0.01313 -0.00906
F12 0.00855 0.00178 0.00554
F13 0.00169 -0.00020 0.00033
F14 0.00145 0.00107 -0.00097
F15 0.00025 0.00148 0.00133
F16 -0.00024 -0.00058 0.00020
F17 -0.00050 0.00088 0.00155
F18 -0.00039 -0.00090 0.00016
F19 -0.00080 0.00024 -0.00164
F20 -0.00608 0.00171 0.00162
F21 0.00010 -0.00040 0.00017
F22 0.00077 0.00050 -0.00045
F23 0.00063 0.00192 0.00054
F24 0.00204 0.00211 0.00070
F25 -0.00022 -0.00018 0.00023
F26 -0.00022 0.00028 -0.00110
F27 0.00098 0.00157 -0.00046
F28 -0.00017 -0.00030 -0.00065
F29 -0.00014 0.00006 -0.00047
F30 0.00024 -0.00079 0.00087
F31 0.00074 0.00045 0.00068
F32 -0.00101 0.00222 0.00117
F33 0.00012 0.00005 0.00079
F34 -0.00029 -0.00053 0.00052
F35 0.00325 -0.00205 0.00217
F36 0.00029 0.01796 -0.01111
Mg1 -0.00016 0.00071 -0.00090
Mg2 -0.00381 0.01485 -0.00855
Mg3 -0.00082 0.00125 -0.00107
Mg4 0.00005 0.00074 0.00031
K1 0.00099 -0.00147 -0.00277
K2 -0.00083 -0.00036 -0.00027
K3 0.00052 0.00273 0.00184
K4 0.00064 -0.00170 0.00072
K5 0.00015 0.00024 0.00092
K6 0.00021 0.00006 -0.00030
K7 -0.00098 -0.00265 0.00091
K8 0.00034 -0.00007 0.00151
K9 -0.00152 0.00305 0.00098
K10 0.00017 0.00031 -0.00108
K11 0.00001 0.00028 0.00013
K12 0.00062 0.00264 0.00030
Zn1 -0.01525 0.01911 -0.01899
Zn2 -0.00068 0.00131 -0.00100
Zn3 -0.00080 -0.00095 -0.00167
Sn1 -0.00151 0.00192 0.00087
Sn2 0.00162 -0.00134 -0.00060
Sn3 0.00046 -0.00285 0.00185
Sn4 0.00005 -0.00397 -0.00368
Sn5 -0.00379 -0.00573 -0.00084

F3 moved by -0.00445 -0.01433 0.00000; energy -95576.107915
F1 0.00006 0.00022 0.00032
F2 0.00002 0.00059 -0.00119
F3 -0.02028 0.06113 -0.03956
F4 0.00106 0.00016 0.00158
F5 0.00082 0.00354 0.00049
F6 -0.00023 0.00035 -0.00020
F7 -0.00111 0.00401 0.00194
F8 0.00571 -0.00042 -0.00123
F9 0.00007 -0.00133 0.00160
F10 0.00041 0.00110 0.00000
F11 -0.00110 -0.01223 0.00760
F12 -0.00852 -0.00040 -0.00627
F13 0.00128 -0.00090 0.00134
F14 -0.00042 -0.00104 -0.00041
F15 -0.00015 -0.00141 -0.00003
F16 -0.00081 0.00090 -0.00163
F17 0.00037 -0.00054 -0.00070
F18 -0.00014 -0.00086 0.00099
F19 0.00049 -0.00068 -0.00059
F20 0.00759 -0.00199 -0.00196
F21 0.00016 0.00048 0.00101
F22 0.00050 -0.00075 0.00001
F23 0.00023 -0.00234 -0.00011
F24 -0.00113 -0.00293 -0.00115
F25 -0.00028 0.00017 -0.00008
F26 0.00072 -0.00277 -0.00063
F27 -0.00030 -0.00232 0.00036
F28 -0.00045 -0.00093 0.00017
F29 -0.00015 -0.00125 0.00068
F30 0.00027 -0.00123 0.00138
F31 -0.00002 -0.00074 -0.00111
F32 0.00064 -0.00243 0.00009
F33 -0.00011 -0.00015 -0.00050
F34 -0.00023 0.00008 -0.00105
F35 -0.00225 0.00438 -0.00388
F36 -0.00083 -0.01808 0.01108
Mg1 0.00024 -0.00232 -0.00032
Mg2 0.00357 -0.01557 0.00873
Mg3 -0.00075 0.00180 -0.00358
Mg4 0.00023 -0.00168 0.00131
K1 -0.00126 0.00134 0.00163
K2 -0.00087 0.00011 0.00003
K3 0.00247 -0.00319 -0.00001
K4 -0.00055 0.00170 -0.00006
K5 0.00020 0.00059 -0.00125
K6 0.00011 0.00075 0.00010
K7 -0.00032 0.00143 0.00076
K8 0.00074 0.00061 -0.00153
K9 0.00051 -0.00339 -0.00040
K10 0.00017 -0.00090 0.00020
K11 -0.00006 -0.00103 0.00086
K12 -0.00016 -0.00282 0.00106
Zn1 0.01194 -0.02005 0.02174
Zn2 -0.00058 0.00292 0.00040
Zn3 0.00006 0.00059 0.00268
Sn1 -0.00191 0.00337 -0.00179
Sn2 0.00147 0.00086 -0.00090
Sn3 -0.00114 0.00526 0.00177
Sn4 0.00130 0.00231 0.00133
Sn5 0.00266 0.00798 -0.00150

F3 moved by 0.00257 0.00397 0.01424; energy -95576.107326
F1 0.00058 -0.00034 0.00298
F2 -0.00068 0.00090 0.00041
F3 -0.08514 0.05399 -0.13908
F4 0.00248 -0.00260 0.00257
F5 -0.00259 0.00074 0.01758
F6 -0.00064 0.00072 0.00195
F7 -0.00433 0.00139 0.01677
F8 0.00225 -0.00256 -0.00661
F9 0.00010 -0.00145 0.00211
F10 -0.00032 0.00002 0.00102
F11 -0.00401 -0.01005 -0.00148
F12 0.01421 0.00888 0.00429
F13 0.00111 -0.00106 0.00184
F14 -0.00006 -0.00071 -0.00097
F15 0.00002 0.00094 0.00093
F16 -0.00141 0.00175 -0.00090
F17 -0.00019 0.00109 0.00052
F18 -0.00020 -0.00135 0.00232
F19 0.00052 -0.00079 -0.00127
F20 0.00494 -0.00415 -0.00847
F21 -0.00061 -0.00045 0.00204
F22 0.00057 -0.00032 0.00057
F23 0.00031 0.00057 -0.00042
F24 0.00013 -0.00004 -0.00125
F25 0.00018 0.00004 0.00285
F26 -0.00004 -0.00038 -0.00081
F27 -0.00003 0.00052 -0.00245
F28 0.00001 -0.00073 0.00067
F29 0.00011 -0.00157 -0.00006
F30 0.00008 -0.00125 0.00271
F31 0.00044 0.00126 0.00083
F32 0.00043 0.00023 -0.00112
F33 0.00017 0.00158 0.00195
F34 0.00004 0.00132 0.00157
F35 0.01314 0.00740 0.00213
F36 -0.00193 -0.01026 -0.00002
Mg1 0.00264 -0.00278 -0.00609
Mg2 0.02573 -0.01249 0.04524
Mg3 -0.00113 0.00310 -0.00451
Mg4 0.00285 -0.00276 -0.00454
K1 0.00112 -0.00420 0.00132
K2 -0.00068 -0.00037 -0.00129
K3 0.00185 0.00083 0.00470
K4 -0.00024 0.00059 0.00110
K5 0.00028 0.00178 -0.00184
K6 0.00029 -0.00002 -0.00122
K7 -0.00056 -0.00028 0.00141
K8 0.00092 0.00182 -0.00174
K9 0.00107 0.00120 0.00376
K10 -0.00068 -0.00110 -0.00308
K11 -0.00083 -0.00107 -0.00217
K12 0.00088 0.00075 0.00531
Zn1 0.03331 -0.02786 0.05575
Zn2 -0.00099 0.00108 -0.00287
Zn3 -0.00262 -0.00387 0.00387
Sn1 -0.00182 0.00377 -0.00279
Sn2 0.00107 -0.00073 -0.00387
Sn3 -0.00057 0.00147 0.00358
Sn4 -0.00251 -0.00503 0.00228
Sn5 0.00096 0.00295 0.00163

F3 moved by -0.00257 -0.00397 -0.01424; energy -95576.107299
F1 -0.00081 0.00067 -0.00256
F2 0.00052 -0.00132 -0.00092
F3 0.08619 -0.05249 0.14078
F4 -0.00164 0.00168 -0.00168
F5 0.00306 -0.00031 -0.01759
F6 0.00015 -0.00062 -0.00179
F7 0.00266 -0.00054 -0.01632
F8 -0.00218 0.00178 0.00563
F9 -0.00009 -0.00033 -0.00053
F10 0.00147 0.00127 -0.00203
F11 0.00214 0.01119 -0.00028
F12 -0.01437 -0.00765 -0.00500
F13 0.00187 -0.00004 -0.00017
F14 0.00109 0.00074 -0.00042
F15 0.00007 -0.00088 0.00038
F16 0.00037 -0.00145 -0.00051
F17 0.00006 -0.00075 0.00036
F18 -0.00033 -0.00041 -0.00116
F19 -0.00084 0.00034 -0.00097
F20 -0.00350 0.00388 0.00812
F21 0.00088 0.00054 -0.00085
F22 0.00070 0.00008 -0.00103
F23 0.00056 -0.00099 0.00085
F24 0.00077 -0.00079 0.00080
F25 -0.00068 -0.00004 -0.00274
F26 0.00053 -0.00210 -0.00093
F27 0.00068 -0.00128 0.00234
F28 -0.00063 -0.00050 -0.00114
F29 -0.00042 0.00039 0.00028
F30 0.00043 -0.00077 -0.00047
F31 0.00027 -0.00154 -0.00127
F32 -0.00079 -0.00045 0.00238
F33 -0.00017 -0.00171 -0.00165
F34 -0.00056 -0.00174 -0.00212
F35 -0.01192 -0.00491 -0.00383
F36 0.00142 0.00966 0.00042
Mg1 -0.00251 0.00115 0.00484
Mg2 -0.02860 0.01401 -0.04810
Mg3 -0.00044 -0.00007 -0.00015
Mg4 -0.00262 0.00186 0.00621
K1 -0.00140 0.00417 -0.00247
K2 -0.00103 0.00013 0.00104
K3 0.00119 -0.00124 -0.00290
K4 0.00034 -0.00059 -0.00044
K5 0.00007 -0.00098 0.00151
K6 0.00003 0.00081 0.00103
K7 -0.00074 -0.00096 0.00028
K8 0.00016 -0.00125 0.00174
K9 -0.00214 -0.00157 -0.00317
K10 0.00104 0.00052 0.00221
K11 0.00076 0.00032 0.00316
K12 -0.00041 -0.00094 -0.00396
Zn1 -0.03444 0.02398 -0.05070
Zn2 -0.00026 0.00314 0.00229
Zn3 0.00187 0.00347 -0.00281
Sn1 -0.00160 0.00152 0.00189
Sn2 0.00203 0.00027 0.00234
Sn3 -0.00011 0.00095 0.00005
Sn4 0.00388 0.00342 -0.00467
Sn5 -0.00205 -0.00064 -0.00398

F4 moved by 0.01500 0.00000 0.00001; energy -95576.107466
F1 -0.00014 0.00015 0.00023
F2 -0.00011 -0.00016 -0.00003
F3 0.00187 -0.00058 0.00287
F4 -0.11329 0.05198 -0.08941
F5 0.01393 -0.00972 -0.00097
F6 -0.00023 0.00078 0.00047
F7 -0.00085 0.00044 0.00034
F8 -0.00306 -0.00006 -0.00079
F9 -0.00318 -0.00190 0.00128
F10 0.00051 0.00061 -0.00039
F11 -0.00090 0.00032 -0.00063
F12 -0.00394 -0.00048 -0.00007
F13 0.00177 -0.00198 0.00287
F14 0.00047 0.00000 -0.00051
F15 0.00002 -0.00014 0.00051
F16 0.00029 0.00086 -0.00107
F17 0.00001 -0.00002 0.00029
F18 -0.00015 -0.00115 0.00048
F19 -0.00011 -0.00022 -0.00068
F20 0.00106 0.00007 -0.00045
F21 0.01278 0.00545 0.00793
F22 0.00057 -0.00021 -0.00062
F23 0.00035 -0.00012 0.00034
F24 0.00099 -0.00034 0.00014
F25 0.00064 -0.00011 -0.00071
F26 0.00023 -0.00123 -0.00065
F27 0.00137 -0.00057 -0.00063
F28 -0.00011 -0.00016 -0.00035
F29 0.01537 -0.01353 -0.00326
F30 -0.00319 -0.00079 0.00229
F31 0.00044 -0.00012 -0.00022
F32 0.00007 0.00018 -0.00006
F33 0.00005 -0.00093 -0.00039
F34 -0.00038 -0.00005 -0.00012
F35 0.00070 0.00129 -0.00101
F36 0.01306 0.00889 0.00958
Mg1 0.00029 -0.00100 -0.00097
Mg2 0.03559 -0.01771 0.03216
Mg3 0.03954 -0.01787 0.03050
Mg4 -0.00515 -0.00187 0.00329
K1 -0.00034 0.00099 -0.00086
K2 -0.00083 -0.00011 -0.00006
K3 0.00181 -0.00011 0.00068
K4 0.00297 -0.00021 0.00087
K5 -0.00222 -0.00112 0.00250
K6 -0.00008 0.00028 -0.00100
K7 -0.00065 -0.00056 0.00078
K8 0.00048 0.00033 -0.00006
K9 -0.00354 -0.00183 0.00284
K10 0.00347 -0.00057 0.00023
K11 -0.00012 -0.00035 0.00049
K12 0.00016 -0.00050 -0.00035
Zn1 -0.00263 -0.00030 0.00074
Zn2 0.00002 0.00192 -0.00022
Zn3 -0.00008 -0.00031 0.00069
Sn1 -0.00091 0.00345 -0.00162
Sn2 0.00124 0.00046 -0.00063
Sn3 -0.00032 0.00114 0.00145
Sn4 0.00140 -0.00072 -0.00080
Sn5 -0.00702 0.00013 0.00233

F4 moved by -0.01500 0.00000 -0.00001; energy -95576.107450
F1 -0.00010 0.00021 0.00018
F2 -0.00004 -0.00026 -0.00047
F3 -0.00103 0.00163 -0.00157
F4 0.11466 -0.05339 0.09054
F5 -0.01327 0.00987 0.00145
F6 -0.00025 -0.00069 -0.00032
F7 -0.00077 0.00044 -0.00028
F8 0.00301 -0.00064 -0.00031
F9 0.00320 -0.00001 0.00040
F10 0.00064 0.00069 -0.00062
F11 -0.00095 0.00080 -0.00105
F12 0.00405 0.00197 -0.00066
F13 0.00123 0.00089 -0.00122
F14 0.00056 0.00002 -0.00087
F15 0.00007 0.00020 0.00080
F16 -0.00132 -0.00057 -0.00035
F17 -0.00014 0.00036 0.00056
F18 -0.00038 -0.00062 0.00067
F19 -0.00019 -0.00023 -0.00155
F20 0.00048 -0.00043 0.00009
F21 -0.01273 -0.00548 -0.00697
F22 0.00069 -0.00004 0.00016
F23 0.00053 -0.00030 0.00010
F24 -0.00007 -0.00048 -0.00058
F25 -0.00117 0.00010 0.00083
F26 0.00027 -0.00127 -0.00108
F27 -0.00070 -0.00017 0.00054
F28 -0.00051 -0.00107 -0.00013
F29 -0.01597 0.01268 0.00351
F30 0.00370 -0.00123 0.00009
F31 0.00027 -0.00017 -0.00021
F32 -0.00045 -0.00039 0.00135
F33 -0.00005 0.00081 0.00069
F34 -0.00014 -0.00037 -0.00042
F35 0.00033 0.00113 -0.00071
F36 -0.01335 -0.00924 -0.00905
Mg1 -0.00020 -0.00063 -0.00027
Mg2 -0.03481 0.01603 -0.02987
Mg3 -0.04262 0.02247 -0.03775
Mg4 0.00541 0.00100 -0.00161
K1 0.00008 -0.00091 -0.00020
K2 -0.00087 -0.00013 -0.00018
K3 0.00127 -0.00029 0.00108
K4 -0.00288 0.00023 -0.00019
K5 0.00273 0.00197 -0.00288
K6 0.00039 0.00051 0.00081
K7 -0.00065 -0.00067 0.00089
K8 0.00060 0.00023 0.00005
K9 0.00224 0.00142 -0.00215
K10 -0.00311 -0.00002 -0.00111
K11 0.00007 -0.00041 0.00049
K12 0.00032 -0.00006 0.00143
Zn1 -0.00093 -0.00104 0.00188
Zn2 -0.00124 0.00230 -0.00038
Zn3 -0.00068 -0.00008 0.00032
Sn1 -0.00253 0.00185 0.00068
Sn2 0.00185 -0.00094 -0.00088
Sn3 -0.00036 0.00129 0.00216
Sn4 -0.00009 -0.00092 -0.00155
Sn5 0.00591 0.00208 -0.00473

F4 moved by 0.00445 0.01433 0.00000; energy -95576.107902
F1 -0.00066 0.00183 -0.00004
F2 -0.00002 -0.00037 -0.00002
F3 -0.00022 -0.00010 -0.00058
F4 0.01695 -0.06233 0.03139
F5 -0.00491 0.00035 0.00038
F6 0.00015 0.00090 0.00107
F7 -0.00077 0.00051 -0.00015
F8 -0.00058 -0.00362 -0.00111
F9 -0.00193 0.01135 -0.01136
F10 0.00074 0.00133 -0.00066
F11 -0.00092 0.00108 -0.00131
F12 0.00070 0.01720 -0.01045
F13 0.00086 -0.00116 -0.00014
F14 0.00083 0.00033 -0.00147
F15 0.00163 0.00266 0.00146
F16 -0.00030 0.00225 -0.00152
F17 -0.00080 0.00242 0.00086
F18 -0.00065 -0.00024 0.00052
F19 -0.00103 -0.00065 -0.00223
F20 0.00082 0.00045 -0.00083
F21 0.00733 -0.00108 0.00558
F22 0.00064 -0.00080 -0.00055
F23 0.00049 -0.00017 0.00091
F24 0.00053 0.00111 0.00050
F25 -0.00003 -0.00077 0.00131
F26 0.00016 -0.00160 -0.00093
F27 0.00079 -0.00127 0.00105
F28 0.00049 0.00038 -0.00042
F29 -0.00729 0.00043 0.00094
F30 -0.00043 -0.00470 0.00094
F31 0.00030 -0.00039 0.00017
F32 -0.00056 0.00052 0.00170
F33 0.00012 0.00209 0.00054
F34 -0.00040 -0.00058 0.00062
F35 0.00040 0.00075 -0.00114
F36 0.00895 0.00092 0.00649
Mg1 -0.00002 -0.00163 -0.00141
Mg2 -0.00603 0.01843 -0.01104
Mg3 -0.00826 0.02126 -0.01436
Mg4 -0.00084 -0.00222 -0.00095
K1 0.00043 -0.00171 -0.00007
K2 -0.00112 -0.00206 -0.00002
K3 0.00150 -0.00039 0.00200
K4 0.00120 -0.00082 -0.00167
K5 -0.00197 0.00296 0.00149
K6 0.00012 0.00114 -0.00081
K7 -0.00064 -0.00083 0.00067
K8 0.00050 -0.00014 0.00043
K9 -0.00240 0.00274 0.00192
K10 0.00090 0.00149 -0.00131
K11 0.00003 -0.00078 0.00023
K12 0.00024 0.00034 -0.00019
Zn1 -0.00180 -0.00094 0.00243
Zn2 -0.00066 0.00376 -0.00107
Zn3 -0.00053 0.00115 -0.00013
Sn1 -0.00020 0.00268 0.00449
Sn2 0.00225 -0.00420 -0.00073
Sn3 -0.00027 0.00037 0.00222
Sn4 -0.00240 -0.00770 -0.00053
Sn5 -0.00139 -0.00197 -0.00354

F4 moved by -0.00445 -0.01433 0.00000; energy -95576.107910
F1 0.00042 -0.00149 0.00044
F2 -0.00013 -0.00005 -0.00049
F3 0.00106 0.00117 0.00186
F4 -0.01610 0.06158 -0.03046
F5 0.00528 0.00014 0.00010
F6 -0.00065 -0.00080 -0.00091
F7 -0.00084 0.00037 0.00021
F8 0.00052 0.00293 0.00003
F9 0.00189 -0.01287 0.01267
F10 0.00041 -0.00004 -0.00035
F11 -0.00094 0.00004 -0.00037
F12 -0.00056 -0.01622 0.01007
F13 0.00212 0.00003 0.00183
F14 0.00020 -0.00031 0.00009
F15 -0.00154 -0.00259 -0.00016
F16 -0.00076 -0.00193 0.00009
F17 0.00067 -0.00208 0.00000
F18 0.00011 -0.00153 0.00064
F19 0.00072 0.00020 -0.00001
F20 0.00071 -0.00078 0.00047
F21 -0.00712 0.00121 -0.00444
F22 0.00063 0.00055 0.00010
F23 0.00038 -0.00026 -0.00047
F24 0.00036 -0.00193 -0.00095
F25 -0.00047 0.00077 -0.00117
F26 0.00034 -0.00091 -0.00080
F27 -0.00013 0.00052 -0.00116
F28 -0.00111 -0.00161 -0.00006
F29 0.00703 -0.00171 -0.00074
F30 0.00094 0.00267 0.00143
F31 0.00041 0.00010 -0.00060
F32 0.00020 -0.00075 -0.00044
F33 -0.00011 -0.00220 -0.00024
F34 -0.00012 0.00015 -0.00117
F35 0.00063 0.00167 -0.00059
F36 -0.00937 -0.00148 -0.00613
Mg1 0.00012 0.00000 0.00019
Mg2 0.00577 -0.01860 0.01101
Mg3 0.00665 -0.01852 0.00975
Mg4 0.00112 0.00127 0.00258
K1 -0.00070 0.00177 -0.00098
K2 -0.00059 0.00181 -0.00022
K3 0.00158 -0.00002 -0.00025
K4 -0.00110 0.00107 0.00246
K5 0.00238 -0.00209 -0.00187
K6 0.00020 -0.00034 0.00060
K7 -0.00066 -0.00039 0.00100
K8 0.00058 0.00069 -0.00044
K9 0.00123 -0.00316 -0.00123
K10 -0.00053 -0.00248 0.00018
K11 -0.00008 0.00002 0.00076
K12 0.00024 -0.00090 0.00129
Zn1 -0.00175 -0.00042 0.00020
Zn2 -0.00057 0.00045 0.00046
Zn3 -0.00021 -0.00153 0.00116
Sn1 -0.00321 0.00264 -0.00538
Sn2 0.00084 0.00374 -0.00079
Sn3 -0.00041 0.00207 0.00139
Sn4 0.00377 0.00610 -0.00181
Sn5 0.00027 0.00429 0.00121

F4 moved by 0.00257 0.00397 0.01424; energy -95576.107290
F1 -0.00044 0.00118 0.00022
F2 0.00043 -0.00023 0.00241
F3 0.00238 -0.00149 0.00275
F4 -0.09058 0.04436 -0.14026
F5 0.00123 -0.00123 -0.00498
F6 0.00010 0.00132 0.00098
F7 -0.00106 0.00055 0.00149
F8 -0.00346 -0.00011 0.01656
F9 -0.00042 -0.00753 0.00102
F10 0.00036 0.00021 0.00037
F11 -0.00097 -0.00002 -0.00020
F12 -0.00128 -0.00714 -0.00123
F13 0.00208 -0.00289 0.00270
F14 0.00074 0.00003 0.00071
F15 -0.00012 0.00071 -0.00019
F16 -0.00080 0.00115 -0.00291
F17 0.00057 0.00066 -0.00133
F18 0.00080 -0.00211 -0.00018
F19 0.00025 0.00013 0.00114
F20 0.00099 -0.00092 -0.00041
F21 0.01155 0.00378 0.00347
F22 -0.00008 -0.00072 0.00113
F23 0.00075 0.00149 0.00185
F24 0.00050 0.00062 0.00019
F25 -0.00073 0.00090 0.00091
F26 0.00105 -0.00185 0.00192
F27 -0.00029 0.00088 0.00005
F28 -0.00069 -0.00119 -0.00079
F29 -0.00011 -0.00215 -0.00521
F30 -0.00145 -0.00263 0.02030
F31 -0.00041 0.00069 0.00192
F32 -0.00049 0.00084 0.00113
F33 -0.00017 0.00093 -0.00042
F34 0.00005 0.00124 0.00158
F35 -0.00022 0.00051 0.00033
F36 0.01420 0.00752 0.00512
Mg1 -0.00027 -0.00175 -0.00311
Mg2 0.03245 -0.01794 0.05150
Mg3 0.03199 -0.01515 0.04480
Mg4 -0.00169 -0.00368 0.00319
K1 -0.00034 0.00033 0.00027
K2 -0.00081 -0.00009 0.00056
K3 0.00162 0.00114 -0.00063
K4 0.00126 -0.00282 0.00257
K5 0.00167 0.00214 0.00249
K6 -0.00050 -0.00010 -0.00250
K7 -0.00047 -0.00086 -0.00040
K8 0.00059 0.00081 -0.00088
K9 0.00079 0.00140 0.00371
K10 0.00113 -0.00126 0.00312
K11 0.00011 -0.00077 -0.00069
K12 -0.00050 -0.00098 -0.00192
Zn1 -0.00201 0.00065 -0.00055
Zn2 0.00201 0.00035 -0.00614
Zn3 0.00250 -0.00248 -0.00522
Sn1 -0.00272 0.00684 -0.00471
Sn2 0.00136 -0.00052 0.00127
Sn3 -0.00077 0.00036 -0.00160
Sn4 0.00172 0.00007 0.00149
Sn5 -0.00336 -0.00322 0.00076

F4 moved by -0.00257 -0.00397 -0.01424; energy -95576.107280
F1 0.00020 -0.00085 0.00020
F2 -0.00058 -0.00020 -0.00289
F3 -0.00152 0.00254 -0.00147
F4 0.09130 -0.04517 0.14076
F5 -0.00095 0.00172 0.00547
F6 -0.00060 -0.00122 -0.00081
F7 -0.00055 0.00032 -0.00144
F8 0.00332 -0.00061 -0.01711
F9 0.00045 0.00568 0.00068
F10 0.00079 0.00108 -0.00137
F11 -0.00089 0.00114 -0.00149
F12 0.00139 0.00856 0.00048
F13 0.00089 0.00180 -0.00102
F14 0.00029 -0.00001 -0.00209
F15 0.00022 -0.00063 0.00149
F16 -0.00025 -0.00083 0.00150
F17 -0.00070 -0.00033 0.00219
F18 -0.00135 0.00035 0.00135
F19 -0.00056 -0.00058 -0.00338
F20 0.00055 0.00057 0.00003
F21 -0.01148 -0.00374 -0.00230
F22 0.00136 0.00049 -0.00158
F23 0.00013 -0.00189 -0.00141
F24 0.00039 -0.00145 -0.00065
F25 0.00024 -0.00091 -0.00076
F26 -0.00056 -0.00064 -0.00368
F27 0.00093 -0.00161 -0.00018
F28 0.00007 -0.00005 0.00031
F29 -0.00003 0.00085 0.00539
F30 0.00199 0.00067 -0.01858
F31 0.00112 -0.00098 -0.00235
F32 0.00013 -0.00105 0.00011
F33 0.00018 -0.00104 0.00074
F34 -0.00057 -0.00168 -0.00213
F35 0.00123 0.00190 -0.00206
F36 -0.01443 -0.00794 -0.00477
Mg1 0.00036 0.00014 0.00187
Mg2 -0.03017 0.01538 -0.04878
Mg3 -0.03607 0.02023 -0.05163
Mg4 0.00198 0.00275 -0.00160
K1 0.00007 -0.00027 -0.00132
K2 -0.00089 -0.00015 -0.00081
K3 0.00145 -0.00153 0.00239
K4 -0.00115 0.00298 -0.00178
K5 -0.00129 -0.00131 -0.00287
K6 0.00083 0.00089 0.00230
K7 -0.00082 -0.00037 0.00208
K8 0.00050 -0.00026 0.00086
K9 -0.00191 -0.00178 -0.00303
K10 -0.00077 0.00036 -0.00422
K11 -0.00017 0.00002 0.00167
K12 0.00097 0.00041 0.00301
Zn1 -0.00155 -0.00199 0.00319
Zn2 -0.00330 0.00389 0.00557
Zn3 -0.00319 0.00206 0.00620
Sn1 -0.00070 -0.00159 0.00376
Sn2 0.00173 0.00006 -0.00280
Sn3 0.00008 0.00206 0.00523
Sn4 -0.00040 -0.00172 -0.00382
Sn5 0.00223 0.00549 -0.00305

F5 moved by 0.01500 0.00000 0.00001; energy -95576.107687
F1 -0.00014 0.00051 0.00031
F2 -0.00002 -0.00027 -0.00067
F3 -0.00275 0.00086 -0.00191
F4 0.01391 -0.00990 0.00180
F5 -0.08373 0.02235 0.03757
F6 0.00143 -0.00098 -0.00151
F7 -0.00084 0.00043 -0.00023
F8 0.00190 -0.00109 -0.00205
F9 0.00021 -0.00160 0.00149
F10 0.00064 0.00049 -0.00075
F11 -0.00110 0.00073 -0.00099
F12 0.01360 0.00844 -0.00803
F13 0.00201 0.00019 0.00040
F14 0.00051 0.00004 -0.00072
F15 0.00068 -0.00051 0.00156
F16 0.01285 -0.01075 0.00371
F17 0.00091 0.00048 0.00018
F18 -0.00026 -0.00089 0.00058
F19 -0.00007 -0.00020 -0.00133
F20 0.00110 -0.00075 0.00081
F21 0.01345 0.00603 -0.00716
F22 0.00048 0.00005 -0.00036
F23 0.00051 -0.00032 0.00000
F24 0.00039 -0.00048 -0.00033
F25 -0.00370 0.00034 -0.00151
F26 0.00024 -0.00122 -0.00095
F27 0.00025 0.00018 0.00018
F28 -0.00040 -0.00063 -0.00026
F29 0.00081 0.00054 0.00050
F30 0.00112 -0.00133 0.00204
F31 0.00031 -0.00017 -0.00042
F32 -0.00025 -0.00017 0.00068
F33 -0.00365 -0.00183 -0.00041
F34 -0.00028 -0.00031 0.00006
F35 0.00048 0.00120 -0.00061
F36 -0.00360 -0.00295 -0.00078
Mg1 -0.00065 -0.00067 -0.00024
Mg2 0.01887 -0.00375 -0.00522
Mg3 -0.00653 0.00024 -0.00485
Mg4 0.02145 -0.00516 -0.00881
K1 0.00290 -0.00047 -0.00096
K2 -0.00104 0.00064 0.00011
K3 0.00119 -0.00034 0.00159
K4 -0.00031 0.00089 0.00063
K5 0.00323 0.00001 -0.00066
K6 -0.00010 0.00028 0.00089
K7 -0.00065 -0.00067 0.00094
K8 0.00055 0.00020 0.00011
K9 0.00082 -0.00079 -0.00031
K10 -0.00037 -0.00132 -0.00222
K11 0.00025 -0.00023 0.00074
K12 0.00046 -0.00011 0.00085
Zn1 -0.00063 -0.00101 0.00130
Zn2 0.00022 0.00199 -0.00035
Zn3 -0.00109 -0.00008 0.00083
Sn1 -0.00223 0.00268 -0.00052
Sn2 0.00221 -0.00033 -0.00084
Sn3 -0.00035 0.00130 0.00204
Sn4 -0.00590 -0.00083 -0.00486
Sn5 0.00068 0.00104 -0.00146

F5 moved by -0.01500 0.00000 -0.00001; energy -95576.107680
F1 -0.00009 -0.00017 0.00010
F2 -0.00013 -0.00016 0.00018
F3 0.00362 0.00020 0.00306
F4 -0.01329 0.00922 -0.00091
F5 0.08418 -0.02202 -0.03718
F6 -0.00194 0.00107 0.00166
F7 -0.00078 0.00045 0.00028
F8 -0.00196 0.00041 0.00110
F9 -0.00019 -0.00017 0.00009
F10 0.00051 0.00081 -0.00025
F11 -0.00075 0.00040 -0.00070
F12 -0.01372 -0.00726 0.00758
F13 0.00096 -0.00129 0.00126
F14 0.00052 -0.00002 -0.00066
F15 -0.00062 0.00056 -0.00026
F16 -0.01367 0.01081 -0.00508
F17 -0.00101 -0.00016 0.00066
F18 -0.00028 -0.00087 0.00058
F19 -0.00025 -0.00025 -0.00090
F20 0.00042 0.00041 -0.00117
F21 -0.01296 -0.00583 0.00812
F22 0.00079 -0.00030 -0.00009
F23 0.00037 -0.00010 0.00044
F24 0.00051 -0.00034 -0.00012
F25 0.00319 -0.00036 0.00178
F26 0.00026 -0.00128 -0.00078
F27 0.00039 -0.00092 -0.00029
F28 -0.00022 -0.00060 -0.00021
F29 -0.00113 -0.00170 -0.00028
F30 -0.00058 -0.00069 0.00018
F31 0.00040 -0.00012 0.00000
F32 -0.00012 -0.00005 0.00059
F33 0.00365 0.00185 0.00079
F34 -0.00023 -0.00012 -0.00061
F35 0.00054 0.00121 -0.00111
F36 0.00311 0.00232 0.00100
Mg1 0.00074 -0.00095 -0.00099
Mg2 -0.02032 0.00413 0.00668
Mg3 0.00497 0.00275 0.00023
Mg4 -0.02016 0.00342 0.00900
K1 -0.00316 0.00051 -0.00008
K2 -0.00066 -0.00088 -0.00034
K3 0.00187 -0.00006 0.00016
K4 0.00040 -0.00090 0.00003
K5 -0.00289 0.00084 0.00032
K6 0.00043 0.00052 -0.00108
K7 -0.00064 -0.00055 0.00074
K8 0.00053 0.00036 -0.00012
K9 -0.00152 0.00053 0.00116
K10 0.00042 0.00065 0.00119
K11 -0.00030 -0.00053 0.00023
K12 0.00001 -0.00045 0.00026
Zn1 -0.00290 -0.00035 0.00135
Zn2 -0.00150 0.00225 -0.00026
Zn3 0.00038 -0.00033 0.00016
Sn1 -0.00119 0.00260 -0.00039
Sn2 0.00086 -0.00015 -0.00068
Sn3 -0.00034 0.00114 0.00157
Sn4 0.00726 -0.00072 0.00249
Sn5 -0.00175 0.00125 -0.00088

F5 moved by 0.00445 0.01433 0.00000; energy -95576.107940
F1 0.00009 0.00092 0.00062
F2 0.00000 -0.00051 0.00030
F3 -0.00016 -0.00282 0.00126
F4 -0.00487 -0.00033 0.00022
F5 -0.00352 -0.05124 -0.01558
F6 -0.00061 -0.00065 0.00112
F7 -0.00083 0.00026 0.00032
F8 -0.00028 -0.00083 0.00075
F9 -0.00045 0.00050 -0.00005
F10 0.00060 0.00097 -0.00018
F11 -0.00103 0.00037 -0.00172
F12 0.00811 0.00093 -0.00537
F13 0.00215 0.00046 -0.00008
F14 0.00062 0.00020 -0.00110
F15 -0.00036 0.00164 0.00062
F16 -0.00626 0.00130 -0.00204
F17 -0.00003 0.00168 0.00034
F18 -0.00074 -0.00002 0.00104
F19 -0.00025 -0.00026 -0.00175
F20 0.00065 -0.00110 -0.00113
F21 0.00757 -0.00097 -0.00443
F22 0.00050 -0.00028 -0.00112
F23 0.00070 0.00054 0.00045
F24 0.00198 0.00197 0.00033
F25 -0.00090 -0.00338 0.00032
F26 -0.00003 -0.00093 -0.00123
F27 0.00070 0.00046 0.00060
F28 0.00125 0.00156 0.00015
F29 -0.00020 0.00178 0.00070
F30 0.00041 -0.00148 -0.00004
F31 0.00032 -0.00029 0.00007
F32 -0.00057 0.00085 0.00130
F33 -0.00012 0.01332 0.00940
F34 -0.00040 -0.00084 0.00032
F35 0.00030 0.00048 -0.00031
F36 -0.00049 0.01291 0.00786
Mg1 -0.00003 -0.00063 -0.00181
Mg2 0.00183 0.01617 0.00133
Mg3 -0.00173 -0.00037 -0.00037
Mg4 0.00176 0.01711 0.00388
K1 0.00062 -0.00091 0.00171
K2 -0.00021 -0.00160 -0.00058
K3 0.00143 0.00032 0.00124
K4 0.00057 -0.00174 0.00003
K5 0.00081 -0.00098 0.00254
K6 0.00003 0.00088 0.00045
K7 -0.00072 -0.00113 0.00106
K8 0.00049 -0.00024 0.00022
K9 -0.00016 0.00364 0.00002
K10 -0.00071 0.00322 -0.00134
K11 0.00002 -0.00020 -0.00072
K12 0.00029 -0.00017 -0.00061
Zn1 -0.00169 0.00073 0.00159
Zn2 -0.00042 0.00328 0.00007
Zn3 -0.00047 -0.00012 -0.00093
Sn1 -0.00145 0.00110 0.00080
Sn2 -0.00099 -0.00594 -0.00195
Sn3 -0.00006 -0.00008 0.00241
Sn4 0.00014 -0.00383 0.00123
Sn5 -0.00320 -0.00567 -0.00265

F5 moved by -0.00445 -0.01433 0.00000; energy -95576.107932
F1 -0.00034 -0.00056 -0.00022
F2 -0.00015 0.00009 -0.00079
F3 0.00100 0.00388 -0.00009
F4 0.00577 -0.00068 0.00068
F5 0.00388 0.05177 0.01606
F6 0.00011 0.00077 -0.00094
F7 -0.00079 0.00062 -0.00027
F8 0.00022 0.00013 -0.00173
F9 0.00046 -0.00229 0.00163
F10 0.00056 0.00033 -0.00083
F11 -0.00083 0.00076 0.00004
F12 -0.00806 0.00045 0.00476
F13 0.00083 -0.00158 0.00176
F14 0.00041 -0.00017 -0.00028
F15 0.00046 -0.00157 0.00068
F16 0.00519 -0.00091 0.00060
F17 -0.00011 -0.00134 0.00052
F18 0.00021 -0.00175 0.00011
F19 -0.00006 -0.00019 -0.00049
F20 0.00087 0.00077 0.00077
F21 -0.00725 0.00100 0.00557
F22 0.00077 0.00002 0.00067
F23 0.00017 -0.00096 -0.00001
F24 -0.00107 -0.00280 -0.00077
F25 0.00040 0.00337 -0.00007
F26 0.00053 -0.00157 -0.00050
F27 -0.00004 -0.00121 -0.00069
F28 -0.00187 -0.00279 -0.00063
F29 -0.00008 -0.00296 -0.00049
F30 0.00011 -0.00056 0.00229
F31 0.00038 0.00000 -0.00050
F32 0.00019 -0.00107 -0.00002
F33 0.00017 -0.01368 -0.00933
F34 -0.00011 0.00041 -0.00087
F35 0.00072 0.00194 -0.00142
F36 -0.00006 -0.01321 -0.00739
Mg1 0.00013 -0.00101 0.00058
Mg2 -0.00220 -0.01664 -0.00123
Mg3 0.00015 0.00345 -0.00429
Mg4 -0.00139 -0.01801 -0.00232
K1 -0.00090 0.00070 -0.00263
K2 -0.00150 0.00136 0.00034
K3 0.00165 -0.00072 0.00052
K4 -0.00048 0.00174 0.00063
K5 -0.00046 0.00201 -0.00298
K6 0.00029 -0.00007 -0.00066
K7 -0.00058 -0.00010 0.00061
K8 0.00059 0.00079 -0.00023
K9 -0.00079 -0.00396 0.00072
K10 0.00094 -0.00386 0.00038
K11 -0.00008 -0.00056 0.00171
K12 0.00018 -0.00038 0.00170
Zn1 -0.00185 -0.00210 0.00106
Zn2 -0.00084 0.00097 -0.00068
Zn3 -0.00025 -0.00028 0.00192
Sn1 -0.00197 0.00420 -0.00171
Sn2 0.00410 0.00548 0.00045
Sn3 -0.00062 0.00251 0.00121
Sn4 0.00121 0.00216 -0.00356
Sn5 0.00208 0.00793 0.00028

F5 moved by 0.00257 0.00397 0.01424; energy -95576.107643
F1 -0.00012 0.00145 0.00042
F2 0.00005 0.00003 0.00175
F3 0.00022 -0.00066 0.01845
F4 -0.00091 -0.00083 -0.00465
F5 0.02708 -0.03877 -0.08852
F6 -0.00168 0.00151 0.00199
F7 -0.00131 0.00097 0.00274
F8 -0.00144 0.00108 0.00153
F9 0.00009 -0.00091 0.00008
F10 0.00035 0.00101 0.00064
F11 -0.00117 -0.00094 0.00031
F12 -0.00538 -0.00379 -0.00150
F13 0.00112 -0.00127 0.00106
F14 0.00053 -0.00024 0.00010
F15 -0.00048 -0.00012 -0.00050
F16 -0.00201 0.00034 -0.00595
F17 0.00084 0.00064 -0.00183
F18 -0.00006 -0.00077 0.00053
F19 -0.00002 -0.00017 0.00025
F20 0.00232 -0.00214 -0.00028
F21 -0.00549 -0.00372 -0.00057
F22 0.00049 -0.00163 0.00106
F23 0.00034 0.00022 0.00114
F24 0.00095 -0.00017 0.00001
F25 0.00061 -0.00154 0.01698
F26 0.00086 -0.00189 0.00081
F27 0.00049 0.00096 0.00035
F28 0.00026 -0.00048 -0.00016
F29 0.00033 -0.00030 -0.00168
F30 0.00105 -0.00275 0.00154
F31 -0.00025 0.00052 0.00256
F32 -0.00025 0.00047 0.00081
F33 0.00052 0.01497 0.00497
F34 0.00053 0.00047 0.00160
F35 0.00136 0.00187 0.00086
F36 0.00003 0.01391 0.00378
Mg1 0.00043 -0.00231 -0.00388
Mg2 -0.00438 0.00762 0.02264
Mg3 -0.00037 0.00363 0.00083
Mg4 -0.00482 0.00825 0.02539
K1 -0.00020 0.00227 0.00285
K2 -0.00030 -0.00126 0.00044
K3 0.00217 0.00047 -0.00078
K4 0.00048 -0.00105 0.00094
K5 0.00020 0.00326 0.00268
K6 0.00094 0.00101 -0.00195
K7 -0.00057 -0.00038 -0.00019
K8 0.00064 0.00062 -0.00106
K9 -0.00042 0.00061 0.00441
K10 -0.00145 -0.00015 0.00253
K11 -0.00010 -0.00172 -0.00205
K12 0.00017 -0.00165 -0.00188
Zn1 -0.00414 0.00186 -0.00417
Zn2 -0.00329 0.00443 -0.00577
Zn3 0.00004 -0.00183 -0.00301
Sn1 -0.00186 0.00348 -0.00188
Sn2 -0.00078 -0.00407 0.00032
Sn3 -0.00042 0.00145 -0.00038
Sn4 0.00124 0.00149 0.00295
Sn5 -0.00305 -0.00333 -0.00004

F5 moved by -0.00257 -0.00397 -0.01424; energy -95576.107632
F1 -0.00012 -0.00111 0.00000
F2 -0.00020 -0.00045 -0.00225
F3 0.00058 0.00170 -0.01671
F4 0.00190 -0.00020 0.00554
F5 -0.02694 0.03936 0.08926
F6 0.00120 -0.00141 -0.00182
F7 -0.00031 -0.00010 -0.00266
F8 0.00136 -0.00177 -0.00251
F9 -0.00007 -0.00089 0.00151
F10 0.00080 0.00028 -0.00164
F11 -0.00069 0.00204 -0.00199
F12 0.00555 0.00514 0.00075
F13 0.00185 0.00016 0.00062
F14 0.00050 0.00027 -0.00149
F15 0.00056 0.00020 0.00181
F16 0.00084 0.00007 0.00450
F17 -0.00098 -0.00029 0.00269
F18 -0.00047 -0.00100 0.00063
F19 -0.00029 -0.00028 -0.00249
F20 -0.00077 0.00178 -0.00011
F21 0.00570 0.00379 0.00184
F22 0.00079 0.00141 -0.00151
F23 0.00054 -0.00062 -0.00071
F24 -0.00004 -0.00065 -0.00046
F25 -0.00109 0.00157 -0.01728
F26 -0.00036 -0.00060 -0.00255
F27 0.00016 -0.00170 -0.00047
F28 -0.00088 -0.00076 -0.00032
F29 -0.00062 -0.00089 0.00188
F30 -0.00055 0.00074 0.00073
F31 0.00096 -0.00081 -0.00300
F32 -0.00012 -0.00068 0.00045
F33 -0.00050 -0.01532 -0.00471
F34 -0.00106 -0.00090 -0.00214
F35 -0.00032 0.00055 -0.00258
F36 -0.00056 -0.01422 -0.00347
Mg1 -0.00033 0.00069 0.00264
Mg2 0.00266 -0.00725 -0.02123
Mg3 -0.00120 -0.00055 -0.00551
Mg4 0.00672 -0.01019 -0.02540
K1 -0.00007 -0.00224 -0.00387
K2 -0.00141 0.00102 -0.00069
K3 0.00091 -0.00085 0.00254
K4 -0.00038 0.00105 -0.00027
K5 0.00015 -0.00240 -0.00305
K6 -0.00063 -0.00023 0.00175
K7 -0.00073 -0.00085 0.00188
K8 0.00045 -0.00006 0.00104
K9 -0.00040 -0.00088 -0.00358
K10 0.00160 -0.00052 -0.00358
K11 0.00005 0.00098 0.00304
K12 0.00030 0.00107 0.00298
Zn1 0.00055 -0.00316 0.00678
Zn2 0.00208 -0.00023 0.00521
Zn3 -0.00077 0.00142 0.00402
Sn1 -0.00155 0.00181 0.00095
Sn2 0.00389 0.00362 -0.00185
Sn3 -0.00026 0.00098 0.00401
Sn4 0.00010 -0.00316 -0.00524
Sn5 0.00193 0.00559 -0.00229

F6 moved by 0.01500 0.00000 0.00001; energy -95576.107738
F1 0.01134 -0.00906 0.00264
F2 -0.00313 0.00019 -0.00145
F3 0.00048 0.00049 0.00023
F4 0.00044 -0.00005 0.00070
F5 0.00189 -0.00069 -0.00132
F6 -0.07640 0.01759 0.03494
F7 0.00067 -0.00051 -0.00152
F8 -0.00009 -0.00036 -0.00067
F9 0.00007 -0.00077 0.00092
F10 -0.00316 -0.00045 -0.00093
F11 -0.00094 0.00035 -0.00108
F12 0.00007 0.00057 0.00009
F13 0.00121 -0.00068 0.00102
F14 0.00050 -0.00001 -0.00072
F15 -0.00028 0.00016 0.00031
F16 -0.00320 0.00079 -0.00267
F17 0.00052 -0.00081 0.00205
F18 0.00043 -0.00073 0.00046
F19 -0.00019 -0.00024 -0.00106
F20 0.00066 -0.00007 -0.00037
F21 -0.00358 -0.00185 -0.00012
F22 0.00066 -0.00101 0.00034
F23 0.00033 -0.00004 0.00016
F24 0.00045 -0.00035 -0.00026
F25 0.01288 -0.00924 0.00230
F26 0.00000 -0.00046 -0.00138
F27 0.00031 -0.00036 -0.00014
F28 0.00018 -0.00104 0.00052
F29 -0.00017 -0.00079 -0.00006
F30 0.00099 0.00002 0.00125
F31 0.00127 -0.00039 0.00027
F32 -0.00009 -0.00007 0.00041
F33 0.01365 0.00681 -0.00758
F34 0.01241 0.00658 -0.00782
F35 0.00058 0.00124 -0.00044
F36 -0.00018 -0.00038 -0.00007
Mg1 0.01862 -0.00455 -0.00762
Mg2 -0.00087 -0.00014 0.00031
Mg3 0.00011 0.00133 -0.00262
Mg4 0.01818 -0.00307 -0.00397
K1 -0.00044 -0.00012 0.00028
K2 0.00243 -0.00041 -0.00081
K3 0.00176 -0.00009 0.00109
K4 0.00005 -0.00007 0.00042
K5 -0.00016 0.00127 0.00007
K6 0.00344 0.00024 -0.00086
K7 -0.00068 -0.00056 0.00081
K8 0.00046 0.00103 0.00015
K9 -0.00028 -0.00004 0.00064
K10 0.00054 -0.00078 -0.00139
K11 -0.00127 -0.00143 -0.00151
K12 0.00000 -0.00040 0.00144
Zn1 -0.00238 -0.00054 0.00190
Zn2 -0.00624 0.00041 -0.00282
Zn3 0.00033 -0.00031 0.00049
Sn1 -0.00136 0.00236 -0.00078
Sn2 -0.00402 0.00052 -0.00434
Sn3 -0.00020 0.00096 0.00211
Sn4 0.00205 -0.00122 -0.00144
Sn5 -0.00064 0.00123 -0.00091

F6 moved by -0.01500 0.00000 -0.00001; energy -95576.107745
F1 -0.01139 0.00920 -0.00222
F2 0.00298 -0.00062 0.00108
F3 0.00037 0.00057 0.00106
F4 0.00041 -0.00089 0.00020
F5 -0.00148 0.00112 0.00182
F6 0.07609 -0.01766 -0.03495
F7 -0.00231 0.00137 0.00156
F8 0.00001 -0.00033 -0.00029
F9 -0.00005 -0.00101 0.00066
F10 0.00431 0.00187 0.00001
F11 -0.00092 0.00077 -0.00060
F12 0.00003 0.00075 -0.00074
F13 0.00177 -0.00043 0.00065
F14 0.00054 0.00003 -0.00066
F15 0.00037 -0.00009 0.00098
F16 0.00215 -0.00046 0.00115
F17 -0.00067 0.00115 -0.00118
F18 -0.00095 -0.00106 0.00070
F19 -0.00012 -0.00021 -0.00117
F20 0.00088 -0.00028 -0.00001
F21 0.00386 0.00179 0.00123
F22 0.00063 0.00078 -0.00079
F23 0.00055 -0.00039 0.00028
F24 0.00045 -0.00048 -0.00019
F25 -0.01360 0.00947 -0.00218
F26 0.00049 -0.00203 -0.00036
F27 0.00034 -0.00038 0.00003
F28 -0.00082 -0.00020 -0.00100
F29 -0.00013 -0.00040 0.00027
F30 -0.00049 -0.00202 0.00100
F31 -0.00054 0.00010 -0.00072
F32 -0.00028 -0.00015 0.00085
F33 -0.01388 -0.00707 0.00809
F34 -0.01273 -0.00689 0.00707
F35 0.00045 0.00118 -0.00129
F36 -0.00033 -0.00013 0.00035
Mg1 -0.01770 0.00225 0.00513
Mg2 0.00058 -0.00033 -0.00029
Mg3 -0.00165 0.00173 -0.00203
Mg4 -0.01896 0.00290 0.00697
K1 0.00016 0.00019 -0.00134
K2 -0.00414 0.00016 0.00058
K3 0.00132 -0.00031 0.00065
K4 0.00004 0.00007 0.00024
K5 0.00050 -0.00046 -0.00040
K6 -0.00312 0.00058 0.00065
K7 -0.00063 -0.00067 0.00087
K8 0.00063 -0.00047 -0.00016
K9 -0.00082 -0.00033 0.00000
K10 0.00020 0.00030 0.00069
K11 0.00094 0.00061 0.00237
K12 0.00049 -0.00016 -0.00034
Zn1 -0.00118 -0.00080 0.00074
Zn2 0.00499 0.00375 0.00226
Zn3 -0.00108 -0.00009 0.00050
Sn1 -0.00206 0.00292 -0.00013
Sn2 0.00713 -0.00092 0.00279
Sn3 -0.00047 0.00146 0.00151
Sn4 -0.00068 -0.00042 -0.00088
Sn5 -0.00047 0.00105 -0.00144

F6 moved by 0.00445 0.01433 0.00000; energy -95576.107870
F1 -0.00477 0.00086 -0.00042
F2 -0.00061 -0.00342 -0.00028
F3 0.00052 0.00019 0.00127
F4 0.00114 0.00028 0.00150
F5 -0.00028 -0.00048 0.00153
F6 -0.00600 -0.05997 -0.01368
F7 -0.00141 -0.00015 0.00117
F8 -0.00007 -0.00049 -0.00013
F9 0.00051 0.00132 0.00076
F10 -0.00046 0.01215 0.00945
F11 -0.00106 0.00082 -0.00057
F12 -0.00015 -0.00021 0.00047
F13 0.00257 0.00200 0.00005
F14 0.00087 0.00079 -0.00044
F15 -0.00042 -0.00041 -0.00108
F16 -0.00077 -0.00275 -0.00022
F17 -0.00032 -0.00087 -0.00123
F18 -0.00067 0.00114 0.00071
F19 0.00043 0.00081 -0.00097
F20 0.00088 -0.00038 -0.00003
F21 -0.00075 0.01306 0.01009
F22 0.00007 0.00152 -0.00068
F23 0.00061 0.00002 -0.00061
F24 0.00054 -0.00017 -0.00053
F25 -0.00544 0.00020 -0.00051
F26 0.00016 0.00025 -0.00213
F27 0.00008 -0.00003 -0.00035
F28 -0.00089 0.00109 -0.00024
F29 -0.00056 0.00134 0.00113
F30 0.00122 0.00184 0.00053
F31 0.00071 -0.00100 -0.00146
F32 -0.00011 -0.00002 0.00010
F33 0.00782 -0.00077 -0.00470
F34 0.00666 -0.00084 -0.00525
F35 0.00035 0.00047 -0.00019
F36 0.00006 0.00059 0.00036
Mg1 0.00240 0.01682 0.00198
Mg2 -0.00029 -0.00014 -0.00149
Mg3 -0.00305 -0.00399 -0.00323
Mg4 0.00278 0.01643 0.00208
K1 -0.00025 0.00059 -0.00009
K2 0.00042 0.00342 0.00037
K3 0.00157 -0.00002 -0.00046
K4 -0.00003 -0.00070 0.00061
K5 0.00084 -0.00163 -0.00044
K6 0.00082 0.00079 0.00165
K7 -0.00053 -0.00124 0.00136
K8 0.00131 -0.00149 -0.00050
K9 -0.00048 -0.00004 -0.00113
K10 0.00004 0.00371 -0.00097
K11 -0.00126 0.00323 -0.00047
K12 0.00017 0.00022 0.00111
Zn1 -0.00165 -0.00061 0.00023
Zn2 -0.00137 0.00006 0.00194
Zn3 -0.00031 0.00102 0.00092
Sn1 -0.00294 -0.00272 -0.00020
Sn2 0.00127 -0.00271 0.00090
Sn3 -0.00058 -0.00043 0.00282
Sn4 0.00093 0.00108 0.00005
Sn5 -0.00028 -0.00041 -0.00085

F6 moved by -0.00445 -0.01433 0.00000; energy -95576.107869
F1 0.00451 -0.00045 0.00081
F2 0.00047 0.00299 -0.00010
F3 0.00033 0.00087 0.00002
F4 -0.00027 -0.00123 -0.00060
F5 0.00069 0.00087 -0.00106
F6 0.00554 0.06035 0.01371
F7 -0.00021 0.00103 -0.00110
F8 -0.00001 -0.00020 -0.00083
F9 -0.00050 -0.00312 0.00082
F10 0.00166 -0.01108 -0.01069
F11 -0.00080 0.00030 -0.00111
F12 0.00025 0.00153 -0.00113
F13 0.00040 -0.00309 0.00162
F14 0.00016 -0.00076 -0.00095
F15 0.00051 0.00049 0.00240
F16 -0.00029 0.00308 -0.00130
F17 0.00019 0.00122 0.00208
F18 0.00012 -0.00289 0.00045
F19 -0.00074 -0.00125 -0.00128
F20 0.00065 0.00004 -0.00034
F21 0.00096 -0.01272 -0.00867
F22 0.00119 -0.00177 0.00023
F23 0.00026 -0.00045 0.00105
F24 0.00037 -0.00065 0.00008
F25 0.00497 -0.00028 0.00065
F26 0.00034 -0.00275 0.00039
F27 0.00057 -0.00072 0.00025
F28 0.00029 -0.00231 -0.00023
F29 0.00026 -0.00250 -0.00090
F30 -0.00068 -0.00387 0.00171
F31 0.00000 0.00070 0.00103
F32 -0.00025 -0.00020 0.00117
F33 -0.00786 0.00071 0.00504
F34 -0.00714 0.00036 0.00467
F35 0.00068 0.00195 -0.00154
F36 -0.00056 -0.00111 -0.00007
Mg1 -0.00221 -0.01844 -0.00333
Mg2 -0.00001 -0.00031 0.00151
Mg3 0.00146 0.00701 -0.00143
Mg4 -0.00260 -0.01736 -0.00036
K1 -0.00002 -0.00053 -0.00096
K2 -0.00219 -0.00428 -0.00033
K3 0.00150 -0.00039 0.00222
K4 0.00013 0.00070 0.00004
K5 -0.00049 0.00245 0.00011
K6 -0.00052 0.00031 -0.00201
K7 -0.00077 0.00001 0.00032
K8 -0.00024 0.00205 0.00049
K9 -0.00062 -0.00032 0.00176
K10 0.00045 -0.00425 0.00018
K11 0.00111 -0.00403 0.00138
K12 0.00031 -0.00077 -0.00002
Zn1 -0.00191 -0.00075 0.00241
Zn2 0.00011 0.00420 -0.00254
Zn3 -0.00042 -0.00140 0.00006
Sn1 -0.00047 0.00801 -0.00070
Sn2 0.00183 0.00220 -0.00241
Sn3 -0.00010 0.00287 0.00081
Sn4 0.00042 -0.00274 -0.00236
Sn5 -0.00082 0.00269 -0.00151

F6 moved by 0.00257 0.00397 0.01424; energy -95576.107662
F1 -0.00277 0.00149 -0.00455
F2 0.00106 -0.00214 0.01524
F3 0.00054 0.00069 0.00256
F4 0.00101 0.00064 0.00135
F5 -0.00129 0.00143 0.00221
F6 0.02446 -0.03892 -0.08495
F7 -0.00256 0.00194 0.00221
F8 -0.00042 0.00010 0.00214
F9 0.00002 -0.00065 -0.00037
F10 0.00015 0.01503 0.00516
F11 -0.00109 0.00112 0.00016
F12 0.00036 0.00061 0.00142
F13 0.00232 0.00051 -0.00087
F14 0.00082 0.00049 -0.00015
F15 0.00000 -0.00122 0.00127
F16 0.00122 -0.00316 0.01417
F17 0.00152 -0.00210 0.00110
F18 0.00016 0.00019 -0.00118
F19 -0.00040 -0.00013 -0.00048
F20 0.00008 0.00056 0.00239
F21 0.00002 0.01480 0.00536
F22 0.00087 -0.00007 -0.00099
F23 -0.00009 -0.00226 0.00124
F24 0.00057 -0.00069 0.00025
F25 -0.00199 -0.00004 -0.00539
F26 0.00053 -0.00222 -0.00017
F27 0.00089 -0.00089 0.00156
F28 -0.00088 -0.00066 -0.00137
F29 -0.00042 0.00084 0.00109
F30 0.00110 -0.00016 -0.00128
F31 0.00111 -0.00154 0.00009
F32 -0.00049 -0.00030 0.00174
F33 -0.00575 -0.00451 -0.00108
F34 -0.00630 -0.00465 -0.00083
F35 0.00139 0.00201 0.00090
F36 -0.00036 0.00007 0.00108
Mg1 -0.00246 0.00754 0.02230
Mg2 0.00019 -0.00151 -0.00326
Mg3 -0.00303 -0.00271 -0.00119
Mg4 -0.00315 0.00735 0.02209
K1 0.00039 0.00065 -0.00204
K2 -0.00112 0.00108 0.00428
K3 0.00148 -0.00157 -0.00168
K4 0.00006 0.00011 -0.00043
K5 0.00076 -0.00076 0.00065
K6 0.00013 0.00272 0.00361
K7 -0.00074 -0.00026 0.00019
K8 0.00127 -0.00110 0.00035
K9 -0.00063 -0.00142 -0.00230
K10 -0.00023 0.00061 0.00334
K11 -0.00224 -0.00007 0.00324
K12 0.00095 0.00045 -0.00124
Zn1 -0.00128 -0.00243 -0.00208
Zn2 0.00001 0.00450 0.00277
Zn3 -0.00288 0.00210 -0.00499
Sn1 -0.00267 0.00047 0.00200
Sn2 0.00209 0.00162 0.00374
Sn3 -0.00013 0.00213 -0.00013
Sn4 -0.00169 0.00308 -0.00751
Sn5 -0.00044 0.00119 -0.00317

F6 moved by -0.00257 -0.00397 -0.01424; energy -95576.107659
F1 0.00243 -0.00106 0.00496
F2 -0.00119 0.00176 -0.01611
F3 0.00031 0.00037 -0.00128
F4 -0.00014 -0.00158 -0.00046
F5 0.00168 -0.00102 -0.00174
F6 -0.02519 0.03916 0.08560
F7 0.00095 -0.00107 -0.00215
F8 0.00035 -0.00079 -0.00313
F9 0.00000 -0.00112 0.00195
F10 0.00103 -0.01399 -0.00623
F11 -0.00076 -0.00001 -0.00184
F12 -0.00025 0.00072 -0.00208
F13 0.00066 -0.00162 0.00254
F14 0.00021 -0.00048 -0.00123
F15 0.00008 0.00127 0.00002
F16 -0.00227 0.00342 -0.01526
F17 -0.00163 0.00242 -0.00027
F18 -0.00070 -0.00195 0.00235
F19 0.00009 -0.00032 -0.00175
F20 0.00146 -0.00091 -0.00275
F21 0.00022 -0.01445 -0.00412
F22 0.00040 -0.00019 0.00055
F23 0.00097 0.00186 -0.00080
F24 0.00033 -0.00013 -0.00070
F25 0.00160 -0.00005 0.00552
F26 -0.00003 -0.00028 -0.00155
F27 -0.00024 0.00015 -0.00167
F28 0.00026 -0.00056 0.00089
F29 0.00012 -0.00201 -0.00088
F30 -0.00057 -0.00187 0.00351
F31 -0.00042 0.00126 -0.00050
F32 0.00012 0.00008 -0.00047
F33 0.00582 0.00442 0.00129
F34 0.00574 0.00421 0.00037
F35 -0.00038 0.00041 -0.00263
F36 -0.00014 -0.00058 -0.00080
Mg1 0.00414 -0.01021 -0.02536
Mg2 -0.00049 0.00105 0.00330
Mg3 0.00144 0.00574 -0.00345
Mg4 0.00199 -0.00742 -0.01901
K1 -0.00065 -0.00057 0.00099
K2 -0.00059 -0.00133 -0.00451
K3 0.00159 0.00118 0.00344
K4 0.00004 -0.00012 0.00109
K5 -0.00041 0.00158 -0.00097
K6 0.00019 -0.00188 -0.00385
K7 -0.00056 -0.00096 0.00148
K8 -0.00019 0.00166 -0.00038
K9 -0.00047 0.00103 0.00292
K10 0.00081 -0.00111 -0.00406
K11 0.00202 -0.00076 -0.00241
K12 -0.00049 -0.00102 0.00233
Zn1 -0.00227 0.00109 0.00471
Zn2 -0.00126 -0.00025 -0.00339
Zn3 0.00220 -0.00254 0.00602
Sn1 -0.00075 0.00482 -0.00293
Sn2 0.00100 -0.00213 -0.00522
Sn3 -0.00056 0.00031 0.00373
Sn4 0.00299 -0.00465 0.00516
Sn5 -0.00067 0.00108 0.00084

F7 moved by 0.01500 0.00000 0.00001; energy -95576.107780
F1 -0.00385 0.00107 -0.00219
F2 0.01273 -0.00925 0.00250
F3 -0.00399 0.00221 -0.00266
F4 0.00039 -0.00042 0.00017
F5 0.00017 0.00019 -0.00027
F6 0.00125 -0.00103 -0.00172
F7 -0.07024 0.01829 0.04781
F8 0.00120 -0.00053 -0.00013
F9 0.00004 -0.00082 0.00055
F10 0.01389 0.00557 -0.00914
F11 -0.00862 -0.00652 -0.00224
F12 -0.00011 0.00062 -0.00025
F13 0.00175 -0.00061 0.00062
F14 0.00096 0.00082 -0.00026
F15 0.00004 -0.00012 0.00029
F16 -0.00047 0.00010 -0.00136
F17 -0.00002 0.00014 -0.00033
F18 0.00097 -0.00229 0.00239
F19 0.00024 -0.00059 -0.00041
F20 0.00191 -0.00147 -0.00162
F21 0.00021 -0.00011 0.00018
F22 0.00075 0.00025 -0.00006
F23 0.00048 -0.00110 0.00078
F24 0.00041 -0.00055 -0.00039
F25 -0.00033 0.00036 0.00010
F26 0.00039 -0.00162 -0.00031
F27 0.00000 0.00061 -0.00087
F28 -0.00075 -0.00046 -0.00082
F29 -0.00004 -0.00055 -0.00022
F30 0.00024 -0.00112 0.00082
F31 0.00063 0.00108 0.00065
F32 -0.00015 -0.00033 0.00067
F33 0.00008 -0.00016 0.00024
F34 -0.00387 -0.00290 -0.00107
F35 0.02089 0.01408 -0.00872
F36 -0.00035 0.00011 0.00000
Mg1 0.01544 -0.00205 -0.00384
Mg2 0.00068 -0.00058 0.00049
Mg3 -0.00089 0.00152 -0.00177
Mg4 -0.00055 -0.00022 0.00167
K1 0.00005 0.00036 0.00026
K2 -0.00130 -0.00027 0.00113
K3 0.00049 -0.00109 -0.00171
K4 -0.00002 -0.00002 0.00042
K5 0.00020 0.00029 0.00011
K6 -0.00025 0.00119 0.00008
K7 -0.00049 -0.00036 0.00045
K8 0.00353 -0.00128 -0.00054
K9 -0.00090 -0.00042 0.00154
K10 0.00047 -0.00013 0.00011
K11 -0.00008 -0.00069 -0.00077
K12 0.00334 0.00013 -0.00079
Zn1 0.02177 -0.01287 -0.01682
Zn2 0.00050 0.00231 -0.00083
Zn3 -0.00656 -0.00328 -0.00224
Sn1 -0.00370 0.00273 -0.00055
Sn2 0.00291 -0.00081 -0.00017
Sn3 -0.00105 0.00195 0.00112
Sn4 -0.00015 -0.00013 0.00017
Sn5 -0.00027 0.00081 -0.00064

F7 moved by -0.01500 0.00000 -0.00001; energy -95576.107801
F1 0.00360 -0.00070 0.00245
F2 -0.01307 0.00905 -0.00300
F3 0.00484 -0.00117 0.00404
F4 0.00048 -0.00052 0.00072
F5 0.00023 0.00022 0.00076
F6 -0.00173 0.00115 0.00190
F7 0.06914 -0.01757 -0.04753
F8 -0.00125 -0.00016 -0.00086
F9 -0.00003 -0.00097 0.00103
F10 -0.01299 -0.00440 0.00837
F11 0.00676 0.00777 0.00062
F12 0.00022 0.00070 -0.00041
F13 0.00122 -0.00050 0.00106
F14 0.00007 -0.00081 -0.00112
F15 0.00005 0.00018 0.00101
F16 -0.00058 0.00022 -0.00006
F17 -0.00010 0.00020 0.00117
F18 -0.00152 0.00051 -0.00121
F19 -0.00056 0.00014 -0.00183
F20 -0.00042 0.00112 0.00124
F21 0.00006 0.00019 0.00100
F22 0.00053 -0.00049 -0.00039
F23 0.00041 0.00070 -0.00035
F24 0.00050 -0.00027 -0.00006
F25 -0.00018 -0.00035 0.00004
F26 0.00011 -0.00088 -0.00143
F27 0.00064 -0.00135 0.00075
F28 0.00014 -0.00077 0.00034
F29 -0.00026 -0.00063 0.00043
F30 0.00028 -0.00092 0.00142
F31 0.00005 -0.00135 -0.00107
F32 -0.00022 0.00011 0.00060
F33 -0.00009 0.00005 0.00007
F34 0.00336 0.00234 0.00046
F35 -0.01954 -0.01146 0.00675
F36 -0.00015 -0.00062 0.00029
Mg1 -0.01632 0.00111 0.00386
Mg2 -0.00100 0.00013 -0.00047
Mg3 -0.00068 0.00152 -0.00289
Mg4 0.00082 -0.00071 -0.00004
K1 -0.00032 -0.00029 -0.00133
K2 -0.00041 0.00003 -0.00139
K3 0.00230 0.00062 0.00334
K4 0.00011 0.00001 0.00024
K5 0.00015 0.00053 -0.00044
K6 0.00056 -0.00041 -0.00029
K7 -0.00081 -0.00088 0.00123
K8 -0.00246 0.00182 0.00055
K9 -0.00018 0.00005 -0.00090
K10 -0.00012 -0.00046 -0.00099
K11 0.00034 0.00002 0.00190
K12 -0.00287 -0.00068 0.00189
Zn1 -0.02476 0.01072 0.01799
Zn2 -0.00172 0.00194 0.00024
Zn3 0.00584 0.00280 0.00328
Sn1 0.00029 0.00259 -0.00037
Sn2 0.00021 0.00032 -0.00133
Sn3 0.00037 0.00049 0.00250
Sn4 0.00148 -0.00149 -0.00249
Sn5 -0.00082 0.00146 -0.00171

F7 moved by 0.00445 0.01433 0.00000; energy -95576.107927
F1 -0.00046 -0.00348 0.00108
F2 -0.00541 0.00056 -0.00095
F3 0.00063 -0.00302 0.00153
F4 0.00042 -0.00039 0.00046
F5 0.00018 0.00003 0.00068
F6 -0.00070 -0.00059 0.00130
F7 -0.00430 -0.05279 -0.01953
F8 -0.00006 -0.00112 -0.00148
F9 0.00002 -0.00054 0.00016
F10 0.00771 -0.00122 -0.00523
F11 0.00065 0.01499 0.00897
F12 0.00006 0.00014 0.00019
F13 0.00168 0.00026 0.00020
F14 0.00195 0.00137 -0.00039
F15 0.00017 0.00031 0.00088
F16 -0.00034 -0.00029 0.00003
F17 -0.00012 -0.00006 0.00097
F18 -0.00116 -0.00113 -0.00088
F19 -0.00132 0.00108 -0.00084
F20 0.00002 -0.00077 0.00055
F21 0.00015 0.00036 0.00091
F22 0.00125 0.00244 -0.00043
F23 0.00061 0.00201 -0.00028
F24 0.00078 0.00044 0.00010
F25 0.00042 0.00058 0.00115
F26 -0.00058 0.00143 -0.00193
F27 0.00023 0.00052 -0.00126
F28 -0.00071 -0.00098 -0.00157
F29 -0.00020 -0.00036 -0.00006
F30 -0.00012 0.00096 0.00178
F31 0.00157 0.00161 -0.00056
F32 -0.00060 0.00198 0.00029
F33 -0.00015 -0.00081 0.00098
F34 -0.00027 0.01263 0.00832
F35 0.00549 -0.00234 -0.00512
F36 -0.00001 0.00004 -0.00066
Mg1 0.00264 0.01338 -0.00016
Mg2 -0.00028 0.00091 0.00015
Mg3 -0.00061 0.00054 -0.00224
Mg4 0.00001 -0.00022 -0.00071
K1 -0.00003 0.00010 -0.00201
K2 -0.00102 0.00045 0.00019
K3 0.00072 0.00340 0.00044
K4 0.00012 -0.00056 0.00070
K5 0.00009 -0.00028 0.00002
K6 0.00069 -0.00129 -0.00045
K7 -0.00104 -0.00318 0.00088
K8 0.00105 0.00073 0.00173
K9 -0.00053 0.00040 0.00054
K10 0.00022 -0.00011 -0.00186
K11 -0.00093 0.00284 -0.00039
K12 0.00047 0.00162 0.00154
Zn1 -0.00629 0.01518 0.01019
Zn2 -0.00279 -0.00372 -0.00120
Zn3 -0.00076 -0.00139 0.00306
Sn1 -0.00142 0.00053 0.00113
Sn2 0.00174 0.00151 -0.00007
Sn3 0.00048 -0.00321 0.00151
Sn4 0.00085 -0.00092 -0.00258
Sn5 -0.00086 -0.00051 -0.00016

F7 moved by -0.00445 -0.01433 0.00000; energy -95576.107922
F1 0.00020 0.00385 -0.00080
F2 0.00527 -0.00104 0.00046
F3 0.00024 0.00406 -0.00013
F4 0.00044 -0.00055 0.00044
F5 0.00022 0.00038 -0.00019
F6 0.00021 0.00068 -0.00115
F7 0.00277 0.05354 0.01964
F8 -0.00002 0.00041 0.00052
F9 0.00000 -0.00124 0.00142
F10 -0.00658 0.00257 0.00424
F11 -0.00244 -0.01408 -0.01092
F12 0.00006 0.00120 -0.00084
F13 0.00130 -0.00137 0.00147
F14 -0.00092 -0.00134 -0.00100
F15 -0.00008 -0.00024 0.00043
F16 -0.00071 0.00061 -0.00145
F17 0.00000 0.00040 -0.00012
F18 0.00062 -0.00061 0.00204
F19 0.00102 -0.00153 -0.00140
F20 0.00151 0.00044 -0.00091
F21 0.00011 -0.00029 0.00027
F22 0.00002 -0.00270 -0.00002
F23 0.00026 -0.00243 0.00072
F24 0.00012 -0.00126 -0.00056
F25 -0.00092 -0.00059 -0.00100
F26 0.00107 -0.00392 0.00019
F27 0.00042 -0.00127 0.00115
F28 0.00010 -0.00024 0.00110
F29 -0.00010 -0.00082 0.00028
F30 0.00063 -0.00298 0.00048
F31 -0.00083 -0.00190 0.00011
F32 0.00024 -0.00219 0.00097
F33 0.00015 0.00069 -0.00068
F34 -0.00029 -0.01280 -0.00864
F35 -0.00448 0.00462 0.00335
F36 -0.00049 -0.00056 0.00093
Mg1 -0.00259 -0.01501 -0.00103
Mg2 -0.00003 -0.00135 -0.00015
Mg3 -0.00096 0.00250 -0.00242
Mg4 0.00025 -0.00070 0.00235
K1 -0.00024 -0.00004 0.00095
K2 -0.00069 -0.00070 -0.00042
K3 0.00226 -0.00385 0.00124
K4 -0.00003 0.00056 -0.00004
K5 0.00026 0.00110 -0.00036
K6 -0.00037 0.00210 0.00025
K7 -0.00026 0.00195 0.00081
K8 -0.00004 -0.00057 -0.00159
K9 -0.00057 -0.00077 0.00009
K10 0.00014 -0.00047 0.00097
K11 0.00098 -0.00355 0.00144
K12 -0.00001 -0.00181 -0.00065
Zn1 0.00278 -0.01630 -0.00753
Zn2 0.00153 0.00792 0.00060
Zn3 0.00003 0.00104 -0.00206
Sn1 -0.00200 0.00474 -0.00205
Sn2 0.00136 -0.00202 -0.00143
Sn3 -0.00116 0.00563 0.00212
Sn4 0.00049 -0.00071 0.00025
Sn5 -0.00025 0.00279 -0.00217

F7 moved by 0.00257 0.00397 0.01424; energy -95576.107508
F1 0.00283 -0.00436 0.02173
F2 -0.00323 0.00059 -0.00597
F3 0.00357 -0.00329 0.01713
F4 0.00072 -0.00071 0.00191
F5 -0.00005 0.00053 0.00295
F6 -0.00170 0.00136 0.00226
F7 0.03669 -0.04579 -0.10680
F8 0.00058 -0.00184 -0.00020
F9 0.00010 -0.00121 0.00121
F10 -0.00546 -0.00311 -0.00133
F11 0.00393 0.02177 0.00500
F12 0.00112 0.00160 0.00139
F13 0.00142 -0.00076 0.00094
F14 0.00129 0.00101 -0.00194
F15 0.00060 0.00071 0.00194
F16 -0.00031 0.00014 0.00137
F17 -0.00150 0.00093 0.00463
F18 0.00126 -0.00357 0.00178
F19 -0.00093 -0.00020 -0.00331
F20 -0.00117 0.00152 0.00184
F21 0.00005 0.00044 0.00175
F22 0.00079 0.00009 -0.00090
F23 0.00074 0.00032 -0.00064
F24 0.00071 0.00019 0.00058
F25 0.00035 0.00099 0.00114
F26 -0.00068 0.00030 -0.00333
F27 0.00073 -0.00148 0.00064
F28 -0.00054 -0.00194 0.00051
F29 -0.00045 -0.00073 0.00110
F30 -0.00005 0.00009 0.00215
F31 0.00163 -0.00016 -0.00306
F32 -0.00071 0.00022 0.00147
F33 0.00040 0.00013 0.00209
F34 0.00062 0.01472 0.00432
F35 -0.01137 -0.00923 -0.00213
F36 -0.00068 -0.00233 0.00120
Mg1 -0.00248 0.00496 0.01693
Mg2 -0.00257 0.00195 -0.00524
Mg3 -0.00064 0.00154 -0.00413
Mg4 0.00036 -0.00171 -0.00281
K1 -0.00009 -0.00136 -0.00349
K2 -0.00033 0.00051 -0.00198
K3 0.00111 0.00065 0.00465
K4 -0.00001 0.00034 -0.00039
K5 0.00014 0.00053 -0.00108
K6 0.00068 -0.00077 0.00059
K7 -0.00103 -0.00226 0.00193
K8 0.00041 0.00271 0.00399
K9 0.00021 0.00054 -0.00168
K10 0.00010 -0.00150 -0.00318
K11 -0.00197 -0.00025 0.00332
K12 0.00028 0.00039 0.00526
Zn1 -0.02243 0.01928 0.04024
Zn2 -0.00296 -0.00239 0.00122
Zn3 0.00085 0.00321 0.00405
Sn1 -0.00174 0.00461 0.00155
Sn2 -0.00074 0.00455 -0.00820
Sn3 0.00037 -0.00110 0.00406
Sn4 0.00155 -0.00331 -0.00616
Sn5 -0.00038 0.00198 -0.00325

F7 moved by -0.00257 -0.00397 -0.01424; energy -95576.107500
F1 -0.00306 0.00463 -0.02075
F2 0.00319 -0.00110 0.00547
F3 -0.00277 0.00443 -0.01625
F4 0.00014 -0.00023 -0.00102
F5 0.00045 -0.00011 -0.00248
F6 0.00120 -0.00126 -0.00210
F7 -0.03956 0.04759 0.10829
F8 -0.00067 0.00116 -0.00075
F9 -0.00008 -0.00058 0.00037
F10 0.00668 0.00441 0.00023
F11 -0.00584 -0.02102 -0.00675
F12 -0.00103 -0.00028 -0.00204
F13 0.00156 -0.00035 0.00073
F14 -0.00026 -0.00098 0.00057
F15 -0.00051 -0.00064 -0.00064
F16 -0.00074 0.00018 -0.00278
F17 0.00137 -0.00059 -0.00374
F18 -0.00179 0.00179 -0.00064
F19 0.00061 -0.00024 0.00108
F20 0.00264 -0.00182 -0.00212
F21 0.00022 -0.00036 -0.00057
F22 0.00049 -0.00033 0.00044
F23 0.00013 -0.00075 0.00108
F24 0.00019 -0.00102 -0.00103
F25 -0.00085 -0.00100 -0.00100
F26 0.00117 -0.00279 0.00159
F27 -0.00008 0.00072 -0.00073
F28 -0.00009 0.00069 -0.00100
F29 0.00016 -0.00045 -0.00089
F30 0.00057 -0.00210 0.00009
F31 -0.00092 -0.00014 0.00261
F32 0.00034 -0.00045 -0.00019
F33 -0.00039 -0.00024 -0.00179
F34 -0.00116 -0.01490 -0.00481
F35 0.01240 0.01169 0.00049
F36 0.00018 0.00183 -0.00092
Mg1 0.00121 -0.00576 -0.01677
Mg2 0.00231 -0.00244 0.00529
Mg3 -0.00093 0.00150 -0.00052
Mg4 -0.00010 0.00078 0.00446
K1 -0.00018 0.00144 0.00243
K2 -0.00137 -0.00075 0.00174
K3 0.00176 -0.00114 -0.00304
K4 0.00011 -0.00034 0.00104
K5 0.00021 0.00029 0.00075
K6 -0.00035 0.00157 -0.00078
K7 -0.00026 0.00104 -0.00026
K8 0.00067 -0.00218 -0.00399
K9 -0.00131 -0.00092 0.00231
K10 0.00025 0.00090 0.00229
K11 0.00208 -0.00043 -0.00219
K12 0.00020 -0.00090 -0.00419
Zn1 0.02155 -0.02233 -0.04061
Zn2 0.00169 0.00660 -0.00179
Zn3 -0.00157 -0.00358 -0.00308
Sn1 -0.00168 0.00067 -0.00244
Sn2 0.00380 -0.00495 0.00665
Sn3 -0.00106 0.00354 -0.00045
Sn4 -0.00019 0.00168 0.00380
Sn5 -0.00072 0.00030 0.00089

F8 moved by 0.01500 0.00000 0.00001; energy -95576.107748
F1 -0.00018 0.00024 0.00005
F2 -0.00498 0.00129 -0.00402
F3 0.01672 -0.01063 0.00314
F4 -0.00261 -0.00011 -0.00261
F5 0.00212 -0.00066 -0.00136
F6 -0.00029 0.00004 -0.00032
F7 0.00040 0.00004 0.00059
F8 -0.07529 0.02207 0.03384
F9 -0.00016 -0.00065 0.00036
F10 0.00039 0.00099 -0.00065
F11 -0.00080 -0.00041 -0.00019
F12 -0.00348 -0.00298 -0.00151
F13 0.00146 -0.00056 0.00074
F14 0.00019 -0.00024 -0.00087
F15 -0.00003 -0.00002 0.00055
F16 -0.00060 0.00057 -0.00057
F17 -0.00013 0.00006 0.00048
F18 -0.00021 -0.00078 0.00034
F19 -0.00025 -0.00027 -0.00115
F20 0.00157 0.00075 0.00048
F21 0.00005 0.00001 0.00083
F22 0.00068 -0.00037 -0.00052
F23 -0.00498 -0.00591 -0.00063
F24 0.00106 -0.00088 0.00076
F25 -0.00019 -0.00007 -0.00049
F26 0.00014 -0.00107 -0.00078
F27 0.01493 -0.01176 0.00717
F28 -0.00032 -0.00057 -0.00028
F29 0.00015 -0.00113 0.00107
F30 0.00025 -0.00100 0.00065
F31 0.00169 -0.00076 -0.00117
F32 0.00080 0.00016 0.00045
F33 0.00009 -0.00021 -0.00016
F34 -0.00029 -0.00022 -0.00006
F35 0.01213 0.01076 -0.00659
F36 0.01334 0.00795 -0.00733
Mg1 0.00100 -0.00118 -0.00038
Mg2 0.01331 -0.00096 -0.00151
Mg3 0.00040 0.00117 -0.00206
Mg4 -0.00058 -0.00030 0.00136
K1 -0.00052 0.00100 -0.00029
K2 -0.00086 -0.00020 0.00005
K3 0.00469 0.00002 -0.00027
K4 0.00296 -0.00140 0.00022
K5 -0.00020 0.00021 0.00063
K6 0.00041 0.00069 0.00041
K7 -0.00091 0.00027 0.00098
K8 0.00055 0.00034 -0.00003
K9 0.00217 -0.00014 0.00077
K10 0.00042 -0.00002 0.00009
K11 -0.00040 -0.00053 0.00153
K12 -0.00100 -0.00186 -0.00185
Zn1 -0.00843 -0.00096 -0.00281
Zn2 -0.00135 0.00235 0.00033
Zn3 0.01941 -0.00695 -0.01233
Sn1 -0.00159 0.00250 0.00000
Sn2 0.00153 -0.00017 -0.00041
Sn3 0.00079 0.00174 0.00181
Sn4 0.00199 -0.00040 -0.00157
Sn5 -0.00716 0.00115 -0.00529

F8 moved by -0.01500 0.00000 -0.00001; energy -95576.107750
F1 -0.00007 0.00011 0.00036
F2 0.00483 -0.00170 0.00344
F3 -0.01554 0.01138 -0.00184
F4 0.00345 -0.00084 0.00363
F5 -0.00174 0.00106 0.00181
F6 -0.00019 0.00006 0.00047
F7 -0.00204 0.00083 -0.00051
F8 0.07515 -0.02288 -0.03489
F9 0.00017 -0.00115 0.00122
F10 0.00076 0.00031 -0.00036
F11 -0.00107 0.00152 -0.00149
F12 0.00356 0.00444 0.00091
F13 0.00152 -0.00054 0.00093
F14 0.00084 0.00027 -0.00052
F15 0.00012 0.00008 0.00076
F16 -0.00044 -0.00026 -0.00085
F17 0.00000 0.00028 0.00037
F18 -0.00032 -0.00099 0.00082
F19 -0.00006 -0.00018 -0.00109
F20 0.00000 -0.00112 -0.00086
F21 0.00023 0.00007 0.00034
F22 0.00059 0.00012 0.00007
F23 0.00586 0.00539 0.00103
F24 -0.00014 0.00007 -0.00121
F25 -0.00031 0.00007 0.00062
F26 0.00035 -0.00142 -0.00095
F27 -0.01454 0.01128 -0.00737
F28 -0.00030 -0.00066 -0.00020
F29 -0.00042 -0.00005 -0.00086
F30 0.00027 -0.00102 0.00160
F31 -0.00094 0.00047 0.00073
F32 -0.00118 -0.00036 0.00082
F33 -0.00009 0.00009 0.00046
F34 -0.00023 -0.00021 -0.00048
F35 -0.01125 -0.00848 0.00501
F36 -0.01362 -0.00831 0.00742
Mg1 -0.00088 -0.00046 -0.00084
Mg2 -0.01261 -0.00012 0.00036
Mg3 -0.00200 0.00188 -0.00261
Mg4 0.00083 -0.00062 0.00030
K1 0.00026 -0.00092 -0.00076
K2 -0.00085 -0.00004 -0.00028
K3 -0.00162 -0.00043 0.00203
K4 -0.00286 0.00142 0.00042
K5 0.00055 0.00060 -0.00095
K6 -0.00009 0.00011 -0.00060
K7 -0.00039 -0.00150 0.00069
K8 0.00053 0.00022 0.00002
K9 -0.00373 -0.00038 -0.00040
K10 -0.00007 -0.00057 -0.00097
K11 0.00034 -0.00023 -0.00055
K12 0.00171 0.00136 0.00306
Zn1 0.00488 -0.00033 0.00541
Zn2 0.00010 0.00188 -0.00093
Zn3 -0.02098 0.00741 0.01484
Sn1 -0.00184 0.00279 -0.00092
Sn2 0.00157 -0.00030 -0.00110
Sn3 -0.00144 0.00070 0.00181
Sn4 -0.00068 -0.00124 -0.00076
Sn5 0.00604 0.00105 0.00297

F8 moved by 0.00445 0.01433 0.00000; energy -95576.107952
F1 -0.00040 0.00046 -0.00012
F2 0.00014 -0.00352 0.00130
F3 -0.00513 0.00055 0.00016
F4 -0.00019 -0.00372 0.00071
F5 0.00005 -0.00030 0.00140
F6 -0.00027 -0.00009 0.00045
F7 -0.00062 -0.00039 -0.00109
F8 -0.00085 -0.04972 -0.01520
F9 -0.00007 -0.00097 -0.00017
F10 0.00060 0.00054 -0.00158
F11 -0.00145 0.00205 -0.00127
F12 -0.00023 0.01402 0.00756
F13 0.00157 -0.00052 0.00075
F14 0.00218 0.00243 -0.00028
F15 0.00153 0.00236 0.00115
F16 -0.00033 0.00113 -0.00025
F17 -0.00041 0.00113 0.00103
F18 -0.00034 -0.00061 0.00022
F19 -0.00021 0.00019 -0.00079
F20 0.00084 0.00211 0.00025
F21 0.00006 -0.00053 0.00132
F22 0.00059 0.00013 0.00007
F23 0.00159 0.01313 0.00767
F24 0.00008 0.00114 -0.00019
F25 -0.00015 -0.00031 0.00067
F26 0.00054 -0.00048 -0.00042
F27 -0.00517 0.00071 -0.00202
F28 -0.00024 -0.00038 -0.00052
F29 -0.00039 -0.00160 -0.00072
F30 0.00019 -0.00111 0.00141
F31 0.00020 -0.00078 0.00058
F32 -0.00028 0.00129 0.00060
F33 0.00020 0.00059 0.00046
F34 -0.00033 -0.00074 0.00030
F35 0.00473 -0.00002 -0.00449
F36 0.00726 0.00007 -0.00472
Mg1 0.00000 0.00047 -0.00036
Mg2 0.00316 0.01405 -0.00015
Mg3 -0.00068 0.00283 -0.00207
Mg4 0.00000 -0.00048 -0.00056
K1 0.00037 -0.00165 -0.00083
K2 -0.00092 -0.00063 0.00005
K3 0.00214 0.00116 0.00198
K4 0.00092 -0.00007 0.00183
K5 0.00009 0.00087 0.00012
K6 0.00020 0.00047 -0.00125
K7 -0.00008 -0.00207 0.00048
K8 0.00073 -0.00040 0.00052
K9 0.00026 0.00368 0.00044
K10 0.00024 -0.00020 -0.00165
K11 -0.00007 0.00018 0.00088
K12 -0.00047 0.00271 -0.00041
Zn1 -0.00236 -0.00206 0.00306
Zn2 -0.00064 0.00223 -0.00151
Zn3 -0.00239 0.01404 0.00596
Sn1 -0.00179 0.00186 -0.00012
Sn2 0.00181 -0.00158 -0.00038
Sn3 -0.00280 -0.00438 0.00080
Sn4 -0.00188 -0.00762 -0.00239
Sn5 -0.00110 -0.00164 0.00091

F8 moved by -0.00445 -0.01433 0.00000; energy -95576.107961
F1 0.00016 -0.00011 0.00052
F2 -0.00031 0.00311 -0.00190
F3 0.00594 0.00060 0.00112
F4 0.00106 0.00278 0.00029
F5 0.00034 0.00072 -0.00092
F6 -0.00022 0.00019 -0.00029
F7 -0.00100 0.00127 0.00115
F8 0.00082 0.04923 0.01422
F9 0.00009 -0.00082 0.00174
F10 0.00056 0.00077 0.00058
F11 -0.00039 -0.00093 -0.00042
F12 0.00039 -0.01292 -0.00842
F13 0.00141 -0.00059 0.00093
F14 -0.00115 -0.00241 -0.00110
F15 -0.00144 -0.00229 0.00014
F16 -0.00072 -0.00081 -0.00118
F17 0.00028 -0.00080 -0.00019
F18 -0.00019 -0.00116 0.00094
F19 -0.00010 -0.00063 -0.00144
F20 0.00067 -0.00245 -0.00061
F21 0.00021 0.00061 -0.00014
F22 0.00068 -0.00038 -0.00051
F23 -0.00077 -0.01336 -0.00704
F24 0.00080 -0.00197 -0.00026
F25 -0.00035 0.00030 -0.00054
F26 -0.00003 -0.00202 -0.00130
F27 0.00586 -0.00154 0.00195
F28 -0.00038 -0.00085 0.00004
F29 0.00010 0.00041 0.00094
F30 0.00033 -0.00092 0.00084
F31 0.00051 0.00047 -0.00102
F32 -0.00008 -0.00152 0.00066
F33 -0.00019 -0.00070 -0.00017
F34 -0.00020 0.00030 -0.00085
F35 -0.00373 0.00252 0.00281
F36 -0.00771 -0.00063 0.00496
Mg1 0.00011 -0.00212 -0.00086
Mg2 -0.00340 -0.01452 0.00014
Mg3 -0.00090 0.00023 -0.00260
Mg4 0.00026 -0.00045 0.00221
K1 -0.00065 0.00172 -0.00023
K2 -0.00079 0.00038 -0.00029
K3 0.00094 -0.00191 0.00000
K4 -0.00081 0.00035 -0.00132
K5 0.00026 -0.00005 -0.00045
K6 0.00012 0.00034 0.00105
K7 -0.00122 0.00085 0.00119
K8 0.00035 0.00096 -0.00053
K9 -0.00151 -0.00410 0.00009
K10 0.00011 -0.00040 0.00078
K11 0.00001 -0.00094 0.00012
K12 0.00104 -0.00322 0.00157
Zn1 -0.00118 0.00067 -0.00042
Zn2 -0.00061 0.00201 0.00091
Zn3 0.00162 -0.01458 -0.00495
Sn1 -0.00163 0.00343 -0.00081
Sn2 0.00129 0.00111 -0.00113
Sn3 0.00211 0.00680 0.00281
Sn4 0.00324 0.00602 0.00007
Sn5 -0.00002 0.00396 -0.00327

F8 moved by 0.00257 0.00397 0.01424; energy -95576.107667
F1 0.00043 -0.00041 0.00172
F2 0.00342 -0.00266 0.01694
F3 -0.00219 0.00109 -0.00536
F4 -0.00022 -0.00181 0.01702
F5 -0.00116 0.00168 0.00224
F6 -0.00044 0.00041 0.00271
F7 -0.00029 -0.00094 0.00027
F8 0.02607 -0.03704 -0.08459
F9 0.00007 -0.00224 0.00294
F10 0.00049 -0.00098 0.00082
F11 -0.00082 0.00064 -0.00177
F12 0.00052 0.01654 0.00399
F13 0.00128 -0.00091 0.00212
F14 0.00112 0.00028 -0.00016
F15 0.00054 0.00028 0.00084
F16 -0.00055 0.00169 -0.00049
F17 -0.00012 0.00083 0.00050
F18 -0.00046 -0.00115 0.00156
F19 0.00032 0.00003 -0.00081
F20 0.00159 -0.00003 -0.00276
F21 0.00090 0.00051 0.00270
F22 0.00049 0.00042 0.00079
F23 0.00412 0.01782 0.00405
F24 -0.00002 -0.00052 -0.00152
F25 -0.00010 0.00020 0.00216
F26 0.00039 0.00007 -0.00061
F27 -0.00397 0.00195 -0.00864
F28 -0.00021 -0.00083 0.00029
F29 0.00172 -0.00292 -0.00005
F30 -0.00013 -0.00085 0.00396
F31 -0.00068 0.00096 0.00107
F32 0.00045 0.00032 -0.00149
F33 -0.00013 0.00041 0.00119
F34 0.00064 0.00048 0.00159
F35 -0.00728 -0.00679 -0.00092
F36 -0.00647 -0.00540 -0.00062
Mg1 -0.00253 0.00150 -0.00582
Mg2 0.00255 0.00290 0.01453
Mg3 -0.00323 0.00411 -0.00787
Mg4 0.00042 -0.00202 -0.00262
K1 0.00035 -0.00118 0.00014
K2 -0.00080 0.00005 -0.00112
K3 0.00145 0.00077 0.00527
K4 -0.00011 0.00313 0.00329
K5 0.00079 0.00112 -0.00197
K6 0.00013 -0.00105 -0.00262
K7 -0.00005 -0.00188 0.00136
K8 0.00042 0.00064 -0.00061
K9 -0.00048 0.00070 0.00432
K10 0.00013 -0.00171 -0.00310
K11 0.00080 0.00027 -0.00156
K12 -0.00072 -0.00011 0.00377
Zn1 -0.00035 0.00158 0.00565
Zn2 -0.00020 0.00048 -0.00364
Zn3 -0.01322 0.01186 0.02983
Sn1 -0.00173 0.00315 -0.00332
Sn2 0.00150 -0.00009 -0.00273
Sn3 -0.00297 -0.00296 0.00270
Sn4 -0.00208 -0.00583 0.00045
Sn5 0.00057 0.00346 0.00360

F8 moved by -0.00257 -0.00397 -0.01424; energy -95576.107686
F1 -0.00067 0.00075 -0.00130
F2 -0.00351 0.00219 -0.01701
F3 0.00289 0.00007 0.00665
F4 0.00114 0.00090 -0.01657
F5 0.00157 -0.00128 -0.00176
F6 -0.00005 -0.00032 -0.00253
F7 -0.00131 0.00180 -0.00024
F8 -0.02538 0.03594 0.08316
F9 -0.00005 0.00047 -0.00136
F10 0.00066 0.00226 -0.00183
F11 -0.00104 0.00049 0.00008
F12 -0.00038 -0.01546 -0.00469
F13 0.00170 -0.00019 -0.00045
F14 -0.00008 -0.00025 -0.00123
F15 -0.00046 -0.00023 0.00046
F16 -0.00050 -0.00139 -0.00092
F17 -0.00001 -0.00050 0.00035
F18 -0.00008 -0.00061 -0.00040
F19 -0.00063 -0.00047 -0.00143
F20 -0.00006 -0.00030 0.00241
F21 -0.00064 -0.00044 -0.00152
F22 0.00078 -0.00066 -0.00124
F23 -0.00321 -0.01797 -0.00358
F24 0.00092 -0.00031 0.00107
F25 -0.00041 -0.00021 -0.00203
F26 0.00011 -0.00256 -0.00113
F27 0.00470 -0.00276 0.00854
F28 -0.00041 -0.00040 -0.00077
F29 -0.00203 0.00176 0.00028
F30 0.00065 -0.00116 -0.00174
F31 0.00142 -0.00127 -0.00156
F32 -0.00081 -0.00055 0.00274
F33 0.00013 -0.00053 -0.00089
F34 -0.00115 -0.00091 -0.00213
F35 0.00830 0.00917 -0.00087
F36 0.00590 0.00487 0.00099
Mg1 0.00259 -0.00309 0.00456
Mg2 -0.00165 -0.00404 -0.01580
Mg3 0.00169 -0.00110 0.00325
Mg4 -0.00015 0.00111 0.00426
K1 -0.00062 0.00125 -0.00120
K2 -0.00091 -0.00029 0.00088
K3 0.00163 -0.00122 -0.00347
K4 0.00020 -0.00310 -0.00266
K5 -0.00045 -0.00031 0.00164
K6 0.00020 0.00184 0.00242
K7 -0.00125 0.00066 0.00033
K8 0.00067 -0.00008 0.00060
K9 -0.00090 -0.00118 -0.00387
K10 0.00022 0.00114 0.00222
K11 -0.00084 -0.00102 0.00255
K12 0.00137 -0.00037 -0.00251
Zn1 -0.00320 -0.00296 -0.00298
Zn2 -0.00106 0.00375 0.00307
Zn3 0.01056 -0.01110 -0.02699
Sn1 -0.00169 0.00213 0.00242
Sn2 0.00159 -0.00038 0.00120
Sn3 0.00227 0.00538 0.00093
Sn4 0.00344 0.00423 -0.00280
Sn5 -0.00167 -0.00114 -0.00599

F9 moved by 0.01500 0.00000 0.00001; energy -95576.107826
F1 0.00117 -0.00042 0.00149
F2 -0.00008 -0.00014 -0.00021
F3 0.00049 0.00045 0.00076
F4 -0.00277 -0.00144 0.00081
F5 0.00040 -0.00034 0.00044
F6 -0.00018 0.00056 -0.00007
F7 -0.00077 0.00044 0.00012
F8 -0.00020 -0.00038 -0.00038
F9 -0.06470 -0.03691 -0.00173
F10 0.00053 0.00046 -0.00090
F11 -0.00092 0.00058 -0.00084
F12 0.00000 0.00059 -0.00032
F13 0.01635 0.00664 0.01817
F14 0.00067 0.00008 -0.00055
F15 0.00028 0.00093 0.00158
F16 -0.00038 0.00035 -0.00072
F17 0.00265 -0.00142 -0.00091
F18 -0.00139 -0.00006 0.00174
F19 -0.00213 -0.00099 -0.00168
F20 0.00083 -0.00016 -0.00021
F21 0.00156 0.00165 0.00050
F22 0.00080 0.00011 -0.00077
F23 0.00041 -0.00021 0.00036
F24 0.00102 0.00002 -0.00006
F25 -0.00015 -0.00052 -0.00027
F26 0.00021 -0.00137 -0.00091
F27 0.00052 -0.00060 -0.00041
F28 0.00865 0.00408 -0.00065
F29 0.00994 0.00100 -0.00829
F30 -0.00304 -0.00149 0.00080
F31 0.00041 -0.00018 -0.00027
F32 -0.00020 -0.00010 0.00047
F33 -0.00122 -0.00114 0.00028
F34 -0.00032 -0.00029 -0.00027
F35 0.00051 0.00121 -0.00087
F36 0.00051 -0.00004 0.00082
Mg1 -0.00028 -0.00092 -0.00055
Mg2 0.00009 0.00043 -0.00061
Mg3 0.02706 0.02266 -0.00263
Mg4 -0.00029 -0.00051 0.00081
K1 0.00002 0.00012 -0.00041
K2 0.00102 -0.00086 0.00019
K3 0.00155 -0.00019 0.00088
K4 0.00250 0.00026 -0.00033
K5 -0.00011 0.00099 0.00047
K6 0.00000 -0.00034 -0.00059
K7 -0.00064 -0.00060 0.00080
K8 -0.00007 0.00045 0.00036
K9 -0.00070 -0.00066 0.00061
K10 0.00037 -0.00006 -0.00042
K11 0.00012 -0.00025 0.00047
K12 0.00021 -0.00028 0.00045
Zn1 -0.00183 -0.00068 0.00124
Zn2 -0.00036 0.00237 0.00018
Zn3 -0.00025 -0.00022 0.00050
Sn1 0.01061 0.00446 -0.00730
Sn2 -0.00365 0.00032 -0.00278
Sn3 -0.00044 0.00114 0.00165
Sn4 -0.00023 -0.00129 -0.00103
Sn5 -0.00415 0.00271 0.00062

F9 moved by -0.01500 0.00000 -0.00001; energy -95576.107821
F1 -0.00143 0.00079 -0.00111
F2 -0.00007 -0.00028 -0.00028
F3 0.00036 0.00061 0.00054
F4 0.00361 0.00059 0.00001
F5 -0.00001 0.00074 0.00005
F6 -0.00030 -0.00046 0.00022
F7 -0.00085 0.00044 -0.00006
F8 0.00013 -0.00031 -0.00059
F9 0.06584 0.03729 0.00352
F10 0.00061 0.00080 -0.00012
F11 -0.00094 0.00054 -0.00084
F12 0.00011 0.00074 -0.00033
F13 -0.01384 -0.00805 -0.01702
F14 0.00035 -0.00005 -0.00075
F15 -0.00019 -0.00087 -0.00027
F16 -0.00066 -0.00004 -0.00069
F17 -0.00280 0.00179 0.00180
F18 0.00090 -0.00172 -0.00064
F19 0.00193 0.00059 -0.00049
F20 0.00070 -0.00018 -0.00015
F21 -0.00127 -0.00159 0.00068
F22 0.00044 -0.00035 0.00029
F23 0.00047 -0.00020 0.00008
F24 -0.00010 -0.00084 -0.00037
F25 -0.00036 0.00051 0.00039
F26 0.00029 -0.00110 -0.00080
F27 0.00015 -0.00016 0.00033
F28 -0.00907 -0.00521 0.00014
F29 -0.01039 -0.00227 0.00869
F30 0.00354 -0.00042 0.00151
F31 0.00029 -0.00011 -0.00016
F32 -0.00019 -0.00011 0.00083
F33 0.00123 0.00105 0.00002
F34 -0.00020 -0.00013 -0.00027
F35 0.00052 0.00120 -0.00086
F36 -0.00103 -0.00048 -0.00052
Mg1 0.00038 -0.00071 -0.00067
Mg2 -0.00036 -0.00088 0.00065
Mg3 -0.02952 -0.02152 -0.00190
Mg4 0.00055 -0.00041 0.00084
K1 -0.00029 -0.00005 -0.00065
K2 -0.00271 0.00063 -0.00042
K3 0.00153 -0.00020 0.00087
K4 -0.00240 -0.00026 0.00099
K5 0.00080 -0.00035 -0.00081
K6 0.00031 0.00115 0.00041
K7 -0.00066 -0.00063 0.00087
K8 0.00116 0.00011 -0.00034
K9 -0.00040 0.00030 0.00001
K10 -0.00001 -0.00054 -0.00046
K11 -0.00018 -0.00050 0.00052
K12 0.00027 -0.00028 0.00065
Zn1 -0.00173 -0.00066 0.00139
Zn2 -0.00085 0.00184 -0.00077
Zn3 -0.00048 -0.00018 0.00049
Sn1 -0.01423 0.00081 0.00637
Sn2 0.00668 -0.00085 0.00128
Sn3 -0.00025 0.00125 0.00191
Sn4 0.00158 -0.00034 -0.00133
Sn5 0.00305 -0.00046 -0.00304

F9 moved by 0.00445 0.01433 0.00000; energy -95576.107533
F1 -0.00044 0.00187 -0.00140
F2 -0.00008 0.00023 -0.00047
F3 0.00020 0.00101 0.00002
F4 -0.00139 0.01150 -0.00927
F5 -0.00042 0.00166 -0.00004
F6 -0.00011 0.00240 -0.00037
F7 -0.00073 0.00076 -0.00037
F8 0.00015 -0.00050 -0.00181
F9 -0.05295 -0.09060 -0.00279
F10 0.00036 0.00028 -0.00181
F11 -0.00090 0.00076 -0.00094
F12 0.00054 0.00311 -0.00116
F13 0.01157 -0.00137 0.01392
F14 0.00067 0.00002 -0.00138
F15 0.00135 0.00200 0.00348
F16 -0.00066 0.00194 -0.00076
F17 -0.00113 0.00240 0.00266
F18 0.00104 -0.00281 -0.00118
F19 -0.00328 -0.00085 -0.00242
F20 0.00047 0.00051 0.00002
F21 0.00253 0.00341 0.00069
F22 0.00076 -0.00125 0.00083
F23 0.00018 -0.00082 0.00039
F24 0.00023 -0.00083 0.00017
F25 -0.00081 0.00128 0.00026
F26 0.00077 -0.00294 -0.00011
F27 0.00076 -0.00119 -0.00019
F28 0.00372 -0.00149 -0.00191
F29 0.00866 -0.00323 -0.00707
F30 -0.00207 0.01006 0.01474
F31 0.00019 0.00008 0.00020
F32 -0.00009 -0.00038 0.00076
F33 -0.00019 0.00242 0.00013
F34 0.00012 0.00157 0.00030
F35 0.00067 0.00163 -0.00114
F36 -0.00139 -0.00210 -0.00066
Mg1 -0.00025 -0.00274 0.00061
Mg2 0.00214 -0.00222 0.00383
Mg3 0.02408 0.04649 -0.00499
Mg4 -0.00013 -0.00469 0.00074
K1 0.00009 -0.00095 -0.00099
K2 0.00047 0.00295 0.00033
K3 0.00152 -0.00063 0.00124
K4 0.00101 0.00378 0.00052
K5 0.00070 0.00393 -0.00044
K6 -0.00026 -0.00027 -0.00153
K7 -0.00065 -0.00021 0.00055
K8 0.00021 0.00107 0.00051
K9 -0.00124 -0.00121 0.00162
K10 0.00029 -0.00353 -0.00047
K11 0.00015 -0.00138 0.00107
K12 0.00025 -0.00024 0.00063
Zn1 -0.00175 -0.00134 0.00179
Zn2 0.00134 0.00120 -0.00431
Zn3 -0.00041 -0.00012 0.00093
Sn1 0.00535 0.01644 -0.00255
Sn2 0.00199 -0.00124 0.00040
Sn3 -0.00042 0.00243 0.00184
Sn4 -0.00044 -0.00404 -0.00334
Sn5 -0.00235 0.00599 0.00027

F9 moved by -0.00445 -0.01433 0.00000; energy -95576.107529
F1 0.00022 -0.00153 0.00180
F2 -0.00007 -0.00065 -0.00003
F3 0.00065 0.00005 0.00128
F4 0.00229 -0.01268 0.01037
F5 0.00083 -0.00124 0.00052
F6 -0.00037 -0.00227 0.00051
F7 -0.00089 0.00010 0.00042
F8 -0.00023 -0.00018 0.00085
F9 0.05666 0.09376 0.00410
F10 0.00078 0.00097 0.00077
F11 -0.00096 0.00035 -0.00073
F12 -0.00043 -0.00180 0.00052
F13 -0.00874 0.00035 -0.01235
F14 0.00036 0.00001 0.00009
F15 -0.00125 -0.00192 -0.00213
F16 -0.00038 -0.00162 -0.00063
F17 0.00102 -0.00206 -0.00178
F18 -0.00155 0.00100 0.00226
F19 0.00308 0.00046 0.00027
F20 0.00106 -0.00086 -0.00037
F21 -0.00231 -0.00335 0.00049
F22 0.00051 0.00103 -0.00129
F23 0.00070 0.00042 0.00005
F24 0.00067 0.00000 -0.00061
F25 0.00031 -0.00128 -0.00014
F26 -0.00028 0.00049 -0.00162
F27 -0.00011 0.00044 0.00009
F28 -0.00426 0.00024 0.00141
F29 -0.00898 0.00209 0.00731
F30 0.00264 -0.01241 -0.01279
F31 0.00051 -0.00036 -0.00063
F32 -0.00029 0.00017 0.00052
F33 0.00017 -0.00254 0.00017
F34 -0.00064 -0.00201 -0.00087
F35 0.00036 0.00078 -0.00059
F36 0.00089 0.00160 0.00094
Mg1 0.00034 0.00112 -0.00181
Mg2 -0.00246 0.00176 -0.00383
Mg3 -0.02947 -0.04862 0.00075
Mg4 0.00041 0.00375 0.00090
K1 -0.00036 0.00102 -0.00008
K2 -0.00197 -0.00254 -0.00063
K3 0.00156 0.00025 0.00051
K4 -0.00092 -0.00378 0.00013
K5 -0.00033 -0.00314 0.00011
K6 0.00059 0.00105 0.00134
K7 -0.00064 -0.00103 0.00112
K8 0.00088 -0.00049 -0.00051
K9 0.00015 0.00083 -0.00100
K10 0.00005 0.00295 -0.00041
K11 -0.00020 0.00063 -0.00007
K12 0.00023 -0.00033 0.00047
Zn1 -0.00180 0.00001 0.00084
Zn2 -0.00262 0.00300 0.00377
Zn3 -0.00031 -0.00030 0.00007
Sn1 -0.00892 -0.01113 0.00165
Sn2 0.00108 0.00080 -0.00190
Sn3 -0.00027 -0.00004 0.00171
Sn4 0.00176 0.00241 0.00094
Sn5 0.00125 -0.00371 -0.00263

F9 moved by 0.00257 0.00397 0.01424; energy -95576.107882
F1 -0.00095 0.00126 -0.00242
F2 0.00012 -0.00041 0.00060
F3 0.00076 -0.00027 0.00198
F4 0.00005 -0.00924 0.00115
F5 0.00071 -0.00047 -0.00038
F6 -0.00008 0.00068 -0.00121
F7 -0.00101 -0.00002 0.00055
F8 -0.00041 -0.00122 0.00160
F9 -0.02303 -0.03215 -0.04773
F10 -0.00094 -0.00305 -0.00167
F11 -0.00113 -0.00020 0.00061
F12 -0.00001 -0.00017 0.00013
F13 0.01691 0.00500 0.00662
F14 0.00031 0.00140 0.00898
F15 0.00221 0.00431 0.00363
F16 -0.00030 0.00058 -0.00077
F17 -0.00028 0.00115 0.00156
F18 0.00484 -0.00666 -0.00671
F19 0.01105 0.00468 0.01078
F20 0.00011 0.00006 0.00138
F21 0.00042 0.00042 -0.00152
F22 -0.00062 0.00188 -0.00068
F23 0.00096 0.00119 0.00236
F24 0.00045 0.00155 0.00185
F25 -0.00095 0.00086 -0.00154
F26 0.00065 0.00174 0.00292
F27 0.00050 -0.00119 0.00246
F28 0.00085 -0.00132 -0.00355
F29 -0.00762 -0.00305 0.00140
F30 -0.00100 0.00909 0.00376
F31 -0.00021 0.00076 0.00112
F32 -0.00240 0.00199 0.00470
F33 0.00015 0.00123 -0.00053
F34 -0.00003 0.00122 -0.00027
F35 0.00039 0.00067 0.00003
F36 0.00109 -0.00101 0.00139
Mg1 0.00043 -0.00042 0.00053
Mg2 -0.00130 0.00286 -0.00228
Mg3 0.01507 0.02278 0.01449
Mg4 -0.00002 -0.00130 0.00280
K1 0.00008 -0.00062 -0.00139
K2 -0.00121 -0.00270 0.00409
K3 0.00175 0.00113 -0.00087
K4 0.00082 -0.00024 -0.00301
K5 -0.00240 0.00299 0.00475
K6 -0.00057 -0.00178 -0.00023
K7 -0.00028 -0.00172 -0.00173
K8 0.00098 0.00188 0.00067
K9 -0.00017 0.00105 -0.00033
K10 0.00024 -0.00072 0.00115
K11 -0.00013 0.00017 0.00097
K12 0.00015 -0.00051 -0.00117
Zn1 -0.00158 0.00059 -0.00090
Zn2 0.00152 -0.00197 -0.00084
Zn3 -0.00018 -0.00012 -0.00300
Sn1 -0.01456 0.00644 0.00758
Sn2 0.00094 -0.00077 0.00621
Sn3 -0.00107 -0.00424 -0.00926
Sn4 -0.00064 -0.00319 -0.00435
Sn5 0.00055 -0.00085 -0.00663

F9 moved by -0.00257 -0.00397 -0.01424; energy -95576.107857
F1 0.00072 -0.00093 0.00286
F2 -0.00026 -0.00001 -0.00108
F3 0.00009 0.00133 -0.00071
F4 0.00080 0.00837 -0.00040
F5 -0.00031 0.00090 0.00084
F6 -0.00041 -0.00057 0.00139
F7 -0.00061 0.00090 -0.00048
F8 0.00033 0.00051 -0.00258
F9 0.02388 0.03082 0.05097
F10 0.00211 0.00438 0.00069
F11 -0.00072 0.00133 -0.00230
F12 0.00012 0.00152 -0.00080
F13 -0.01439 -0.00626 -0.00502
F14 0.00075 -0.00139 -0.01048
F15 -0.00210 -0.00420 -0.00232
F16 -0.00076 -0.00025 -0.00067
F17 0.00019 -0.00084 -0.00076
F18 -0.00541 0.00492 0.00794
F19 -0.01152 -0.00520 -0.01311
F20 0.00143 -0.00040 -0.00176
F21 -0.00014 -0.00030 0.00270
F22 0.00190 -0.00215 0.00026
F23 -0.00010 -0.00162 -0.00191
F24 0.00042 -0.00237 -0.00231
F25 0.00045 -0.00086 0.00170
F26 -0.00014 -0.00428 -0.00466
F27 0.00014 0.00043 -0.00258
F28 -0.00152 0.00006 0.00308
F29 0.00739 0.00183 -0.00131
F30 0.00153 -0.01131 -0.00151
F31 0.00091 -0.00105 -0.00154
F32 0.00205 -0.00223 -0.00347
F33 -0.00016 -0.00137 0.00084
F34 -0.00049 -0.00165 -0.00026
F35 0.00063 0.00175 -0.00176
F36 -0.00158 0.00049 -0.00113
Mg1 -0.00035 -0.00121 -0.00180
Mg2 0.00103 -0.00332 0.00237
Mg3 -0.01690 -0.02006 -0.01886
Mg4 0.00028 0.00036 -0.00116
K1 -0.00034 0.00068 0.00035
K2 -0.00049 0.00251 -0.00431
K3 0.00133 -0.00155 0.00264
K4 -0.00071 0.00028 0.00428
K5 0.00281 -0.00219 -0.00507
K6 0.00089 0.00259 0.00000
K7 -0.00102 0.00050 0.00341
K8 0.00010 -0.00133 -0.00072
K9 -0.00093 -0.00143 0.00099
K10 0.00011 0.00012 -0.00203
K11 0.00008 -0.00093 0.00000
K12 0.00032 -0.00004 0.00226
Zn1 -0.00197 -0.00195 0.00354
Zn2 -0.00277 0.00621 0.00019
Zn3 -0.00053 -0.00026 0.00400
Sn1 0.01107 -0.00104 -0.01044
Sn2 0.00213 0.00036 -0.00775
Sn3 0.00039 0.00672 0.01294
Sn4 0.00195 0.00153 0.00207
Sn5 -0.00168 0.00317 0.00436

F10 moved by 0.01500 0.00000 0.00001; energy -95576.107770
F1 0.01233 0.00164 0.00970
F2 -0.00433 -0.00007 -0.00038
F3 0.00028 0.00075 -0.00034
F4 0.00037 -0.00028 0.00018
F5 0.00027 0.00020 -0.00001
F6 -0.00397 0.00004 0.00023
F7 0.01274 0.00379 -0.00983
F8 -0.00022 -0.00027 -0.00056
F9 -0.00003 -0.00110 -0.00075
F10 -0.07319 -0.03864 0.00054
F11 -0.00069 -0.00037 -0.00230
F12 -0.00005 0.00062 -0.00037
F13 0.00387 0.00007 -0.00041
F14 -0.00003 0.00058 0.00011
F15 0.00001 -0.00010 0.00032
F16 -0.00062 0.00015 -0.00081
F17 -0.00002 -0.00014 0.00122
F18 0.00709 0.00267 -0.00290
F19 0.00240 -0.00047 0.00021
F20 0.00108 -0.00018 -0.00021
F21 0.00019 0.00025 0.00043
F22 -0.00042 -0.00104 0.00015
F23 0.00045 -0.00007 0.00026
F24 0.00047 -0.00049 -0.00026
F25 -0.00011 -0.00052 -0.00019
F26 0.00027 -0.00052 -0.00020
F27 0.00040 -0.00042 0.00000
F28 0.00060 -0.00149 0.00211
F29 0.00004 -0.00070 -0.00013
F30 -0.00001 0.00090 0.00052
F31 0.00050 -0.00061 0.00017
F32 -0.00027 0.00004 0.00074
F33 0.00098 0.00007 -0.00052
F34 0.00160 0.00237 -0.00012
F35 0.00239 0.00140 0.00014
F36 -0.00027 -0.00018 -0.00001
Mg1 0.03995 0.03468 0.00104
Mg2 0.00010 -0.00044 0.00050
Mg3 -0.00110 0.00106 -0.00135
Mg4 0.00045 -0.00023 0.00136
K1 -0.00021 0.00012 -0.00023
K2 0.00198 -0.00009 -0.00110
K3 0.00488 0.00004 0.00088
K4 0.00004 -0.00001 0.00049
K5 0.00040 0.00066 -0.00008
K6 0.00021 0.00019 -0.00026
K7 -0.00047 -0.00007 0.00103
K8 0.00715 -0.00336 -0.00092
K9 -0.00063 -0.00025 0.00041
K10 -0.00001 -0.00111 -0.00081
K11 -0.00072 0.00044 0.00045
K12 0.00004 -0.00121 0.00098
Zn1 -0.00584 0.00009 0.00428
Zn2 -0.00079 0.00135 -0.00072
Zn3 0.00016 0.00010 0.00007
Sn1 -0.00488 -0.00404 0.00120
Sn2 -0.00436 0.00280 -0.00272
Sn3 -0.00085 0.00083 0.00081
Sn4 0.00101 -0.00068 -0.00127
Sn5 -0.00062 0.00126 -0.00117

F10 moved by -0.01500 0.00000 -0.00001; energy -95576.107761
F1 -0.01239 -0.00121 -0.00911
F2 0.00421 -0.00052 0.00000
F3 0.00056 0.00031 0.00162
F4 0.00050 -0.00066 0.00072
F5 0.00013 0.00021 0.00048
F6 0.00350 -0.00007 -0.00016
F7 -0.01414 -0.00281 0.00967
F8 0.00014 -0.00042 -0.00040
F9 0.00005 -0.00068 0.00233
F10 0.07271 0.03748 -0.00167
F11 -0.00118 0.00149 0.00061
F12 0.00016 0.00071 -0.00029
F13 -0.00088 -0.00118 0.00208
F14 0.00108 -0.00054 -0.00149
F15 0.00007 0.00016 0.00097
F16 -0.00043 0.00017 -0.00062
F17 -0.00013 0.00049 -0.00035
F18 -0.00781 -0.00456 0.00417
F19 -0.00268 0.00002 -0.00245
F20 0.00047 -0.00017 -0.00016
F21 0.00008 -0.00019 0.00075
F22 0.00169 0.00078 -0.00060
F23 0.00042 -0.00036 0.00018
F24 0.00043 -0.00034 -0.00019
F25 -0.00038 0.00052 0.00034
F26 0.00022 -0.00197 -0.00154
F27 0.00025 -0.00033 -0.00011
F28 -0.00125 0.00025 -0.00259
F29 -0.00033 -0.00048 0.00034
F30 0.00052 -0.00293 0.00172
F31 0.00022 0.00033 -0.00061
F32 -0.00010 -0.00026 0.00053
F33 -0.00096 -0.00018 0.00084
F34 -0.00215 -0.00279 -0.00043
F35 -0.00134 0.00104 -0.00189
F36 -0.00024 -0.00034 0.00029
Mg1 -0.03847 -0.03349 -0.00214
Mg2 -0.00038 -0.00002 -0.00047
Mg3 -0.00047 0.00199 -0.00331
Mg4 -0.00022 -0.00069 0.00030
K1 -0.00006 -0.00006 -0.00082
K2 -0.00369 -0.00016 0.00086
K3 -0.00182 -0.00044 0.00088
K4 0.00006 0.00001 0.00017
K5 -0.00006 0.00016 -0.00025
K6 0.00010 0.00062 0.00007
K7 -0.00082 -0.00116 0.00066
K8 -0.00564 0.00343 0.00084
K9 -0.00047 -0.00012 0.00023
K10 0.00037 0.00052 -0.00007
K11 0.00030 -0.00099 0.00055
K12 0.00045 0.00064 0.00012
Zn1 0.00228 -0.00142 -0.00159
Zn2 -0.00046 0.00287 0.00013
Zn3 -0.00093 -0.00049 0.00090
Sn1 0.00140 0.00944 -0.00213
Sn2 0.00748 -0.00326 0.00113
Sn3 0.00016 0.00161 0.00282
Sn4 0.00033 -0.00095 -0.00106
Sn5 -0.00048 0.00102 -0.00118

F10 moved by 0.00445 0.01433 0.00000; energy -95576.107372
F1 0.00829 -0.00352 0.00710
F2 -0.00300 0.01637 -0.01371
F3 0.00030 0.00017 -0.00013
F4 0.00038 0.00028 -0.00026
F5 0.00007 0.00057 0.00046
F6 -0.00248 0.01211 0.01170
F7 0.00793 -0.00198 -0.00655
F8 0.00024 -0.00054 -0.00214
F9 -0.00016 -0.00123 -0.00326
F10 -0.06016 -0.11502 -0.00137
F11 -0.00165 -0.00129 -0.00006
F12 -0.00019 0.00007 -0.00017
F13 0.00657 0.00187 -0.00302
F14 0.00186 0.00210 0.00234
F15 -0.00002 -0.00033 0.00063
F16 -0.00011 -0.00047 0.00074
F17 0.00042 -0.00085 0.00116
F18 0.00442 -0.00243 -0.00242
F19 0.00248 0.00128 0.00393
F20 0.00101 -0.00087 -0.00021
F21 0.00052 0.00234 0.00099
F22 -0.00007 0.00268 0.00005
F23 0.00123 0.00298 -0.00060
F24 0.00048 -0.00030 -0.00015
F25 -0.00118 0.00180 0.00022
F26 0.00013 0.00175 0.00022
F27 -0.00014 0.00047 -0.00102
F28 -0.00214 -0.00203 -0.00213
F29 0.00013 -0.00039 -0.00065
F30 -0.00031 0.00428 -0.00032
F31 -0.00058 0.00173 -0.00007
F32 -0.00071 0.00093 0.00096
F33 -0.00084 -0.00161 0.00136
F34 0.00293 0.00456 -0.00003
F35 0.00033 0.00028 -0.00187
F36 -0.00008 0.00033 -0.00036
Mg1 0.04618 0.07170 0.00232
Mg2 -0.00010 -0.00045 0.00090
Mg3 -0.00146 -0.00116 0.00035
Mg4 0.00261 -0.00247 -0.00288
K1 -0.00010 0.00050 -0.00083
K2 0.00005 0.00394 -0.00172
K3 0.00264 0.00421 0.00128
K4 -0.00002 -0.00040 0.00095
K5 0.00052 -0.00083 0.00077
K6 0.00005 -0.00363 -0.00040
K7 -0.00035 -0.00185 0.00006
K8 -0.00231 0.00706 -0.00012
K9 -0.00056 -0.00033 0.00066
K10 -0.00065 -0.00147 -0.00177
K11 0.00125 0.00288 0.00022
K12 -0.00062 -0.00182 0.00204
Zn1 -0.00288 0.00306 0.00354
Zn2 -0.00026 -0.00405 -0.00100
Zn3 0.00272 -0.00318 0.00534
Sn1 -0.01096 -0.00278 0.00410
Sn2 -0.00042 0.00664 -0.00079
Sn3 -0.00139 -0.00248 -0.00199
Sn4 0.00062 0.00054 -0.00228
Sn5 -0.00044 0.00028 -0.00047

F10 moved by -0.00445 -0.01433 0.00000; energy -95576.107389
F1 -0.00856 0.00384 -0.00672
F2 0.00281 -0.01650 0.01295
F3 0.00055 0.00088 0.00144
F4 0.00049 -0.00123 0.00116
F5 0.00033 -0.00017 0.00003
F6 0.00196 -0.01184 -0.01135
F7 -0.00957 0.00281 0.00662
F8 -0.00031 -0.00016 0.00117
F9 0.00019 -0.00052 0.00491
F10 0.05587 0.10942 0.00009
F11 -0.00021 0.00243 -0.00162
F12 0.00030 0.00126 -0.00047
F13 -0.00371 -0.00300 0.00477
F14 -0.00083 -0.00209 -0.00376
F15 0.00011 0.00039 0.00066
F16 -0.00094 0.00078 -0.00216
F17 -0.00056 0.00119 -0.00032
F18 -0.00504 0.00071 0.00362
F19 -0.00285 -0.00172 -0.00625
F20 0.00052 0.00053 -0.00015
F21 -0.00026 -0.00228 0.00020
F22 0.00136 -0.00293 -0.00051
F23 -0.00036 -0.00339 0.00103
F24 0.00042 -0.00052 -0.00030
F25 0.00068 -0.00183 -0.00008
F26 0.00036 -0.00427 -0.00200
F27 0.00079 -0.00122 0.00091
F28 0.00151 0.00083 0.00165
F29 -0.00044 -0.00079 0.00088
F30 0.00084 -0.00638 0.00260
F31 0.00129 -0.00204 -0.00036
F32 0.00035 -0.00116 0.00029
F33 0.00085 0.00149 -0.00107
F34 -0.00342 -0.00499 -0.00052
F35 0.00070 0.00211 0.00016
F36 -0.00042 -0.00084 0.00064
Mg1 -0.04069 -0.06663 -0.00315
Mg2 -0.00019 0.00001 -0.00089
Mg3 -0.00011 0.00421 -0.00505
Mg4 -0.00233 0.00157 0.00451
K1 -0.00016 -0.00044 -0.00023
K2 -0.00176 -0.00419 0.00149
K3 0.00044 -0.00462 0.00045
K4 0.00011 0.00040 -0.00029
K5 -0.00017 0.00164 -0.00112
K6 0.00028 0.00444 0.00020
K7 -0.00095 0.00062 0.00163
K8 0.00362 -0.00668 0.00009
K9 -0.00054 -0.00004 -0.00003
K10 0.00099 0.00091 0.00089
K11 -0.00137 -0.00358 0.00078
K12 0.00109 0.00128 -0.00094
Zn1 -0.00066 -0.00443 -0.00093
Zn2 -0.00102 0.00832 0.00042
Zn3 -0.00342 0.00282 -0.00432
Sn1 0.00772 0.00804 -0.00509
Sn2 0.00355 -0.00717 -0.00070
Sn3 0.00071 0.00492 0.00567
Sn4 0.00072 -0.00217 -0.00004
Sn5 -0.00066 0.00199 -0.00187

F10 moved by 0.00257 0.00397 0.01424; energy -95576.107910
F1 0.01108 0.00068 0.00485
F2 -0.00068 -0.00723 -0.00167
F3 0.00005 0.00006 0.00204
F4 0.00052 -0.00043 0.00112
F5 -0.00007 0.00070 0.00135
F6 -0.00165 0.01365 0.00627
F7 -0.00554 -0.00205 -0.00129
F8 -0.00012 -0.00141 0.00069
F9 -0.00042 -0.00218 -0.00128
F10 -0.02113 -0.03521 -0.04290
F11 -0.00218 0.00144 -0.00014
F12 0.00025 0.00126 0.00139
F13 0.00285 -0.00016 -0.00046
F14 0.00261 0.00403 0.00039
F15 0.00094 0.00072 0.00384
F16 0.00009 0.00026 0.00166
F17 0.00000 0.00068 0.00370
F18 0.00050 -0.00255 -0.00206
F19 -0.00078 0.00003 -0.00149
F20 0.00033 0.00105 0.00197
F21 0.00026 0.00148 0.00126
F22 0.00058 0.00055 -0.00085
F23 0.00051 -0.00044 0.00025
F24 0.00064 -0.00028 0.00057
F25 -0.00112 0.00106 -0.00074
F26 0.00015 -0.00056 -0.00147
F27 0.00087 -0.00114 0.00098
F28 0.00142 -0.00300 0.00030
F29 -0.00021 -0.00070 0.00058
F30 0.00029 0.00013 0.00044
F31 0.00091 -0.00054 -0.00126
F32 -0.00077 0.00035 0.00196
F33 -0.00128 0.00045 0.00121
F34 0.00085 0.00131 -0.00191
F35 0.00152 -0.00037 -0.00009
F36 -0.00059 -0.00099 0.00075
Mg1 0.01747 0.02426 0.01705
Mg2 0.00024 0.00014 -0.00239
Mg3 -0.00101 0.00117 -0.00215
Mg4 0.00231 -0.00353 -0.00227
K1 0.00013 -0.00049 -0.00220
K2 -0.00064 0.00141 0.00638
K3 0.00193 0.00039 0.00258
K4 0.00009 0.00050 -0.00054
K5 0.00028 0.00065 -0.00008
K6 0.00020 -0.00057 0.00122
K7 -0.00047 -0.00136 0.00064
K8 -0.00019 0.00202 0.00391
K9 -0.00072 -0.00010 -0.00098
K10 -0.00059 -0.00175 -0.00150
K11 0.00024 0.00065 0.00513
K12 0.00054 0.00060 0.00061
Zn1 -0.00166 -0.00087 -0.00041
Zn2 -0.00077 0.00072 0.00129
Zn3 -0.00115 0.00230 -0.00016
Sn1 -0.00357 0.00208 0.00578
Sn2 -0.00118 0.00338 -0.00327
Sn3 -0.00162 -0.00124 0.00081
Sn4 0.00003 -0.00280 -0.00664
Sn5 -0.00055 0.00182 -0.00334

F10 moved by -0.00257 -0.00397 -0.01424; energy -95576.107917
F1 -0.01117 -0.00029 -0.00444
F2 0.00056 0.00672 0.00131
F3 0.00082 0.00101 -0.00074
F4 0.00035 -0.00051 -0.00024
F5 0.00047 -0.00029 -0.00088
F6 0.00114 -0.01329 -0.00605
F7 0.00384 0.00294 0.00147
F8 0.00004 0.00074 -0.00165
F9 0.00042 0.00038 0.00284
F10 0.02183 0.03580 0.04181
F11 0.00034 -0.00032 -0.00153
F12 -0.00014 0.00007 -0.00206
F13 0.00014 -0.00094 0.00212
F14 -0.00160 -0.00408 -0.00179
F15 -0.00086 -0.00065 -0.00250
F16 -0.00113 0.00006 -0.00308
F17 -0.00011 -0.00035 -0.00285
F18 -0.00100 0.00081 0.00319
F19 0.00048 -0.00046 -0.00071
F20 0.00119 -0.00140 -0.00234
F21 0.00001 -0.00139 -0.00008
F22 0.00069 -0.00079 0.00040
F23 0.00036 0.00000 0.00020
F24 0.00026 -0.00054 -0.00102
F25 0.00061 -0.00107 0.00086
F26 0.00036 -0.00194 -0.00025
F27 -0.00022 0.00039 -0.00108
F28 -0.00203 0.00175 -0.00079
F29 -0.00008 -0.00048 -0.00037
F30 0.00023 -0.00214 0.00178
F31 -0.00020 0.00024 0.00084
F32 0.00040 -0.00058 -0.00069
F33 0.00127 -0.00056 -0.00092
F34 -0.00138 -0.00176 0.00136
F35 -0.00052 0.00281 -0.00163
F36 0.00008 0.00048 -0.00047
Mg1 -0.01691 -0.02526 -0.01866
Mg2 -0.00053 -0.00061 0.00243
Mg3 -0.00055 0.00187 -0.00248
Mg4 -0.00204 0.00258 0.00393
K1 -0.00040 0.00056 0.00114
K2 -0.00118 -0.00172 -0.00578
K3 0.00115 -0.00083 -0.00152
K4 0.00001 -0.00050 0.00120
K5 0.00007 0.00017 -0.00024
K6 0.00012 0.00137 -0.00141
K7 -0.00083 0.00014 0.00103
K8 0.00126 -0.00146 -0.00391
K9 -0.00037 -0.00028 0.00162
K10 0.00093 0.00115 0.00063
K11 -0.00031 -0.00140 -0.00414
K12 -0.00006 -0.00116 0.00047
Zn1 -0.00187 -0.00050 0.00299
Zn2 -0.00047 0.00351 -0.00188
Zn3 0.00041 -0.00271 0.00110
Sn1 0.00014 0.00320 -0.00670
Sn2 0.00426 -0.00383 0.00180
Sn3 0.00096 0.00370 0.00278
Sn4 0.00130 0.00118 0.00431
Sn5 -0.00055 0.00046 0.00099

F11 moved by 0.01500 0.00000 0.00001; energy -95576.107799
F1 -0.00024 -0.00008 0.00037
F2 -0.00016 -0.00075 -0.00037
F3 -0.00455 0.00224 -0.00214
F4 0.00046 -0.00047 0.00040
F5 0.00003 0.00015 0.00004
F6 -0.00026 -0.00008 -0.00005
F7 -0.00849 0.00439 0.00541
F8 0.00010 -0.00094 -0.00023
F9 0.00002 -0.00087 0.00057
F10 0.00083 -0.00018 -0.00163
F11 -0.06771 -0.06153 0.00908
F12 0.00084 0.00075 0.00039
F13 0.00163 -0.00040 0.00081
F14 0.00969 0.00463 -0.00068
F15 0.00044 0.00043 0.00076
F16 -0.00025 -0.00022 -0.00137
F17 0.00011 0.00007 -0.00032
F18 -0.00013 -0.00127 0.00106
F19 0.00193 -0.00251 0.00129
F20 0.01908 -0.00149 -0.01686
F21 0.00015 0.00012 0.00043
F22 0.00092 0.00068 -0.00095
F23 -0.00067 -0.00081 0.00044
F24 0.00081 0.00058 0.00094
F25 -0.00028 0.00017 -0.00004
F26 0.00143 -0.00159 0.00026
F27 0.00045 0.00002 -0.00011
F28 -0.00048 -0.00084 -0.00106
F29 -0.00002 -0.00054 -0.00003
F30 0.00033 -0.00083 0.00106
F31 0.00034 0.00066 -0.00013
F32 0.00245 -0.00146 -0.00012
F33 -0.00003 -0.00015 0.00020
F34 -0.00024 0.00011 -0.00007
F35 0.00144 0.00242 -0.00105
F36 -0.00029 0.00000 0.00000
Mg1 0.00143 -0.00028 -0.00111
Mg2 0.00059 0.00019 -0.00002
Mg3 -0.00087 0.00138 -0.00209
Mg4 0.00029 -0.00049 0.00116
K1 0.00261 0.00053 -0.00184
K2 -0.00091 0.00001 0.00013
K3 0.00252 0.00060 0.00057
K4 0.00023 0.00000 0.00043
K5 0.00018 0.00027 0.00010
K6 0.00040 0.00037 -0.00010
K7 0.00111 -0.00168 0.00082
K8 0.00296 0.00073 -0.00063
K9 -0.00090 -0.00105 0.00095
K10 0.00013 -0.00033 -0.00045
K11 -0.00055 -0.00066 -0.00001
K12 0.00051 -0.00066 0.00055
Zn1 0.04617 0.05289 0.00517
Zn2 -0.00124 0.00140 -0.00024
Zn3 -0.00106 -0.00070 0.00035
Sn1 -0.00375 0.00248 -0.00073
Sn2 0.00182 0.00021 -0.00050
Sn3 -0.00604 0.00208 -0.00034
Sn4 -0.00373 0.00185 0.00236
Sn5 -0.00154 0.00044 -0.00124

F11 moved by -0.01500 0.00000 -0.00001; energy -95576.107831
F1 0.00000 0.00043 0.00002
F2 0.00002 0.00033 -0.00011
F3 0.00543 -0.00127 0.00351
F4 0.00041 -0.00047 0.00050
F5 0.00037 0.00026 0.00044
F6 -0.00023 0.00018 0.00022
F7 0.00690 -0.00363 -0.00544
F8 -0.00016 0.00025 -0.00075
F9 -0.00001 -0.00092 0.00102
F10 0.00034 0.00148 0.00064
F11 0.06502 0.05928 -0.01055
F12 -0.00071 0.00059 -0.00106
F13 0.00134 -0.00071 0.00086
F14 -0.00884 -0.00470 -0.00067
F15 -0.00037 -0.00037 0.00054
F16 -0.00081 0.00054 -0.00007
F17 -0.00022 0.00026 0.00115
F18 -0.00041 -0.00049 0.00009
F19 -0.00225 0.00203 -0.00349
F20 -0.01730 0.00121 0.01621
F21 0.00012 -0.00004 0.00075
F22 0.00036 -0.00092 0.00049
F23 0.00154 0.00037 0.00001
F24 0.00010 -0.00140 -0.00138
F25 -0.00022 -0.00018 0.00018
F26 -0.00092 -0.00093 -0.00197
F27 0.00020 -0.00077 0.00000
F28 -0.00014 -0.00040 0.00057
F29 -0.00027 -0.00064 0.00024
F30 0.00019 -0.00120 0.00118
F31 0.00036 -0.00095 -0.00030
F32 -0.00280 0.00122 0.00137
F33 0.00003 0.00003 0.00011
F34 -0.00028 -0.00056 -0.00048
F35 -0.00047 0.00003 -0.00068
F36 -0.00021 -0.00053 0.00029
Mg1 -0.00137 -0.00134 -0.00011
Mg2 -0.00092 -0.00064 0.00003
Mg3 -0.00069 0.00167 -0.00256
Mg4 -0.00002 -0.00044 0.00048
K1 -0.00289 -0.00046 0.00077
K2 -0.00080 -0.00026 -0.00037
K3 0.00014 -0.00073 0.00119
K4 -0.00013 0.00000 0.00024
K5 0.00016 0.00054 -0.00043
K6 -0.00008 0.00043 -0.00010
K7 -0.00243 0.00041 0.00086
K8 -0.00187 -0.00018 0.00060
K9 -0.00018 0.00067 -0.00031
K10 0.00022 -0.00026 -0.00043
K11 0.00051 -0.00010 0.00099
K12 -0.00004 0.00012 0.00055
Zn1 -0.04856 -0.05093 -0.00254
Zn2 -0.00001 0.00283 -0.00036
Zn3 0.00035 0.00029 0.00065
Sn1 0.00034 0.00281 -0.00021
Sn2 0.00128 -0.00068 -0.00101
Sn3 0.00541 0.00041 0.00396
Sn4 0.00508 -0.00345 -0.00463
Sn5 0.00043 0.00184 -0.00110

F11 moved by 0.00445 0.01433 0.00000; energy -95576.107088
F1 0.00045 -0.00093 0.00240
F2 -0.00120 0.00145 -0.00016
F3 -0.00517 0.01513 -0.01420
F4 0.00021 0.00012 -0.00027
F5 0.00030 -0.00005 -0.00128
F6 -0.00045 0.00033 0.00056
F7 -0.01002 0.01844 0.01996
F8 -0.00093 0.00125 -0.00066
F9 0.00003 -0.00069 -0.00011
F10 -0.00024 -0.00119 0.00064
F11 -0.08168 -0.14782 0.00817
F12 -0.00105 -0.00158 -0.00111
F13 0.00159 -0.00031 0.00010
F14 0.00584 -0.00080 -0.00219
F15 -0.00043 -0.00031 0.00129
F16 0.00006 -0.00094 -0.00093
F17 -0.00001 -0.00001 0.00044
F18 0.00035 -0.00260 0.00130
F19 -0.00360 -0.00006 -0.00370
F20 0.01828 -0.00719 -0.01697
F21 0.00024 0.00050 0.00013
F22 0.00126 0.00116 -0.00225
F23 0.00036 0.00291 0.00023
F24 0.00207 0.00215 0.00316
F25 -0.00032 0.00076 -0.00032
F26 -0.00015 0.00067 -0.00263
F27 0.00009 0.00183 -0.00038
F28 -0.00056 -0.00116 -0.00091
F29 -0.00038 0.00023 0.00013
F30 0.00038 -0.00041 0.00063
F31 0.00035 0.00267 -0.00030
F32 -0.00123 0.00269 0.00320
F33 -0.00015 -0.00060 0.00053
F34 0.00025 0.00245 0.00061
F35 0.00094 0.00262 -0.00169
F36 0.00031 0.00272 -0.00092
Mg1 0.00366 -0.00275 -0.00566
Mg2 0.00270 -0.00221 0.00456
Mg3 -0.00075 0.00058 -0.00146
Mg4 0.00015 -0.00046 0.00128
K1 0.00118 0.00405 -0.00221
K2 -0.00080 0.00048 -0.00045
K3 0.00022 0.00535 0.00071
K4 0.00032 -0.00123 -0.00012
K5 0.00016 -0.00011 0.00051
K6 0.00048 -0.00104 0.00053
K7 0.00051 0.00177 0.00085
K8 0.00137 0.00435 0.00023
K9 -0.00147 -0.00155 0.00204
K10 0.00016 -0.00042 -0.00039
K11 -0.00114 -0.00126 -0.00128
K12 0.00033 -0.00437 0.00070
Zn1 0.07208 0.10503 0.00559
Zn2 -0.00139 -0.00112 0.00095
Zn3 -0.00072 -0.00563 0.00052
Sn1 -0.00183 0.00450 0.00256
Sn2 0.00140 0.00158 -0.00171
Sn3 0.00136 -0.00146 0.00148
Sn4 -0.00179 0.00539 0.00154
Sn5 -0.00201 -0.00286 -0.00367

F11 moved by -0.00445 -0.01433 0.00000; energy -95576.107134
F1 -0.00069 0.00127 -0.00199
F2 0.00104 -0.00188 -0.00034
F3 0.00588 -0.01378 0.01516
F4 0.00066 -0.00107 0.00116
F5 0.00010 0.00046 0.00176
F6 -0.00004 -0.00024 -0.00039
F7 0.00821 -0.01724 -0.01950
F8 0.00084 -0.00195 -0.00031
F9 -0.00002 -0.00110 0.00168
F10 0.00139 0.00247 -0.00166
F11 0.07318 0.13980 -0.00967
F12 0.00117 0.00291 0.00046
F13 0.00138 -0.00079 0.00157
F14 -0.00487 0.00086 0.00084
F15 0.00052 0.00038 0.00002
F16 -0.00112 0.00126 -0.00049
F17 -0.00012 0.00035 0.00041
F18 -0.00089 0.00084 -0.00015
F19 0.00329 -0.00035 0.00148
F20 -0.01659 0.00673 0.01642
F21 0.00003 -0.00043 0.00105
F22 0.00001 -0.00140 0.00183
F23 0.00054 -0.00333 0.00020
F24 -0.00118 -0.00299 -0.00366
F25 -0.00018 -0.00078 0.00046
F26 0.00063 -0.00316 0.00089
F27 0.00056 -0.00259 0.00026
F28 -0.00006 -0.00007 0.00041
F29 0.00008 -0.00141 0.00008
F30 0.00013 -0.00160 0.00161
F31 0.00036 -0.00300 -0.00012
F32 0.00083 -0.00292 -0.00195
F33 0.00016 0.00049 -0.00022
F34 -0.00077 -0.00288 -0.00115
F35 -0.00005 -0.00036 -0.00008
F36 -0.00081 -0.00323 0.00119
Mg1 -0.00354 0.00114 0.00441
Mg2 -0.00298 0.00177 -0.00452
Mg3 -0.00082 0.00247 -0.00319
Mg4 0.00011 -0.00045 0.00035
K1 -0.00145 -0.00402 0.00113
K2 -0.00091 -0.00072 0.00021
K3 0.00277 -0.00571 0.00106
K4 -0.00023 0.00123 0.00078
K5 0.00019 0.00093 -0.00084
K6 -0.00017 0.00184 -0.00074
K7 -0.00205 -0.00378 0.00092
K8 -0.00028 -0.00380 -0.00026
K9 0.00037 0.00119 -0.00142
K10 0.00019 -0.00017 -0.00049
K11 0.00108 0.00051 0.00226
K12 0.00015 0.00382 0.00040
Zn1 -0.06832 -0.09685 -0.00304
Zn2 0.00015 0.00535 -0.00156
Zn3 -0.00001 0.00529 0.00049
Sn1 -0.00157 0.00078 -0.00347
Sn2 0.00169 -0.00205 0.00020
Sn3 -0.00202 0.00384 0.00213
Sn4 0.00314 -0.00704 -0.00388
Sn5 0.00092 0.00516 0.00136

F11 moved by 0.00257 0.00397 0.01424; energy -95576.107943
F1 0.00061 0.00004 0.00268
F2 -0.00101 0.00080 -0.00100
F3 -0.00108 -0.00376 -0.00194
F4 0.00057 -0.00084 0.00100
F5 0.00007 -0.00069 0.00121
F6 -0.00053 0.00046 0.00114
F7 -0.00538 0.01616 0.00923
F8 0.00035 -0.00058 -0.00137
F9 0.00002 -0.00094 0.00201
F10 -0.00101 0.00127 0.00031
F11 -0.01893 -0.03878 -0.03699
F12 0.00103 -0.00028 0.00022
F13 0.00145 -0.00102 0.00183
F14 0.00062 -0.00106 -0.00328
F15 -0.00025 0.00136 0.00171
F16 -0.00066 -0.00051 0.00049
F17 -0.00098 0.00112 0.00241
F18 0.00036 -0.00093 0.00315
F19 0.00388 -0.00428 -0.00146
F20 -0.00114 -0.00365 -0.00448
F21 0.00003 -0.00025 0.00124
F22 0.00014 -0.00167 -0.00057
F23 0.00064 0.00095 -0.00031
F24 0.00196 0.00287 0.00141
F25 -0.00007 -0.00011 0.00084
F26 -0.00022 -0.00062 -0.00272
F27 0.00015 0.00045 -0.00078
F28 0.00052 0.00002 0.00257
F29 -0.00053 -0.00024 0.00082
F30 0.00022 -0.00138 0.00170
F31 0.00054 0.00052 -0.00082
F32 -0.00023 0.00069 0.00084
F33 0.00014 0.00035 0.00190
F34 -0.00001 0.00137 0.00039
F35 0.00140 0.00214 -0.00286
F36 -0.00010 -0.00016 0.00004
Mg1 0.00262 -0.00367 -0.00406
Mg2 -0.00057 0.00167 -0.00029
Mg3 -0.00074 0.00197 -0.00380
Mg4 0.00041 -0.00004 -0.00141
K1 0.00083 0.00055 -0.00015
K2 -0.00055 -0.00053 -0.00172
K3 0.00141 0.00156 0.00477
K4 0.00023 -0.00069 0.00009
K5 0.00020 0.00083 -0.00111
K6 0.00020 0.00056 -0.00005
K7 -0.00035 -0.00053 0.00414
K8 -0.00030 0.00090 0.01126
K9 -0.00040 0.00039 0.00058
K10 0.00004 -0.00021 -0.00167
K11 -0.00086 -0.00140 -0.00052
K12 0.00031 -0.00154 0.00190
Zn1 0.02109 0.02916 0.01414
Zn2 -0.00063 0.00190 -0.00002
Zn3 -0.00067 -0.00181 0.00219
Sn1 -0.00297 0.00396 -0.00220
Sn2 0.00074 -0.00173 -0.00540
Sn3 -0.00132 0.00193 0.00729
Sn4 0.00041 -0.00083 -0.00277
Sn5 -0.00171 -0.00124 -0.00216

F11 moved by -0.00257 -0.00397 -0.01424; energy -95576.107967
F1 -0.00085 0.00031 -0.00228
F2 0.00086 -0.00123 0.00050
F3 0.00199 0.00475 0.00336
F4 0.00029 -0.00011 -0.00010
F5 0.00033 0.00112 -0.00073
F6 0.00004 -0.00035 -0.00098
F7 0.00376 -0.01505 -0.00916
F8 -0.00042 -0.00012 0.00041
F9 0.00000 -0.00085 -0.00043
F10 0.00216 0.00003 -0.00134
F11 0.01707 0.03965 0.03530
F12 -0.00094 0.00163 -0.00087
F13 0.00153 -0.00009 -0.00016
F14 0.00045 0.00111 0.00189
F15 0.00036 -0.00131 -0.00040
F16 -0.00038 0.00083 -0.00191
F17 0.00084 -0.00077 -0.00153
F18 -0.00088 -0.00083 -0.00199
F19 -0.00416 0.00379 -0.00077
F20 0.00255 0.00338 0.00430
F21 0.00024 0.00033 -0.00006
F22 0.00112 0.00140 0.00011
F23 0.00025 -0.00136 0.00075
F24 -0.00108 -0.00374 -0.00188
F25 -0.00043 0.00011 -0.00071
F26 0.00072 -0.00188 0.00096
F27 0.00050 -0.00121 0.00068
F28 -0.00114 -0.00125 -0.00302
F29 0.00023 -0.00094 -0.00060
F30 0.00030 -0.00064 0.00054
F31 0.00017 -0.00082 0.00038
F32 -0.00016 -0.00089 0.00045
F33 -0.00014 -0.00046 -0.00162
F34 -0.00051 -0.00180 -0.00094
F35 -0.00036 0.00029 0.00112
F36 -0.00041 -0.00037 0.00025
Mg1 -0.00252 0.00203 0.00284
Mg2 0.00027 -0.00213 0.00028
Mg3 -0.00083 0.00108 -0.00086
Mg4 -0.00016 -0.00090 0.00306
K1 -0.00108 -0.00052 -0.00136
K2 -0.00116 0.00028 0.00149
K3 0.00167 -0.00196 -0.00301
K4 -0.00014 0.00070 0.00057
K5 0.00015 -0.00001 0.00078
K6 0.00012 0.00025 -0.00014
K7 -0.00094 -0.00070 -0.00247
K8 0.00118 -0.00047 -0.01031
K9 -0.00069 -0.00076 0.00003
K10 0.00031 -0.00039 0.00079
K11 0.00080 0.00064 0.00152
K12 0.00016 0.00099 -0.00080
Zn1 -0.02449 -0.03026 -0.01213
Zn2 -0.00062 0.00233 -0.00056
Zn3 -0.00006 0.00142 -0.00118
Sn1 -0.00045 0.00134 0.00130
Sn2 0.00235 0.00126 0.00388
Sn3 0.00065 0.00047 -0.00366
Sn4 0.00095 -0.00084 0.00037
Sn5 0.00063 0.00355 -0.00021

F12 moved by 0.01500 0.00000 0.00001; energy -95576.107846
F1 -0.00008 -0.00022 0.00065
F2 -0.00024 0.00007 -0.00013
F3 0.01331 0.00558 0.01213
F4 -0.00356 0.00135 -0.00072
F5 0.01397 0.00450 -0.00927
F6 -0.00022 -0.00017 0.00045
F7 -0.00098 0.00049 0.00119
F8 -0.00354 0.00037 0.00037
F9 -0.00005 -0.00037 0.00059
F10 0.00047 0.00043 -0.00022
F11 -0.00016 -0.00085 0.00046
F12 -0.06248 -0.04177 -0.00263
F13 0.00158 -0.00033 0.00060
F14 0.00008 -0.00045 -0.00193
F15 0.00809 0.00213 0.00436
F16 0.01061 0.00418 0.00497
F17 -0.00209 -0.00087 0.00225
F18 -0.00024 -0.00107 0.00079
F19 0.00005 -0.00103 -0.00313
F20 0.00475 0.00072 -0.00208
F21 0.00112 -0.00003 0.00072
F22 0.00063 0.00009 -0.00058
F23 0.00117 0.00175 0.00015
F24 -0.00023 -0.00070 0.00001
F25 -0.00022 0.00013 -0.00116
F26 -0.00060 -0.00028 -0.00215
F27 -0.00002 0.00023 -0.00080
F28 -0.00047 -0.00053 -0.00007
F29 -0.00122 0.00031 0.00098
F30 0.00013 -0.00059 0.00055
F31 0.00049 0.00011 -0.00046
F32 -0.00028 0.00105 0.00062
F33 0.00082 -0.00157 -0.00072
F34 -0.00029 0.00001 -0.00043
F35 0.00144 0.00133 -0.00087
F36 0.00196 0.00427 0.00000
Mg1 0.00038 -0.00076 -0.00113
Mg2 0.02454 0.01748 0.00008
Mg3 0.00014 0.00072 -0.00208
Mg4 -0.00479 0.00234 0.00174
K1 0.00005 0.00279 -0.00046
K2 -0.00102 -0.00023 -0.00097
K3 0.00414 0.00050 -0.00045
K4 0.00010 -0.00117 0.00021
K5 -0.00011 -0.00083 0.00045
K6 0.00005 0.00011 0.00024
K7 -0.00045 -0.00061 0.00122
K8 0.00056 0.00059 -0.00015
K9 -0.00213 0.00086 0.00031
K10 0.00312 0.00036 0.00145
K11 -0.00015 -0.00025 0.00049
K12 0.00014 -0.00172 -0.00001
Zn1 -0.00649 0.00216 -0.00146
Zn2 -0.00028 0.00141 0.00069
Zn3 -0.00005 -0.00139 0.00048
Sn1 -0.00146 0.00262 0.00052
Sn2 0.00237 0.00064 -0.00145
Sn3 -0.00049 -0.00021 0.00531
Sn4 -0.00160 -0.00149 -0.00849
Sn5 -0.00025 -0.00219 -0.00142

F12 moved by -0.01500 0.00000 -0.00001; energy -95576.107848
F1 -0.00016 0.00057 -0.00024
F2 0.00009 -0.00049 -0.00037
F3 -0.01226 -0.00437 -0.01060
F4 0.00443 -0.00245 0.00171
F5 -0.01335 -0.00395 0.00953
F6 -0.00026 0.00027 -0.00030
F7 -0.00065 0.00039 -0.00112
F8 0.00350 -0.00118 -0.00143
F9 0.00006 -0.00143 0.00100
F10 0.00068 0.00087 -0.00079
F11 -0.00171 0.00196 -0.00212
F12 0.06182 0.04180 0.00197
F13 0.00140 -0.00078 0.00107
F14 0.00095 0.00048 0.00055
F15 -0.00792 -0.00202 -0.00300
F16 -0.01202 -0.00403 -0.00666
F17 0.00197 0.00123 -0.00139
F18 -0.00029 -0.00070 0.00036
F19 -0.00036 0.00057 0.00089
F20 -0.00329 -0.00117 0.00179
F21 -0.00082 0.00012 0.00044
F22 0.00064 -0.00033 0.00013
F23 -0.00029 -0.00217 0.00028
F24 0.00113 -0.00014 -0.00046
F25 -0.00030 -0.00014 0.00128
F26 0.00109 -0.00222 0.00041
F27 0.00068 -0.00097 0.00070
F28 -0.00015 -0.00070 -0.00041
F29 0.00093 -0.00149 -0.00077
F30 0.00039 -0.00144 0.00170
F31 0.00022 -0.00040 0.00003
F32 -0.00009 -0.00128 0.00065
F33 -0.00084 0.00144 0.00100
F34 -0.00023 -0.00044 -0.00011
F35 -0.00039 0.00111 -0.00085
F36 -0.00248 -0.00477 0.00028
Mg1 -0.00028 -0.00087 -0.00011
Mg2 -0.02392 -0.01606 0.00000
Mg3 -0.00175 0.00233 -0.00259
Mg4 0.00506 -0.00327 -0.00002
K1 0.00001 -0.00293 -0.00058
K2 -0.00069 0.00000 0.00073
K3 -0.00106 -0.00091 0.00223
K4 -0.00001 0.00118 0.00046
K5 0.00046 0.00164 -0.00078
K6 0.00026 0.00069 -0.00043
K7 -0.00085 -0.00062 0.00046
K8 0.00053 -0.00003 0.00014
K9 0.00078 -0.00113 0.00033
K10 -0.00276 -0.00095 -0.00235
K11 0.00010 -0.00051 0.00050
K12 0.00035 0.00116 0.00111
Zn1 0.00293 -0.00350 0.00403
Zn2 -0.00096 0.00282 -0.00128
Zn3 -0.00071 0.00099 0.00055
Sn1 -0.00197 0.00268 -0.00144
Sn2 0.00074 -0.00110 -0.00006
Sn3 -0.00018 0.00266 -0.00169
Sn4 0.00263 -0.00044 0.00619
Sn5 -0.00085 0.00447 -0.00093

F12 moved by 0.00445 0.01433 0.00000; energy -95576.107384
F1 0.00017 -0.00085 0.00146
F2 0.00004 0.00009 0.00124
F3 0.01269 0.00043 0.01124
F4 -0.00194 0.01730 -0.01248
F5 0.01176 -0.00067 -0.00782
F6 -0.00032 -0.00085 0.00039
F7 -0.00090 -0.00007 0.00146
F8 -0.00466 0.01453 0.01255
F9 -0.00008 0.00174 -0.00080
F10 0.00050 0.00000 0.00034
F11 -0.00063 -0.00211 -0.00081
F12 -0.05973 -0.11278 0.00142
F13 0.00172 0.00057 -0.00031
F14 -0.00038 -0.00120 -0.00344
F15 0.01612 0.00845 0.01135
F16 0.00619 -0.00335 0.00418
F17 -0.00175 0.00161 0.00411
F18 -0.00064 -0.00094 0.00153
F19 0.00009 -0.00200 -0.00625
F20 0.00391 -0.00673 -0.00297
F21 -0.00027 -0.00020 -0.00105
F22 0.00066 0.00053 -0.00111
F23 0.00277 0.00644 0.00071
F24 0.00061 0.00177 0.00030
F25 -0.00028 -0.00014 -0.00145
F26 -0.00189 0.00136 -0.00416
F27 -0.00160 0.00320 -0.00158
F28 0.00004 0.00021 0.00029
F29 -0.00372 0.00381 0.00165
F30 0.00043 -0.00017 -0.00141
F31 0.00030 0.00072 -0.00016
F32 -0.00098 0.00306 0.00117
F33 0.00026 -0.00231 0.00040
F34 -0.00020 0.00004 -0.00049
F35 0.00002 0.00013 0.00033
F36 0.00471 0.00869 -0.00011
Mg1 -0.00005 0.00005 -0.00196
Mg2 0.02464 0.04333 -0.00043
Mg3 0.00273 -0.00318 0.00261
Mg4 -0.00280 0.00458 0.00233
K1 -0.00391 0.00732 -0.00079
K2 -0.00105 -0.00015 -0.00221
K3 0.00279 0.00399 -0.00273
K4 -0.00007 -0.00526 0.00011
K5 -0.00074 -0.00184 0.00144
K6 0.00001 -0.00037 0.00079
K7 -0.00044 -0.00156 0.00195
K8 0.00040 0.00077 0.00005
K9 0.00271 0.00041 0.00018
K10 0.00141 0.00404 0.00315
K11 -0.00001 0.00013 -0.00008
K12 -0.00050 -0.00275 -0.00089
Zn1 -0.00503 0.00516 -0.00147
Zn2 -0.00013 0.00071 0.00177
Zn3 0.00252 -0.00516 -0.00406
Sn1 -0.00081 0.00177 0.00270
Sn2 0.00302 -0.00103 -0.00405
Sn3 -0.00001 -0.00299 0.00970
Sn4 -0.00821 0.02147 -0.01613
Sn5 0.00052 -0.00972 -0.00209

F12 moved by -0.00445 -0.01433 0.00000; energy -95576.107388
F1 -0.00042 0.00121 -0.00106
F2 -0.00018 -0.00053 -0.00172
F3 -0.01182 0.00055 -0.00993
F4 0.00277 -0.01797 0.01313
F5 -0.01135 0.00100 0.00828
F6 -0.00016 0.00096 -0.00022
F7 -0.00072 0.00094 -0.00141
F8 0.00452 -0.01507 -0.01334
F9 0.00009 -0.00353 0.00238
F10 0.00066 0.00130 -0.00136
F11 -0.00124 0.00326 -0.00089
F12 0.05702 0.11004 -0.00234
F13 0.00125 -0.00168 0.00198
F14 0.00143 0.00126 0.00209
F15 -0.01630 -0.00848 -0.01025
F16 -0.00730 0.00376 -0.00567
F17 0.00161 -0.00132 -0.00329
F18 0.00010 -0.00081 -0.00038
F19 -0.00041 0.00159 0.00409
F20 -0.00235 0.00647 0.00259
F21 0.00054 0.00025 0.00224
F22 0.00061 -0.00078 0.00067
F23 -0.00192 -0.00691 -0.00026
F24 0.00031 -0.00259 -0.00075
F25 -0.00022 0.00012 0.00161
F26 0.00242 -0.00389 0.00247
F27 0.00226 -0.00397 0.00149
F28 -0.00065 -0.00143 -0.00078
F29 0.00344 -0.00503 -0.00145
F30 0.00009 -0.00188 0.00366
F31 0.00041 -0.00103 -0.00026
F32 0.00062 -0.00332 0.00010
F33 -0.00026 0.00224 -0.00008
F34 -0.00033 -0.00048 -0.00004
F35 0.00100 0.00227 -0.00207
F36 -0.00519 -0.00921 0.00040
Mg1 0.00014 -0.00167 0.00071
Mg2 -0.02086 -0.03789 0.00056
Mg3 -0.00428 0.00626 -0.00725
Mg4 0.00307 -0.00551 -0.00072
K1 0.00381 -0.00738 -0.00026
K2 -0.00066 -0.00011 0.00199
K3 0.00028 -0.00438 0.00459
K4 0.00018 0.00527 0.00055
K5 0.00108 0.00268 -0.00176
K6 0.00031 0.00118 -0.00101
K7 -0.00087 0.00033 -0.00028
K8 0.00068 -0.00023 -0.00005
K9 -0.00387 -0.00068 0.00046
K10 -0.00106 -0.00461 -0.00412
K11 -0.00004 -0.00088 0.00107
K12 0.00097 0.00221 0.00198
Zn1 0.00150 -0.00652 0.00415
Zn2 -0.00113 0.00355 -0.00240
Zn3 -0.00323 0.00481 0.00505
Sn1 -0.00261 0.00352 -0.00364
Sn2 0.00006 0.00051 0.00255
Sn3 -0.00066 0.00546 -0.00624
Sn4 0.00851 -0.02531 0.01427
Sn5 -0.00168 0.01209 -0.00024

F12 moved by 0.00257 0.00397 0.01424; energy -95576.107983
F1 -0.00007 0.00075 0.00131
F2 0.00015 0.00046 0.00168
F3 0.01329 0.00433 0.00686
F4 -0.00028 -0.00574 -0.00120
F5 -0.00282 -0.00238 -0.00182
F6 0.00012 0.00046 0.00169
F7 -0.00077 0.00079 0.00210
F8 -0.00279 0.01224 0.00544
F9 -0.00002 -0.00096 0.00104
F10 0.00051 0.00061 0.00145
F11 -0.00008 -0.00131 -0.00002
F12 -0.02391 -0.03164 -0.03303
F13 0.00133 -0.00078 0.00118
F14 -0.00014 -0.00124 -0.00105
F15 0.00094 0.00083 0.00150
F16 0.00782 0.00412 0.00020
F17 0.00135 0.00596 -0.00059
F18 -0.00045 -0.00088 0.00150
F19 0.00019 -0.00065 -0.00155
F20 0.00133 -0.00418 -0.00222
F21 0.00066 -0.00105 0.00082
F22 0.00054 -0.00029 0.00022
F23 0.00110 0.00223 0.00076
F24 0.00038 -0.00001 -0.00044
F25 -0.00049 -0.00039 0.00113
F26 0.00001 -0.00092 -0.00078
F27 -0.00078 0.00114 -0.00129
F28 -0.00001 -0.00019 0.00017
F29 -0.00010 -0.00052 -0.00056
F30 0.00015 -0.00191 0.00195
F31 -0.00006 0.00054 0.00085
F32 -0.00018 0.00053 0.00022
F33 -0.00018 0.00098 0.00084
F34 -0.00017 0.00009 0.00140
F35 0.00015 0.00165 0.00011
F36 0.00103 0.00219 -0.00135
Mg1 -0.00034 -0.00179 -0.00401
Mg2 0.00998 0.01493 0.01423
Mg3 -0.00115 0.00300 -0.00226
Mg4 -0.00075 0.00052 -0.00086
K1 -0.00075 0.00157 0.00279
K2 -0.00105 -0.00085 -0.00083
K3 0.00253 0.00173 -0.00228
K4 0.00003 -0.00114 0.00129
K5 0.00027 0.00083 -0.00005
K6 0.00004 0.00030 -0.00100
K7 -0.00054 -0.00052 0.00081
K8 0.00038 0.00078 -0.00107
K9 0.00020 0.00040 0.00423
K10 0.00061 0.00046 0.00021
K11 0.00017 -0.00069 -0.00108
K12 -0.00036 -0.00199 -0.00053
Zn1 -0.00414 0.00174 -0.00162
Zn2 -0.00023 0.00222 -0.00213
Zn3 0.00180 -0.00366 -0.00251
Sn1 -0.00147 0.00317 -0.00166
Sn2 0.00255 -0.00283 -0.00267
Sn3 -0.00016 0.00089 0.00288
Sn4 -0.00479 -0.00265 0.00890
Sn5 -0.00055 -0.00123 0.00029

F12 moved by -0.00257 -0.00397 -0.01424; energy -95576.107986
F1 -0.00016 -0.00042 -0.00090
F2 -0.00030 -0.00087 -0.00217
F3 -0.01217 -0.00318 -0.00551
F4 0.00116 0.00473 0.00219
F5 0.00315 0.00280 0.00237
F6 -0.00062 -0.00035 -0.00153
F7 -0.00084 0.00008 -0.00203
F8 0.00268 -0.01269 -0.00636
F9 0.00003 -0.00084 0.00056
F10 0.00065 0.00068 -0.00244
F11 -0.00176 0.00241 -0.00167
F12 0.02380 0.03240 0.03284
F13 0.00165 -0.00033 0.00050
F14 0.00116 0.00124 -0.00035
F15 -0.00073 -0.00071 -0.00012
F16 -0.00913 -0.00386 -0.00166
F17 -0.00150 -0.00584 0.00137
F18 -0.00008 -0.00089 -0.00034
F19 -0.00049 0.00019 -0.00072
F20 0.00020 0.00380 0.00182
F21 -0.00040 0.00114 0.00037
F22 0.00073 0.00005 -0.00067
F23 -0.00021 -0.00262 -0.00032
F24 0.00052 -0.00080 -0.00001
F25 0.00000 0.00039 -0.00099
F26 0.00048 -0.00156 -0.00097
F27 0.00142 -0.00187 0.00116
F28 -0.00061 -0.00105 -0.00064
F29 -0.00020 -0.00065 0.00078
F30 0.00036 -0.00010 0.00030
F31 0.00077 -0.00082 -0.00129
F32 -0.00019 -0.00074 0.00104
F33 0.00018 -0.00110 -0.00053
F34 -0.00035 -0.00051 -0.00196
F35 0.00087 0.00078 -0.00184
F36 -0.00154 -0.00270 0.00162
Mg1 0.00044 0.00016 0.00277
Mg2 -0.01000 -0.01501 -0.01440
Mg3 -0.00043 0.00004 -0.00243
Mg4 0.00103 -0.00147 0.00248
K1 0.00046 -0.00148 -0.00384
K2 -0.00065 0.00062 0.00058
K3 0.00055 -0.00211 0.00422
K4 0.00006 0.00113 -0.00062
K5 0.00008 -0.00001 -0.00029
K6 0.00028 0.00049 0.00081
K7 -0.00075 -0.00070 0.00088
K8 0.00070 -0.00021 0.00105
K9 -0.00131 -0.00077 -0.00358
K10 -0.00025 -0.00107 -0.00146
K11 -0.00022 -0.00006 0.00207
K12 0.00083 0.00141 0.00163
Zn1 0.00056 -0.00306 0.00425
Zn2 -0.00102 0.00199 0.00155
Zn3 -0.00251 0.00322 0.00351
Sn1 -0.00195 0.00213 0.00074
Sn2 0.00051 0.00240 0.00115
Sn3 -0.00051 0.00154 0.00079
Sn4 0.00611 0.00117 -0.01141
Sn5 -0.00054 0.00348 -0.00264

F13 moved by 0.01500 0.00000 0.00001; energy -95576.107404
F1 0.00025 -0.00029 0.00122
F2 -0.00021 0.00072 -0.00026
F3 0.00043 0.00074 0.00018
F4 0.00068 -0.00122 0.00123
F5 0.00073 0.00073 -0.00039
F6 -0.00053 0.00128 0.00067
F7 -0.00054 0.00055 -0.00013
F8 -0.00007 -0.00026 -0.00073
F9 0.01530 0.00517 0.01311
F10 0.00295 0.00531 -0.00080
F11 -0.00078 0.00063 -0.00093
F12 0.00014 0.00088 -0.00057
F13 -0.12342 -0.00612 -0.01017
F14 0.00024 -0.00167 -0.00735
F15 0.00001 0.00020 0.00070
F16 -0.00082 0.00091 -0.00133
F17 0.00060 -0.00024 -0.00026
F18 -0.00648 0.00014 0.00342
F19 -0.00586 -0.00179 0.00069
F20 0.00084 -0.00015 -0.00070
F21 -0.00210 0.00554 -0.00226
F22 0.00895 0.00055 0.00315
F23 0.00005 -0.00075 0.00054
F24 -0.00002 -0.00073 -0.00062
F25 0.00137 0.00071 0.00076
F26 -0.00008 -0.00270 -0.00141
F27 0.00019 -0.00030 -0.00070
F28 0.00485 -0.00759 -0.00237
F29 -0.00154 -0.00179 -0.00462
F30 0.01408 -0.01335 0.00004
F31 0.00053 0.00022 0.00019
F32 0.00038 -0.00063 -0.00058
F33 -0.00046 -0.00052 0.00036
F34 -0.00050 -0.00070 -0.00037
F35 0.00051 0.00163 -0.00113
F36 0.00006 -0.00034 -0.00036
Mg1 -0.00077 -0.00240 -0.00120
Mg2 -0.00073 -0.00038 0.00065
Mg3 0.03374 -0.01516 0.02932
Mg4 -0.00047 -0.00291 0.00097
K1 -0.00011 -0.00005 -0.00015
K2 -0.00150 -0.00157 -0.00134
K3 0.00125 -0.00096 0.00185
K4 0.00033 0.00023 -0.00024
K5 -0.00561 -0.00019 0.00136
K6 0.00223 -0.00217 -0.00232
K7 -0.00122 -0.00001 0.00063
K8 -0.00402 0.00330 -0.00313
K9 -0.00034 -0.00058 0.00120
K10 0.00030 -0.00003 -0.00081
K11 0.00026 -0.00135 0.00021
K12 0.00018 -0.00031 0.00075
Zn1 -0.00167 -0.00101 0.00194
Zn2 -0.00462 0.00292 0.00096
Zn3 -0.00012 -0.00061 0.00063
Sn1 0.06756 0.02654 -0.02492
Sn2 0.00428 0.00649 -0.00031
Sn3 0.00218 0.00388 0.00392
Sn4 0.00049 -0.00110 -0.00008
Sn5 -0.00139 0.00264 0.00148

F13 moved by -0.01500 0.00000 -0.00001; energy -95576.107382
F1 -0.00047 0.00064 -0.00080
F2 0.00006 -0.00113 -0.00023
F3 0.00042 0.00032 0.00111
F4 0.00015 0.00028 -0.00035
F5 -0.00032 -0.00033 0.00086
F6 0.00004 -0.00116 -0.00050
F7 -0.00107 0.00033 0.00018
F8 -0.00001 -0.00044 -0.00024
F9 -0.01490 -0.00674 -0.01112
F10 -0.00179 -0.00397 -0.00021
F11 -0.00107 0.00049 -0.00076
F12 -0.00004 0.00045 -0.00009
F13 0.12184 0.00372 0.01253
F14 0.00078 0.00168 0.00591
F15 0.00007 -0.00013 0.00061
F16 -0.00022 -0.00059 -0.00010
F17 -0.00071 0.00057 0.00111
F18 0.00589 -0.00202 -0.00221
F19 0.00551 0.00130 -0.00268
F20 0.00070 -0.00020 0.00033
F21 0.00244 -0.00534 0.00338
F22 -0.00779 -0.00087 -0.00369
F23 0.00083 0.00033 -0.00010
F24 0.00093 -0.00009 0.00016
F25 -0.00186 -0.00074 -0.00062
F26 0.00055 0.00021 -0.00033
F27 0.00046 -0.00045 0.00058
F28 -0.00555 0.00654 0.00197
F29 0.00130 0.00058 0.00472
F30 -0.01327 0.01095 0.00222
F31 0.00018 -0.00052 -0.00063
F32 -0.00076 0.00042 0.00184
F33 0.00046 0.00040 -0.00006
F34 -0.00003 0.00026 -0.00018
F35 0.00051 0.00079 -0.00061
F36 -0.00056 -0.00017 0.00065
Mg1 0.00086 0.00075 -0.00004
Mg2 0.00044 -0.00008 -0.00062
Mg3 -0.03488 0.01734 -0.03244
Mg4 0.00070 0.00197 0.00066
K1 -0.00016 0.00012 -0.00090
K2 -0.00020 0.00131 0.00109
K3 0.00182 0.00055 -0.00008
K4 -0.00023 -0.00023 0.00090
K5 0.00577 0.00099 -0.00163
K6 -0.00195 0.00296 0.00211
K7 -0.00008 -0.00121 0.00107
K8 0.00505 -0.00276 0.00314
K9 -0.00076 0.00020 -0.00056
K10 0.00006 -0.00056 -0.00007
K11 -0.00032 0.00059 0.00077
K12 0.00030 -0.00026 0.00035
Zn1 -0.00189 -0.00034 0.00071
Zn2 0.00341 0.00135 -0.00154
Zn3 -0.00060 0.00021 0.00037
Sn1 -0.06704 -0.01895 0.02124
Sn2 -0.00129 -0.00696 -0.00122
Sn3 -0.00281 -0.00145 -0.00032
Sn4 0.00085 -0.00053 -0.00225
Sn5 0.00026 -0.00035 -0.00381

F13 moved by 0.00445 0.01433 0.00000; energy -95576.107703
F1 -0.00101 0.00197 -0.00029
F2 -0.00011 0.00139 0.00027
F3 0.00033 0.00097 -0.00009
F4 -0.00086 -0.00085 -0.00139
F5 0.00106 0.00117 -0.00101
F6 -0.00045 0.00299 0.00063
F7 -0.00078 0.00130 -0.00045
F8 -0.00006 -0.00028 -0.00093
F9 0.01155 -0.00221 0.00969
F10 0.00187 0.00426 -0.00093
F11 -0.00074 0.00077 -0.00141
F12 0.00029 0.00178 -0.00096
F13 -0.04084 -0.07271 0.03635
F14 0.00008 -0.00132 -0.00570
F15 0.00031 0.00041 0.00103
F16 -0.00115 0.00230 -0.00212
F17 -0.00221 0.00233 0.00185
F18 0.00288 0.01200 -0.00208
F19 -0.00206 -0.00474 -0.00526
F20 0.00068 0.00025 -0.00060
F21 0.00171 0.01464 -0.00884
F22 0.00581 -0.00290 0.00255
F23 -0.00004 -0.00114 0.00119
F24 0.00012 -0.00089 0.00000
F25 0.00086 0.00177 0.00060
F26 0.00022 -0.00412 0.00016
F27 0.00064 -0.00089 -0.00006
F28 -0.00130 -0.00098 0.00109
F29 0.00031 -0.00437 -0.00398
F30 -0.01281 0.00168 0.00380
F31 0.00057 0.00039 0.00085
F32 0.00029 -0.00074 0.00042
F33 0.00105 0.00301 0.00005
F34 -0.00042 0.00145 0.00037
F35 0.00075 0.00202 -0.00120
F36 -0.00059 -0.00146 -0.00038
Mg1 0.00016 -0.00468 -0.00078
Mg2 -0.00007 -0.00063 0.00185
Mg3 0.00082 0.01802 -0.00779
Mg4 -0.00252 -0.00682 0.00181
K1 -0.00024 -0.00071 -0.00047
K2 -0.00127 -0.00178 -0.00111
K3 0.00142 -0.00116 0.00184
K4 0.00025 0.00093 -0.00009
K5 -0.00361 0.00350 0.00087
K6 0.00059 0.00160 -0.00226
K7 -0.00107 0.00049 0.00047
K8 -0.00033 0.00156 0.00057
K9 -0.00058 -0.00056 0.00215
K10 0.00101 -0.00274 0.00011
K11 -0.00015 -0.00289 0.00063
K12 0.00030 -0.00045 0.00030
Zn1 -0.00189 -0.00163 0.00246
Zn2 -0.00071 0.00232 -0.00411
Zn3 -0.00046 -0.00080 -0.00016
Sn1 0.03623 0.03543 -0.01737
Sn2 0.00558 -0.00486 -0.00465
Sn3 0.00080 0.00514 0.00328
Sn4 0.00118 -0.00271 -0.00100
Sn5 -0.00139 0.00418 -0.00017

F13 moved by -0.00445 -0.01433 0.00000; energy -95576.107712
F1 0.00077 -0.00163 0.00070
F2 -0.00003 -0.00183 -0.00077
F3 0.00052 0.00009 0.00138
F4 0.00172 -0.00007 0.00227
F5 -0.00067 -0.00075 0.00150
F6 -0.00004 -0.00290 -0.00047
F7 -0.00084 -0.00043 0.00050
F8 -0.00002 -0.00041 -0.00005
F9 -0.01140 0.00033 -0.00799
F10 -0.00072 -0.00300 -0.00007
F11 -0.00112 0.00034 -0.00027
F12 -0.00019 -0.00046 0.00031
F13 0.04124 0.07094 -0.03330
F14 0.00095 0.00136 0.00432
F15 -0.00022 -0.00035 0.00027
F16 0.00011 -0.00200 0.00072
F17 0.00206 -0.00198 -0.00098
F18 -0.00328 -0.01320 0.00301
F19 0.00172 0.00424 0.00318
F20 0.00086 -0.00060 0.00023
F21 -0.00145 -0.01490 0.01030
F22 -0.00457 0.00267 -0.00302
F23 0.00092 0.00073 -0.00076
F24 0.00078 0.00006 -0.00045
F25 -0.00139 -0.00178 -0.00046
F26 0.00028 0.00163 -0.00191
F27 0.00001 0.00015 -0.00006
F28 0.00068 -0.00030 -0.00158
F29 -0.00057 0.00320 0.00408
F30 0.01333 -0.00360 -0.00152
F31 0.00012 -0.00068 -0.00129
F32 -0.00066 0.00053 0.00084
F33 -0.00105 -0.00313 0.00026
F34 -0.00009 -0.00188 -0.00092
F35 0.00027 0.00039 -0.00053
F36 0.00009 0.00096 0.00066
Mg1 -0.00007 0.00307 -0.00046
Mg2 -0.00022 0.00017 -0.00182
Mg3 -0.00223 -0.01498 0.00336
Mg4 0.00281 0.00593 -0.00018
K1 -0.00002 0.00079 -0.00059
K2 -0.00044 0.00156 0.00087
K3 0.00166 0.00077 -0.00009
K4 -0.00015 -0.00093 0.00077
K5 0.00391 -0.00273 -0.00117
K6 -0.00032 -0.00117 0.00183
K7 -0.00023 -0.00172 0.00121
K8 0.00139 -0.00097 -0.00061
K9 -0.00052 0.00018 -0.00153
K10 -0.00067 0.00215 -0.00099
K11 0.00010 0.00213 0.00036
K12 0.00017 -0.00012 0.00081
Zn1 -0.00167 0.00029 0.00018
Zn2 -0.00051 0.00189 0.00350
Zn3 -0.00026 0.00040 0.00118
Sn1 -0.03737 -0.02933 0.01490
Sn2 -0.00243 0.00447 0.00312
Sn3 -0.00146 -0.00275 0.00032
Sn4 0.00016 0.00110 -0.00135
Sn5 0.00027 -0.00188 -0.00215

F13 moved by 0.00257 0.00397 0.01424; energy -95576.107593
F1 -0.00116 0.00110 -0.00190
F2 -0.00005 0.00023 0.00037
F3 0.00055 0.00012 0.00153
F4 0.00204 -0.00223 0.00196
F5 0.00008 -0.00027 0.00034
F6 -0.00015 0.00013 -0.00121
F7 -0.00099 0.00012 0.00019
F8 -0.00014 -0.00038 0.00069
F9 0.02149 0.00723 0.00500
F10 -0.00004 -0.00146 -0.00075
F11 -0.00089 -0.00010 0.00020
F12 -0.00009 -0.00007 0.00015
F13 -0.03263 0.01796 -0.10152
F14 0.00057 0.00014 0.00058
F15 0.00042 0.00065 0.00152
F16 -0.00025 -0.00034 -0.00018
F17 -0.00192 0.00158 0.00220
F18 0.00142 -0.00355 -0.00307
F19 -0.00719 -0.00468 0.02572
F20 0.00031 -0.00015 0.00080
F21 -0.00115 -0.00569 -0.00011
F22 0.00392 0.00215 0.00022
F23 0.00069 0.00046 0.00131
F24 0.00100 0.00033 0.00106
F25 -0.00035 0.00053 -0.00158
F26 -0.00029 -0.00098 -0.00022
F27 0.00061 -0.00064 0.00212
F28 -0.00205 0.00062 -0.00204
F29 -0.00339 0.00105 0.01312
F30 -0.00052 -0.00137 -0.00454
F31 0.00045 0.00058 0.00059
F32 -0.00218 0.00155 0.00365
F33 0.00093 0.00161 -0.00040
F34 -0.00051 0.00021 -0.00073
F35 0.00052 0.00108 -0.00035
F36 -0.00035 -0.00044 0.00093
Mg1 0.00073 -0.00077 0.00050
Mg2 -0.00047 0.00081 -0.00165
Mg3 0.02154 -0.01324 0.03963
Mg4 0.00062 0.00038 0.00232
K1 -0.00020 -0.00008 -0.00132
K2 -0.00104 -0.00077 0.00135
K3 0.00151 0.00026 0.00001
K4 -0.00048 -0.00067 -0.00181
K5 0.00104 0.00139 0.00267
K6 0.00062 0.00163 0.00326
K7 -0.00107 -0.00104 -0.00087
K8 -0.00036 0.00258 0.00021
K9 -0.00040 0.00085 -0.00093
K10 0.00004 -0.00006 0.00034
K11 -0.00029 -0.00036 0.00102
K12 0.00038 -0.00053 -0.00033
Zn1 -0.00153 0.00024 0.00001
Zn2 -0.00138 0.00017 0.00118
Zn3 -0.00077 -0.00070 -0.00171
Sn1 -0.00687 0.00266 0.02273
Sn2 0.00339 -0.00505 0.00288
Sn3 0.00314 -0.00187 -0.00480
Sn4 0.00096 -0.00093 -0.00355
Sn5 0.00218 -0.00194 -0.00719

F13 moved by -0.00257 -0.00397 -0.01424; energy -95576.107573
F1 0.00091 -0.00075 0.00229
F2 -0.00009 -0.00066 -0.00086
F3 0.00029 0.00094 -0.00024
F4 -0.00116 0.00127 -0.00107
F5 0.00033 0.00068 0.00013
F6 -0.00034 -0.00004 0.00138
F7 -0.00063 0.00075 -0.00012
F8 0.00006 -0.00032 -0.00166
F9 -0.02095 -0.00887 -0.00327
F10 0.00117 0.00271 -0.00025
F11 -0.00098 0.00122 -0.00188
F12 0.00020 0.00140 -0.00081
F13 0.03349 -0.01725 0.10146
F14 0.00048 -0.00009 -0.00187
F15 -0.00033 -0.00058 -0.00022
F16 -0.00080 0.00066 -0.00125
F17 0.00179 -0.00124 -0.00135
F18 -0.00196 0.00168 0.00422
F19 0.00703 0.00449 -0.02900
F20 0.00122 -0.00019 -0.00116
F21 0.00143 0.00580 0.00122
F22 -0.00273 -0.00239 -0.00067
F23 0.00018 -0.00088 -0.00088
F24 -0.00009 -0.00115 -0.00150
F25 -0.00017 -0.00053 0.00171
F26 0.00081 -0.00151 -0.00149
F27 0.00004 -0.00011 -0.00220
F28 0.00143 -0.00187 0.00153
F29 0.00305 -0.00225 -0.01257
F30 0.00089 -0.00053 0.00682
F31 0.00025 -0.00087 -0.00101
F32 0.00182 -0.00178 -0.00238
F33 -0.00092 -0.00171 0.00070
F34 0.00000 -0.00064 0.00019
F35 0.00050 0.00134 -0.00137
F36 -0.00016 -0.00008 -0.00064
Mg1 -0.00063 -0.00083 -0.00174
Mg2 0.00017 -0.00126 0.00168
Mg3 -0.02132 0.01440 -0.04193
Mg4 -0.00036 -0.00132 -0.00067
K1 -0.00007 0.00015 0.00027
K2 -0.00066 0.00052 -0.00157
K3 0.00157 -0.00065 0.00173
K4 0.00057 0.00066 0.00247
K5 -0.00069 -0.00057 -0.00298
K6 -0.00033 -0.00115 -0.00365
K7 -0.00022 -0.00020 0.00255
K8 0.00146 -0.00202 -0.00026
K9 -0.00069 -0.00121 0.00156
K10 0.00031 -0.00054 -0.00121
K11 0.00023 -0.00038 -0.00004
K12 0.00009 -0.00002 0.00142
Zn1 -0.00202 -0.00159 0.00261
Zn2 0.00015 0.00403 -0.00181
Zn3 0.00005 0.00031 0.00270
Sn1 0.00340 0.00264 -0.02358
Sn2 -0.00029 0.00458 -0.00431
Sn3 -0.00391 0.00431 0.00843
Sn4 0.00038 -0.00071 0.00122
Sn5 -0.00325 0.00418 0.00480

F14 moved by 0.01500 0.00000 0.00001; energy -95576.107656
F1 0.00029 0.00023 0.00095
F2 -0.00055 0.00174 -0.00113
F3 0.00057 0.00147 -0.00025
F4 0.00039 -0.00013 0.00059
F5 0.00020 0.00032 0.00022
F6 -0.00026 0.00043 0.00031
F7 -0.00037 0.00181 0.00039
F8 -0.00036 0.00149 -0.00031
F9 0.00016 -0.00078 0.00047
F10 0.00001 0.00223 0.00137
F11 0.00844 0.00335 -0.00322
F12 -0.00039 -0.00015 -0.00071
F13 0.00125 -0.00091 0.00103
F14 -0.08756 -0.04393 -0.02154
F15 -0.00167 -0.00201 0.00276
F16 -0.00066 0.00015 -0.00083
F17 -0.00003 0.00025 0.00065
F18 -0.00016 -0.00068 0.00132
F19 0.00396 -0.00009 -0.00658
F20 0.00149 -0.00125 -0.00039
F21 0.00022 0.00017 0.00067
F22 0.00071 -0.00269 0.00216
F23 0.00873 0.01308 -0.00272
F24 0.00202 -0.00088 -0.00083
F25 -0.00017 -0.00021 0.00029
F26 -0.00381 0.00153 -0.00437
F27 0.00077 -0.00018 0.00021
F28 -0.00018 -0.00051 0.00093
F29 -0.00020 -0.00019 0.00051
F30 0.00001 -0.00093 0.00117
F31 0.00117 -0.00092 -0.00098
F32 -0.00797 -0.00011 0.00058
F33 -0.00002 -0.00018 0.00031
F34 -0.00025 0.00050 -0.00046
F35 0.00045 0.00207 -0.00114
F36 -0.00038 0.00026 0.00023
Mg1 -0.00012 -0.00277 -0.00120
Mg2 0.00011 -0.00122 0.00052
Mg3 -0.00096 0.00118 -0.00282
Mg4 0.00006 -0.00054 0.00058
K1 -0.00123 0.00085 0.00010
K2 -0.00068 0.00006 -0.00087
K3 0.00341 -0.00228 0.00178
K4 -0.00044 -0.00148 -0.00162
K5 0.00029 0.00037 -0.00076
K6 -0.00058 0.00015 0.00088
K7 0.00230 -0.00235 0.00156
K8 -0.00357 -0.00059 -0.00432
K9 -0.00061 -0.00056 0.00047
K10 0.00021 -0.00041 -0.00053
K11 0.00004 -0.00078 0.00034
K12 0.00094 -0.00170 0.00088
Zn1 -0.00471 -0.00233 0.00237
Zn2 0.00137 0.00350 0.00003
Zn3 -0.00270 -0.00395 0.00115
Sn1 0.00302 0.00408 -0.00053
Sn2 0.00106 -0.00013 -0.00220
Sn3 0.07302 0.03332 0.03518
Sn4 0.00359 0.00212 -0.00121
Sn5 0.00030 0.00111 -0.00183

F14 moved by -0.01500 0.00000 -0.00001; energy -95576.107624
F1 -0.00053 0.00012 -0.00053
F2 0.00040 -0.00218 0.00065
F3 0.00027 -0.00040 0.00153
F4 0.00047 -0.00081 0.00029
F5 0.00020 0.00009 0.00025
F6 -0.00023 -0.00033 -0.00014
F7 -0.00126 -0.00092 -0.00032
F8 0.00029 -0.00219 -0.00066
F9 -0.00015 -0.00100 0.00104
F10 0.00112 -0.00094 -0.00238
F11 -0.01009 -0.00212 0.00148
F12 0.00049 0.00147 0.00005
F13 0.00179 -0.00017 0.00063
F14 0.09186 0.04811 0.02216
F15 0.00178 0.00210 -0.00146
F16 -0.00038 0.00016 -0.00058
F17 -0.00011 0.00010 0.00022
F18 -0.00033 -0.00112 -0.00016
F19 -0.00451 -0.00049 0.00444
F20 0.00007 0.00090 0.00000
F21 0.00004 -0.00009 0.00051
F22 0.00054 0.00242 -0.00257
F23 -0.00787 -0.01356 0.00318
F24 -0.00113 0.00005 0.00035
F25 -0.00034 0.00020 -0.00015
F26 0.00439 -0.00395 0.00262
F27 -0.00013 -0.00057 -0.00033
F28 -0.00044 -0.00073 -0.00139
F29 -0.00009 -0.00099 -0.00031
F30 0.00050 -0.00106 0.00107
F31 -0.00047 0.00061 0.00056
F32 0.00767 -0.00010 0.00070
F33 0.00002 0.00007 -0.00001
F34 -0.00028 -0.00093 -0.00008
F35 0.00058 0.00034 -0.00058
F36 -0.00012 -0.00078 0.00005
Mg1 0.00022 0.00114 -0.00005
Mg2 -0.00040 0.00077 -0.00048
Mg3 -0.00062 0.00185 -0.00181
Mg4 0.00020 -0.00038 0.00106
K1 0.00096 -0.00079 -0.00114
K2 -0.00103 -0.00030 0.00063
K3 -0.00032 0.00187 -0.00002
K4 0.00053 0.00148 0.00231
K5 0.00007 0.00045 0.00043
K6 0.00089 0.00065 -0.00110
K7 -0.00308 0.00069 0.00002
K8 0.00470 0.00114 0.00429
K9 -0.00049 0.00019 0.00017
K10 0.00014 -0.00018 -0.00035
K11 -0.00009 0.00003 0.00064
K12 -0.00047 0.00114 0.00021
Zn1 0.00111 0.00094 0.00028
Zn2 -0.00258 0.00072 -0.00063
Zn3 0.00197 0.00358 -0.00015
Sn1 -0.00656 0.00120 -0.00029
Sn2 0.00202 -0.00035 0.00068
Sn3 -0.07755 -0.03453 -0.03359
Sn4 -0.00226 -0.00375 -0.00114
Sn5 -0.00139 0.00118 -0.00049

F14 moved by 0.00445 0.01433 0.00000; energy -95576.107548
F1 0.00058 0.00020 0.00119
F2 -0.00052 0.00311 -0.00073
F3 0.00087 0.00175 -0.00069
F4 0.00041 -0.00004 0.00042
F5 0.00023 0.00042 -0.00008
F6 -0.00027 0.00095 0.00043
F7 0.00011 0.00196 0.00069
F8 -0.00038 0.00272 -0.00083
F9 0.00011 -0.00087 0.00206
F10 0.00095 0.00306 0.00354
F11 0.00631 -0.00086 -0.00282
F12 -0.00053 -0.00068 -0.00132
F13 -0.00017 -0.00149 0.00152
F14 -0.06776 -0.08535 -0.01730
F15 -0.00218 -0.00223 0.00257
F16 -0.00062 0.00010 -0.00104
F17 0.00017 0.00014 0.00027
F18 0.00035 -0.00164 0.00165
F19 0.00018 -0.00358 -0.00680
F20 0.00023 -0.00218 -0.00318
F21 0.00015 0.00025 0.00045
F22 0.00021 -0.00173 -0.00126
F23 0.00533 0.01145 -0.00152
F24 0.00213 -0.00045 0.00130
F25 -0.00040 0.00044 -0.00042
F26 0.00414 0.01235 -0.00854
F27 0.00050 0.00074 0.00051
F28 -0.00007 -0.00071 0.00088
F29 -0.00059 0.00017 0.00084
F30 0.00054 -0.00241 0.00058
F31 0.00035 0.00121 -0.00079
F32 -0.00204 0.00222 0.00460
F33 -0.00011 -0.00015 0.00030
F34 0.00013 0.00184 -0.00085
F35 0.00000 0.00391 -0.00128
F36 -0.00016 0.00086 0.00029
Mg1 -0.00111 -0.00444 -0.00196
Mg2 -0.00026 -0.00191 0.00137
Mg3 -0.00072 0.00163 -0.00291
Mg4 0.00031 -0.00094 0.00103
K1 -0.00096 0.00161 -0.00022
K2 -0.00070 0.00006 -0.00121
K3 0.00387 0.00802 -0.00024
K4 -0.00024 -0.00160 -0.00187
K5 0.00014 0.00052 -0.00036
K6 -0.00048 -0.00028 0.00159
K7 -0.00751 0.00658 0.00283
K8 -0.00311 0.00211 -0.00318
K9 -0.00044 -0.00116 0.00095
K10 0.00012 -0.00058 -0.00022
K11 0.00050 -0.00187 -0.00019
K12 0.00048 -0.00346 0.00053
Zn1 -0.00180 -0.00215 0.00264
Zn2 0.00160 0.00058 0.00358
Zn3 -0.00164 -0.00702 0.00072
Sn1 0.00292 0.00856 -0.00386
Sn2 0.00120 0.00019 -0.00263
Sn3 0.05607 0.04665 0.03300
Sn4 0.00310 0.00399 0.00069
Sn5 0.00050 -0.00054 -0.00509

F14 moved by -0.00445 -0.01433 0.00000; energy -95576.107525
F1 -0.00080 0.00014 -0.00076
F2 0.00037 -0.00349 0.00025
F3 0.00000 -0.00068 0.00196
F4 0.00045 -0.00089 0.00046
F5 0.00017 0.00000 0.00055
F6 -0.00022 -0.00084 -0.00025
F7 -0.00171 -0.00108 -0.00062
F8 0.00030 -0.00336 -0.00016
F9 -0.00010 -0.00091 -0.00056
F10 0.00021 -0.00173 -0.00446
F11 -0.00809 0.00195 0.00112
F12 0.00062 0.00198 0.00064
F13 0.00319 0.00041 0.00013
F14 0.07330 0.08782 0.01819
F15 0.00228 0.00229 -0.00127
F16 -0.00042 0.00020 -0.00037
F17 -0.00030 0.00020 0.00060
F18 -0.00085 -0.00018 -0.00048
F19 -0.00051 0.00314 0.00456
F20 0.00132 0.00182 0.00276
F21 0.00012 -0.00016 0.00073
F22 0.00106 0.00152 0.00079
F23 -0.00441 -0.01177 0.00195
F24 -0.00123 -0.00037 -0.00173
F25 -0.00010 -0.00043 0.00055
F26 -0.00381 -0.01544 0.00708
F27 0.00015 -0.00146 -0.00063
F28 -0.00056 -0.00053 -0.00136
F29 0.00030 -0.00135 -0.00063
F30 -0.00003 0.00043 0.00167
F31 0.00036 -0.00148 0.00035
F32 0.00161 -0.00250 -0.00340
F33 0.00011 0.00003 0.00000
F34 -0.00064 -0.00228 0.00032
F35 0.00100 -0.00147 -0.00045
F36 -0.00034 -0.00136 -0.00002
Mg1 0.00119 0.00279 0.00068
Mg2 -0.00004 0.00144 -0.00129
Mg3 -0.00085 0.00138 -0.00172
Mg4 -0.00005 0.00001 0.00061
K1 0.00070 -0.00153 -0.00082
K2 -0.00101 -0.00029 0.00096
K3 -0.00056 -0.00733 0.00172
K4 0.00034 0.00159 0.00254
K5 0.00021 0.00029 0.00004
K6 0.00081 0.00106 -0.00179
K7 0.00637 -0.00784 -0.00119
K8 0.00420 -0.00149 0.00316
K9 -0.00065 0.00078 -0.00030
K10 0.00023 -0.00001 -0.00066
K11 -0.00054 0.00111 0.00115
K12 -0.00001 0.00287 0.00058
Zn1 -0.00177 0.00081 0.00001
Zn2 -0.00289 0.00362 -0.00420
Zn3 0.00092 0.00654 0.00028
Sn1 -0.00643 -0.00323 0.00303
Sn2 0.00188 -0.00063 0.00111
Sn3 -0.06147 -0.04731 -0.03157
Sn4 -0.00177 -0.00556 -0.00298
Sn5 -0.00162 0.00279 0.00275

F14 moved by 0.00257 0.00397 0.01424; energy -95576.107862
F1 0.00019 0.00067 0.00139
F2 -0.00068 0.00183 -0.00213
F3 0.00049 0.00068 0.00002
F4 0.00059 -0.00116 0.00206
F5 0.00018 -0.00013 0.00107
F6 -0.00028 0.00060 0.00067
F7 -0.00011 0.00115 -0.00115
F8 -0.00032 0.00111 -0.00012
F9 0.00015 -0.00164 0.01113
F10 0.00139 0.00428 0.00095
F11 0.00186 -0.00111 -0.00377
F12 -0.00132 -0.00215 -0.00010
F13 -0.00536 -0.00391 0.00428
F14 -0.04637 -0.03826 -0.04348
F15 0.00173 0.00095 0.00444
F16 0.00097 -0.00163 0.00185
F17 -0.00275 0.00200 0.00564
F18 -0.00441 0.00376 0.00222
F19 -0.00502 -0.00569 -0.01022
F20 0.00169 -0.00211 -0.00182
F21 -0.00016 -0.00090 0.00156
F22 0.00162 -0.00326 -0.00060
F23 0.00657 0.01362 -0.00214
F24 0.00222 0.00049 0.00147
F25 0.00002 -0.00059 0.00036
F26 -0.00337 -0.00297 -0.00679
F27 0.00073 0.00031 0.00060
F28 0.00107 0.00045 0.00182
F29 -0.00169 0.00062 0.00246
F30 0.00071 -0.00558 0.00218
F31 0.00153 -0.00026 -0.00233
F32 -0.00224 0.00239 0.00395
F33 0.00016 0.00033 0.00096
F34 -0.00024 -0.00008 -0.00091
F35 0.00042 0.00197 -0.00176
F36 -0.00004 0.00057 0.00072
Mg1 -0.00070 -0.00344 -0.00019
Mg2 0.00006 -0.00004 -0.00086
Mg3 0.00049 0.00413 -0.00660
Mg4 -0.00018 0.00017 -0.00106
K1 -0.00052 0.00116 -0.00152
K2 -0.00113 -0.00163 -0.00257
K3 0.00158 -0.00168 0.00412
K4 -0.00020 -0.00172 -0.00270
K5 -0.00043 0.00119 -0.00193
K6 0.00017 0.00124 0.00187
K7 -0.00553 0.00301 0.00514
K8 -0.00332 -0.00038 -0.00063
K9 -0.00061 -0.00001 -0.00010
K10 0.00028 0.00027 -0.00145
K11 0.00026 -0.00166 0.00078
K12 0.00073 -0.00180 0.00152
Zn1 -0.00258 -0.00006 0.00412
Zn2 -0.00059 0.00503 0.00246
Zn3 -0.00242 -0.00467 0.00194
Sn1 0.01159 0.00584 -0.00643
Sn2 0.00298 -0.00327 -0.00618
Sn3 0.04848 0.03119 0.04496
Sn4 0.00108 0.00255 -0.00360
Sn5 0.00057 -0.00174 -0.00595

F14 moved by -0.00257 -0.00397 -0.01424; energy -95576.107872
F1 -0.00043 -0.00031 -0.00099
F2 0.00053 -0.00225 0.00162
F3 0.00036 0.00037 0.00128
F4 0.00027 0.00020 -0.00115
F5 0.00022 0.00054 -0.00058
F6 -0.00021 -0.00049 -0.00050
F7 -0.00151 -0.00028 0.00118
F8 0.00025 -0.00182 -0.00084
F9 -0.00012 -0.00016 -0.00939
F10 -0.00022 -0.00293 -0.00195
F11 -0.00377 0.00219 0.00207
F12 0.00143 0.00349 -0.00054
F13 0.00820 0.00273 -0.00255
F14 0.05010 0.04030 0.04253
F15 -0.00167 -0.00090 -0.00310
F16 -0.00203 0.00195 -0.00327
F17 0.00262 -0.00165 -0.00479
F18 0.00383 -0.00545 -0.00107
F19 0.00473 0.00527 0.00793
F20 -0.00016 0.00176 0.00150
F21 0.00042 0.00096 -0.00037
F22 -0.00033 0.00298 0.00013
F23 -0.00570 -0.01405 0.00256
F24 -0.00131 -0.00130 -0.00189
F25 -0.00052 0.00058 -0.00023
F26 0.00393 0.00062 0.00496
F27 -0.00008 -0.00106 -0.00069
F28 -0.00168 -0.00168 -0.00229
F29 0.00138 -0.00179 -0.00222
F30 -0.00017 0.00349 0.00007
F31 -0.00082 -0.00002 0.00189
F32 0.00179 -0.00266 -0.00269
F33 -0.00015 -0.00043 -0.00065
F34 -0.00027 -0.00034 0.00034
F35 0.00061 0.00044 0.00002
F36 -0.00046 -0.00109 -0.00043
Mg1 0.00078 0.00179 -0.00102
Mg2 -0.00035 -0.00041 0.00086
Mg3 -0.00205 -0.00104 0.00190
Mg4 0.00044 -0.00110 0.00269
K1 0.00025 -0.00108 0.00044
K2 -0.00058 0.00137 0.00231
K3 0.00149 0.00127 -0.00233
K4 0.00029 0.00170 0.00333
K5 0.00076 -0.00035 0.00159
K6 0.00015 -0.00043 -0.00205
K7 0.00426 -0.00424 -0.00341
K8 0.00443 0.00096 0.00070
K9 -0.00049 -0.00036 0.00072
K10 0.00007 -0.00086 0.00057
K11 -0.00031 0.00089 0.00023
K12 -0.00026 0.00123 -0.00043
Zn1 -0.00099 -0.00124 -0.00147
Zn2 -0.00065 -0.00079 -0.00298
Zn3 0.00170 0.00427 -0.00094
Sn1 -0.01482 -0.00048 0.00555
Sn2 0.00012 0.00277 0.00463
Sn3 -0.05194 -0.03091 -0.04181
Sn4 0.00030 -0.00414 0.00106
Sn5 -0.00167 0.00400 0.00354

F15 moved by 0.01500 0.00000 0.00001; energy -95576.107626
F1 0.00071 -0.00083 0.00087
F2 -0.00002 0.00000 0.00015
F3 0.00082 0.00063 0.00053
F4 0.00041 0.00120 -0.00020
F5 0.00086 -0.00042 -0.00026
F6 -0.00057 -0.00034 0.00021
F7 -0.00081 0.00057 0.00059
F8 -0.00011 0.00124 -0.00038
F9 0.00025 0.00040 0.00267
F10 0.00055 0.00059 0.00048
F11 -0.00052 -0.00007 -0.00105
F12 0.00807 0.01519 -0.00496
F13 0.00146 -0.00027 0.00116
F14 -0.00123 -0.00180 0.00192
F15 -0.09208 -0.04683 -0.02071
F16 -0.00591 0.00126 -0.00314
F17 0.00549 -0.00130 -0.00438
F18 -0.00075 -0.00052 0.00153
F19 0.00027 0.00006 -0.00046
F20 -0.00693 0.00122 0.00138
F21 0.00003 0.00029 0.00026
F22 0.00064 -0.00005 -0.00005
F23 0.00009 -0.00086 -0.00023
F24 0.01146 0.00362 -0.00245
F25 -0.00017 -0.00028 0.00022
F26 0.00029 -0.00125 -0.00070
F27 0.00093 0.00014 0.00007
F28 0.00118 0.00042 0.00048
F29 0.00181 -0.00107 -0.00075
F30 0.00024 -0.00065 0.00117
F31 0.00028 0.00000 -0.00001
F32 -0.00045 -0.00047 0.00042
F33 0.00117 -0.00146 0.00199
F34 -0.00023 -0.00024 -0.00015
F35 0.00060 0.00200 -0.00050
F36 -0.00105 0.00004 0.00011
Mg1 0.00002 -0.00064 -0.00148
Mg2 -0.00230 -0.00331 0.00043
Mg3 -0.00115 0.00009 -0.00218
Mg4 0.00140 0.00132 0.00118
K1 0.00363 -0.00229 -0.00081
K2 0.00145 0.00040 -0.00577
K3 0.00101 -0.00175 -0.00136
K4 0.00143 -0.00236 0.00104
K5 0.00033 -0.00001 -0.00009
K6 0.00019 0.00034 -0.00023
K7 -0.00145 0.00001 0.00114
K8 0.00043 0.00030 -0.00071
K9 0.00022 -0.00122 0.00064
K10 -0.00032 -0.00042 0.00075
K11 -0.00002 -0.00027 -0.00021
K12 0.00026 -0.00059 0.00055
Zn1 -0.00082 -0.00086 0.00050
Zn2 -0.00069 0.00203 -0.00060
Zn3 -0.00035 -0.00120 0.00057
Sn1 -0.00166 0.00211 -0.00265
Sn2 -0.00370 0.00161 -0.00087
Sn3 0.00279 0.00403 0.00132
Sn4 0.07630 0.03340 0.03455
Sn5 -0.00378 -0.00087 -0.00192

F15 moved by -0.01500 0.00000 -0.00001; energy -95576.107639
F1 -0.00097 0.00119 -0.00047
F2 -0.00013 -0.00041 -0.00064
F3 0.00003 0.00045 0.00077
F4 0.00046 -0.00213 0.00108
F5 -0.00045 0.00084 0.00072
F6 0.00008 0.00043 -0.00003
F7 -0.00081 0.00031 -0.00052
F8 0.00003 -0.00192 -0.00058
F9 -0.00022 -0.00218 -0.00107
F10 0.00060 0.00070 -0.00146
F11 -0.00133 0.00118 -0.00061
F12 -0.00794 -0.01379 0.00425
F13 0.00152 -0.00084 0.00051
F14 0.00223 0.00180 -0.00329
F15 0.08933 0.04288 0.01978
F16 0.00478 -0.00112 0.00173
F17 -0.00546 0.00172 0.00522
F18 0.00023 -0.00125 -0.00039
F19 -0.00057 -0.00051 -0.00181
F20 0.00840 -0.00155 -0.00173
F21 0.00024 -0.00022 0.00093
F22 0.00063 -0.00019 -0.00040
F23 0.00080 0.00045 0.00067
F24 -0.01078 -0.00456 0.00208
F25 -0.00033 0.00027 -0.00009
F26 0.00020 -0.00124 -0.00105
F27 -0.00028 -0.00090 -0.00017
F28 -0.00185 -0.00166 -0.00096
F29 -0.00209 -0.00011 0.00096
F30 0.00028 -0.00137 0.00107
F31 0.00043 -0.00029 -0.00042
F32 0.00006 0.00026 0.00086
F33 -0.00115 0.00136 -0.00171
F34 -0.00029 -0.00019 -0.00039
F35 0.00043 0.00042 -0.00123
F36 0.00054 -0.00055 0.00018
Mg1 0.00008 -0.00098 0.00023
Mg2 0.00201 0.00283 -0.00039
Mg3 -0.00042 0.00295 -0.00247
Mg4 -0.00117 -0.00223 0.00046
K1 -0.00445 0.00286 -0.00005
K2 -0.00322 -0.00064 0.00558
K3 0.00207 0.00134 0.00310
K4 -0.00135 0.00234 -0.00037
K5 0.00002 0.00083 -0.00023
K6 0.00013 0.00045 0.00002
K7 0.00015 -0.00123 0.00052
K8 0.00066 0.00026 0.00069
K9 -0.00131 0.00085 0.00000
K10 0.00068 -0.00018 -0.00162
K11 -0.00004 -0.00049 0.00119
K12 0.00022 0.00002 0.00055
Zn1 -0.00275 -0.00049 0.00212
Zn2 -0.00056 0.00219 0.00001
Zn3 -0.00038 0.00079 0.00043
Sn1 -0.00177 0.00318 0.00173
Sn2 0.00684 -0.00206 -0.00059
Sn3 -0.00346 -0.00158 0.00232
Sn4 -0.07140 -0.03139 -0.03496
Sn5 0.00278 0.00313 -0.00043

F15 moved by 0.00445 0.01433 0.00000; energy -95576.107507
F1 0.00076 -0.00133 0.00090
F2 -0.00009 0.00022 -0.00024
F3 0.00064 0.00196 0.00111
F4 0.00027 0.00268 0.00021
F5 -0.00012 0.00177 -0.00046
F6 -0.00022 -0.00056 -0.00102
F7 -0.00095 0.00079 0.00081
F8 -0.00011 0.00244 -0.00083
F9 0.00093 0.00118 0.00496
F10 0.00044 0.00031 0.00060
F11 -0.00042 -0.00009 0.00049
F12 0.00437 0.01275 -0.00345
F13 0.00164 -0.00013 0.00142
F14 -0.00196 -0.00217 0.00182
F15 -0.07190 -0.09110 -0.01852
F16 0.00294 0.02090 -0.00833
F17 0.00370 -0.00370 -0.00573
F18 -0.00049 -0.00082 0.00147
F19 0.00067 -0.00007 -0.00091
F20 -0.00162 0.00050 0.00183
F21 0.00039 0.00226 -0.00029
F22 0.00062 0.00012 -0.00007
F23 -0.00003 -0.00117 -0.00096
F24 0.00730 -0.00247 -0.00375
F25 -0.00044 0.00039 -0.00051
F26 0.00023 -0.00111 -0.00094
F27 0.00019 0.00151 -0.00188
F28 -0.00035 -0.00043 0.00066
F29 0.00032 0.00156 0.00129
F30 0.00022 -0.00008 0.00129
F31 0.00039 0.00010 -0.00047
F32 0.00055 -0.00221 -0.00070
F33 -0.00095 -0.00246 -0.00100
F34 -0.00016 0.00001 -0.00045
F35 0.00093 0.00281 -0.00046
F36 -0.00073 0.00215 -0.00006
Mg1 -0.00002 -0.00045 -0.00099
Mg2 -0.00126 -0.00643 0.00012
Mg3 -0.00159 -0.00197 -0.00344
Mg4 0.00282 -0.00187 0.00546
K1 -0.00808 0.00836 0.00193
K2 0.00037 0.00283 -0.00432
K3 0.00123 -0.00188 -0.00161
K4 0.00174 0.00543 0.00004
K5 0.00055 -0.00105 -0.00063
K6 0.00013 0.00002 0.00014
K7 -0.00135 0.00066 0.00103
K8 0.00049 0.00053 -0.00099
K9 -0.00023 -0.00362 0.00004
K10 -0.00055 -0.00101 0.00144
K11 -0.00002 -0.00019 0.00023
K12 0.00033 -0.00116 0.00105
Zn1 -0.00093 -0.00204 -0.00108
Zn2 -0.00050 0.00145 -0.00006
Zn3 -0.00043 -0.00225 0.00185
Sn1 -0.00206 0.00238 -0.00373
Sn2 -0.00120 0.00507 -0.00060
Sn3 0.00282 0.00555 0.00209
Sn4 0.06267 0.04442 0.03246
Sn5 -0.00187 0.00071 0.00135

F15 moved by -0.00445 -0.01433 0.00000; energy -95576.107526
F1 -0.00101 0.00168 -0.00049
F2 -0.00005 -0.00064 -0.00024
F3 0.00021 -0.00092 0.00018
F4 0.00061 -0.00366 0.00067
F5 0.00051 -0.00138 0.00094
F6 -0.00027 0.00064 0.00118
F7 -0.00066 0.00008 -0.00075
F8 0.00003 -0.00317 -0.00012
F9 -0.00092 -0.00297 -0.00345
F10 0.00071 0.00099 -0.00158
F11 -0.00143 0.00121 -0.00219
F12 -0.00433 -0.01154 0.00281
F13 0.00134 -0.00097 0.00024
F14 0.00299 0.00219 -0.00321
F15 0.06754 0.08815 0.01759
F16 -0.00389 -0.01971 0.00656
F17 -0.00381 0.00405 0.00659
F18 -0.00004 -0.00094 -0.00031
F19 -0.00098 -0.00038 -0.00135
F20 0.00322 -0.00086 -0.00221
F21 -0.00013 -0.00217 0.00145
F22 0.00065 -0.00036 -0.00038
F23 0.00092 0.00078 0.00142
F24 -0.00648 0.00167 0.00334
F25 -0.00006 -0.00041 0.00064
F26 0.00026 -0.00138 -0.00081
F27 0.00045 -0.00226 0.00178
F28 -0.00028 -0.00078 -0.00113
F29 -0.00064 -0.00274 -0.00109
F30 0.00030 -0.00195 0.00094
F31 0.00031 -0.00039 0.00005
F32 -0.00093 0.00199 0.00200
F33 0.00098 0.00233 0.00133
F34 -0.00036 -0.00044 -0.00009
F35 0.00009 -0.00041 -0.00126
F36 0.00025 -0.00267 0.00034
Mg1 0.00011 -0.00116 -0.00026
Mg2 0.00096 0.00605 -0.00009
Mg3 0.00003 0.00503 -0.00118
Mg4 -0.00251 0.00098 -0.00378
K1 0.00764 -0.00825 -0.00293
K2 -0.00209 -0.00313 0.00416
K3 0.00185 0.00149 0.00337
K4 -0.00187 -0.00643 0.00086
K5 -0.00021 0.00187 0.00032
K6 0.00019 0.00078 -0.00034
K7 0.00005 -0.00189 0.00064
K8 0.00059 0.00002 0.00098
K9 -0.00086 0.00327 0.00058
K10 0.00090 0.00043 -0.00232
K11 -0.00003 -0.00056 0.00074
K12 0.00014 0.00061 0.00003
Zn1 -0.00262 0.00072 0.00372
Zn2 -0.00075 0.00278 -0.00053
Zn3 -0.00029 0.00186 -0.00089
Sn1 -0.00135 0.00289 0.00285
Sn2 0.00431 -0.00559 -0.00092
Sn3 -0.00349 -0.00317 0.00149
Sn4 -0.05654 -0.04278 -0.03260
Sn5 0.00077 0.00157 -0.00370

F15 moved by 0.00257 0.00397 0.01424; energy -95576.107763
F1 0.00005 -0.00103 0.00142
F2 0.00012 -0.00048 0.00091
F3 0.00083 0.00151 0.00081
F4 0.00024 0.00140 -0.00072
F5 0.00104 0.00028 -0.00122
F6 -0.00058 -0.00176 0.00093
F7 -0.00119 0.00088 0.00155
F8 -0.00017 0.00111 -0.00052
F9 0.00115 0.00229 0.00423
F10 0.00023 0.00063 0.00306
F11 -0.00065 0.00092 0.00037
F12 0.00547 0.01499 -0.00410
F13 0.00156 -0.00005 0.00179
F14 0.00169 0.00054 0.00327
F15 -0.04790 -0.04174 -0.05768
F16 -0.00367 -0.00297 -0.00650
F17 -0.00297 -0.00550 -0.00818
F18 -0.00081 0.00022 0.00222
F19 0.00027 0.00128 0.00404
F20 -0.00085 0.00034 0.00048
F21 0.00011 0.00020 0.00019
F22 0.00063 0.00009 0.00060
F23 -0.00078 -0.00267 -0.00010
F24 0.00143 -0.00319 -0.00298
F25 -0.00001 -0.00057 0.00047
F26 0.00174 -0.00281 0.00189
F27 -0.00010 0.00042 -0.00138
F28 -0.00079 0.00120 0.00089
F29 0.00065 0.00007 -0.00041
F30 0.00009 -0.00033 0.00167
F31 0.00020 -0.00027 0.00039
F32 0.00158 -0.00242 -0.00247
F33 0.00192 -0.00259 0.00071
F34 -0.00044 -0.00079 0.00035
F35 0.00072 0.00225 -0.00022
F36 -0.00024 0.00090 -0.00029
Mg1 0.00075 0.00037 -0.00342
Mg2 -0.00189 -0.00429 0.00120
Mg3 -0.00132 -0.00077 -0.00213
Mg4 0.00031 0.00256 0.00214
K1 -0.00714 0.00529 0.00412
K2 -0.00118 0.00070 0.01365
K3 0.00128 -0.00183 -0.00159
K4 -0.00030 -0.00231 0.00364
K5 0.00045 -0.00079 -0.00020
K6 0.00026 0.00070 -0.00095
K7 -0.00086 0.00042 0.00014
K8 0.00078 -0.00027 -0.00200
K9 -0.00001 -0.00157 0.00114
K10 0.00014 0.00036 0.00097
K11 -0.00036 0.00017 -0.00103
K12 0.00015 -0.00030 0.00043
Zn1 -0.00108 -0.00260 -0.00087
Zn2 -0.00096 0.00251 -0.00192
Zn3 0.00004 -0.00043 0.00036
Sn1 -0.00281 0.00039 -0.00650
Sn2 -0.00057 0.00098 -0.00155
Sn3 -0.00052 0.00455 0.00039
Sn4 0.05536 0.03168 0.04497
Sn5 -0.00112 0.00215 0.00318

F15 moved by -0.00257 -0.00397 -0.01424; energy -95576.107744
F1 -0.00028 0.00139 -0.00102
F2 -0.00027 0.00007 -0.00141
F3 0.00002 -0.00046 0.00047
F4 0.00062 -0.00234 0.00162
F5 -0.00063 0.00012 0.00171
F6 0.00010 0.00190 -0.00076
F7 -0.00042 -0.00001 -0.00151
F8 0.00009 -0.00180 -0.00046
F9 -0.00115 -0.00413 -0.00267
F10 0.00093 0.00067 -0.00412
F11 -0.00121 0.00019 -0.00207
F12 -0.00536 -0.01361 0.00347
F13 0.00141 -0.00107 -0.00011
F14 -0.00063 -0.00050 -0.00469
F15 0.04523 0.03986 0.05999
F16 0.00257 0.00309 0.00516
F17 0.00280 0.00584 0.00903
F18 0.00027 -0.00199 -0.00106
F19 -0.00059 -0.00172 -0.00627
F20 0.00247 -0.00070 -0.00086
F21 0.00015 -0.00013 0.00101
F22 0.00064 -0.00034 -0.00106
F23 0.00165 0.00224 0.00052
F24 -0.00046 0.00238 0.00252
F25 -0.00050 0.00056 -0.00033
F26 -0.00123 0.00029 -0.00362
F27 0.00075 -0.00116 0.00126
F28 0.00019 -0.00246 -0.00137
F29 -0.00097 -0.00123 0.00066
F30 0.00043 -0.00170 0.00058
F31 0.00050 -0.00003 -0.00083
F32 -0.00194 0.00220 0.00371
F33 -0.00194 0.00251 -0.00040
F34 -0.00008 0.00035 -0.00090
F35 0.00030 0.00016 -0.00152
F36 -0.00026 -0.00140 0.00057
Mg1 -0.00068 -0.00202 0.00221
Mg2 0.00159 0.00384 -0.00118
Mg3 -0.00023 0.00384 -0.00255
Mg4 -0.00007 -0.00350 -0.00056
K1 0.00681 -0.00520 -0.00524
K2 -0.00036 -0.00090 -0.01526
K3 0.00180 0.00144 0.00337
K4 0.00040 0.00232 -0.00302
K5 -0.00011 0.00162 -0.00014
K6 0.00007 0.00010 0.00075
K7 -0.00044 -0.00164 0.00156
K8 0.00030 0.00083 0.00200
K9 -0.00109 0.00121 -0.00050
K10 0.00021 -0.00095 -0.00186
K11 0.00031 -0.00094 0.00203
K12 0.00032 -0.00026 0.00068
Zn1 -0.00248 0.00127 0.00354
Zn2 -0.00030 0.00173 0.00133
Zn3 -0.00076 0.00002 0.00067
Sn1 -0.00060 0.00493 0.00562
Sn2 0.00369 -0.00147 0.00000
Sn3 -0.00020 -0.00216 0.00343
Sn4 -0.05142 -0.03125 -0.04692
Sn5 0.00001 0.00010 -0.00554

F16 moved by 0.01500 0.00000 0.00001; energy -95576.107750
F1 0.00031 0.00061 -0.00023
F2 -0.00002 -0.00032 0.00041
F3 0.00136 0.00054 -0.00045
F4 0.00123 -0.00047 0.00001
F5 0.01333 -0.00977 -0.00085
F6 -0.00292 0.00064 0.00230
F7 -0.00075 0.00061 0.00019
F8 -0.00012 -0.00011 -0.00055
F9 0.00015 -0.00109 0.00106
F10 0.00049 0.00112 0.00003
F11 -0.00064 0.00109 -0.00118
F12 0.01153 0.00428 0.00569
F13 0.00119 -0.00112 0.00134
F14 0.00038 -0.00005 0.00093
F15 -0.00529 0.00534 -0.00317
F16 -0.07457 0.02776 -0.03419
F17 0.01292 -0.01202 -0.00419
F18 -0.00005 -0.00060 -0.00012
F19 -0.00019 0.00044 0.00099
F20 -0.00252 0.00123 -0.00318
F21 -0.00321 -0.00295 0.00177
F22 0.00067 -0.00057 0.00036
F23 -0.00030 -0.00187 0.00043
F24 0.00118 -0.00049 -0.00070
F25 0.00127 -0.00123 0.00247
F26 0.00103 -0.00216 0.00051
F27 0.00056 -0.00108 0.00009
F28 0.00010 -0.00049 -0.00009
F29 0.00070 -0.00201 -0.00077
F30 0.00022 -0.00127 0.00146
F31 0.00023 -0.00033 0.00041
F32 0.00000 -0.00113 0.00031
F33 0.01126 0.00712 0.00827
F34 -0.00025 -0.00036 -0.00001
F35 0.00037 0.00123 -0.00083
F36 -0.00064 -0.00226 -0.00032
Mg1 0.00070 -0.00133 -0.00151
Mg2 -0.00487 -0.00084 0.00318
Mg3 0.00003 0.00280 -0.00218
Mg4 0.01166 -0.00115 0.00131
K1 -0.00285 -0.00212 0.00265
K2 0.00131 -0.00219 -0.00066
K3 0.00142 -0.00108 0.00002
K4 0.00010 0.00026 0.00074
K5 -0.00007 0.00177 -0.00056
K6 0.00044 0.00092 -0.00104
K7 -0.00089 -0.00025 0.00029
K8 0.00057 0.00012 -0.00035
K9 0.00213 0.00141 0.00217
K10 -0.00159 -0.00139 0.00106
K11 -0.00025 -0.00071 -0.00067
K12 0.00014 0.00016 0.00045
Zn1 -0.00172 -0.00122 0.00215
Zn2 -0.00152 0.00301 -0.00183
Zn3 0.00001 0.00047 0.00012
Sn1 -0.00189 0.00270 -0.00197
Sn2 -0.00348 -0.00136 0.00222
Sn3 0.00013 0.00280 -0.00135
Sn4 0.03300 -0.01506 0.01740
Sn5 -0.00147 0.00404 -0.00023

F16 moved by -0.01500 0.00000 -0.00001; energy -95576.107768
F1 -0.00057 -0.00026 0.00062
F2 -0.00012 -0.00010 -0.00089
F3 -0.00049 0.00052 0.00176
F4 -0.00039 -0.00046 0.00088
F5 -0.01319 0.01046 0.00131
F6 0.00243 -0.00053 -0.00204
F7 -0.00087 0.00026 -0.00014
F8 0.00004 -0.00057 -0.00041
F9 -0.00013 -0.00070 0.00052
F10 0.00067 0.00018 -0.00103
F11 -0.00120 0.00003 -0.00049
F12 -0.01110 -0.00283 -0.00610
F13 0.00179 0.00001 0.00034
F14 0.00066 0.00007 -0.00231
F15 0.00540 -0.00513 0.00439
F16 0.07319 -0.02673 0.03258
F17 -0.01271 0.01196 0.00491
F18 -0.00048 -0.00117 0.00126
F19 -0.00012 -0.00088 -0.00322
F20 0.00408 -0.00156 0.00270
F21 0.00349 0.00292 -0.00053
F22 0.00060 0.00032 -0.00081
F23 0.00117 0.00145 0.00001
F24 -0.00028 -0.00034 0.00025
F25 -0.00177 0.00123 -0.00236
F26 -0.00053 -0.00034 -0.00224
F27 0.00009 0.00033 -0.00020
F28 -0.00073 -0.00074 -0.00039
F29 -0.00100 0.00082 0.00099
F30 0.00029 -0.00076 0.00078
F31 0.00048 0.00004 -0.00084
F32 -0.00037 0.00090 0.00096
F33 -0.01143 -0.00735 -0.00817
F34 -0.00028 -0.00008 -0.00054
F35 0.00065 0.00118 -0.00090
F36 0.00015 0.00176 0.00060
Mg1 -0.00058 -0.00031 0.00026
Mg2 0.00459 0.00033 -0.00318
Mg3 -0.00157 0.00026 -0.00247
Mg4 -0.01206 0.00075 -0.00065
K1 0.00235 0.00214 -0.00362
K2 -0.00303 0.00192 0.00039
K3 0.00167 0.00068 0.00174
K4 0.00000 -0.00027 -0.00008
K5 0.00041 -0.00096 0.00023
K6 -0.00013 -0.00011 0.00083
K7 -0.00041 -0.00097 0.00139
K8 0.00052 0.00044 0.00034
K9 -0.00324 -0.00181 -0.00155
K10 0.00211 0.00083 -0.00200
K11 0.00019 -0.00004 0.00167
K12 0.00034 -0.00072 0.00064
Zn1 -0.00187 -0.00012 0.00049
Zn2 0.00028 0.00122 0.00125
Zn3 -0.00073 -0.00087 0.00088
Sn1 -0.00154 0.00259 0.00106
Sn2 0.00658 0.00095 -0.00370
Sn3 -0.00081 -0.00037 0.00496
Sn4 -0.03086 0.01231 -0.01843
Sn5 0.00036 -0.00175 -0.00212

F16 moved by 0.00445 0.01433 0.00000; energy -95576.107785
F1 0.00031 -0.00082 0.00110
F2 -0.00009 -0.00034 -0.00040
F3 0.00055 -0.00017 0.00215
F4 0.00137 0.00141 0.00067
F5 -0.00616 0.00147 0.00071
F6 -0.00044 -0.00288 -0.00179
F7 -0.00085 0.00006 0.00019
F8 0.00033 0.00057 0.00074
F9 0.00024 0.00077 0.00077
F10 0.00054 0.00017 -0.00007
F11 -0.00121 -0.00027 -0.00128
F12 0.00738 -0.00306 0.00608
F13 0.00212 0.00122 -0.00019
F14 0.00047 -0.00006 -0.00200
F15 -0.00045 0.02109 -0.00910
F16 0.00339 -0.07472 0.01791
F17 -0.00721 0.00238 0.00269
F18 -0.00073 -0.00045 0.00156
F19 0.00003 -0.00048 -0.00262
F20 0.00123 -0.00389 0.00003
F21 0.00008 0.01215 -0.00799
F22 0.00059 0.00052 -0.00087
F23 0.00106 0.00137 -0.00003
F24 0.00115 0.00113 -0.00021
F25 -0.00114 -0.00019 -0.00157
F26 -0.00039 -0.00019 -0.00219
F27 -0.00019 0.00187 -0.00015
F28 -0.00004 0.00036 0.00025
F29 -0.00133 0.00279 0.00123
F30 0.00092 0.00015 -0.00026
F31 0.00042 0.00001 -0.00060
F32 -0.00039 0.00079 0.00065
F33 0.00462 -0.00170 0.00403
F34 -0.00021 -0.00047 -0.00088
F35 0.00036 0.00067 -0.00022
F36 0.00021 0.00253 0.00041
Mg1 -0.00031 0.00066 -0.00035
Mg2 -0.00059 -0.00199 -0.00249
Mg3 -0.00293 -0.00403 -0.00131
Mg4 0.00456 0.01153 0.00244
K1 -0.00027 0.00385 -0.00052
K2 -0.00028 -0.00112 -0.00345
K3 0.00155 0.00106 0.00060
K4 -0.00027 -0.00252 0.00043
K5 0.00078 -0.00156 0.00035
K6 0.00010 -0.00002 0.00144
K7 -0.00055 -0.00123 0.00162
K8 0.00055 0.00016 0.00005
K9 -0.00036 0.00429 0.00096
K10 -0.00235 0.00205 0.00148
K11 0.00005 0.00034 0.00027
K12 0.00030 -0.00080 0.00041
Zn1 -0.00175 0.00121 0.00061
Zn2 -0.00036 0.00133 0.00150
Zn3 -0.00052 -0.00134 -0.00024
Sn1 -0.00184 0.00093 0.00062
Sn2 0.00161 -0.00168 -0.00343
Sn3 -0.00061 -0.00043 0.00472
Sn4 -0.00318 0.02961 -0.01316
Sn5 0.00010 -0.00412 -0.00167

F16 moved by -0.00445 -0.01433 0.00000; energy -95576.107784
F1 -0.00055 0.00117 -0.00069
F2 -0.00006 -0.00009 -0.00008
F3 0.00030 0.00121 -0.00086
F4 -0.00048 -0.00235 0.00022
F5 0.00656 -0.00113 -0.00024
F6 -0.00006 0.00297 0.00204
F7 -0.00077 0.00081 -0.00013
F8 -0.00040 -0.00126 -0.00170
F9 -0.00022 -0.00255 0.00080
F10 0.00061 0.00113 -0.00093
F11 -0.00064 0.00139 -0.00041
F12 -0.00716 0.00437 -0.00668
F13 0.00086 -0.00231 0.00185
F14 0.00056 0.00008 0.00061
F15 0.00044 -0.02192 0.01076
F16 -0.00485 0.07550 -0.02041
F17 0.00713 -0.00199 -0.00185
F18 0.00019 -0.00131 -0.00040
F19 -0.00034 0.00003 0.00037
F20 0.00030 0.00354 -0.00048
F21 0.00015 -0.01182 0.00894
F22 0.00068 -0.00077 0.00041
F23 -0.00017 -0.00177 0.00047
F24 -0.00026 -0.00194 -0.00024
F25 0.00064 0.00017 0.00171
F26 0.00089 -0.00230 0.00045
F27 0.00083 -0.00259 0.00005
F28 -0.00057 -0.00159 -0.00072
F29 0.00102 -0.00394 -0.00101
F30 -0.00039 -0.00217 0.00249
F31 0.00028 -0.00030 0.00018
F32 0.00002 -0.00100 0.00062
F33 -0.00462 0.00164 -0.00374
F34 -0.00031 0.00003 0.00034
F35 0.00066 0.00173 -0.00150
F36 -0.00071 -0.00303 -0.00013
Mg1 0.00041 -0.00230 -0.00090
Mg2 0.00027 0.00155 0.00252
Mg3 0.00134 0.00703 -0.00333
Mg4 -0.00431 -0.01239 -0.00083
K1 -0.00010 -0.00383 -0.00046
K2 -0.00144 0.00077 0.00318
K3 0.00153 -0.00145 0.00116
K4 0.00036 0.00252 0.00022
K5 -0.00043 0.00237 -0.00068
K6 0.00022 0.00082 -0.00163
K7 -0.00075 0.00000 0.00006
K8 0.00053 0.00039 -0.00006
K9 -0.00077 -0.00414 -0.00001
K10 0.00274 -0.00259 -0.00238
K11 -0.00011 -0.00109 0.00071
K12 0.00017 0.00024 0.00068
Zn1 -0.00181 -0.00254 0.00203
Zn2 -0.00089 0.00290 -0.00209
Zn3 -0.00021 0.00093 0.00122
Sn1 -0.00158 0.00435 -0.00151
Sn2 0.00149 0.00117 0.00190
Sn3 -0.00007 0.00284 -0.00109
Sn4 0.00506 -0.03156 0.01145
Sn5 -0.00118 0.00636 -0.00068

F16 moved by 0.00257 0.00397 0.01424; energy -95576.107692
F1 -0.00084 0.00173 0.00035
F2 0.00036 -0.00035 0.00243
F3 0.00006 0.00140 0.00055
F4 0.00042 -0.00065 -0.00148
F5 0.00385 -0.00298 -0.00496
F6 -0.00233 0.00041 0.01431
F7 -0.00144 0.00128 0.00201
F8 0.00019 0.00035 -0.00008
F9 0.00007 -0.00051 0.00078
F10 0.00047 0.00201 0.00163
F11 -0.00161 0.00034 0.00032
F12 0.00869 0.00315 0.00102
F13 0.00105 -0.00135 0.00158
F14 0.00037 -0.00031 0.00175
F15 -0.00287 -0.00012 -0.00602
F16 -0.03758 0.01060 -0.08268
F17 -0.00533 0.00440 -0.00572
F18 -0.00039 -0.00011 0.00100
F19 0.00007 0.00052 0.00216
F20 -0.00038 -0.00096 0.01519
F21 -0.00127 -0.00908 0.00160
F22 0.00065 -0.00079 0.00081
F23 -0.00035 -0.00200 0.00095
F24 0.00089 -0.00166 -0.00102
F25 0.00174 -0.00208 0.00261
F26 0.00135 -0.00265 0.00165
F27 0.00037 -0.00003 0.00036
F28 0.00001 0.00039 -0.00008
F29 0.00115 -0.00176 -0.00215
F30 -0.00006 -0.00207 0.00177
F31 -0.00004 -0.00011 0.00155
F32 0.00012 -0.00139 0.00007
F33 0.01258 0.00658 0.00514
F34 -0.00097 -0.00085 0.00136
F35 0.00106 0.00292 0.00060
F36 -0.00083 -0.00096 -0.00043
Mg1 0.00249 -0.00283 -0.00615
Mg2 -0.00194 -0.00192 0.00344
Mg3 0.00044 0.00416 -0.00051
Mg4 0.00243 0.00230 0.01418
K1 -0.00154 -0.00019 0.00424
K2 -0.00016 -0.00614 -0.00092
K3 0.00096 -0.00129 -0.00118
K4 0.00006 0.00025 0.00121
K5 -0.00017 0.00150 0.00042
K6 0.00029 0.00184 -0.00225
K7 -0.00085 0.00014 -0.00050
K8 0.00070 -0.00005 -0.00146
K9 0.00001 0.00477 0.00703
K10 0.00277 0.00132 0.00100
K11 -0.00081 -0.00101 -0.00218
K12 0.00032 -0.00028 -0.00051
Zn1 0.00112 -0.00334 -0.00267
Zn2 -0.00121 0.00387 -0.00341
Zn3 -0.00061 -0.00044 -0.00187
Sn1 -0.00186 0.00224 -0.00356
Sn2 -0.00048 -0.00510 0.00030
Sn3 0.00020 0.00406 -0.00328
Sn4 0.01986 -0.01069 0.03813
Sn5 -0.00128 0.00353 0.00116

F16 moved by -0.00257 -0.00397 -0.01424; energy -95576.107714
F1 0.00061 -0.00140 0.00007
F2 -0.00051 -0.00006 -0.00295
F3 0.00078 -0.00033 0.00072
F4 0.00045 -0.00030 0.00237
F5 -0.00334 0.00332 0.00547
F6 0.00189 -0.00028 -0.01449
F7 -0.00018 -0.00041 -0.00196
F8 -0.00027 -0.00104 -0.00090
F9 -0.00006 -0.00128 0.00081
F10 0.00068 -0.00074 -0.00265
F11 -0.00027 0.00076 -0.00201
F12 -0.00838 -0.00178 -0.00165
F13 0.00192 0.00024 0.00010
F14 0.00066 0.00033 -0.00314
F15 0.00295 0.00039 0.00725
F16 0.03663 -0.01038 0.08114
F17 0.00511 -0.00395 0.00665
F18 -0.00015 -0.00166 0.00017
F19 -0.00038 -0.00097 -0.00441
F20 0.00183 0.00059 -0.01496
F21 0.00155 0.00915 -0.00034
F22 0.00062 0.00055 -0.00126
F23 0.00123 0.00159 -0.00052
F24 0.00002 0.00084 0.00057
F25 -0.00227 0.00210 -0.00248
F26 -0.00085 0.00016 -0.00339
F27 0.00027 -0.00071 -0.00048
F28 -0.00062 -0.00163 -0.00039
F29 -0.00144 0.00058 0.00236
F30 0.00057 0.00005 0.00048
F31 0.00074 -0.00018 -0.00199
F32 -0.00049 0.00116 0.00119
F33 -0.01282 -0.00677 -0.00490
F34 0.00046 0.00042 -0.00191
F35 -0.00003 -0.00048 -0.00233
F36 0.00033 0.00044 0.00071
Mg1 -0.00244 0.00122 0.00495
Mg2 0.00163 0.00147 -0.00338
Mg3 -0.00200 -0.00110 -0.00416
Mg4 -0.00337 -0.00233 -0.01411
K1 0.00123 0.00025 -0.00528
K2 -0.00157 0.00587 0.00060
K3 0.00211 0.00090 0.00295
K4 0.00004 -0.00026 -0.00055
K5 0.00051 -0.00067 -0.00076
K6 0.00002 -0.00105 0.00206
K7 -0.00045 -0.00137 0.00219
K8 0.00038 0.00062 0.00145
K9 -0.00112 -0.00471 -0.00618
K10 -0.00240 -0.00191 -0.00194
K11 0.00077 0.00026 0.00318
K12 0.00015 -0.00028 0.00162
Zn1 -0.00463 0.00197 0.00530
Zn2 -0.00004 0.00035 0.00282
Zn3 -0.00012 0.00002 0.00289
Sn1 -0.00155 0.00306 0.00265
Sn2 0.00361 0.00464 -0.00187
Sn3 -0.00087 -0.00162 0.00691
Sn4 -0.01734 0.00763 -0.03917
Sn5 0.00017 -0.00124 -0.00350

F17 moved by 0.01500 0.00000 0.00001; energy -95576.107855
F1 -0.00425 0.00207 -0.00602
F2 -0.00023 -0.00006 -0.00082
F3 0.00072 -0.00002 0.00062
F4 0.00051 -0.00127 0.00132
F5 0.00115 -0.00004 0.00110
F6 0.00036 -0.00039 0.00175
F7 -0.00077 0.00036 -0.00147
F8 -0.00010 -0.00069 -0.00043
F9 0.00274 -0.00288 0.00059
F10 0.00064 0.00114 -0.00060
F11 -0.00076 0.00057 -0.00183
F12 -0.00198 -0.00048 0.00185
F13 0.00215 -0.00301 -0.00057
F14 0.00056 0.00025 -0.00360
F15 0.00542 0.00224 -0.00387
F16 0.01211 -0.01111 -0.00524
F17 -0.06096 0.02631 0.03873
F18 0.00540 -0.00317 -0.01359
F19 -0.00042 -0.00180 -0.00507
F20 0.00619 -0.00462 -0.00378
F21 -0.00005 -0.00148 0.00141
F22 0.00071 -0.00073 -0.00089
F23 0.00127 0.00148 -0.00001
F24 0.00039 0.00023 0.00111
F25 0.00003 0.00020 0.00003
F26 -0.00078 -0.00059 -0.00294
F27 0.00053 -0.00065 0.00034
F28 -0.00867 0.00019 0.00061
F29 -0.00139 -0.00173 0.00246
F30 0.00050 -0.00194 0.00100
F31 0.00062 -0.00020 -0.00088
F32 -0.00097 0.00117 0.00233
F33 0.00579 0.00276 -0.00044
F34 -0.00044 0.00022 -0.00072
F35 0.00035 0.00038 -0.00164
F36 -0.00033 -0.00087 0.00043
Mg1 0.00194 -0.00201 0.00011
Mg2 0.00018 0.00094 -0.00086
Mg3 -0.00105 0.00471 -0.00356
Mg4 -0.00425 0.00004 -0.00279
K1 -0.00286 -0.00072 -0.00309
K2 0.00285 0.00037 0.00075
K3 0.00199 0.00079 0.00239
K4 -0.00066 -0.00056 -0.00087
K5 0.00035 0.00141 -0.00065
K6 0.00015 0.00086 0.00041
K7 -0.00056 -0.00104 0.00162
K8 0.00135 0.00059 0.00183
K9 -0.00065 0.00160 0.00020
K10 0.00247 0.00209 -0.00251
K11 -0.00076 -0.00150 0.00168
K12 0.00033 -0.00031 0.00086
Zn1 -0.00318 0.00060 0.00402
Zn2 -0.00059 0.00241 0.00088
Zn3 -0.00070 -0.00016 0.00102
Sn1 -0.00505 0.00714 0.00445
Sn2 0.03784 -0.02269 -0.00431
Sn3 -0.00042 -0.00095 0.00684
Sn4 0.00387 0.00404 -0.00461
Sn5 0.00139 0.00050 -0.00547

F17 moved by -0.01500 0.00000 -0.00001; energy -95576.107857
F1 0.00390 -0.00169 0.00652
F2 0.00008 -0.00035 0.00031
F3 0.00013 0.00108 0.00068
F4 0.00036 0.00032 -0.00042
F5 -0.00077 0.00047 -0.00061
F6 -0.00083 0.00051 -0.00161
F7 -0.00085 0.00051 0.00152
F8 0.00003 -0.00001 -0.00053
F9 -0.00271 0.00106 0.00098
F10 0.00053 0.00015 -0.00043
F11 -0.00109 0.00055 0.00014
F12 0.00207 0.00179 -0.00251
F13 0.00083 0.00187 0.00222
F14 0.00047 -0.00022 0.00219
F15 -0.00553 -0.00222 0.00544
F16 -0.01353 0.01187 0.00399
F17 0.06093 -0.02478 -0.03727
F18 -0.00590 0.00141 0.01465
F19 0.00010 0.00134 0.00277
F20 -0.00452 0.00414 0.00332
F21 0.00032 0.00156 -0.00023
F22 0.00057 0.00048 0.00043
F23 -0.00037 -0.00186 0.00045
F24 0.00051 -0.00108 -0.00155
F25 -0.00054 -0.00020 0.00009
F26 0.00126 -0.00189 0.00117
F27 0.00012 -0.00010 -0.00045
F28 0.00796 -0.00139 -0.00107
F29 0.00107 0.00055 -0.00222
F30 0.00003 -0.00010 0.00125
F31 0.00009 -0.00009 0.00044
F32 0.00058 -0.00138 -0.00105
F33 -0.00565 -0.00286 0.00066
F34 -0.00008 -0.00065 0.00017
F35 0.00067 0.00202 -0.00009
F36 -0.00018 0.00036 -0.00014
Mg1 -0.00187 0.00038 -0.00134
Mg2 -0.00045 -0.00139 0.00088
Mg3 -0.00053 -0.00164 -0.00110
Mg4 0.00452 -0.00103 0.00446
K1 0.00264 0.00078 0.00202
K2 -0.00510 -0.00085 -0.00130
K3 0.00110 -0.00118 -0.00061
K4 0.00075 0.00057 0.00151
K5 0.00000 -0.00059 0.00032
K6 0.00017 -0.00006 -0.00060
K7 -0.00074 -0.00019 0.00006
K8 -0.00026 -0.00004 -0.00182
K9 -0.00045 -0.00197 0.00042
K10 -0.00215 -0.00270 0.00164
K11 0.00071 0.00074 -0.00068
K12 0.00014 -0.00025 0.00024
Zn1 -0.00040 -0.00193 -0.00136
Zn2 -0.00065 0.00182 -0.00146
Zn3 -0.00003 -0.00025 -0.00001
Sn1 0.00162 -0.00181 -0.00529
Sn2 -0.03346 0.02082 0.00174
Sn3 -0.00024 0.00336 -0.00317
Sn4 -0.00292 -0.00553 0.00277
Sn5 -0.00246 0.00179 0.00307

F17 moved by 0.00445 0.01433 0.00000; energy -95576.107968
F1 0.00033 -0.00519 -0.00084
F2 -0.00012 -0.00038 -0.00029
F3 0.00082 0.00098 0.00135
F4 0.00027 0.00161 0.00060
F5 0.00080 0.00155 0.00051
F6 -0.00100 -0.00085 -0.00132
F7 -0.00082 0.00019 0.00041
F8 -0.00017 0.00055 -0.00005
F9 -0.00073 0.00124 0.00125
F10 0.00030 -0.00014 0.00030
F11 -0.00096 0.00041 -0.00013
F12 -0.00156 0.00218 0.00605
F13 0.00129 0.00101 0.00128
F14 0.00060 0.00004 0.00027
F15 0.00019 -0.00273 -0.00518
F16 -0.00821 0.00246 0.00261
F17 0.00604 -0.05032 -0.00117
F18 -0.00261 0.00087 0.00821
F19 0.00017 0.00067 0.00077
F20 0.00121 0.00021 0.00031
F21 -0.00027 0.00174 0.00027
F22 0.00071 0.00080 -0.00011
F23 0.00006 -0.00078 0.00007
F24 -0.00024 -0.00226 -0.00117
F25 0.00022 0.00060 -0.00092
F26 0.00059 -0.00106 -0.00045
F27 -0.00067 0.00083 -0.00150
F28 -0.00237 0.00298 0.00211
F29 -0.00122 0.00164 0.00039
F30 0.00007 0.00152 0.00015
F31 0.00043 -0.00008 -0.00050
F32 0.00083 -0.00117 -0.00180
F33 0.00322 -0.00531 -0.00253
F34 -0.00017 -0.00032 -0.00127
F35 0.00055 0.00144 -0.00063
F36 0.00098 0.00258 -0.00016
Mg1 0.00015 0.00099 0.00004
Mg2 -0.00143 -0.00376 -0.00111
Mg3 -0.00020 -0.00236 -0.00208
Mg4 0.00068 -0.00116 0.00268
K1 -0.00221 0.00169 -0.00233
K2 0.00419 0.00480 0.00236
K3 0.00157 -0.00014 -0.00006
K4 0.00008 -0.00060 0.00121
K5 -0.00009 -0.00163 -0.00006
K6 0.00027 -0.00025 0.00020
K7 -0.00059 -0.00051 0.00078
K8 0.00034 0.00022 -0.00130
K9 -0.00017 -0.00169 -0.00022
K10 0.00234 0.01146 -0.00434
K11 -0.00011 0.00080 0.00056
K12 0.00011 -0.00053 0.00080
Zn1 -0.00172 -0.00071 0.00009
Zn2 -0.00095 0.00075 0.00077
Zn3 0.00013 -0.00066 0.00082
Sn1 -0.00051 -0.00087 -0.00300
Sn2 -0.00990 0.02426 0.00373
Sn3 -0.00089 0.00184 0.00046
Sn4 0.01030 0.00832 -0.00893
Sn5 0.00007 0.00222 0.00162

F17 moved by -0.00445 -0.01433 0.00000; energy -95576.107969
F1 -0.00061 0.00552 0.00139
F2 -0.00002 -0.00005 -0.00021
F3 0.00005 0.00007 -0.00004
F4 0.00059 -0.00253 0.00030
F5 -0.00038 -0.00113 -0.00002
F6 0.00051 0.00093 0.00147
F7 -0.00079 0.00068 -0.00035
F8 0.00008 -0.00124 -0.00090
F9 0.00072 -0.00301 0.00032
F10 0.00086 0.00143 -0.00131
F11 -0.00088 0.00071 -0.00156
F12 0.00165 -0.00070 -0.00649
F13 0.00169 -0.00210 0.00039
F14 0.00043 -0.00001 -0.00168
F15 -0.00018 0.00281 0.00656
F16 0.00708 -0.00220 -0.00400
F17 -0.00660 0.04973 0.00324
F18 0.00204 -0.00264 -0.00701
F19 -0.00048 -0.00113 -0.00305
F20 0.00045 -0.00067 -0.00076
F21 0.00053 -0.00165 0.00091
F22 0.00056 -0.00104 -0.00036
F23 0.00083 0.00041 0.00036
F24 0.00116 0.00146 0.00073
F25 -0.00070 -0.00060 0.00103
F26 -0.00011 -0.00141 -0.00131
F27 0.00134 -0.00159 0.00143
F28 0.00184 -0.00439 -0.00273
F29 0.00094 -0.00281 -0.00020
F30 0.00044 -0.00350 0.00206
F31 0.00028 -0.00021 0.00006
F32 -0.00123 0.00099 0.00311
F33 -0.00313 0.00520 0.00279
F34 -0.00035 -0.00012 0.00070
F35 0.00047 0.00095 -0.00110
F36 -0.00150 -0.00312 0.00045
Mg1 -0.00006 -0.00259 -0.00127
Mg2 0.00113 0.00327 0.00111
Mg3 -0.00135 0.00535 -0.00256
Mg4 -0.00044 0.00024 -0.00104
K1 0.00192 -0.00159 0.00124
K2 -0.00612 -0.00508 -0.00275
K3 0.00152 -0.00024 0.00182
K4 0.00002 0.00058 -0.00055
K5 0.00043 0.00244 -0.00027
K6 0.00005 0.00104 -0.00039
K7 -0.00071 -0.00073 0.00091
K8 0.00073 0.00033 0.00130
K9 -0.00092 0.00133 0.00084
K10 -0.00183 -0.01108 0.00299
K11 0.00006 -0.00154 0.00044
K12 0.00037 -0.00003 0.00029
Zn1 -0.00186 -0.00061 0.00256
Zn2 -0.00030 0.00346 -0.00131
Zn3 -0.00086 0.00025 0.00017
Sn1 -0.00289 0.00614 0.00211
Sn2 0.01333 -0.02473 -0.00557
Sn3 0.00022 0.00054 0.00320
Sn4 -0.00881 -0.00976 0.00608
Sn5 -0.00120 -0.00003 -0.00397

F17 moved by 0.00257 0.00397 0.01424; energy -95576.107644
F1 -0.00708 -0.00009 0.02628
F2 0.00055 -0.00090 0.00206
F3 -0.00016 0.00195 0.00066
F4 0.00027 0.00050 -0.00131
F5 0.00022 0.00053 -0.00183
F6 0.00113 -0.00235 0.00085
F7 -0.00152 0.00113 0.00410
F8 -0.00003 0.00047 -0.00047
F9 -0.00125 0.00213 0.00157
F10 0.00124 0.00098 0.00272
F11 -0.00163 0.00075 0.00130
F12 0.00115 0.00415 -0.00052
F13 0.00083 0.00127 0.00229
F14 0.00075 -0.00019 0.00459
F15 -0.00397 -0.00527 -0.00794
F16 -0.00580 0.00335 -0.00669
F17 0.03300 -0.02467 -0.09381
F18 -0.00387 0.00224 0.00944
F19 0.00039 0.00259 0.00672
F20 -0.01204 0.01248 0.00891
F21 0.00031 0.00040 -0.00055
F22 0.00066 0.00052 0.00114
F23 -0.00166 -0.00467 0.00080
F24 -0.00022 -0.00218 -0.00276
F25 -0.00022 -0.00085 0.00040
F26 0.00270 -0.00337 0.00359
F27 -0.00031 0.00012 -0.00109
F28 -0.00043 0.00560 0.00242
F29 0.00128 -0.00006 -0.00242
F30 0.00003 -0.00040 0.00157
F31 -0.00021 -0.00028 0.00136
F32 0.00191 -0.00308 -0.00238
F33 -0.00122 -0.00404 -0.00203
F34 -0.00065 -0.00228 0.00134
F35 0.00106 0.00329 0.00085
F36 0.00003 0.00083 -0.00050
Mg1 -0.00281 0.00242 -0.00783
Mg2 -0.00121 -0.00327 0.00214
Mg3 -0.00076 -0.00109 -0.00060
Mg4 0.00086 0.00165 0.00524
K1 -0.00089 0.00072 0.00169
K2 0.00291 0.00265 0.00445
K3 0.00058 -0.00230 -0.00236
K4 0.00048 0.00029 0.00259
K5 0.00005 -0.00126 0.00064
K6 0.00021 0.00084 -0.00161
K7 -0.00068 0.00033 -0.00064
K8 0.00031 -0.00123 -0.00385
K9 -0.00024 -0.00225 0.00161
K10 0.00006 0.00112 0.00261
K11 0.00083 0.00099 -0.00214
K12 0.00008 0.00003 -0.00033
Zn1 0.00144 -0.00410 -0.00445
Zn2 -0.00075 0.00309 -0.00307
Zn3 0.00022 0.00016 -0.00098
Sn1 -0.00043 -0.00259 -0.00829
Sn2 0.00075 0.00359 0.00031
Sn3 -0.00123 0.00604 -0.00765
Sn4 -0.00294 0.00128 0.05584
Sn5 -0.00212 0.00232 0.00560

F17 moved by -0.00257 -0.00397 -0.01424; energy -95576.107637
F1 0.00714 0.00051 -0.02696
F2 -0.00069 0.00048 -0.00254
F3 0.00100 -0.00088 0.00061
F4 0.00060 -0.00144 0.00218
F5 0.00018 -0.00013 0.00229
F6 -0.00163 0.00246 -0.00067
F7 -0.00010 -0.00025 -0.00405
F8 -0.00005 -0.00115 -0.00051
F9 0.00124 -0.00390 0.00002
F10 -0.00010 0.00031 -0.00371
F11 -0.00024 0.00037 -0.00298
F12 -0.00105 -0.00274 -0.00005
F13 0.00214 -0.00236 -0.00060
F14 0.00029 0.00021 -0.00591
F15 0.00406 0.00529 0.00909
F16 0.00479 -0.00308 0.00512
F17 -0.03189 0.02533 0.09299
F18 0.00326 -0.00397 -0.00807
F19 -0.00070 -0.00300 -0.00889
F20 0.01345 -0.01265 -0.00919
F21 -0.00004 -0.00033 0.00173
F22 0.00061 -0.00076 -0.00158
F23 0.00251 0.00421 -0.00036
F24 0.00111 0.00134 0.00230
F25 -0.00028 0.00084 -0.00025
F26 -0.00218 0.00085 -0.00528
F27 0.00094 -0.00085 0.00096
F28 -0.00009 -0.00702 -0.00298
F29 -0.00157 -0.00110 0.00262
F30 0.00048 -0.00163 0.00069
F31 0.00091 -0.00001 -0.00178
F32 -0.00225 0.00282 0.00361
F33 0.00118 0.00391 0.00235
F34 0.00013 0.00186 -0.00187
F35 -0.00002 -0.00085 -0.00257
F36 -0.00053 -0.00132 0.00077
Mg1 0.00294 -0.00408 0.00659
Mg2 0.00091 0.00280 -0.00207
Mg3 -0.00080 0.00412 -0.00405
Mg4 -0.00059 -0.00255 -0.00361
K1 0.00067 -0.00064 -0.00267
K2 -0.00499 -0.00305 -0.00488
K3 0.00249 0.00189 0.00411
K4 -0.00039 -0.00029 -0.00191
K5 0.00029 0.00208 -0.00098
K6 0.00011 -0.00004 0.00139
K7 -0.00062 -0.00155 0.00231
K8 0.00076 0.00179 0.00382
K9 -0.00086 0.00186 -0.00095
K10 0.00029 -0.00173 -0.00347
K11 -0.00089 -0.00174 0.00310
K12 0.00039 -0.00059 0.00143
Zn1 -0.00497 0.00273 0.00706
Zn2 -0.00050 0.00114 0.00244
Zn3 -0.00094 -0.00057 0.00198
Sn1 -0.00296 0.00783 0.00730
Sn2 0.00301 -0.00477 -0.00253
Sn3 0.00056 -0.00352 0.01115
Sn4 0.00245 -0.00242 -0.05459
Sn5 0.00101 -0.00003 -0.00789

F18 moved by 0.01500 0.00000 0.00001; energy -95576.107865
F1 0.01101 -0.01148 -0.00462
F2 0.00010 -0.00040 -0.00045
F3 0.00053 0.00037 0.00074
F4 0.00055 -0.00090 0.00168
F5 0.00021 -0.00029 0.00059
F6 0.00043 -0.00056 0.00059
F7 0.00045 -0.00088 0.00176
F8 0.00002 -0.00044 -0.00066
F9 -0.00113 0.00081 0.00592
F10 0.00811 0.00334 -0.00183
F11 -0.00078 0.00117 -0.00039
F12 0.00008 0.00027 -0.00042
F13 -0.00471 0.00464 0.00230
F14 0.00059 0.00061 -0.00522
F15 -0.00044 -0.00005 0.00020
F16 -0.00031 -0.00039 -0.00073
F17 0.00564 -0.00406 -0.00320
F18 -0.05949 0.03696 0.01114
F19 -0.00596 0.00281 -0.00348
F20 0.00098 -0.00045 -0.00074
F21 -0.00037 -0.00054 0.00135
F22 0.00475 -0.00191 -0.00117
F23 0.00018 -0.00053 -0.00038
F24 0.00036 -0.00008 -0.00181
F25 0.00035 -0.00141 0.00100
F26 -0.00070 -0.00425 -0.00567
F27 -0.00035 0.00027 -0.00115
F28 0.00324 0.00111 -0.00233
F29 -0.00092 0.00063 0.00077
F30 0.00022 -0.00961 0.00590
F31 0.00078 -0.00107 -0.00110
F32 0.00087 -0.00093 -0.00221
F33 -0.00185 -0.00234 0.00139
F34 -0.00068 -0.00279 -0.00002
F35 -0.00003 0.00076 -0.00096
F36 0.00058 0.00130 0.00008
Mg1 -0.00410 0.00086 -0.00312
Mg2 -0.00061 0.00006 -0.00044
Mg3 0.00213 0.00154 -0.00632
Mg4 0.00045 0.00126 -0.00010
K1 0.00020 0.00082 0.00040
K2 -0.00281 -0.00128 -0.00243
K3 0.00097 -0.00051 0.00155
K4 0.00030 -0.00055 0.00041
K5 -0.00140 -0.00008 -0.00190
K6 0.00090 0.00160 0.00000
K7 -0.00116 -0.00083 0.00219
K8 0.00152 -0.00093 0.00048
K9 -0.00040 -0.00010 0.00017
K10 0.00008 0.00202 -0.00083
K11 0.00242 0.00240 -0.00059
K12 0.00015 0.00046 0.00106
Zn1 -0.00099 -0.00058 -0.00003
Zn2 -0.00275 0.00777 0.00086
Zn3 -0.00014 0.00043 0.00153
Sn1 0.04422 -0.02973 -0.00846
Sn2 -0.00137 0.00514 0.00720
Sn3 0.00142 0.00146 0.00756
Sn4 -0.00064 0.00022 0.00180
Sn5 -0.00066 -0.00109 0.00175

F18 moved by -0.01500 0.00000 -0.00001; energy -95576.107875
F1 -0.01155 0.01227 0.00518
F2 -0.00026 -0.00002 -0.00005
F3 0.00032 0.00069 0.00054
F4 0.00032 -0.00004 -0.00078
F5 0.00019 0.00070 -0.00011
F6 -0.00094 0.00068 -0.00042
F7 -0.00205 0.00176 -0.00174
F8 -0.00009 -0.00025 -0.00031
F9 0.00116 -0.00261 -0.00434
F10 -0.00679 -0.00195 0.00076
F11 -0.00106 -0.00004 -0.00131
F12 0.00003 0.00106 -0.00024
F13 0.00766 -0.00566 -0.00062
F14 0.00043 -0.00059 0.00383
F15 0.00053 0.00012 0.00111
F16 -0.00073 0.00070 -0.00069
F17 -0.00566 0.00431 0.00401
F18 0.05870 -0.03695 -0.00978
F19 0.00560 -0.00317 0.00124
F20 0.00056 0.00010 0.00037
F21 0.00063 0.00062 -0.00017
F22 -0.00347 0.00164 0.00072
F23 0.00070 0.00011 0.00082
F24 0.00054 -0.00074 0.00135
F25 -0.00085 0.00138 -0.00086
F26 0.00119 0.00173 0.00390
F27 0.00099 -0.00101 0.00103
F28 -0.00393 -0.00235 0.00204
F29 0.00062 -0.00180 -0.00055
F30 0.00030 0.00752 -0.00362
F31 -0.00007 0.00076 0.00067
F32 -0.00123 0.00070 0.00345
F33 0.00184 0.00222 -0.00108
F34 0.00016 0.00237 -0.00053
F35 0.00106 0.00166 -0.00076
F36 -0.00107 -0.00179 0.00020
Mg1 0.00421 -0.00253 0.00191
Mg2 0.00031 -0.00052 0.00047
Mg3 -0.00367 0.00150 0.00165
Mg4 -0.00017 -0.00218 0.00174
K1 -0.00046 -0.00074 -0.00144
K2 0.00117 0.00104 0.00220
K3 0.00211 0.00011 0.00022
K4 -0.00020 0.00054 0.00025
K5 0.00174 0.00090 0.00155
K6 -0.00057 -0.00080 -0.00020
K7 -0.00014 -0.00039 -0.00049
K8 -0.00089 0.00132 -0.00068
K9 -0.00069 -0.00027 0.00046
K10 0.00027 -0.00261 -0.00006
K11 -0.00250 -0.00317 0.00159
K12 0.00032 -0.00102 0.00004
Zn1 -0.00259 -0.00076 0.00267
Zn2 0.00148 -0.00351 -0.00144
Zn3 -0.00058 -0.00083 -0.00052
Sn1 -0.04649 0.03284 0.00728
Sn2 0.00415 -0.00555 -0.00873
Sn3 -0.00209 0.00097 -0.00391
Sn4 0.00196 -0.00183 -0.00411
Sn5 -0.00044 0.00335 -0.00408

F18 moved by 0.00445 0.01433 0.00000; energy -95576.107748
F1 -0.00857 0.00420 0.00456
F2 0.00028 0.00102 -0.00124
F3 0.00026 0.00053 0.00022
F4 0.00021 0.00013 -0.00058
F5 0.00019 0.00093 0.00022
F6 0.00013 0.00184 0.00074
F7 -0.00178 0.00019 -0.00196
F8 0.00008 -0.00013 -0.00090
F9 0.00047 -0.00254 -0.00306
F10 0.00629 -0.00121 -0.00248
F11 -0.00126 -0.00087 -0.00024
F12 -0.00012 0.00053 -0.00032
F13 0.00069 0.01294 -0.00486
F14 0.00075 -0.00061 0.00279
F15 0.00025 -0.00004 0.00158
F16 -0.00018 0.00034 -0.00007
F17 -0.00051 0.00131 0.00217
F18 0.01670 -0.08300 0.00431
F19 -0.00137 0.00608 0.00684
F20 0.00080 -0.00064 -0.00026
F21 0.00069 0.00198 -0.00023
F22 -0.00114 0.00314 0.00054
F23 0.00089 0.00098 0.00047
F24 0.00064 -0.00042 0.00055
F25 -0.00076 0.00264 0.00002
F26 0.00039 0.00112 0.00157
F27 0.00052 -0.00025 0.00004
F28 -0.00279 -0.00447 -0.00444
F29 0.00050 -0.00145 -0.00111
F30 -0.00038 0.00432 -0.00093
F31 -0.00006 0.00223 -0.00028
F32 -0.00133 0.00108 0.00256
F33 -0.00120 -0.00052 0.00299
F34 -0.00032 0.00255 -0.00038
F35 0.00069 0.00168 -0.00234
F36 -0.00070 -0.00093 -0.00006
Mg1 0.00046 -0.00330 0.00091
Mg2 0.00021 -0.00065 0.00073
Mg3 -0.00050 -0.00020 0.00266
Mg4 -0.00059 -0.00354 -0.00013
K1 -0.00016 0.00004 -0.00123
K2 -0.00299 0.00171 -0.00251
K3 0.00121 0.00085 0.00159
K4 -0.00004 0.00015 0.00046
K5 0.00044 -0.00028 0.00166
K6 -0.00036 -0.00249 -0.00053
K7 -0.00056 -0.00118 -0.00056
K8 0.00429 0.00575 0.00085
K9 -0.00066 -0.00041 0.00079
K10 0.00045 -0.00214 -0.00080
K11 0.00151 0.00729 -0.00106
K12 0.00042 -0.00134 0.00080
Zn1 -0.00117 0.00135 0.00349
Zn2 0.00064 -0.00436 -0.00110
Zn3 -0.00084 -0.00217 0.00148
Sn1 -0.02211 0.04067 0.00452
Sn2 0.01095 0.00885 -0.00942
Sn3 0.00043 -0.00057 -0.00406
Sn4 0.00082 -0.00060 -0.00311
Sn5 -0.00083 0.00190 -0.00226

F18 moved by -0.00445 -0.01433 0.00000; energy -95576.107771
F1 0.00818 -0.00387 -0.00410
F2 -0.00041 -0.00143 0.00073
F3 0.00059 0.00053 0.00106
F4 0.00066 -0.00106 0.00147
F5 0.00021 -0.00051 0.00027
F6 -0.00060 -0.00173 -0.00056
F7 0.00016 0.00066 0.00200
F8 -0.00016 -0.00056 -0.00008
F9 -0.00044 0.00075 0.00463
F10 -0.00504 0.00250 0.00144
F11 -0.00060 0.00198 -0.00144
F12 0.00022 0.00079 -0.00034
F13 0.00229 -0.01467 0.00675
F14 0.00028 0.00062 -0.00416
F15 -0.00016 0.00010 -0.00028
F16 -0.00085 -0.00004 -0.00133
F17 0.00052 -0.00108 -0.00138
F18 -0.01887 0.08263 -0.00237
F19 0.00111 -0.00674 -0.00929
F20 0.00074 0.00028 -0.00012
F21 -0.00042 -0.00191 0.00143
F22 0.00239 -0.00337 -0.00099
F23 -0.00001 -0.00138 -0.00004
F24 0.00026 -0.00040 -0.00102
F25 0.00024 -0.00262 0.00013
F26 0.00011 -0.00359 -0.00329
F27 0.00011 -0.00048 -0.00017
F28 0.00216 0.00326 0.00400
F29 -0.00080 0.00030 0.00134
F30 0.00090 -0.00628 0.00314
F31 0.00076 -0.00249 -0.00018
F32 0.00098 -0.00131 -0.00133
F33 0.00117 0.00042 -0.00258
F34 -0.00020 -0.00297 -0.00017
F35 0.00033 0.00073 0.00058
F36 0.00021 0.00045 0.00034
Mg1 -0.00039 0.00168 -0.00214
Mg2 -0.00050 0.00018 -0.00069
Mg3 -0.00112 0.00324 -0.00735
Mg4 0.00084 0.00259 0.00174
K1 -0.00010 0.00005 0.00019
K2 0.00128 -0.00192 0.00224
K3 0.00186 -0.00124 0.00019
K4 0.00014 -0.00016 0.00021
K5 -0.00008 0.00109 -0.00200
K6 0.00067 0.00328 0.00033
K7 -0.00074 -0.00005 0.00225
K8 -0.00341 -0.00522 -0.00096
K9 -0.00044 0.00003 -0.00016
K10 -0.00009 0.00156 -0.00010
K11 -0.00144 -0.00717 0.00179
K12 0.00006 0.00077 0.00031
Zn1 -0.00238 -0.00267 -0.00084
Zn2 -0.00187 0.00853 0.00051
Zn3 0.00011 0.00175 -0.00044
Sn1 0.02033 -0.03709 -0.00565
Sn2 -0.00783 -0.00908 0.00762
Sn3 -0.00115 0.00301 0.00770
Sn4 0.00049 -0.00099 0.00081
Sn5 -0.00027 0.00033 -0.00005

F18 moved by 0.00257 0.00397 0.01424; energy -95576.107994
F1 -0.00445 0.00323 -0.00419
F2 0.00006 -0.00067 0.00006
F3 0.00084 -0.00003 0.00235
F4 0.00029 -0.00038 -0.00048
F5 0.00020 0.00083 0.00008
F6 -0.00020 0.00065 -0.00149
F7 0.00073 -0.00171 0.00110
F8 -0.00023 -0.00058 0.00049
F9 0.00118 -0.00328 -0.00678
F10 -0.00057 -0.00160 -0.00262
F11 -0.00056 0.00079 0.00169
F12 0.00021 0.00148 0.00030
F13 0.00339 0.00042 -0.00387
F14 0.00130 0.00073 0.00120
F15 0.00097 0.00061 0.00218
F16 -0.00107 0.00135 -0.00034
F17 -0.01319 0.01195 0.00854
F18 0.00993 -0.02027 -0.04151
F19 -0.00373 0.01103 0.00818
F20 -0.00087 0.00129 0.00249
F21 0.00046 0.00078 -0.00053
F22 -0.00045 0.00251 -0.00002
F23 0.00061 0.00000 0.00116
F24 0.00084 -0.00067 0.00306
F25 -0.00075 0.00116 -0.00151
F26 0.00035 -0.00008 0.00162
F27 0.00193 -0.00220 0.00267
F28 -0.00519 -0.00540 -0.00798
F29 0.00094 -0.00288 -0.00084
F30 0.00024 0.00379 -0.00172
F31 0.00011 0.00024 0.00066
F32 -0.00281 0.00198 0.00630
F33 0.00159 0.00279 -0.00193
F34 -0.00004 0.00050 -0.00086
F35 0.00005 0.00006 0.00038
F36 -0.00197 -0.00401 0.00079
Mg1 0.00027 0.00027 0.00285
Mg2 0.00025 0.00014 -0.00075
Mg3 -0.00201 0.00170 0.00245
Mg4 -0.00046 -0.00309 0.00251
K1 -0.00076 -0.00181 -0.00305
K2 -0.00183 0.00041 0.00192
K3 0.00168 0.00023 -0.00104
K4 -0.00032 0.00098 -0.00054
K5 0.00089 0.00080 0.00217
K6 -0.00009 -0.00107 0.00017
K7 -0.00092 -0.00150 -0.00158
K8 0.00092 0.00173 0.00245
K9 -0.00066 0.00005 -0.00021
K10 0.00032 -0.00241 0.00081
K11 0.00035 0.00249 0.00240
K12 0.00031 0.00019 -0.00070
Zn1 -0.00181 0.00056 -0.00450
Zn2 0.00003 -0.00111 -0.00052
Zn3 -0.00051 0.00064 -0.00181
Sn1 -0.00103 0.00044 0.01596
Sn2 0.01021 -0.00337 0.03490
Sn3 0.00235 -0.00233 -0.00698
Sn4 0.00346 -0.00395 -0.00844
Sn5 -0.00079 0.00563 -0.00749

F18 moved by -0.00257 -0.00397 -0.01424; energy -95576.107992
F1 0.00422 -0.00291 0.00450
F2 -0.00020 0.00025 -0.00054
F3 0.00000 0.00110 -0.00106
F4 0.00057 -0.00056 0.00135
F5 0.00020 -0.00041 0.00038
F6 -0.00029 -0.00055 0.00164
F7 -0.00238 0.00261 -0.00102
F8 0.00015 -0.00011 -0.00146
F9 -0.00114 0.00144 0.00835
F10 0.00167 0.00287 0.00165
F11 -0.00132 0.00032 -0.00337
F12 -0.00011 -0.00014 -0.00096
F13 -0.00040 -0.00142 0.00547
F14 -0.00025 -0.00072 -0.00248
F15 -0.00088 -0.00054 -0.00087
F16 0.00001 -0.00101 -0.00110
F17 0.01290 -0.01142 -0.00761
F18 -0.00929 0.01856 0.04103
F19 0.00346 -0.01186 -0.01055
F20 0.00240 -0.00163 -0.00285
F21 -0.00019 -0.00069 0.00169
F22 0.00167 -0.00271 -0.00041
F23 0.00027 -0.00042 -0.00071
F24 0.00006 -0.00016 -0.00346
F25 0.00024 -0.00115 0.00162
F26 0.00018 -0.00238 -0.00327
F27 -0.00126 0.00143 -0.00275
F28 0.00453 0.00410 0.00737
F29 -0.00122 0.00166 0.00103
F30 0.00027 -0.00571 0.00390
F31 0.00059 -0.00053 -0.00106
F32 0.00242 -0.00218 -0.00498
F33 -0.00160 -0.00290 0.00223
F34 -0.00048 -0.00092 0.00032
F35 0.00098 0.00238 -0.00210
F36 0.00145 0.00345 -0.00051
Mg1 -0.00017 -0.00190 -0.00410
Mg2 -0.00054 -0.00060 0.00080
Mg3 0.00044 0.00134 -0.00700
Mg4 0.00072 0.00214 -0.00083
K1 0.00049 0.00186 0.00198
K2 0.00019 -0.00062 -0.00208
K3 0.00139 -0.00063 0.00278
K4 0.00041 -0.00097 0.00120
K5 -0.00054 0.00002 -0.00246
K6 0.00041 0.00185 -0.00039
K7 -0.00037 0.00028 0.00323
K8 -0.00001 -0.00123 -0.00256
K9 -0.00044 -0.00043 0.00085
K10 0.00003 0.00180 -0.00166
K11 -0.00042 -0.00330 -0.00142
K12 0.00016 -0.00076 0.00178
Zn1 -0.00173 -0.00194 0.00716
Zn2 -0.00125 0.00527 -0.00009
Zn3 -0.00022 -0.00104 0.00277
Sn1 -0.00250 0.00483 -0.01692
Sn2 -0.00782 0.00311 -0.03448
Sn3 -0.00309 0.00478 0.01052
Sn4 -0.00209 0.00229 0.00606
Sn5 -0.00030 -0.00327 0.00505

F19 moved by 0.01500 0.00000 0.00001; energy -95576.107659
F1 -0.00039 0.00041 -0.00063
F2 -0.00015 0.00021 -0.00037
F3 0.00068 -0.00022 0.00152
F4 0.00047 -0.00140 0.00113
F5 0.00029 0.00008 0.00040
F6 -0.00028 0.00068 -0.00034
F7 -0.00041 -0.00090 -0.00048
F8 -0.00013 -0.00037 0.00004
F9 -0.00203 -0.00361 0.01389
F10 0.00310 0.00268 -0.00219
F11 0.00116 -0.00365 0.00415
F12 0.00025 0.00083 -0.00006
F13 -0.00419 -0.00077 -0.00566
F14 0.00486 -0.00093 -0.00644
F15 0.00046 0.00076 0.00085
F16 -0.00055 0.00036 -0.00051
F17 -0.00034 0.00060 0.00096
F18 -0.00607 -0.00040 -0.00234
F19 -0.08732 0.01554 0.00707
F20 -0.00027 0.00034 0.00096
F21 -0.00014 -0.00012 0.00019
F22 0.00863 0.00175 -0.00374
F23 -0.00084 -0.00021 0.00235
F24 0.00041 -0.00005 0.00081
F25 0.00003 0.00033 -0.00062
F26 0.00841 -0.01160 -0.00378
F27 0.00065 -0.00057 0.00072
F28 0.00136 -0.00038 -0.00120
F29 -0.00093 -0.00075 0.00055
F30 -0.00013 -0.00420 0.00070
F31 0.00102 0.00043 -0.00022
F32 0.00128 0.00010 0.00170
F33 0.00001 0.00048 0.00008
F34 -0.00049 -0.00076 -0.00046
F35 0.00023 0.00091 -0.00075
F36 -0.00015 -0.00055 0.00051
Mg1 -0.00059 -0.00093 0.00039
Mg2 -0.00050 0.00031 -0.00099
Mg3 0.00232 0.00432 -0.00229
Mg4 0.00012 -0.00084 0.00122
K1 0.00003 -0.00028 -0.00142
K2 -0.00137 -0.00220 -0.00095
K3 0.00079 -0.00012 0.00087
K4 0.00028 0.00027 -0.00070
K5 -0.00150 0.00142 0.00011
K6 0.00171 -0.00303 0.00162
K7 -0.00487 -0.00270 -0.00278
K8 0.00547 -0.00326 0.00019
K9 -0.00043 0.00002 -0.00008
K10 0.00018 -0.00017 -0.00034
K11 0.00023 -0.00070 0.00103
K12 0.00026 0.00020 0.00048
Zn1 -0.00015 0.00269 -0.00037
Zn2 -0.00388 0.00232 -0.00005
Zn3 -0.00040 -0.00085 -0.00023
Sn1 0.05144 0.01571 0.02323
Sn2 0.00252 -0.00099 0.00007
Sn3 0.02021 -0.00516 -0.02366
Sn4 0.00051 -0.00209 -0.00200
Sn5 -0.00089 0.00103 -0.00256

F19 moved by -0.01500 0.00000 -0.00001; energy -95576.107672
F1 0.00016 -0.00006 0.00106
F2 0.00000 -0.00062 -0.00013
F3 0.00016 0.00129 -0.00024
F4 0.00039 0.00045 -0.00023
F5 0.00011 0.00033 0.00008
F6 -0.00021 -0.00057 0.00052
F7 -0.00120 0.00180 0.00053
F8 0.00006 -0.00032 -0.00101
F9 0.00204 0.00179 -0.01215
F10 -0.00198 -0.00133 0.00117
F11 -0.00302 0.00487 -0.00593
F12 -0.00016 0.00045 -0.00059
F13 0.00717 -0.00033 0.00713
F14 -0.00361 0.00099 0.00483
F15 -0.00037 -0.00070 0.00049
F16 -0.00048 -0.00006 -0.00089
F17 0.00019 -0.00024 -0.00005
F18 0.00549 -0.00141 0.00342
F19 0.08533 -0.01656 -0.01045
F20 0.00182 -0.00071 -0.00135
F21 0.00041 0.00020 0.00099
F22 -0.00749 -0.00209 0.00335
F23 0.00176 -0.00020 -0.00194
F24 0.00050 -0.00077 -0.00127
F25 -0.00053 -0.00035 0.00077
F26 -0.00775 0.00875 0.00196
F27 -0.00001 -0.00016 -0.00084
F28 -0.00195 -0.00083 0.00077
F29 0.00062 -0.00042 -0.00033
F30 0.00063 0.00218 0.00154
F31 -0.00031 -0.00074 -0.00023
F32 -0.00184 -0.00018 -0.00036
F33 -0.00001 -0.00059 0.00023
F34 -0.00003 0.00033 -0.00008
F35 0.00079 0.00150 -0.00099
F36 -0.00035 0.00005 -0.00022
Mg1 0.00068 -0.00073 -0.00164
Mg2 0.00021 -0.00076 0.00102
Mg3 -0.00385 -0.00127 -0.00236
Mg4 0.00013 -0.00008 0.00040
K1 -0.00030 0.00036 0.00036
K2 -0.00034 0.00193 0.00068
K3 0.00231 -0.00028 0.00090
K4 -0.00020 -0.00029 0.00134
K5 0.00183 -0.00059 -0.00046
K6 -0.00143 0.00382 -0.00182
K7 0.00355 0.00149 0.00449
K8 -0.00503 0.00427 0.00004
K9 -0.00067 -0.00039 0.00071
K10 0.00018 -0.00041 -0.00056
K11 -0.00028 -0.00006 -0.00005
K12 0.00022 -0.00077 0.00063
Zn1 -0.00345 -0.00404 0.00303
Zn2 0.00267 0.00195 -0.00054
Zn3 -0.00033 0.00044 0.00125
Sn1 -0.05286 -0.00964 -0.02195
Sn2 0.00055 0.00050 -0.00163
Sn3 -0.02056 0.00717 0.02642
Sn4 0.00082 0.00051 -0.00040
Sn5 -0.00017 0.00122 0.00017

F19 moved by 0.00445 0.01433 0.00000; energy -95576.108085
F1 -0.00039 0.00107 0.00050
F2 -0.00022 0.00117 -0.00044
F3 0.00023 0.00085 0.00023
F4 0.00045 -0.00117 0.00112
F5 0.00025 0.00012 0.00035
F6 -0.00027 0.00126 -0.00023
F7 -0.00105 0.00145 -0.00043
F8 -0.00011 0.00007 -0.00019
F9 -0.00135 -0.00210 0.00986
F10 0.00109 0.00279 -0.00114
F11 -0.00249 0.00010 -0.00325
F12 -0.00066 -0.00085 -0.00010
F13 -0.00168 -0.00462 -0.00435
F14 0.00202 -0.00371 -0.00697
F15 0.00044 0.00032 0.00215
F16 0.00010 -0.00024 0.00012
F17 -0.00165 0.00166 0.00329
F18 0.00090 0.00489 0.00934
F19 -0.01063 -0.02826 -0.01661
F20 0.00137 -0.00140 -0.00082
F21 -0.00009 -0.00033 0.00022
F22 0.00548 -0.00170 -0.00302
F23 -0.00058 -0.00077 0.00236
F24 0.00075 -0.00014 0.00079
F25 0.00016 0.00036 -0.00066
F26 -0.01085 0.00511 0.00087
F27 0.00045 -0.00018 0.00066
F28 0.00086 -0.00023 0.00082
F29 -0.00098 -0.00045 0.00094
F30 0.00006 -0.00547 0.00091
F31 0.00036 0.00094 -0.00013
F32 -0.00223 0.00278 0.00305
F33 0.00023 0.00081 0.00038
F34 -0.00037 0.00095 -0.00085
F35 0.00089 0.00219 -0.00123
F36 -0.00022 -0.00022 0.00053
Mg1 0.00014 -0.00342 -0.00026
Mg2 0.00003 0.00000 -0.00038
Mg3 0.00129 0.00405 -0.00305
Mg4 -0.00019 -0.00105 0.00101
K1 -0.00023 0.00025 -0.00083
K2 -0.00123 -0.00169 -0.00148
K3 0.00149 -0.00069 0.00186
K4 -0.00004 -0.00040 -0.00117
K5 -0.00093 0.00163 -0.00046
K6 0.00010 -0.00092 0.00182
K7 -0.00254 0.00050 -0.00063
K8 -0.00355 0.00390 0.00216
K9 -0.00061 -0.00012 0.00021
K10 0.00030 -0.00039 -0.00049
K11 -0.00015 -0.00226 0.00079
K12 0.00039 -0.00152 0.00025
Zn1 -0.00182 -0.00238 0.00398
Zn2 -0.00042 0.00199 0.00319
Zn3 -0.00088 -0.00241 -0.00007
Sn1 0.01720 0.02027 0.00451
Sn2 0.00369 -0.00261 -0.00477
Sn3 0.00743 0.00952 0.00332
Sn4 0.00020 0.00038 -0.00377
Sn5 0.00004 0.00037 -0.00417

F19 moved by -0.00445 -0.01433 0.00000; energy -95576.108092
F1 0.00015 -0.00073 -0.00008
F2 0.00007 -0.00160 -0.00006
F3 0.00061 0.00021 0.00105
F4 0.00042 0.00023 -0.00023
F5 0.00015 0.00029 0.00013
F6 -0.00022 -0.00118 0.00041
F7 -0.00058 -0.00058 0.00049
F8 0.00003 -0.00076 -0.00079
F9 0.00137 0.00034 -0.00830
F10 0.00006 -0.00154 0.00015
F11 0.00061 0.00100 0.00156
F12 0.00075 0.00215 -0.00055
F13 0.00463 0.00358 0.00590
F14 -0.00088 0.00370 0.00555
F15 -0.00036 -0.00026 -0.00083
F16 -0.00114 0.00054 -0.00152
F17 0.00151 -0.00131 -0.00241
F18 -0.00138 -0.00646 -0.00787
F19 0.00988 0.02802 0.01341
F20 0.00018 0.00103 0.00043
F21 0.00036 0.00041 0.00098
F22 -0.00427 0.00146 0.00260
F23 0.00148 0.00032 -0.00204
F24 0.00016 -0.00068 -0.00125
F25 -0.00066 -0.00038 0.00081
F26 0.01157 -0.00766 -0.00264
F27 0.00018 -0.00055 -0.00079
F28 -0.00149 -0.00101 -0.00130
F29 0.00068 -0.00071 -0.00072
F30 0.00046 0.00344 0.00137
F31 0.00034 -0.00124 -0.00032
F32 0.00171 -0.00289 -0.00174
F33 -0.00023 -0.00093 -0.00006
F34 -0.00015 -0.00139 0.00031
F35 0.00014 0.00023 -0.00051
F36 -0.00028 -0.00028 -0.00025
Mg1 -0.00004 0.00183 -0.00098
Mg2 -0.00032 -0.00046 0.00042
Mg3 -0.00285 -0.00104 -0.00161
Mg4 0.00045 0.00014 0.00061
K1 -0.00004 -0.00017 -0.00023
K2 -0.00048 0.00146 0.00123
K3 0.00158 0.00029 -0.00010
K4 0.00013 0.00038 0.00183
K5 0.00127 -0.00082 0.00012
K6 0.00018 0.00150 -0.00195
K7 0.00125 -0.00176 0.00233
K8 0.00464 -0.00340 -0.00218
K9 -0.00049 -0.00025 0.00043
K10 0.00005 -0.00019 -0.00040
K11 0.00010 0.00151 0.00019
K12 0.00008 0.00096 0.00086
Zn1 -0.00171 0.00102 -0.00130
Zn2 -0.00082 0.00225 -0.00379
Zn3 0.00017 0.00203 0.00110
Sn1 -0.02026 -0.01501 -0.00499
Sn2 -0.00056 0.00214 0.00321
Sn3 -0.00819 -0.00712 0.00070
Sn4 0.00113 -0.00196 0.00141
Sn5 -0.00112 0.00189 0.00179

F19 moved by 0.00257 0.00397 0.01424; energy -95576.107528
F1 -0.00028 0.00140 0.00115
F2 -0.00049 0.00112 -0.00246
F3 0.00038 0.00003 0.00061
F4 0.00086 -0.00198 0.00322
F5 0.00002 -0.00039 0.00185
F6 -0.00020 0.00059 0.00053
F7 -0.00016 0.00066 -0.00248
F8 -0.00010 0.00010 -0.00013
F9 -0.00112 -0.00263 0.01682
F10 0.00222 0.00608 -0.00276
F11 0.00109 -0.00321 -0.00089
F12 -0.00202 -0.00425 0.00095
F13 0.00165 -0.00653 0.02773
F14 -0.00395 -0.00510 -0.00987
F15 0.00083 0.00020 0.00609
F16 0.00163 -0.00203 0.00303
F17 -0.00424 0.00367 0.00886
F18 -0.00268 0.00957 0.01013
F19 -0.00441 -0.02411 -0.10183
F20 0.00146 -0.00285 -0.00060
F21 -0.00041 -0.00216 0.00230
F22 0.00234 -0.00454 -0.00400
F23 0.00272 0.00335 -0.00197
F24 0.00179 0.00078 0.00207
F25 -0.00010 -0.00081 0.00016
F26 -0.00477 0.00194 -0.00857
F27 -0.00033 0.00093 0.00088
F28 0.00233 0.00165 0.00285
F29 -0.00295 0.00136 0.00471
F30 0.00107 -0.00677 0.00097
F31 0.00096 -0.00009 -0.00277
F32 -0.01716 0.01475 0.00976
F33 0.00035 0.00101 0.00133
F34 -0.00019 -0.00001 -0.00152
F35 0.00048 0.00115 -0.00198
F36 0.00000 0.00049 0.00138
Mg1 -0.00076 -0.00339 0.00118
Mg2 0.00009 0.00100 -0.00227
Mg3 -0.00054 0.00729 -0.01007
Mg4 -0.00016 0.00059 -0.00191
K1 -0.00052 0.00095 -0.00251
K2 -0.00154 -0.00342 -0.00400
K3 0.00165 0.00058 0.00327
K4 -0.00078 -0.00242 -0.00391
K5 -0.00049 0.00235 -0.00317
K6 0.00036 0.00231 0.00350
K7 -0.00172 -0.00077 0.00357
K8 -0.00391 0.00175 0.00548
K9 -0.00062 0.00049 -0.00088
K10 0.00027 0.00055 -0.00197
K11 0.00018 -0.00220 0.00173
K12 0.00038 -0.00214 0.00187
Zn1 -0.00229 0.00215 0.00464
Zn2 -0.00015 0.00534 0.00528
Zn3 -0.00118 -0.00294 0.00247
Sn1 0.02097 0.01365 0.01493
Sn2 0.00502 -0.00687 -0.01028
Sn3 0.00537 0.00108 0.04961
Sn4 0.00085 0.00416 -0.01126
Sn5 0.00296 -0.00348 -0.01126

F19 moved by -0.00257 -0.00397 -0.01424; energy -95576.107568
F1 0.00003 -0.00105 -0.00077
F2 0.00035 -0.00153 0.00198
F3 0.00047 0.00102 0.00069
F4 0.00001 0.00103 -0.00234
F5 0.00038 0.00080 -0.00138
F6 -0.00029 -0.00047 -0.00039
F7 -0.00146 0.00020 0.00254
F8 0.00002 -0.00079 -0.00083
F9 0.00113 0.00085 -0.01527
F10 -0.00105 -0.00480 0.00173
F11 -0.00296 0.00436 -0.00077
F12 0.00215 0.00563 -0.00161
F13 0.00123 0.00514 -0.02505
F14 0.00494 0.00517 0.00862
F15 -0.00075 -0.00013 -0.00483
F16 -0.00270 0.00236 -0.00447
F17 0.00413 -0.00334 -0.00805
F18 0.00221 -0.01108 -0.00881
F19 -0.00005 0.02372 0.09917
F20 0.00006 0.00254 0.00027
F21 0.00067 0.00222 -0.00113
F22 -0.00098 0.00432 0.00351
F23 -0.00183 -0.00373 0.00241
F24 -0.00088 -0.00160 -0.00250
F25 -0.00041 0.00082 -0.00005
F26 0.00515 -0.00432 0.00694
F27 0.00100 -0.00169 -0.00097
F28 -0.00295 -0.00288 -0.00335
F29 0.00266 -0.00255 -0.00449
F30 -0.00054 0.00474 0.00124
F31 -0.00026 -0.00018 0.00236
F32 0.01694 -0.01516 -0.00853
F33 -0.00034 -0.00111 -0.00103
F34 -0.00034 -0.00041 0.00097
F35 0.00054 0.00126 0.00026
F36 -0.00051 -0.00102 -0.00110
Mg1 0.00085 0.00176 -0.00240
Mg2 -0.00038 -0.00146 0.00229
Mg3 -0.00107 -0.00422 0.00541
Mg4 0.00042 -0.00153 0.00358
K1 0.00025 -0.00089 0.00145
K2 -0.00017 0.00316 0.00377
K3 0.00143 -0.00097 -0.00153
K4 0.00088 0.00243 0.00457
K5 0.00084 -0.00152 0.00286
K6 -0.00004 -0.00158 -0.00366
K7 0.00031 -0.00051 -0.00200
K8 0.00490 -0.00114 -0.00549
K9 -0.00047 -0.00086 0.00151
K10 0.00008 -0.00115 0.00110
K11 -0.00023 0.00144 -0.00073
K12 0.00010 0.00158 -0.00079
Zn1 -0.00126 -0.00345 -0.00207
Zn2 -0.00109 -0.00115 -0.00583
Zn3 0.00045 0.00253 -0.00150
Sn1 -0.02168 -0.00753 -0.01336
Sn2 -0.00191 0.00639 0.00879
Sn3 -0.00441 0.00045 -0.04930
Sn4 0.00047 -0.00589 0.00900
Sn5 -0.00409 0.00578 0.00893

F20 moved by 0.01500 0.00000 0.00001; energy -95576.107778
F1 -0.00028 0.00062 -0.00203
F2 -0.00040 -0.00037 -0.00082
F3 0.01454 -0.01091 0.00573
F4 0.00072 -0.00050 0.00063
F5 0.00055 -0.00001 0.00186
F6 -0.00036 0.00021 -0.00066
F7 0.00038 -0.00071 -0.00189
F8 0.00073 -0.00049 0.00029
F9 0.00007 -0.00122 0.00017
F10 0.00088 0.00081 -0.00105
F11 0.01711 0.01307 -0.00947
F12 0.00411 0.00268 -0.00106
F13 0.00156 -0.00067 0.00038
F14 0.00122 -0.00079 0.00037
F15 -0.00766 -0.00012 0.00032
F16 -0.00385 0.00169 -0.00165
F17 0.00531 -0.00109 -0.01365
F18 -0.00006 -0.00091 -0.00118
F19 -0.00120 0.00072 -0.00046
F20 -0.07188 0.02982 0.04154
F21 -0.00008 0.00002 0.00049
F22 0.00078 -0.00005 -0.00053
F23 0.00019 -0.00108 0.00043
F24 0.00213 -0.00057 0.00047
F25 -0.00031 0.00003 -0.00024
F26 0.00041 -0.00160 -0.00068
F27 0.00129 -0.00213 0.00200
F28 -0.00058 -0.00107 -0.00123
F29 0.00131 -0.00218 -0.00066
F30 0.00038 -0.00111 0.00077
F31 0.00056 -0.00094 -0.00075
F32 -0.00142 -0.00068 0.00259
F33 0.00029 0.00066 0.00027
F34 -0.00024 -0.00058 -0.00092
F35 -0.00869 -0.00719 -0.00211
F36 -0.00142 -0.00369 0.00144
Mg1 -0.00061 -0.00057 0.00165
Mg2 -0.00441 0.00075 -0.00414
Mg3 -0.00099 0.00201 -0.00180
Mg4 0.00112 -0.00124 0.00078
K1 0.00038 -0.00165 -0.00214
K2 -0.00028 -0.00003 0.00103
K3 0.00056 -0.00051 0.00040
K4 0.00015 0.00073 -0.00014
K5 0.00025 0.00089 0.00011
K6 0.00025 0.00055 0.00020
K7 -0.00151 -0.00174 0.00017
K8 -0.00009 -0.00022 0.00215
K9 0.00195 0.00121 -0.00160
K10 -0.00023 -0.00115 0.00029
K11 0.00027 -0.00020 0.00189
K12 -0.00013 0.00170 0.00070
Zn1 0.02317 -0.01081 -0.02134
Zn2 -0.00092 0.00257 0.00035
Zn3 0.00099 0.00248 -0.00043
Sn1 -0.00146 0.00265 0.00074
Sn2 -0.00106 0.00155 0.00332
Sn3 0.00298 0.00074 -0.00121
Sn4 0.02531 -0.01504 0.00313
Sn5 -0.00184 0.00572 -0.00325

F20 moved by -0.01500 0.00000 -0.00001; energy -95576.107748
F1 0.00003 -0.00027 0.00243
F2 0.00025 -0.00005 0.00032
F3 -0.01394 0.01225 -0.00448
F4 0.00014 -0.00044 0.00026
F5 -0.00013 0.00043 -0.00140
F6 -0.00013 -0.00010 0.00083
F7 -0.00194 0.00157 0.00190
F8 -0.00084 -0.00019 -0.00125
F9 -0.00006 -0.00057 0.00140
F10 0.00027 0.00049 0.00005
F11 -0.01925 -0.01215 0.00802
F12 -0.00392 -0.00139 0.00033
F13 0.00142 -0.00044 0.00130
F14 -0.00020 0.00080 -0.00175
F15 0.00766 0.00019 0.00097
F16 0.00275 -0.00134 0.00033
F17 -0.00541 0.00145 0.01443
F18 -0.00047 -0.00085 0.00233
F19 0.00089 -0.00117 -0.00178
F20 0.07479 -0.03059 -0.04347
F21 0.00034 0.00005 0.00069
F22 0.00049 -0.00020 0.00008
F23 0.00070 0.00068 0.00001
F24 -0.00122 -0.00028 -0.00092
F25 -0.00019 -0.00004 0.00037
F26 0.00008 -0.00090 -0.00107
F27 -0.00063 0.00137 -0.00209
F28 -0.00005 -0.00016 0.00075
F29 -0.00160 0.00098 0.00087
F30 0.00013 -0.00092 0.00147
F31 0.00015 0.00063 0.00031
F32 0.00102 0.00046 -0.00130
F33 -0.00027 -0.00077 0.00002
F34 -0.00028 0.00015 0.00037
F35 0.00970 0.00946 0.00029
F36 0.00091 0.00318 -0.00116
Mg1 0.00070 -0.00107 -0.00289
Mg2 0.00412 -0.00124 0.00420
Mg3 -0.00057 0.00104 -0.00286
Mg4 -0.00088 0.00031 0.00085
K1 -0.00098 0.00158 0.00088
K2 -0.00142 -0.00022 -0.00127
K3 0.00277 0.00017 0.00148
K4 -0.00005 -0.00073 0.00080
K5 0.00009 -0.00007 -0.00044
K6 0.00007 0.00025 -0.00040
K7 0.00021 0.00053 0.00150
K8 0.00117 0.00078 -0.00217
K9 -0.00306 -0.00160 0.00224
K10 0.00058 0.00056 -0.00117
K11 -0.00032 -0.00055 -0.00090
K12 0.00059 -0.00226 0.00039
Zn1 -0.02822 0.01076 0.02624
Zn2 -0.00033 0.00167 -0.00093
Zn3 -0.00168 -0.00285 0.00142
Sn1 -0.00196 0.00264 -0.00164
Sn2 0.00415 -0.00201 -0.00482
Sn3 -0.00363 0.00167 0.00484
Sn4 -0.02327 0.01270 -0.00613
Sn5 0.00073 -0.00339 0.00089

F20 moved by 0.00445 0.01433 0.00000; energy -95576.107973
F1 0.00014 -0.00045 0.00184
F2 0.00086 0.00065 0.00095
F3 -0.00653 0.00238 -0.00133
F4 0.00076 0.00006 -0.00045
F5 -0.00025 -0.00063 -0.00094
F6 -0.00018 -0.00015 0.00065
F7 -0.00170 -0.00013 0.00142
F8 0.00110 0.00161 -0.00084
F9 0.00003 -0.00031 0.00065
F10 0.00066 0.00000 0.00076
F11 0.00320 -0.00219 -0.00489
F12 0.00218 -0.00561 -0.00281
F13 0.00153 -0.00016 0.00059
F14 -0.00029 -0.00189 -0.00168
F15 -0.00087 0.00024 0.00075
F16 -0.00018 -0.00352 -0.00084
F17 -0.00267 0.00153 0.00919
F18 -0.00047 -0.00127 0.00168
F19 0.00004 -0.00130 -0.00333
F20 0.00776 -0.05009 -0.01397
F21 0.00021 0.00006 -0.00033
F22 0.00061 0.00030 -0.00044
F23 0.00241 0.00416 -0.00010
F24 0.00064 0.00151 0.00006
F25 -0.00032 0.00011 0.00013
F26 -0.00129 0.00062 -0.00333
F27 -0.00083 0.00293 -0.00158
F28 -0.00001 -0.00028 0.00021
F29 -0.00129 0.00213 0.00010
F30 0.00030 -0.00071 0.00079
F31 -0.00016 0.00191 0.00084
F32 -0.00272 0.00291 0.00167
F33 -0.00031 -0.00082 0.00082
F34 -0.00020 0.00038 0.00017
F35 0.00367 0.01920 0.01116
F36 0.00035 0.00276 -0.00068
Mg1 -0.00019 -0.00079 -0.00279
Mg2 0.00005 -0.00104 0.00284
Mg3 -0.00097 0.00027 -0.00131
Mg4 0.00018 0.00094 0.00111
K1 0.00261 0.00397 0.00065
K2 -0.00108 0.00002 -0.00116
K3 -0.00042 0.00277 -0.00031
K4 -0.00020 -0.00185 0.00033
K5 0.00023 -0.00026 0.00013
K6 -0.00004 -0.00031 0.00007
K7 -0.00072 -0.00145 0.00168
K8 0.00041 0.00101 -0.00017
K9 0.00007 0.00501 -0.00097
K10 0.00016 0.00062 -0.00047
K11 0.00008 -0.00039 -0.00149
K12 0.00085 -0.00254 0.00028
Zn1 -0.00143 0.00853 0.00517
Zn2 0.00011 0.00067 -0.00021
Zn3 -0.00313 -0.00750 0.00000
Sn1 -0.00134 0.00297 0.00026
Sn2 0.00286 -0.00125 -0.00362
Sn3 0.00158 0.00080 0.00535
Sn4 -0.00637 0.01865 -0.00153
Sn5 0.00055 -0.00477 -0.00115

F20 moved by -0.00445 -0.01433 0.00000; energy -95576.107974
F1 -0.00038 0.00080 -0.00143
F2 -0.00099 -0.00108 -0.00144
F3 0.00740 -0.00140 0.00265
F4 0.00011 -0.00100 0.00133
F5 0.00065 0.00103 0.00142
F6 -0.00031 0.00024 -0.00048
F7 0.00008 0.00099 -0.00137
F8 -0.00115 -0.00230 -0.00013
F9 -0.00002 -0.00148 0.00093
F10 0.00049 0.00130 -0.00177
F11 -0.00502 0.00345 0.00324
F12 -0.00202 0.00695 0.00212
F13 0.00145 -0.00094 0.00108
F14 0.00133 0.00195 0.00028
F15 0.00104 -0.00021 0.00053
F16 -0.00089 0.00384 -0.00050
F17 0.00252 -0.00120 -0.00830
F18 -0.00007 -0.00049 -0.00052
F19 -0.00036 0.00088 0.00112
F20 -0.00643 0.04923 0.01397
F21 0.00006 0.00001 0.00150
F22 0.00067 -0.00054 -0.00001
F23 -0.00156 -0.00461 0.00054
F24 0.00026 -0.00232 -0.00051
F25 -0.00018 -0.00012 0.00000
F26 0.00181 -0.00313 0.00164
F27 0.00147 -0.00366 0.00146
F28 -0.00061 -0.00095 -0.00069
F29 0.00098 -0.00327 0.00011
F30 0.00022 -0.00131 0.00145
F31 0.00086 -0.00219 -0.00127
F32 0.00239 -0.00314 -0.00043
F33 0.00032 0.00070 -0.00052
F34 -0.00033 -0.00083 -0.00071
F35 -0.00272 -0.01651 -0.01253
F36 -0.00085 -0.00326 0.00096
Mg1 0.00028 -0.00082 0.00155
Mg2 -0.00037 0.00060 -0.00282
Mg3 -0.00060 0.00277 -0.00333
Mg4 0.00007 -0.00185 0.00052
K1 -0.00304 -0.00395 -0.00183
K2 -0.00063 -0.00027 0.00092
K3 0.00355 -0.00313 0.00210
K4 0.00029 0.00184 0.00033
K5 0.00012 0.00108 -0.00046
K6 0.00036 0.00111 -0.00027
K7 -0.00057 0.00021 0.00000
K8 0.00067 -0.00046 0.00017
K9 -0.00114 -0.00485 0.00125
K10 0.00019 -0.00120 -0.00041
K11 -0.00013 -0.00036 0.00247
K12 -0.00038 0.00199 0.00082
Zn1 -0.00204 -0.01006 -0.00272
Zn2 -0.00136 0.00356 -0.00039
Zn3 0.00241 0.00708 0.00099
Sn1 -0.00208 0.00230 -0.00117
Sn2 0.00024 0.00077 0.00210
Sn3 -0.00233 0.00153 -0.00170
Sn4 0.00787 -0.02029 -0.00107
Sn5 -0.00164 0.00702 -0.00118

F20 moved by 0.00257 0.00397 0.01424; energy -95576.107814
F1 0.00034 -0.00040 0.00321
F2 0.00114 0.00084 0.00149
F3 -0.00470 0.00316 -0.00783
F4 0.00029 -0.00089 0.00020
F5 0.00104 -0.00127 0.00015
F6 -0.00041 0.00022 0.00271
F7 -0.00231 0.00132 0.00213
F8 0.00099 0.00040 -0.00329
F9 -0.00001 -0.00056 0.00222
F10 0.00060 0.00046 0.00197
F11 -0.01387 -0.01084 -0.00109
F12 -0.00085 -0.00309 -0.00214
F13 0.00102 -0.00072 0.00187
F14 0.00017 -0.00350 -0.00168
F15 0.00062 0.00161 0.00061
F16 -0.00347 0.00042 0.01409
F17 -0.00370 0.00203 0.01087
F18 -0.00083 -0.00090 0.00347
F19 0.00090 -0.00141 -0.00205
F20 0.03728 -0.03810 -0.06619
F21 0.00002 -0.00098 0.00156
F22 0.00059 -0.00017 0.00044
F23 0.00074 0.00097 -0.00013
F24 -0.00023 0.00169 -0.00114
F25 0.00013 -0.00024 0.00166
F26 -0.00009 -0.00091 -0.00105
F27 -0.00126 0.00231 -0.00375
F28 0.00037 0.00006 0.00115
F29 -0.00130 0.00031 0.00069
F30 0.00002 -0.00121 0.00212
F31 -0.00047 0.00212 0.00143
F32 0.00143 0.00029 -0.00192
F33 0.00051 0.00017 0.00199
F34 -0.00028 0.00040 0.00103
F35 0.00898 0.02902 0.00795
F36 0.00089 0.00199 -0.00137
Mg1 0.00032 -0.00177 -0.00524
Mg2 0.00032 0.00096 0.00457
Mg3 -0.00029 0.00181 -0.00355
Mg4 -0.00196 0.00177 -0.00391
K1 0.00226 0.00210 0.00418
K2 -0.00111 -0.00099 -0.00255
K3 -0.00029 0.00065 0.00261
K4 -0.00002 -0.00128 0.00132
K5 0.00001 0.00038 -0.00094
K6 0.00006 0.00010 -0.00110
K7 -0.00023 -0.00006 0.00221
K8 0.00082 0.00122 -0.00245
K9 -0.00054 -0.00073 0.00580
K10 0.00075 0.00073 -0.00216
K11 -0.00010 -0.00101 -0.00303
K12 0.00090 -0.00248 0.00121
Zn1 -0.01811 0.01230 0.03471
Zn2 -0.00024 0.00141 -0.00225
Zn3 -0.00366 -0.00772 0.00263
Sn1 -0.00152 0.00339 -0.00376
Sn2 0.00323 -0.00289 -0.00641
Sn3 -0.00187 0.00492 0.00617
Sn4 -0.00316 0.00632 -0.00169
Sn5 0.00011 -0.00373 0.00186

F20 moved by -0.00257 -0.00397 -0.01424; energy -95576.107819
F1 -0.00058 0.00074 -0.00279
F2 -0.00128 -0.00125 -0.00198
F3 0.00564 -0.00217 0.00910
F4 0.00057 -0.00005 0.00070
F5 -0.00065 0.00170 0.00034
F6 -0.00008 -0.00011 -0.00256
F7 0.00069 -0.00046 -0.00212
F8 -0.00105 -0.00111 0.00230
F9 0.00002 -0.00123 -0.00064
F10 0.00056 0.00083 -0.00297
F11 0.01199 0.01192 -0.00070
F12 0.00094 0.00442 0.00151
F13 0.00196 -0.00039 -0.00020
F14 0.00087 0.00349 0.00031
F15 -0.00043 -0.00160 0.00067
F16 0.00251 -0.00006 -0.01618
F17 0.00353 -0.00167 -0.00991
F18 0.00030 -0.00087 -0.00230
F19 -0.00121 0.00095 -0.00021
F20 -0.03431 0.03690 0.06527
F21 0.00025 0.00108 -0.00037
F22 0.00068 -0.00008 -0.00089
F23 0.00015 -0.00137 0.00056
F24 0.00113 -0.00252 0.00069
F25 -0.00063 0.00024 -0.00152
F26 0.00058 -0.00158 -0.00071
F27 0.00190 -0.00305 0.00362
F28 -0.00099 -0.00129 -0.00162
F29 0.00100 -0.00149 -0.00047
F30 0.00050 -0.00082 0.00012
F31 0.00116 -0.00240 -0.00185
F32 -0.00182 -0.00050 0.00319
F33 -0.00052 -0.00029 -0.00169
F34 -0.00024 -0.00083 -0.00158
F35 -0.00786 -0.02604 -0.00954
F36 -0.00139 -0.00252 0.00166
Mg1 -0.00024 0.00014 0.00400
Mg2 -0.00062 -0.00140 -0.00457
Mg3 -0.00128 0.00123 -0.00112
Mg4 0.00227 -0.00273 0.00558
K1 -0.00279 -0.00216 -0.00542
K2 -0.00060 0.00075 0.00231
K3 0.00348 -0.00101 -0.00074
K4 0.00012 0.00128 -0.00066
K5 0.00034 0.00043 0.00060
K6 0.00026 0.00069 0.00090
K7 -0.00107 -0.00117 -0.00052
K8 0.00026 -0.00065 0.00243
K9 -0.00054 0.00041 -0.00518
K10 -0.00041 -0.00132 0.00127
K11 0.00005 0.00025 0.00400
K12 -0.00042 0.00192 -0.00010
Zn1 0.01241 -0.01259 -0.03026
Zn2 -0.00100 0.00281 0.00166
Zn3 0.00290 0.00727 -0.00160
Sn1 -0.00190 0.00191 0.00284
Sn2 -0.00012 0.00242 0.00487
Sn3 0.00122 -0.00244 -0.00252
Sn4 0.00502 -0.00854 -0.00127
Sn5 -0.00121 0.00602 -0.00420

F21 moved by 0.01500 0.00000 0.00001; energy -95576.107583
F1 -0.00007 -0.00005 0.00006
F2 -0.00020 -0.00019 -0.00006
F3 0.00057 0.00046 -0.00014
F4 0.01330 0.00320 0.00938
F5 0.01329 0.00380 -0.00896
F6 -0.00397 0.00039 0.00062
F7 -0.00073 0.00043 -0.00007
F8 -0.00014 -0.00040 0.00036
F9 0.00142 0.00121 0.00024
F10 0.00064 0.00104 -0.00048
F11 -0.00091 0.00066 -0.00098
F12 0.00101 -0.00007 0.00027
F13 -0.00081 0.00175 -0.00073
F14 0.00061 0.00000 -0.00101
F15 -0.00006 0.00034 0.00056
F16 -0.00388 0.00121 -0.00192
F17 -0.00025 -0.00019 0.00075
F18 -0.00077 -0.00014 0.00081
F19 -0.00043 -0.00037 -0.00159
F20 0.00056 -0.00003 -0.00031
F21 -0.09746 -0.07471 -0.00132
F22 0.00159 -0.00069 0.00054
F23 0.00033 -0.00025 0.00036
F24 0.00032 -0.00025 -0.00023
F25 0.01240 0.00327 0.01011
F26 0.00018 -0.00120 -0.00153
F27 0.00021 -0.00042 0.00014
F28 -0.00040 -0.00120 -0.00008
F29 -0.00406 0.00084 0.00139
F30 0.01270 0.00298 -0.00883
F31 0.00029 -0.00012 0.00058
F32 -0.00011 -0.00016 0.00063
F33 0.00183 0.00268 0.00029
F34 0.00066 -0.00058 -0.00075
F35 0.00042 0.00119 -0.00079
F36 0.00082 -0.00086 -0.00015
Mg1 0.00049 -0.00067 -0.00052
Mg2 -0.00552 0.00262 -0.00038
Mg3 0.03020 0.02549 -0.00034
Mg4 0.02928 0.02175 0.00120
K1 -0.00035 -0.00078 0.00001
K2 -0.00071 -0.00062 -0.00015
K3 0.00150 -0.00023 0.00087
K4 -0.00007 -0.00079 -0.00025
K5 -0.00117 0.00292 -0.00044
K6 0.00333 0.00105 -0.00035
K7 -0.00066 -0.00056 0.00076
K8 0.00059 0.00033 -0.00004
K9 0.00285 0.00057 0.00051
K10 -0.00201 0.00235 -0.00033
K11 -0.00021 -0.00121 -0.00007
K12 0.00012 -0.00016 0.00057
Zn1 -0.00168 -0.00084 0.00164
Zn2 -0.00606 0.00486 -0.00048
Zn3 0.00002 -0.00023 -0.00008
Sn1 -0.00148 0.00010 0.00149
Sn2 0.00127 -0.00082 -0.00101
Sn3 -0.00028 0.00119 0.00226
Sn4 0.00157 -0.00102 -0.00102
Sn5 0.00012 0.00116 -0.00143

F21 moved by -0.01500 0.00000 -0.00001; energy -95576.107580
F1 -0.00018 0.00039 0.00034
F2 0.00006 -0.00023 -0.00043
F3 0.00028 0.00060 0.00144
F4 -0.01221 -0.00401 -0.00827
F5 -0.01312 -0.00352 0.00965
F6 0.00347 -0.00016 -0.00037
F7 -0.00089 0.00044 0.00013
F8 0.00005 -0.00029 -0.00132
F9 -0.00142 -0.00298 0.00133
F10 0.00052 0.00026 -0.00051
F11 -0.00094 0.00046 -0.00070
F12 -0.00093 0.00138 -0.00091
F13 0.00373 -0.00297 0.00248
F14 0.00043 0.00003 -0.00038
F15 0.00015 -0.00027 0.00074
F16 0.00282 -0.00078 0.00041
F17 0.00012 0.00053 0.00012
F18 0.00023 -0.00162 0.00035
F19 0.00012 -0.00008 -0.00064
F20 0.00098 -0.00032 -0.00007
F21 0.09758 0.07466 0.00245
F22 -0.00030 0.00046 -0.00101
F23 0.00054 -0.00016 0.00008
F24 0.00058 -0.00057 -0.00022
F25 -0.01311 -0.00340 -0.01020
F26 0.00031 -0.00129 -0.00022
F27 0.00044 -0.00033 -0.00026
F28 -0.00022 -0.00003 -0.00040
F29 0.00376 -0.00215 -0.00128
F30 -0.01198 -0.00488 0.01085
F31 0.00043 -0.00018 -0.00103
F32 -0.00025 -0.00006 0.00062
F33 -0.00181 -0.00282 0.00001
F34 -0.00121 0.00013 0.00020
F35 0.00061 0.00123 -0.00094
F36 -0.00130 0.00037 0.00044
Mg1 -0.00036 -0.00096 -0.00073
Mg2 0.00523 -0.00307 0.00035
Mg3 -0.03043 -0.02012 -0.00419
Mg4 -0.03016 -0.02490 0.00041
K1 0.00007 0.00086 -0.00107
K2 -0.00099 0.00037 -0.00008
K3 0.00158 -0.00017 0.00089
K4 0.00017 0.00078 0.00090
K5 0.00126 -0.00197 0.00010
K6 -0.00301 -0.00025 0.00012
K7 -0.00064 -0.00067 0.00092
K8 0.00049 0.00023 0.00003
K9 -0.00394 -0.00094 0.00014
K10 0.00261 -0.00304 -0.00055
K11 0.00015 0.00046 0.00106
K12 0.00035 -0.00040 0.00053
Zn1 -0.00188 -0.00050 0.00099
Zn2 0.00481 -0.00064 -0.00004
Zn3 -0.00074 -0.00017 0.00108
Sn1 -0.00189 0.00517 -0.00240
Sn2 0.00183 0.00036 -0.00051
Sn3 -0.00040 0.00124 0.00137
Sn4 -0.00019 -0.00062 -0.00129
Sn5 -0.00126 0.00113 -0.00089

F21 moved by 0.00445 0.01433 0.00000; energy -95576.106931
F1 -0.00132 0.00214 -0.00039
F2 0.00009 -0.00053 0.00124
F3 0.00049 0.00006 0.00002
F4 0.00943 -0.00220 0.00668
F5 0.00976 -0.00142 -0.00654
F6 -0.00306 0.01343 0.01140
F7 -0.00093 0.00081 0.00032
F8 -0.00010 -0.00092 0.00040
F9 0.00199 0.00264 -0.00010
F10 0.00080 0.00300 0.00027
F11 -0.00084 0.00103 -0.00131
F12 0.00027 0.00026 -0.00119
F13 0.00604 0.01344 -0.01014
F14 0.00067 0.00017 -0.00179
F15 0.00026 0.00226 0.00016
F16 -0.00429 0.01320 -0.01319
F17 -0.00157 0.00221 0.00055
F18 -0.00097 0.00145 0.00089
F19 -0.00039 -0.00060 -0.00335
F20 0.00069 -0.00009 -0.00126
F21 -0.10018 -0.16190 -0.00509
F22 0.00067 -0.00147 -0.00087
F23 0.00045 -0.00032 0.00056
F24 0.00091 0.00079 0.00020
F25 0.00941 -0.00187 0.00775
F26 0.00008 -0.00161 -0.00151
F27 0.00039 -0.00089 0.00145
F28 0.00034 0.00127 0.00014
F29 -0.00357 0.01518 0.01358
F30 0.00931 -0.00236 -0.00610
F31 0.00027 -0.00064 0.00068
F32 -0.00058 0.00018 0.00192
F33 0.00344 0.00529 0.00021
F34 -0.00069 -0.00145 0.00065
F35 0.00039 0.00088 -0.00060
F36 0.00010 -0.00101 0.00074
Mg1 0.00261 -0.00295 -0.00437
Mg2 -0.00318 0.00419 -0.00015
Mg3 0.03259 0.05304 -0.00015
Mg4 0.02967 0.04813 0.00184
K1 -0.00077 -0.00127 0.00070
K2 -0.00082 -0.00335 -0.00009
K3 0.00153 -0.00039 0.00104
K4 -0.00057 -0.00113 -0.00091
K5 0.00126 0.00348 0.00001
K6 0.00154 0.00480 -0.00019
K7 -0.00068 -0.00067 0.00097
K8 0.00085 -0.00079 0.00064
K9 0.00104 0.00449 0.00049
K10 0.00139 0.00281 -0.00034
K11 -0.00085 -0.00155 -0.00087
K12 0.00028 0.00021 -0.00002
Zn1 -0.00189 -0.00092 0.00182
Zn2 -0.00371 0.00698 -0.00062
Zn3 -0.00054 0.00066 -0.00107
Sn1 -0.00532 -0.00197 0.00522
Sn2 0.00154 -0.00665 -0.00138
Sn3 -0.00026 0.00093 0.00319
Sn4 0.00388 -0.00577 0.00370
Sn5 0.00265 -0.00271 -0.00626

F21 moved by -0.00445 -0.01433 0.00000; energy -95576.106928
F1 0.00109 -0.00179 0.00079
F2 -0.00024 0.00011 -0.00174
F3 0.00036 0.00100 0.00126
F4 -0.00855 0.00119 -0.00578
F5 -0.00940 0.00189 0.00704
F6 0.00263 -0.01358 -0.01148
F7 -0.00069 0.00007 -0.00027
F8 0.00002 0.00022 -0.00138
F9 -0.00195 -0.00440 0.00167
F10 0.00035 -0.00172 -0.00129
F11 -0.00101 0.00009 -0.00038
F12 -0.00016 0.00110 0.00052
F13 -0.00301 -0.01427 0.01158
F14 0.00036 -0.00015 0.00041
F15 -0.00017 -0.00220 0.00115
F16 0.00329 -0.01310 0.01200
F17 0.00145 -0.00187 0.00031
F18 0.00044 -0.00321 0.00026
F19 0.00008 0.00014 0.00110
F20 0.00084 -0.00024 0.00090
F21 0.10041 0.16227 0.00611
F22 0.00061 0.00121 0.00043
F23 0.00042 -0.00010 -0.00011
F24 -0.00001 -0.00161 -0.00064
F25 -0.00994 0.00192 -0.00764
F26 0.00042 -0.00090 -0.00022
F27 0.00026 0.00013 -0.00154
F28 -0.00097 -0.00250 -0.00061
F29 0.00324 -0.01609 -0.01310
F30 -0.00876 0.00028 0.00832
F31 0.00043 0.00035 -0.00111
F32 0.00022 -0.00040 -0.00064
F33 -0.00348 -0.00544 0.00009
F34 0.00017 0.00103 -0.00119
F35 0.00063 0.00154 -0.00114
F36 -0.00061 0.00047 -0.00046
Mg1 -0.00254 0.00131 0.00315
Mg2 0.00289 -0.00464 0.00021
Mg3 -0.02983 -0.04478 -0.00422
Mg4 -0.03376 -0.05464 -0.00031
K1 0.00051 0.00133 -0.00176
K2 -0.00089 0.00312 -0.00015
K3 0.00155 -0.00002 0.00072
K4 0.00066 0.00114 0.00156
K5 -0.00097 -0.00259 -0.00035
K6 -0.00122 -0.00400 -0.00005
K7 -0.00062 -0.00056 0.00071
K8 0.00023 0.00135 -0.00065
K9 -0.00213 -0.00486 0.00016
K10 -0.00100 -0.00346 -0.00054
K11 0.00080 0.00079 0.00186
K12 0.00020 -0.00077 0.00111
Zn1 -0.00167 -0.00044 0.00082
Zn2 0.00246 -0.00275 0.00001
Zn3 -0.00018 -0.00106 0.00207
Sn1 0.00186 0.00727 -0.00610
Sn2 0.00158 0.00617 -0.00013
Sn3 -0.00042 0.00152 0.00042
Sn4 -0.00258 0.00414 -0.00607
Sn5 -0.00372 0.00499 0.00388

F21 moved by 0.00257 0.00397 0.01424; energy -95576.107825
F1 -0.00115 0.00150 -0.00089
F2 0.00023 0.00034 0.00205
F3 0.00028 0.00003 0.00198
F4 0.01123 0.00219 0.00380
F5 -0.00319 -0.00265 -0.00165
F6 -0.00199 0.01321 0.00547
F7 -0.00123 0.00098 0.00121
F8 0.00017 0.00014 0.00172
F9 0.00059 0.00039 -0.00164
F10 0.00049 0.00177 0.00029
F11 -0.00106 0.00029 -0.00019
F12 0.00034 -0.00120 0.00015
F13 -0.00015 -0.00521 -0.00004
F14 0.00064 -0.00011 -0.00003
F15 -0.00022 -0.00008 0.00036
F16 -0.00079 -0.00483 -0.00113
F17 0.00028 0.00014 -0.00064
F18 0.00021 -0.00123 -0.00026
F19 -0.00062 -0.00060 0.00008
F20 0.00063 -0.00103 0.00073
F21 -0.03811 -0.05654 -0.04661
F22 0.00134 -0.00164 0.00052
F23 0.00034 -0.00023 0.00193
F24 0.00085 0.00026 0.00035
F25 0.01128 0.00246 0.00494
F26 0.00044 -0.00237 0.00098
F27 0.00041 0.00032 0.00185
F28 -0.00037 -0.00051 -0.00088
F29 -0.00226 0.01479 0.00767
F30 -0.00297 -0.00409 -0.00022
F31 0.00022 0.00040 0.00209
F32 -0.00088 0.00039 0.00247
F33 0.00132 0.00190 -0.00143
F34 -0.00065 0.00044 0.00080
F35 0.00063 0.00145 0.00071
F36 -0.00003 0.00101 0.00092
Mg1 0.00214 -0.00358 -0.00352
Mg2 -0.00153 0.00114 -0.00254
Mg3 0.01218 0.01837 0.01311
Mg4 0.01158 0.01623 0.01598
K1 -0.00004 0.00055 -0.00037
K2 -0.00084 -0.00125 0.00122
K3 0.00142 -0.00010 -0.00034
K4 -0.00046 -0.00133 -0.00047
K5 0.00011 0.00173 0.00391
K6 0.00094 0.00182 -0.00245
K7 -0.00077 -0.00036 -0.00051
K8 0.00059 0.00058 -0.00032
K9 0.00014 0.00110 0.00012
K10 0.00052 0.00075 0.00389
K11 -0.00074 -0.00180 -0.00062
K12 0.00041 -0.00059 -0.00120
Zn1 -0.00131 -0.00041 -0.00092
Zn2 -0.00231 0.00389 -0.00350
Zn3 -0.00075 -0.00118 -0.00374
Sn1 -0.00100 0.00425 0.00012
Sn2 0.00131 -0.00170 0.00174
Sn3 0.00004 0.00177 -0.00118
Sn4 0.00028 0.00114 -0.00119
Sn5 0.00184 -0.00306 -0.00509

F21 moved by -0.00257 -0.00397 -0.01424; energy -95576.107809
F1 0.00092 -0.00115 0.00131
F2 -0.00038 -0.00077 -0.00255
F3 0.00057 0.00103 -0.00070
F4 -0.01016 -0.00309 -0.00289
F5 0.00365 0.00306 0.00205
F6 0.00153 -0.01337 -0.00536
F7 -0.00039 -0.00011 -0.00115
F8 -0.00024 -0.00083 -0.00269
F9 -0.00058 -0.00218 0.00321
F10 0.00066 -0.00049 -0.00130
F11 -0.00080 0.00083 -0.00149
F12 -0.00022 0.00252 -0.00082
F13 0.00310 0.00404 0.00179
F14 0.00039 0.00013 -0.00135
F15 0.00031 0.00016 0.00094
F16 -0.00028 0.00520 -0.00037
F17 -0.00041 0.00020 0.00149
F18 -0.00075 -0.00055 0.00142
F19 0.00032 0.00016 -0.00231
F20 0.00090 0.00067 -0.00111
F21 0.03830 0.05651 0.04745
F22 -0.00008 0.00140 -0.00096
F23 0.00054 -0.00017 -0.00151
F24 0.00005 -0.00107 -0.00081
F25 -0.01200 -0.00252 -0.00485
F26 0.00007 -0.00012 -0.00271
F27 0.00024 -0.00105 -0.00196
F28 -0.00025 -0.00073 0.00040
F29 0.00195 -0.01566 -0.00736
F30 0.00344 0.00207 0.00254
F31 0.00048 -0.00069 -0.00252
F32 0.00051 -0.00061 -0.00120
F33 -0.00131 -0.00200 0.00174
F34 0.00013 -0.00087 -0.00134
F35 0.00039 0.00096 -0.00243
F36 -0.00047 -0.00152 -0.00065
Mg1 -0.00206 0.00197 0.00228
Mg2 0.00121 -0.00157 0.00260
Mg3 -0.01335 -0.01484 -0.01800
Mg4 -0.01161 -0.01757 -0.01409
K1 -0.00023 -0.00049 -0.00067
K2 -0.00086 0.00101 -0.00146
K3 0.00166 -0.00029 0.00210
K4 0.00055 0.00132 0.00113
K5 0.00022 -0.00089 -0.00425
K6 -0.00063 -0.00103 0.00185
K7 -0.00053 -0.00088 0.00219
K8 0.00049 -0.00002 0.00030
K9 -0.00124 -0.00145 0.00080
K10 -0.00015 -0.00136 -0.00478
K11 0.00069 0.00106 0.00160
K12 0.00007 0.00003 0.00230
Zn1 -0.00224 -0.00092 0.00356
Zn2 0.00108 0.00031 0.00289
Zn3 0.00002 0.00078 0.00474
Sn1 -0.00240 0.00107 -0.00107
Sn2 0.00178 0.00123 -0.00326
Sn3 -0.00073 0.00064 0.00480
Sn4 0.00107 -0.00278 -0.00110
Sn5 -0.00292 0.00531 0.00274

F22 moved by 0.01500 0.00000 0.00001; energy -95576.107767
F1 0.00014 0.00042 0.00022
F2 -0.00017 -0.00074 -0.00075
F3 0.00039 0.00068 0.00054
F4 0.00038 -0.00045 -0.00031
F5 0.00004 0.00011 0.00013
F6 -0.00023 -0.00054 0.00049
F7 -0.00070 0.00105 -0.00001
F8 0.00001 -0.00041 -0.00062
F9 0.00019 -0.00082 -0.00057
F10 -0.00047 0.00023 -0.00025
F11 -0.00066 0.00112 -0.00156
F12 0.00005 0.00070 -0.00044
F13 0.00991 0.00230 0.00207
F14 0.00062 -0.00045 0.00045
F15 0.00005 0.00002 0.00065
F16 -0.00049 0.00010 -0.00068
F17 0.00000 0.00023 0.00042
F18 0.00381 -0.00398 -0.00040
F19 0.00796 0.00240 -0.00158
F20 0.00091 -0.00024 -0.00024
F21 0.00107 -0.00023 0.00125
F22 -0.07321 -0.05703 0.00053
F23 0.00133 -0.00049 -0.00050
F24 0.00046 -0.00053 -0.00080
F25 -0.00666 0.00147 -0.00316
F26 0.01357 -0.00378 0.00917
F27 0.00031 -0.00056 0.00013
F28 -0.00015 0.00042 0.00080
F29 0.00000 -0.00050 0.00035
F30 0.01240 -0.00218 -0.00880
F31 -0.00578 0.00189 0.00359
F32 -0.00043 -0.00043 0.00125
F33 0.00000 0.00020 0.00005
F34 0.00000 -0.00029 -0.00019
F35 0.00059 0.00150 -0.00080
F36 -0.00032 -0.00029 0.00023
Mg1 -0.00050 -0.00097 -0.00076
Mg2 0.00004 -0.00026 0.00026
Mg3 -0.00415 0.00280 -0.00144
Mg4 0.00088 -0.00003 0.00069
K1 -0.00016 -0.00002 -0.00036
K2 -0.00058 0.00008 0.00003
K3 0.00180 -0.00019 0.00093
K4 -0.00002 0.00005 0.00051
K5 0.00299 0.00092 -0.00176
K6 0.00193 -0.00014 0.00005
K7 0.00142 -0.00031 0.00136
K8 0.00261 0.00032 -0.00024
K9 -0.00061 -0.00017 0.00027
K10 -0.00011 -0.00103 0.00007
K11 0.00028 -0.00043 0.00042
K12 -0.00007 -0.00086 0.00005
Zn1 -0.00226 -0.00124 0.00158
Zn2 0.04595 0.05350 -0.00037
Zn3 0.00056 0.00023 0.00053
Sn1 -0.01122 0.00353 0.00013
Sn2 0.00032 -0.00112 -0.00065
Sn3 -0.00447 0.00401 0.00010
Sn4 0.00063 -0.00079 -0.00117
Sn5 -0.00019 0.00122 -0.00129

F22 moved by -0.01500 0.00000 -0.00001; energy -95576.107741
F1 -0.00038 -0.00007 0.00019
F2 0.00001 0.00031 0.00024
F3 0.00046 0.00038 0.00075
F4 0.00049 -0.00050 0.00121
F5 0.00036 0.00030 0.00034
F6 -0.00026 0.00064 -0.00032
F7 -0.00092 -0.00018 0.00006
F8 -0.00009 -0.00028 -0.00034
F9 -0.00016 -0.00097 0.00218
F10 0.00163 0.00108 -0.00076
F11 -0.00121 -0.00001 -0.00012
F12 0.00006 0.00064 -0.00022
F13 -0.00684 -0.00337 -0.00033
F14 0.00044 0.00048 -0.00183
F15 0.00004 0.00005 0.00066
F16 -0.00056 0.00022 -0.00074
F17 -0.00013 0.00011 0.00043
F18 -0.00440 0.00227 0.00157
F19 -0.00817 -0.00279 -0.00072
F20 0.00063 -0.00010 -0.00013
F21 -0.00082 0.00030 -0.00006
F22 0.07590 0.06049 -0.00109
F23 -0.00047 0.00006 0.00093
F24 0.00044 -0.00030 0.00036
F25 0.00612 -0.00137 0.00321
F26 -0.01327 0.00127 -0.01110
F27 0.00035 -0.00019 -0.00023
F28 -0.00048 -0.00166 -0.00129
F29 -0.00031 -0.00067 -0.00012
F30 -0.01204 0.00012 0.01124
F31 0.00646 -0.00209 -0.00394
F32 0.00008 0.00020 0.00000
F33 0.00001 -0.00030 0.00024
F34 -0.00044 -0.00011 -0.00036
F35 0.00043 0.00093 -0.00093
F36 -0.00018 -0.00022 0.00004
Mg1 0.00058 -0.00066 -0.00048
Mg2 -0.00034 -0.00020 -0.00023
Mg3 0.00258 0.00024 -0.00326
Mg4 -0.00058 -0.00091 0.00097
K1 -0.00010 0.00009 -0.00070
K2 -0.00113 -0.00033 -0.00027
K3 0.00127 -0.00021 0.00083
K4 0.00012 -0.00005 0.00015
K5 -0.00263 -0.00010 0.00142
K6 -0.00113 0.00063 -0.00024
K7 -0.00272 -0.00092 0.00036
K8 -0.00153 0.00025 0.00022
K9 -0.00049 -0.00021 0.00036
K10 0.00045 0.00044 -0.00095
K11 -0.00033 -0.00034 0.00057
K12 0.00054 0.00030 0.00105
Zn1 -0.00130 -0.00011 0.00105
Zn2 -0.04886 -0.05294 -0.00020
Zn3 -0.00124 -0.00064 0.00046
Sn1 0.00773 0.00174 -0.00105
Sn2 0.00280 0.00064 -0.00089
Sn3 0.00375 -0.00159 0.00359
Sn4 0.00071 -0.00084 -0.00116
Sn5 -0.00091 0.00106 -0.00107

F22 moved by 0.00445 0.01433 0.00000; energy -95576.107203
F1 -0.00014 0.00250 0.00015
F2 -0.00106 0.00137 -0.00031
F3 0.00037 0.00122 0.00023
F4 0.00034 -0.00111 -0.00020
F5 0.00032 -0.00002 -0.00130
F6 -0.00109 0.00179 -0.00011
F7 -0.00042 0.00310 -0.00052
F8 -0.00026 -0.00003 -0.00003
F9 0.00028 -0.00208 0.00270
F10 -0.00063 0.00361 -0.00045
F11 -0.00008 0.00176 -0.00305
F12 0.00025 0.00126 -0.00074
F13 0.00466 -0.00272 0.00420
F14 -0.00190 -0.00100 -0.00281
F15 0.00011 0.00025 0.00079
F16 -0.00094 0.00092 -0.00151
F17 -0.00062 0.00129 0.00087
F18 -0.00072 0.00196 0.00217
F19 0.00410 -0.00161 -0.00545
F20 0.00089 0.00020 -0.00037
F21 -0.00014 -0.00120 -0.00033
F22 -0.07449 -0.13051 0.00361
F23 -0.00045 -0.00244 0.00132
F24 0.00043 -0.00077 -0.00062
F25 -0.00777 0.01534 -0.01643
F26 0.01190 -0.00856 0.00920
F27 0.00106 -0.00148 0.00210
F28 0.00125 0.00190 0.00316
F29 -0.00008 -0.00108 0.00069
F30 0.01191 -0.00712 -0.00876
F31 -0.00732 0.01458 0.01680
F32 0.00003 -0.00128 0.00149
F33 0.00061 0.00310 -0.00088
F34 0.00043 0.00041 -0.00022
F35 0.00128 0.00390 -0.00035
F36 -0.00050 -0.00093 0.00053
Mg1 -0.00008 -0.00582 -0.00062
Mg2 -0.00008 -0.00022 0.00047
Mg3 -0.00286 0.00593 -0.00198
Mg4 0.00301 -0.00287 0.00532
K1 -0.00022 -0.00045 -0.00003
K2 -0.00046 -0.00153 -0.00071
K3 0.00209 -0.00168 0.00171
K4 0.00008 0.00049 -0.00019
K5 0.00154 0.00496 -0.00163
K6 -0.00124 0.00590 -0.00022
K7 0.00018 0.00322 0.00141
K8 0.00345 0.00993 -0.00079
K9 -0.00057 -0.00026 0.00037
K10 -0.00075 -0.00177 0.00124
K11 0.00011 -0.00419 0.00061
K12 -0.00068 -0.00119 -0.00107
Zn1 -0.00327 -0.00338 0.00238
Zn2 0.05833 0.08761 -0.00057
Zn3 0.00318 -0.00212 -0.00419
Sn1 -0.00141 0.00641 -0.00273
Sn2 0.00002 -0.00465 -0.00354
Sn3 -0.00224 0.00847 0.00216
Sn4 0.00082 -0.00187 -0.00081
Sn5 -0.00055 0.00260 -0.00259

F22 moved by -0.00445 -0.01433 0.00000; energy -95576.107157
F1 -0.00009 -0.00213 0.00027
F2 0.00093 -0.00178 -0.00017
F3 0.00048 -0.00015 0.00104
F4 0.00053 0.00018 0.00108
F5 0.00008 0.00044 0.00178
F6 0.00061 -0.00168 0.00027
F7 -0.00119 -0.00219 0.00057
F8 0.00018 -0.00065 -0.00094
F9 -0.00026 0.00029 -0.00113
F10 0.00174 -0.00230 -0.00055
F11 -0.00177 -0.00065 0.00133
F12 -0.00015 0.00007 0.00008
F13 -0.00166 0.00159 -0.00250
F14 0.00293 0.00101 0.00142
F15 -0.00003 -0.00018 0.00051
F16 -0.00011 -0.00060 0.00009
F17 0.00049 -0.00095 -0.00001
F18 0.00024 -0.00376 -0.00100
F19 -0.00435 0.00115 0.00319
F20 0.00066 -0.00055 0.00000
F21 0.00040 0.00129 0.00150
F22 0.08206 0.13742 -0.00405
F23 0.00132 0.00203 -0.00087
F24 0.00047 -0.00005 0.00019
F25 0.00745 -0.01565 0.01693
F26 -0.01148 0.00613 -0.01102
F27 -0.00041 0.00074 -0.00222
F28 -0.00186 -0.00312 -0.00359
F29 -0.00021 -0.00010 -0.00048
F30 -0.01150 0.00515 0.01113
F31 0.00819 -0.01514 -0.01758
F32 -0.00038 0.00106 -0.00022
F33 -0.00061 -0.00322 0.00118
F34 -0.00087 -0.00067 -0.00033
F35 -0.00025 -0.00149 -0.00138
F36 -0.00001 0.00042 -0.00026
Mg1 0.00018 0.00413 -0.00062
Mg2 -0.00021 -0.00025 -0.00043
Mg3 0.00129 -0.00288 -0.00267
Mg4 -0.00277 0.00193 -0.00369
K1 -0.00005 0.00053 -0.00102
K2 -0.00124 0.00129 0.00047
K3 0.00100 0.00128 0.00006
K4 0.00002 -0.00050 0.00085
K5 -0.00119 -0.00412 0.00129
K6 0.00164 -0.00513 0.00002
K7 -0.00148 -0.00444 0.00030
K8 -0.00209 -0.00818 0.00062
K9 -0.00052 -0.00011 0.00027
K10 0.00111 0.00117 -0.00212
K11 -0.00017 0.00344 0.00037
K12 0.00116 0.00062 0.00217
Zn1 -0.00030 0.00202 0.00028
Zn2 -0.06648 -0.09148 0.00002
Zn3 -0.00393 0.00170 0.00521
Sn1 -0.00206 -0.00106 0.00181
Sn2 0.00305 0.00417 0.00199
Sn3 0.00154 -0.00601 0.00145
Sn4 0.00052 0.00025 -0.00153
Sn5 -0.00056 -0.00032 0.00024

F22 moved by 0.00257 0.00397 0.01424; energy -95576.107895
F1 -0.00021 0.00096 -0.00029
F2 -0.00095 0.00073 -0.00125
F3 0.00055 0.00046 0.00137
F4 0.00002 -0.00086 0.00168
F5 0.00009 -0.00072 0.00134
F6 0.00006 -0.00013 -0.00063
F7 -0.00054 0.00097 -0.00075
F8 -0.00038 0.00011 0.00059
F9 -0.00041 0.00000 0.00046
F10 0.00051 0.00159 -0.00120
F11 -0.00135 -0.00086 -0.00122
F12 -0.00023 0.00005 0.00027
F13 0.00641 0.00088 0.00124
F14 0.00210 -0.00202 -0.00146
F15 0.00023 0.00020 0.00146
F16 -0.00008 -0.00044 0.00022
F17 -0.00084 0.00081 0.00193
F18 -0.00091 0.00066 0.00099
F19 -0.00164 -0.00213 -0.00500
F20 0.00052 -0.00020 0.00051
F21 0.00089 -0.00121 0.00124
F22 -0.02679 -0.03868 -0.04300
F23 -0.00082 0.00002 0.00117
F24 0.00126 0.00033 0.00279
F25 -0.00191 -0.00550 -0.00228
F26 0.01055 -0.00330 0.00363
F27 0.00106 -0.00053 0.00230
F28 0.00119 0.00263 0.00127
F29 -0.00048 0.00046 0.00206
F30 -0.00191 -0.00332 -0.00121
F31 -0.00331 0.01324 0.00768
F32 0.00019 0.00035 0.00358
F33 0.00016 -0.00003 0.00023
F34 -0.00011 -0.00021 -0.00194
F35 0.00092 0.00280 -0.00054
F36 -0.00011 0.00022 0.00170
Mg1 -0.00007 -0.00208 0.00096
Mg2 0.00025 0.00017 -0.00228
Mg3 -0.00142 0.00193 -0.00434
Mg4 -0.00046 0.00145 0.00021
K1 -0.00010 0.00044 -0.00145
K2 -0.00067 -0.00082 -0.00043
K3 0.00163 -0.00013 0.00103
K4 0.00032 -0.00043 -0.00118
K5 0.00081 0.00113 0.00469
K6 -0.00020 0.00200 0.00410
K7 -0.00112 0.00009 0.01227
K8 0.00109 0.00164 0.00310
K9 -0.00071 -0.00012 -0.00089
K10 0.00040 0.00037 -0.00038
K11 0.00005 -0.00143 0.00190
K12 -0.00047 -0.00145 -0.00033
Zn1 -0.00210 -0.00064 0.00134
Zn2 0.02058 0.03110 0.01120
Zn3 0.00214 -0.00319 -0.00264
Sn1 -0.00146 0.00197 0.00568
Sn2 0.00053 -0.00299 -0.00226
Sn3 -0.00222 0.00475 0.00025
Sn4 0.00080 -0.00042 -0.00343
Sn5 -0.00130 -0.00063 -0.00621

F22 moved by -0.00257 -0.00397 -0.01424; energy -95576.107898
F1 -0.00003 -0.00060 0.00069
F2 0.00081 -0.00115 0.00077
F3 0.00030 0.00060 -0.00008
F4 0.00083 -0.00009 -0.00079
F5 0.00031 0.00111 -0.00087
F6 -0.00055 0.00024 0.00079
F7 -0.00108 -0.00009 0.00082
F8 0.00030 -0.00080 -0.00156
F9 0.00041 -0.00178 0.00108
F10 0.00064 -0.00030 0.00020
F11 -0.00050 0.00199 -0.00045
F12 0.00034 0.00128 -0.00093
F13 -0.00333 -0.00196 0.00042
F14 -0.00108 0.00206 0.00009
F15 -0.00014 -0.00013 -0.00016
F16 -0.00097 0.00076 -0.00165
F17 0.00071 -0.00046 -0.00108
F18 0.00041 -0.00245 0.00015
F19 0.00130 0.00168 0.00279
F20 0.00101 -0.00014 -0.00088
F21 -0.00061 0.00127 -0.00008
F22 0.02823 0.03881 0.04260
F23 0.00171 -0.00045 -0.00071
F24 -0.00036 -0.00116 -0.00327
F25 0.00134 0.00555 0.00226
F26 -0.01014 0.00076 -0.00533
F27 -0.00041 -0.00023 -0.00240
F28 -0.00179 -0.00382 -0.00174
F29 0.00020 -0.00164 -0.00184
F30 0.00249 0.00123 0.00333
F31 0.00402 -0.01374 -0.00813
F32 -0.00058 -0.00057 -0.00231
F33 -0.00016 -0.00006 0.00006
F34 -0.00040 -0.00022 0.00141
F35 0.00011 -0.00039 -0.00118
F36 -0.00040 -0.00073 -0.00140
Mg1 0.00016 0.00044 -0.00220
Mg2 -0.00054 -0.00061 0.00230
Mg3 -0.00017 0.00114 -0.00027
Mg4 0.00074 -0.00237 0.00148
K1 -0.00017 -0.00037 0.00040
K2 -0.00103 0.00057 0.00020
K3 0.00145 -0.00027 0.00072
K4 -0.00023 0.00043 0.00184
K5 -0.00046 -0.00027 -0.00411
K6 0.00051 -0.00119 -0.00430
K7 -0.00004 -0.00120 -0.01168
K8 -0.00001 -0.00111 -0.00312
K9 -0.00038 -0.00025 0.00153
K10 -0.00006 -0.00096 -0.00048
K11 -0.00010 0.00067 -0.00092
K12 0.00094 0.00089 0.00141
Zn1 -0.00146 -0.00071 0.00128
Zn2 -0.02209 -0.02717 -0.01122
Zn3 -0.00287 0.00280 0.00362
Sn1 -0.00199 0.00333 -0.00654
Sn2 0.00254 0.00248 0.00077
Sn3 0.00155 -0.00232 0.00332
Sn4 0.00054 -0.00122 0.00110
Sn5 0.00020 0.00290 0.00386

F23 moved by 0.01500 0.00000 0.00001; energy -95576.107851
F1 -0.00014 0.00042 -0.00016
F2 -0.00616 0.00241 -0.00413
F3 0.00030 0.00078 0.00046
F4 0.00035 -0.00039 0.00077
F5 0.00027 0.00046 0.00005
F6 -0.00036 0.00027 -0.00052
F7 -0.00078 0.00061 0.00030
F8 -0.00548 0.00263 0.00359
F9 -0.00002 -0.00115 0.00143
F10 0.00059 0.00149 -0.00066
F11 -0.00203 0.00082 -0.00051
F12 0.00078 0.00290 -0.00039
F13 0.00110 -0.00093 0.00128
F14 0.00879 0.00253 0.00356
F15 -0.00031 -0.00036 -0.00046
F16 -0.00126 0.00103 -0.00165
F17 0.00076 -0.00049 -0.00173
F18 -0.00053 -0.00032 0.00065
F19 -0.00146 -0.00090 0.00170
F20 0.00051 0.00199 -0.00043
F21 0.00003 0.00009 0.00049
F22 0.00154 -0.00132 -0.00138
F23 -0.06185 -0.03824 -0.00234
F24 0.00140 -0.00198 0.00187
F25 -0.00037 0.00010 -0.00113
F26 0.00978 0.00245 0.00648
F27 0.01256 -0.00101 0.01228
F28 -0.00030 -0.00073 -0.00018
F29 0.00012 -0.00112 0.00091
F30 0.00043 -0.00141 0.00148
F31 0.01586 0.00099 -0.01264
F32 0.00494 0.00085 -0.00170
F33 0.00002 0.00016 -0.00023
F34 0.00083 -0.00019 -0.00025
F35 0.00162 0.00336 -0.00067
F36 0.00057 -0.00043 -0.00003
Mg1 0.00097 -0.00158 0.00013
Mg2 0.00058 -0.00109 -0.00056
Mg3 -0.00049 0.00182 -0.00281
Mg4 0.00042 -0.00097 0.00177
K1 0.00016 -0.00002 -0.00018
K2 -0.00082 -0.00022 0.00018
K3 0.00160 -0.00179 0.00072
K4 0.00252 0.00061 -0.00026
K5 0.00007 0.00064 -0.00009
K6 0.00304 0.00116 0.00052
K7 0.00310 -0.00143 0.00029
K8 0.00057 0.00053 -0.00010
K9 -0.00082 -0.00159 -0.00044
K10 0.00007 -0.00054 -0.00006
K11 -0.00035 -0.00165 0.00142
K12 0.00010 0.00033 0.00028
Zn1 -0.00209 -0.00287 0.00055
Zn2 -0.00609 0.00534 0.00145
Zn3 0.02713 0.02786 0.00060
Sn1 -0.00158 0.00207 -0.00286
Sn2 0.00129 0.00004 -0.00040
Sn3 -0.00580 -0.00477 -0.00537
Sn4 0.00052 -0.00250 0.00215
Sn5 -0.00618 0.00527 -0.00343

F23 moved by -0.01500 0.00000 -0.00001; energy -95576.107833
F1 -0.00010 -0.00007 0.00056
F2 0.00598 -0.00271 0.00354
F3 0.00054 0.00028 0.00082
F4 0.00052 -0.00056 0.00014
F5 0.00013 -0.00005 0.00043
F6 -0.00013 -0.00016 0.00067
F7 -0.00085 0.00026 -0.00024
F8 0.00537 -0.00322 -0.00447
F9 0.00004 -0.00063 0.00016
F10 0.00056 -0.00018 -0.00035
F11 0.00018 0.00032 -0.00118
F12 -0.00068 -0.00156 -0.00026
F13 0.00188 -0.00018 0.00039
F14 -0.00780 -0.00253 -0.00496
F15 0.00040 0.00042 0.00176
F16 0.00021 -0.00072 0.00023
F17 -0.00089 0.00083 0.00259
F18 -0.00001 -0.00144 0.00051
F19 0.00114 0.00044 -0.00393
F20 0.00102 -0.00232 0.00006
F21 0.00024 -0.00001 0.00069
F22 -0.00025 0.00109 0.00094
F23 0.06370 0.03970 0.00258
F24 -0.00049 0.00116 -0.00234
F25 -0.00012 -0.00011 0.00128
F26 -0.00904 -0.00481 -0.00796
F27 -0.01206 0.00020 -0.01258
F28 -0.00032 -0.00050 -0.00030
F29 -0.00040 -0.00007 -0.00070
F30 0.00008 -0.00061 0.00078
F31 -0.01537 -0.00137 0.01244
F32 -0.00519 -0.00096 0.00289
F33 -0.00001 -0.00027 0.00053
F34 -0.00138 -0.00026 -0.00029
F35 -0.00054 -0.00092 -0.00106
F36 -0.00109 -0.00010 0.00030
Mg1 -0.00084 -0.00006 -0.00134
Mg2 -0.00083 0.00063 0.00057
Mg3 -0.00107 0.00123 -0.00184
Mg4 -0.00016 0.00004 -0.00013
K1 -0.00043 0.00009 -0.00087
K2 -0.00089 -0.00003 -0.00042
K3 0.00148 0.00137 0.00104
K4 -0.00242 -0.00061 0.00090
K5 0.00028 0.00018 -0.00025
K6 -0.00272 -0.00035 -0.00070
K7 -0.00482 0.00058 0.00145
K8 0.00051 0.00002 0.00008
K9 -0.00029 0.00122 0.00107
K10 0.00028 -0.00005 -0.00082
K11 0.00029 0.00090 -0.00044
K12 0.00069 -0.00105 0.00083
Zn1 -0.00148 0.00151 0.00208
Zn2 0.00484 -0.00110 -0.00210
Zn3 -0.02881 -0.03067 0.00036
Sn1 -0.00183 0.00321 0.00194
Sn2 0.00180 -0.00052 -0.00111
Sn3 0.00527 0.00720 0.00896
Sn4 0.00081 0.00086 -0.00447
Sn5 0.00507 -0.00300 0.00115

F23 moved by 0.00445 0.01433 0.00000; energy -95576.107439
F1 -0.00057 0.00134 -0.00135
F2 -0.00776 0.01668 -0.01759
F3 -0.00073 0.00310 0.00089
F4 0.00049 -0.00042 0.00222
F5 0.00012 0.00107 0.00040
F6 -0.00011 0.00031 -0.00225
F7 -0.00165 0.00299 0.00011
F8 -0.00698 0.01534 0.01539
F9 0.00000 -0.00159 0.00258
F10 0.00072 0.00404 -0.00167
F11 -0.00183 0.00393 -0.00039
F12 0.00216 0.00745 0.00005
F13 0.00085 -0.00145 0.00195
F14 0.01584 0.00849 0.01018
F15 -0.00070 -0.00088 -0.00184
F16 -0.00234 0.00249 -0.00310
F17 0.00180 -0.00113 -0.00471
F18 -0.00065 0.00056 0.00051
F19 -0.00055 -0.00098 0.00343
F20 -0.00015 0.00515 -0.00023
F21 0.00006 -0.00004 0.00056
F22 0.00065 -0.00264 0.00031
F23 -0.05320 -0.10419 0.00301
F24 -0.00085 -0.00306 -0.00152
F25 -0.00039 -0.00035 -0.00141
F26 0.00747 -0.00391 0.00565
F27 0.01412 -0.00629 0.01430
F28 -0.00034 -0.00066 -0.00009
F29 0.00065 -0.00188 0.00110
F30 0.00042 -0.00226 0.00159
F31 0.01573 -0.00473 -0.01344
F32 0.00427 -0.00676 -0.00267
F33 0.00015 0.00063 -0.00078
F34 -0.00050 -0.00103 -0.00199
F35 0.00298 0.00561 -0.00057
F36 -0.00131 -0.00227 0.00198
Mg1 0.00344 -0.00478 0.00496
Mg2 0.00280 -0.00414 -0.00488
Mg3 -0.00077 0.00272 -0.00378
Mg4 0.00046 -0.00141 0.00276
K1 0.00028 -0.00128 0.00054
K2 -0.00079 -0.00055 0.00085
K3 0.00139 -0.00617 0.00061
K4 0.00109 0.00438 -0.00169
K5 0.00014 0.00109 -0.00064
K6 0.00140 0.00475 0.00141
K7 -0.00432 0.00646 0.00081
K8 0.00059 -0.00102 -0.00105
K9 -0.00153 -0.00267 -0.00166
K10 0.00007 -0.00092 0.00049
K11 -0.00109 -0.00245 0.00280
K12 0.00174 0.00247 0.00023
Zn1 -0.00176 -0.00849 -0.00041
Zn2 -0.00450 0.00854 0.00202
Zn3 0.03209 0.05467 0.00112
Sn1 -0.00199 0.00205 -0.00612
Sn2 0.00108 -0.00030 0.00072
Sn3 -0.01412 0.00963 -0.01301
Sn4 0.00061 -0.00600 0.00612
Sn5 -0.00415 0.01079 -0.00317

F23 moved by -0.00445 -0.01433 0.00000; energy -95576.107404
F1 0.00034 -0.00098 0.00175
F2 0.00779 -0.01737 0.01746
F3 0.00159 -0.00201 0.00041
F4 0.00038 -0.00051 -0.00133
F5 0.00029 -0.00064 0.00007
F6 -0.00038 -0.00019 0.00240
F7 0.00004 -0.00209 -0.00005
F8 0.00705 -0.01625 -0.01665
F9 0.00002 -0.00020 -0.00097
F10 0.00043 -0.00274 0.00067
F11 -0.00004 -0.00281 -0.00128
F12 -0.00202 -0.00606 -0.00072
F13 0.00211 0.00032 -0.00027
F14 -0.01451 -0.00835 -0.01133
F15 0.00076 0.00091 0.00310
F16 0.00127 -0.00215 0.00165
F17 -0.00189 0.00144 0.00548
F18 0.00012 -0.00232 0.00064
F19 0.00024 0.00051 -0.00567
F20 0.00168 -0.00542 -0.00015
F21 0.00021 0.00012 0.00061
F22 0.00064 0.00238 -0.00078
F23 0.05856 0.11016 -0.00245
F24 0.00178 0.00219 0.00110
F25 -0.00011 0.00035 0.00153
F26 -0.00689 0.00132 -0.00730
F27 -0.01354 0.00563 -0.01450
F28 -0.00028 -0.00058 -0.00038
F29 -0.00094 0.00070 -0.00089
F30 0.00010 0.00023 0.00064
F31 -0.01513 0.00455 0.01312
F32 -0.00462 0.00644 0.00395
F33 -0.00015 -0.00074 0.00108
F34 -0.00002 0.00061 0.00143
F35 -0.00189 -0.00304 -0.00117
F36 0.00079 0.00177 -0.00168
Mg1 -0.00336 0.00312 -0.00620
Mg2 -0.00312 0.00363 0.00491
Mg3 -0.00080 0.00033 -0.00088
Mg4 -0.00019 0.00046 -0.00108
K1 -0.00054 0.00136 -0.00159
K2 -0.00091 0.00031 -0.00108
K3 0.00167 0.00574 0.00114
K4 -0.00098 -0.00437 0.00225
K5 0.00020 -0.00027 0.00031
K6 -0.00108 -0.00395 -0.00152
K7 0.00280 -0.00755 0.00089
K8 0.00049 0.00158 0.00103
K9 0.00044 0.00227 0.00230
K10 0.00028 0.00032 -0.00135
K11 0.00104 0.00168 -0.00181
K12 -0.00118 -0.00312 0.00087
Zn1 -0.00178 0.00707 0.00302
Zn2 0.00323 -0.00430 -0.00259
Zn3 -0.03801 -0.06227 -0.00025
Sn1 -0.00142 0.00327 0.00515
Sn2 0.00200 -0.00015 -0.00222
Sn3 0.01371 -0.00617 0.01627
Sn4 0.00071 0.00431 -0.00829
Sn5 0.00301 -0.00847 0.00077

F23 moved by 0.00257 0.00397 0.01424; energy -95576.108033
F1 0.00024 -0.00027 0.00068
F2 -0.00201 -0.00411 -0.00370
F3 -0.00042 0.00174 0.00003
F4 0.00055 0.00020 0.00239
F5 -0.00002 0.00076 0.00115
F6 -0.00028 -0.00068 0.00063
F7 -0.00051 0.00049 -0.00070
F8 -0.00325 0.01174 0.00615
F9 0.00013 -0.00098 0.00340
F10 0.00066 0.00084 -0.00060
F11 -0.00107 0.00146 -0.00125
F12 0.00063 0.00323 0.00019
F13 0.00158 0.00005 0.00198
F14 0.00262 0.00169 0.00103
F15 -0.00061 -0.00129 -0.00007
F16 -0.00088 0.00056 -0.00066
F17 0.00030 -0.00032 -0.00053
F18 -0.00097 0.00000 0.00149
F19 0.00168 0.00110 -0.00261
F20 0.00069 0.00110 -0.00049
F21 0.00023 0.00031 0.00220
F22 0.00003 0.00037 0.00052
F23 -0.02287 -0.02963 -0.02725
F24 0.00199 -0.00289 0.00043
F25 -0.00060 -0.00048 0.00098
F26 0.00917 0.00332 0.00235
F27 0.01136 -0.00090 0.00732
F28 -0.00013 -0.00051 0.00045
F29 0.00039 -0.00044 0.00185
F30 0.00040 -0.00060 0.00264
F31 -0.00040 -0.00352 -0.00424
F32 0.00116 -0.00362 -0.00173
F33 -0.00020 -0.00047 0.00047
F34 0.00019 -0.00136 -0.00012
F35 0.00113 0.00219 -0.00205
F36 -0.00120 -0.00032 0.00125
Mg1 -0.00018 0.00036 -0.00035
Mg2 0.00192 -0.00327 -0.00290
Mg3 -0.00105 0.00078 -0.00567
Mg4 0.00047 -0.00026 -0.00081
K1 0.00000 0.00008 -0.00039
K2 -0.00081 0.00013 -0.00069
K3 0.00157 -0.00180 0.00190
K4 0.00084 0.00191 -0.00095
K5 0.00033 0.00008 -0.00170
K6 0.00086 0.00115 -0.00032
K7 -0.00152 0.00098 0.00416
K8 0.00063 -0.00052 -0.00021
K9 -0.00125 -0.00189 -0.00081
K10 0.00004 -0.00031 -0.00129
K11 0.00007 0.00002 0.00087
K12 0.00068 0.00069 0.00436
Zn1 -0.00196 -0.00261 0.00219
Zn2 -0.00190 0.00385 -0.00180
Zn3 0.01195 0.01974 0.01154
Sn1 -0.00213 0.00063 -0.00361
Sn2 0.00140 0.00034 -0.00229
Sn3 -0.00701 -0.00267 0.00809
Sn4 0.00091 -0.00157 0.00043
Sn5 -0.00358 0.00538 -0.00388

F23 moved by -0.00257 -0.00397 -0.01424; energy -95576.108026
F1 -0.00048 0.00062 -0.00028
F2 0.00181 0.00374 0.00307
F3 0.00128 -0.00068 0.00127
F4 0.00031 -0.00115 -0.00150
F5 0.00042 -0.00035 -0.00067
F6 -0.00021 0.00076 -0.00048
F7 -0.00111 0.00039 0.00075
F8 0.00318 -0.01264 -0.00714
F9 -0.00012 -0.00081 -0.00185
F10 0.00050 0.00046 -0.00042
F11 -0.00078 -0.00035 -0.00044
F12 -0.00053 -0.00192 -0.00084
F13 0.00140 -0.00114 -0.00031
F14 -0.00167 -0.00170 -0.00247
F15 0.00071 0.00138 0.00138
F16 -0.00016 -0.00026 -0.00075
F17 -0.00043 0.00067 0.00140
F18 0.00043 -0.00175 -0.00033
F19 -0.00195 -0.00147 0.00035
F20 0.00084 -0.00145 0.00013
F21 0.00003 -0.00024 -0.00100
F22 0.00123 -0.00062 -0.00098
F23 0.02387 0.02976 0.02748
F24 -0.00111 0.00209 -0.00088
F25 0.00009 0.00046 -0.00085
F26 -0.00837 -0.00574 -0.00398
F27 -0.01087 0.00011 -0.00746
F28 -0.00048 -0.00072 -0.00093
F29 -0.00070 -0.00074 -0.00164
F30 0.00013 -0.00142 -0.00040
F31 0.00120 0.00319 0.00369
F32 -0.00154 0.00341 0.00302
F33 0.00021 0.00036 -0.00017
F34 -0.00071 0.00091 -0.00044
F35 -0.00010 0.00025 0.00033
F36 0.00070 -0.00020 -0.00096
Mg1 0.00029 -0.00199 -0.00085
Mg2 -0.00222 0.00283 0.00292
Mg3 -0.00052 0.00227 0.00101
Mg4 -0.00020 -0.00064 0.00244
K1 -0.00027 -0.00001 -0.00067
K2 -0.00090 -0.00038 0.00046
K3 0.00151 0.00140 -0.00015
K4 -0.00072 -0.00191 0.00132
K5 0.00002 0.00074 0.00137
K6 -0.00054 -0.00033 0.00059
K7 0.00025 -0.00223 -0.00249
K8 0.00046 0.00107 0.00021
K9 0.00016 0.00153 0.00144
K10 0.00031 -0.00027 0.00041
K11 -0.00013 -0.00077 0.00013
K12 -0.00021 -0.00124 -0.00327
Zn1 -0.00160 0.00126 0.00044
Zn2 0.00061 0.00042 0.00123
Zn3 -0.01293 -0.02050 -0.01018
Sn1 -0.00131 0.00462 0.00271
Sn2 0.00170 -0.00082 0.00077
Sn3 0.00629 0.00498 -0.00430
Sn4 0.00043 -0.00006 -0.00281
Sn5 0.00250 -0.00312 0.00152

F24 moved by 0.01500 0.00000 0.00001; energy -95576.107623
F1 -0.00006 0.00000 0.00034
F2 0.00004 -0.00046 -0.00007
F3 0.00033 0.00221 -0.00015
F4 0.00096 -0.00056 0.00043
F5 0.00014 0.00182 0.00032
F6 -0.00024 0.00014 0.00018
F7 -0.00085 0.00079 0.00021
F8 0.00055 -0.00091 -0.00092
F9 0.00056 -0.00129 0.00080
F10 0.00060 0.00067 -0.00032
F11 -0.00058 0.00214 0.00025
F12 -0.00062 0.00103 -0.00038
F13 0.00101 -0.00075 0.00155
F14 0.00211 0.00130 0.00053
F15 0.01127 0.00386 -0.00145
F16 0.00020 0.00068 -0.00053
F17 -0.00012 -0.00055 -0.00006
F18 -0.00036 -0.00065 0.00096
F19 -0.00020 0.00010 0.00021
F20 0.00244 -0.00049 -0.00111
F21 0.00000 0.00056 0.00089
F22 0.00065 -0.00015 0.00062
F23 0.00137 -0.00188 0.00216
F24 -0.09198 -0.04017 -0.01784
F25 -0.00020 0.00022 0.00041
F26 0.00115 -0.00223 0.00001
F27 -0.00431 0.00133 -0.00267
F28 -0.00177 -0.00242 0.00234
F29 -0.00824 0.00044 0.00066
F30 0.00028 -0.00097 0.00160
F31 0.00003 -0.00043 -0.00018
F32 0.00590 -0.00187 -0.00470
F33 -0.00038 -0.00067 -0.00041
F34 -0.00024 -0.00029 -0.00018
F35 0.00046 0.00152 -0.00111
F36 0.00842 0.01487 -0.00452
Mg1 -0.00005 -0.00080 -0.00091
Mg2 -0.00241 -0.00332 0.00033
Mg3 0.00010 0.00154 -0.00307
Mg4 0.00015 -0.00135 0.00095
K1 0.00125 -0.00239 0.00017
K2 -0.00175 0.00046 0.00030
K3 0.00168 -0.00063 0.00093
K4 0.00573 -0.00404 -0.00068
K5 -0.00032 -0.00107 -0.00243
K6 0.00021 0.00045 -0.00072
K7 0.00184 -0.00023 -0.00490
K8 0.00058 0.00016 -0.00084
K9 0.00020 -0.00126 0.00063
K10 0.00019 -0.00054 -0.00042
K11 0.00002 -0.00038 0.00039
K12 -0.00030 -0.00045 0.00172
Zn1 -0.00219 -0.00234 0.00142
Zn2 -0.00075 0.00228 -0.00104
Zn3 0.00113 0.00159 0.00088
Sn1 -0.00168 0.00267 -0.00200
Sn2 0.00486 0.00275 -0.00152
Sn3 -0.00560 0.00312 0.00101
Sn4 -0.00277 -0.00243 -0.00150
Sn5 0.07157 0.02935 0.03303

F24 moved by -0.01500 0.00000 -0.00001; energy -95576.107595
F1 -0.00017 0.00034 0.00008
F2 -0.00018 0.00004 -0.00042
F3 0.00053 -0.00117 0.00144
F4 -0.00010 -0.00040 0.00045
F5 0.00026 -0.00142 0.00016
F6 -0.00025 -0.00004 -0.00002
F7 -0.00076 0.00008 -0.00015
F8 -0.00065 0.00021 -0.00003
F9 -0.00056 -0.00049 0.00075
F10 0.00056 0.00063 -0.00069
F11 -0.00129 -0.00104 -0.00194
F12 0.00073 0.00030 -0.00028
F13 0.00196 -0.00035 0.00012
F14 -0.00103 -0.00126 -0.00191
F15 -0.01097 -0.00367 0.00267
F16 -0.00126 -0.00035 -0.00089
F17 0.00001 0.00089 0.00091
F18 -0.00018 -0.00110 0.00022
F19 -0.00012 -0.00054 -0.00243
F20 -0.00092 0.00015 0.00075
F21 0.00026 -0.00049 0.00029
F22 0.00063 -0.00009 -0.00110
F23 -0.00051 0.00145 -0.00170
F24 0.09574 0.04341 0.01960
F25 -0.00030 -0.00023 -0.00028
F26 -0.00064 -0.00028 -0.00173
F27 0.00503 -0.00193 0.00254
F28 0.00118 0.00121 -0.00284
F29 0.00801 -0.00163 -0.00045
F30 0.00024 -0.00105 0.00064
F31 0.00067 0.00015 -0.00026
F32 -0.00642 0.00156 0.00599
F33 0.00038 0.00055 0.00071
F34 -0.00028 -0.00015 -0.00036
F35 0.00057 0.00091 -0.00062
F36 -0.00894 -0.01545 0.00485
Mg1 0.00014 -0.00082 -0.00033
Mg2 0.00211 0.00290 -0.00030
Mg3 -0.00166 0.00151 -0.00157
Mg4 0.00011 0.00043 0.00069
K1 -0.00149 0.00248 -0.00124
K2 0.00004 -0.00071 -0.00053
K3 0.00139 0.00023 0.00083
K4 -0.00501 0.00348 0.00113
K5 0.00067 0.00190 0.00212
K6 0.00012 0.00034 0.00053
K7 -0.00308 -0.00100 0.00656
K8 0.00050 0.00040 0.00083
K9 -0.00129 0.00089 0.00000
K10 0.00016 -0.00004 -0.00045
K11 -0.00007 -0.00037 0.00060
K12 0.00076 -0.00011 -0.00063
Zn1 -0.00136 0.00100 0.00121
Zn2 -0.00051 0.00195 0.00046
Zn3 -0.00181 -0.00201 0.00013
Sn1 -0.00174 0.00261 0.00110
Sn2 -0.00179 -0.00323 -0.00001
Sn3 0.00488 -0.00070 0.00256
Sn4 0.00401 0.00082 -0.00083
Sn5 -0.07629 -0.03066 -0.03730

F24 moved by 0.00445 0.01433 0.00000; energy -95576.107569
F1 -0.00010 0.00008 0.00009
F2 -0.00023 0.00017 -0.00076
F3 0.00016 0.00364 0.00011
F4 0.00065 0.00102 0.00106
F5 0.00011 0.00311 -0.00016
F6 -0.00018 0.00030 -0.00025
F7 -0.00096 0.00144 0.00047
F8 -0.00031 0.00119 -0.00112
F9 0.00058 -0.00155 0.00285
F10 0.00051 0.00078 -0.00034
F11 0.00012 0.00332 0.00203
F12 -0.00043 0.00304 -0.00053
F13 0.00104 -0.00099 0.00195
F14 0.00054 0.00048 0.00063
F15 0.00729 -0.00215 -0.00257
F16 -0.00037 0.00187 -0.00234
F17 0.00055 -0.00210 -0.00105
F18 0.00002 -0.00092 0.00041
F19 0.00018 0.00003 0.00037
F20 0.00114 0.00169 0.00115
F21 0.00025 0.00135 0.00100
F22 0.00053 -0.00045 0.00087
F23 -0.00079 -0.00285 -0.00086
F24 -0.06512 -0.08267 -0.01826
F25 -0.00025 0.00045 0.00003
F26 0.00112 -0.00268 0.00008
F27 0.00321 0.01703 -0.00742
F28 -0.00241 -0.00272 0.00216
F29 -0.00203 0.00025 0.00169
F30 0.00020 -0.00088 0.00183
F31 0.00057 -0.00078 -0.00146
F32 0.00391 -0.00417 -0.00557
F33 -0.00050 -0.00095 -0.00128
F34 -0.00019 -0.00005 -0.00047
F35 0.00118 0.00355 -0.00146
F36 0.00427 0.01219 -0.00302
Mg1 0.00018 -0.00135 -0.00043
Mg2 -0.00125 -0.00647 0.00009
Mg3 0.00013 0.00043 -0.00504
Mg4 0.00001 -0.00239 0.00217
K1 0.00156 0.00599 -0.00080
K2 -0.00165 0.00111 0.00026
K3 0.00197 -0.00171 0.00042
K4 -0.00854 0.00871 0.00295
K5 -0.00016 -0.00112 -0.00266
K6 0.00018 0.00056 -0.00030
K7 0.00061 0.00228 -0.00292
K8 0.00064 0.00027 -0.00122
K9 -0.00027 -0.00362 0.00016
K10 0.00029 -0.00116 0.00008
K11 -0.00006 -0.00068 0.00075
K12 -0.00044 -0.00098 0.00238
Zn1 -0.00274 -0.00474 0.00020
Zn2 -0.00080 0.00256 -0.00054
Zn3 0.00229 -0.00178 0.00520
Sn1 -0.00199 0.00329 -0.00305
Sn2 0.00480 0.00436 -0.00024
Sn3 -0.00319 0.00640 0.00128
Sn4 -0.00061 -0.00068 0.00095
Sn5 0.05475 0.03968 0.03005

F24 moved by -0.00445 -0.01433 0.00000; energy -95576.107558
F1 -0.00013 0.00025 0.00033
F2 0.00008 -0.00059 0.00027
F3 0.00069 -0.00255 0.00118
F4 0.00021 -0.00194 -0.00016
F5 0.00029 -0.00266 0.00062
F6 -0.00031 -0.00020 0.00040
F7 -0.00066 -0.00056 -0.00040
F8 0.00025 -0.00187 0.00014
F9 -0.00057 -0.00023 -0.00126
F10 0.00064 0.00051 -0.00066
F11 -0.00197 -0.00218 -0.00366
F12 0.00051 -0.00170 -0.00013
F13 0.00193 -0.00012 -0.00028
F14 0.00050 -0.00047 -0.00201
F15 -0.00712 0.00219 0.00383
F16 -0.00066 -0.00155 0.00090
F17 -0.00067 0.00244 0.00187
F18 -0.00056 -0.00085 0.00076
F19 -0.00049 -0.00048 -0.00260
F20 0.00042 -0.00204 -0.00150
F21 0.00002 -0.00126 0.00018
F22 0.00075 0.00021 -0.00135
F23 0.00165 0.00245 0.00127
F24 0.07033 0.08457 0.02000
F25 -0.00026 -0.00045 0.00010
F26 -0.00061 0.00018 -0.00182
F27 -0.00266 -0.01849 0.00762
F28 0.00180 0.00149 -0.00264
F29 0.00165 -0.00142 -0.00149
F30 0.00032 -0.00114 0.00041
F31 0.00014 0.00050 0.00104
F32 -0.00429 0.00393 0.00681
F33 0.00049 0.00082 0.00155
F34 -0.00033 -0.00038 -0.00007
F35 -0.00015 -0.00114 -0.00026
F36 -0.00470 -0.01257 0.00329
Mg1 -0.00009 -0.00028 -0.00081
Mg2 0.00095 0.00593 -0.00005
Mg3 -0.00170 0.00260 0.00037
Mg4 0.00025 0.00145 -0.00050
K1 -0.00162 -0.00495 -0.00047
K2 -0.00006 -0.00134 -0.00049
K3 0.00111 0.00130 0.00133
K4 0.00882 -0.00876 -0.00234
K5 0.00051 0.00193 0.00233
K6 0.00014 0.00023 0.00011
K7 -0.00190 -0.00346 0.00453
K8 0.00044 0.00030 0.00120
K9 -0.00083 0.00323 0.00049
K10 0.00007 0.00057 -0.00095
K11 0.00001 -0.00008 0.00024
K12 0.00092 0.00041 -0.00128
Zn1 -0.00082 0.00337 0.00240
Zn2 -0.00045 0.00165 -0.00005
Zn3 -0.00306 0.00134 -0.00423
Sn1 -0.00143 0.00200 0.00213
Sn2 -0.00172 -0.00478 -0.00124
Sn3 0.00249 -0.00391 0.00234
Sn4 0.00195 -0.00094 -0.00329
Sn5 -0.06048 -0.04051 -0.03447

F24 moved by 0.00257 0.00397 0.01424; energy -95576.107777
F1 0.00121 -0.00149 0.00217
F2 0.00014 -0.00070 0.00017
F3 0.00009 0.00254 -0.00084
F4 0.00088 0.00055 0.00081
F5 0.00007 0.00173 0.00024
F6 -0.00026 -0.00017 0.00057
F7 -0.00102 0.00113 0.00089
F8 0.00087 -0.00023 -0.00209
F9 0.00037 -0.00077 0.00333
F10 0.00053 0.00077 0.00033
F11 0.00050 0.00455 0.00064
F12 0.00008 0.00180 -0.00077
F13 0.00095 -0.00036 0.00247
F14 0.00009 0.00195 0.00110
F15 0.00085 -0.00310 -0.00198
F16 -0.00087 0.00083 -0.00189
F17 0.00136 -0.00186 -0.00240
F18 -0.00169 0.00038 0.00374
F19 0.00093 0.00059 0.00132
F20 0.00169 0.00039 -0.00098
F21 0.00014 0.00087 0.00120
F22 0.00005 -0.00046 0.00339
F23 0.00220 -0.00304 0.00093
F24 -0.04305 -0.03987 -0.05617
F25 -0.00003 -0.00025 0.00114
F26 0.00057 -0.00215 0.00069
F27 -0.00283 -0.00275 -0.00545
F28 0.00080 -0.00056 0.00270
F29 -0.00159 0.00022 0.00080
F30 -0.00008 -0.00064 0.00241
F31 0.00005 -0.00169 0.00043
F32 -0.00344 -0.00609 -0.00799
F33 -0.00094 -0.00204 -0.00028
F34 -0.00042 -0.00074 0.00029
F35 0.00056 0.00153 -0.00111
F36 0.00560 0.01478 -0.00361
Mg1 -0.00024 -0.00035 -0.00213
Mg2 -0.00194 -0.00448 0.00118
Mg3 -0.00001 0.00009 -0.00480
Mg4 0.00040 -0.00074 0.00069
K1 -0.00050 -0.00205 0.00289
K2 -0.00110 0.00087 -0.00080
K3 0.00186 -0.00134 0.00091
K4 -0.00730 0.00546 0.00492
K5 -0.00011 -0.00114 -0.00275
K6 -0.00017 0.00079 -0.00153
K7 -0.00145 0.00084 0.01445
K8 0.00041 -0.00082 -0.00235
K9 -0.00003 -0.00169 0.00118
K10 0.00011 -0.00029 -0.00058
K11 0.00008 0.00006 -0.00032
K12 0.00020 0.00028 0.00195
Zn1 -0.00252 -0.00368 0.00157
Zn2 0.00012 0.00326 -0.00289
Zn3 -0.00007 0.00284 0.00192
Sn1 -0.00123 0.00126 -0.00539
Sn2 0.00138 0.00329 -0.00247
Sn3 -0.00271 0.00225 0.00059
Sn4 0.00010 0.00084 0.00333
Sn5 0.05034 0.02884 0.04381

F24 moved by -0.00257 -0.00397 -0.01424; energy -95576.107784
F1 -0.00146 0.00185 -0.00176
F2 -0.00029 0.00028 -0.00066
F3 0.00076 -0.00147 0.00211
F4 -0.00002 -0.00149 0.00010
F5 0.00033 -0.00132 0.00025
F6 -0.00023 0.00027 -0.00040
F7 -0.00060 -0.00024 -0.00084
F8 -0.00095 -0.00046 0.00111
F9 -0.00035 -0.00102 -0.00172
F10 0.00062 0.00053 -0.00133
F11 -0.00234 -0.00336 -0.00232
F12 0.00002 -0.00048 0.00012
F13 0.00202 -0.00075 -0.00078
F14 0.00092 -0.00190 -0.00248
F15 -0.00083 0.00314 0.00329
F16 -0.00018 -0.00052 0.00048
F17 -0.00149 0.00219 0.00326
F18 0.00116 -0.00214 -0.00259
F19 -0.00122 -0.00103 -0.00356
F20 -0.00013 -0.00075 0.00057
F21 0.00012 -0.00079 -0.00001
F22 0.00121 0.00020 -0.00377
F23 -0.00130 0.00258 -0.00049
F24 0.04665 0.04090 0.05472
F25 -0.00047 0.00024 -0.00099
F26 -0.00008 -0.00036 -0.00242
F27 0.00352 0.00218 0.00526
F28 -0.00143 -0.00069 -0.00315
F29 0.00121 -0.00141 -0.00060
F30 0.00059 -0.00138 -0.00015
F31 0.00065 0.00137 -0.00086
F32 0.00312 0.00586 0.00925
F33 0.00095 0.00193 0.00060
F34 -0.00010 0.00030 -0.00084
F35 0.00047 0.00090 -0.00063
F36 -0.00611 -0.01533 0.00387
Mg1 0.00034 -0.00128 0.00089
Mg2 0.00165 0.00401 -0.00114
Mg3 -0.00156 0.00295 0.00011
Mg4 -0.00014 -0.00018 0.00093
K1 0.00023 0.00210 -0.00390
K2 -0.00061 -0.00111 0.00054
K3 0.00122 0.00093 0.00086
K4 0.00745 -0.00548 -0.00418
K5 0.00045 0.00195 0.00239
K6 0.00048 0.00002 0.00131
K7 -0.00004 -0.00205 -0.01147
K8 0.00067 0.00136 0.00232
K9 -0.00107 0.00131 -0.00055
K10 0.00024 -0.00029 -0.00031
K11 -0.00013 -0.00081 0.00130
K12 0.00026 -0.00083 -0.00084
Zn1 -0.00105 0.00231 0.00109
Zn2 -0.00136 0.00099 0.00227
Zn3 -0.00063 -0.00322 -0.00085
Sn1 -0.00219 0.00403 0.00443
Sn2 0.00175 -0.00373 0.00080
Sn3 0.00200 0.00020 0.00306
Sn4 0.00124 -0.00244 -0.00564
Sn5 -0.05395 -0.02851 -0.04650

F25 moved by 0.01500 0.00000 0.00001; energy -95576.107723
F1 0.00045 0.00095 -0.00033
F2 0.00083 -0.00033 -0.00119
F3 0.00041 0.00056 0.00109
F4 0.00135 -0.00052 -0.00020
F5 -0.00324 0.00059 0.00159
F6 0.01311 -0.00964 -0.00154
F7 -0.00088 0.00116 0.00047
F8 0.00002 -0.00026 -0.00035
F9 0.00012 -0.00151 0.00021
F10 0.00071 -0.00038 -0.00116
F11 -0.00096 0.00049 -0.00063
F12 0.00010 0.00062 -0.00058
F13 0.00310 0.00014 0.00026
F14 0.00060 -0.00017 -0.00037
F15 0.00012 -0.00019 0.00096
F16 0.00099 -0.00125 0.00153
F17 0.00023 0.00055 0.00030
F18 0.00033 -0.00159 0.00014
F19 0.00012 0.00012 -0.00110
F20 0.00071 -0.00023 0.00024
F21 0.01299 0.00627 0.00895
F22 -0.00574 -0.00616 0.00091
F23 0.00031 -0.00032 -0.00010
F24 0.00050 -0.00043 0.00000
F25 -0.07847 0.02454 -0.04379
F26 0.00227 -0.00248 0.00058
F27 0.00041 -0.00041 0.00057
F28 -0.00051 -0.00078 -0.00055
F29 -0.00020 0.00042 0.00076
F30 0.01241 -0.01014 -0.00259
F31 -0.00412 0.00157 0.00354
F32 -0.00028 -0.00014 0.00126
F33 -0.00432 -0.00229 0.00077
F34 0.01336 0.00880 0.00585
F35 0.00044 0.00157 -0.00072
F36 -0.00037 -0.00006 0.00040
Mg1 -0.00531 -0.00226 0.00222
Mg2 0.00049 -0.00047 -0.00017
Mg3 -0.00588 -0.00040 -0.00010
Mg4 0.02263 -0.00708 0.01330
K1 0.00011 0.00024 -0.00091
K2 -0.00104 0.00118 -0.00036
K3 0.00147 -0.00013 0.00081
K4 0.00000 0.00001 0.00023
K5 0.00338 -0.00069 0.00034
K6 0.00091 -0.00028 0.00117
K7 -0.00027 -0.00041 0.00026
K8 0.00064 0.00062 0.00008
K9 -0.00077 -0.00040 -0.00090
K10 0.00065 -0.00088 0.00034
K11 0.00333 -0.00006 0.00171
K12 -0.00013 -0.00051 -0.00061
Zn1 -0.00158 -0.00081 0.00073
Zn2 0.01677 -0.00345 0.00995
Zn3 0.00072 -0.00071 0.00014
Sn1 -0.00378 0.00495 -0.00058
Sn2 0.00237 0.00002 0.00002
Sn3 -0.00102 0.00173 0.00092
Sn4 -0.00026 -0.00013 -0.00210
Sn5 -0.00033 0.00083 -0.00208

F25 moved by -0.01500 0.00000 -0.00001; energy -95576.107731
F1 -0.00066 -0.00063 0.00075
F2 -0.00100 -0.00010 0.00068
F3 0.00044 0.00050 0.00019
F4 -0.00046 -0.00042 0.00111
F5 0.00365 -0.00019 -0.00125
F6 -0.01337 0.00950 0.00170
F7 -0.00073 -0.00030 -0.00042
F8 -0.00010 -0.00043 -0.00062
F9 -0.00010 -0.00027 0.00138
F10 0.00044 0.00166 0.00015
F11 -0.00090 0.00062 -0.00106
F12 0.00002 0.00071 -0.00007
F13 -0.00013 -0.00122 0.00141
F14 0.00043 0.00020 -0.00101
F15 -0.00004 0.00025 0.00035
F16 -0.00205 0.00156 -0.00293
F17 -0.00035 -0.00023 0.00056
F18 -0.00087 -0.00017 0.00102
F19 -0.00044 -0.00056 -0.00114
F20 0.00083 -0.00011 -0.00061
F21 -0.01252 -0.00608 -0.00754
F22 0.00704 0.00582 -0.00130
F23 0.00056 -0.00010 0.00053
F24 0.00040 -0.00040 -0.00045
F25 0.07781 -0.02452 0.04375
F26 -0.00173 -0.00002 -0.00232
F27 0.00024 -0.00034 -0.00068
F28 -0.00010 -0.00046 0.00008
F29 -0.00011 -0.00159 -0.00054
F30 -0.01210 0.00834 0.00487
F31 0.00483 -0.00186 -0.00391
F32 -0.00009 -0.00009 0.00000
F33 0.00431 0.00235 -0.00055
F34 -0.01410 -0.00938 -0.00658
F35 0.00058 0.00085 -0.00100
F36 -0.00013 -0.00046 -0.00012
Mg1 0.00540 0.00069 -0.00343
Mg2 -0.00082 0.00003 0.00022
Mg3 0.00431 0.00339 -0.00458
Mg4 -0.02140 0.00531 -0.01011
K1 -0.00038 -0.00017 -0.00013
K2 -0.00065 -0.00142 0.00012
K3 0.00161 -0.00027 0.00095
K4 0.00010 -0.00002 0.00043
K5 -0.00303 0.00152 -0.00067
K6 -0.00024 0.00120 -0.00157
K7 -0.00102 -0.00081 0.00141
K8 0.00045 -0.00006 -0.00010
K9 -0.00032 0.00003 0.00153
K10 -0.00068 0.00019 -0.00104
K11 -0.00338 -0.00069 -0.00073
K12 0.00059 -0.00005 0.00171
Zn1 -0.00198 -0.00054 0.00191
Zn2 -0.01885 0.00849 -0.01192
Zn3 -0.00142 0.00031 0.00085
Sn1 0.00036 0.00030 -0.00033
Sn2 0.00069 -0.00050 -0.00154
Sn3 0.00034 0.00070 0.00271
Sn4 0.00160 -0.00149 -0.00024
Sn5 -0.00077 0.00145 -0.00026

F25 moved by 0.00445 0.01433 0.00000; energy -95576.107886
F1 0.00023 0.00229 -0.00034
F2 0.00002 -0.00110 0.00083
F3 0.00048 0.00034 0.00085
F4 0.00061 -0.00124 0.00139
F5 -0.00048 -0.00316 -0.00006
F6 -0.00527 0.00027 0.00039
F7 -0.00050 0.00113 0.00097
F8 -0.00009 -0.00061 -0.00015
F9 -0.00046 0.00036 0.00117
F10 0.00012 0.00232 -0.00008
F11 -0.00077 0.00126 -0.00112
F12 0.00020 0.00049 -0.00078
F13 0.00266 0.00121 0.00064
F14 0.00034 0.00045 -0.00129
F15 -0.00019 0.00045 0.00009
F16 -0.00125 -0.00007 -0.00200
F17 0.00021 0.00083 -0.00064
F18 -0.00142 0.00195 0.00101
F19 0.00026 0.00014 -0.00207
F20 0.00078 -0.00008 -0.00034
F21 0.00711 -0.00104 0.00579
F22 0.00006 0.01330 -0.01003
F23 0.00050 -0.00063 -0.00025
F24 0.00068 -0.00003 -0.00055
F25 -0.00001 -0.05957 0.02071
F26 -0.00027 -0.00113 -0.00205
F27 0.00029 -0.00051 0.00002
F28 0.00152 0.00211 0.00051
F29 -0.00026 0.00042 0.00110
F30 -0.00401 -0.00020 0.00190
F31 0.00053 -0.00340 -0.00112
F32 -0.00013 -0.00032 0.00021
F33 0.00015 0.01596 -0.01004
F34 0.00418 -0.00251 0.00352
F35 0.00039 0.00081 0.00017
F36 -0.00008 -0.00004 0.00073
Mg1 -0.00045 -0.00184 -0.00254
Mg2 -0.00022 0.00101 -0.00057
Mg3 -0.00169 0.00011 -0.00414
Mg4 0.00006 0.01643 -0.00364
K1 -0.00016 -0.00016 0.00068
K2 -0.00011 -0.00204 0.00019
K3 0.00162 -0.00060 0.00066
K4 0.00011 -0.00033 0.00018
K5 0.00097 0.00218 -0.00062
K6 0.00060 0.00431 -0.00008
K7 -0.00071 -0.00080 0.00240
K8 0.00033 -0.00197 0.00021
K9 -0.00056 0.00042 -0.00038
K10 -0.00033 0.00322 0.00008
K11 0.00051 0.00256 0.00007
K12 0.00020 0.00045 0.00006
Zn1 -0.00196 -0.00153 0.00057
Zn2 -0.00169 0.01550 -0.00464
Zn3 -0.00041 0.00141 -0.00005
Sn1 -0.00077 -0.00141 0.00014
Sn2 -0.00125 -0.00665 -0.00080
Sn3 -0.00033 0.00070 0.00362
Sn4 0.00067 -0.00143 0.00062
Sn5 -0.00059 0.00008 -0.00145

F25 moved by -0.00445 -0.01433 0.00000; energy -95576.107888
F1 -0.00049 -0.00194 0.00075
F2 -0.00017 0.00069 -0.00132
F3 0.00036 0.00072 0.00043
F4 0.00026 0.00028 -0.00050
F5 0.00089 0.00357 0.00043
F6 0.00475 -0.00009 -0.00022
F7 -0.00113 -0.00025 -0.00091
F8 0.00001 -0.00009 -0.00082
F9 0.00047 -0.00215 0.00040
F10 0.00104 -0.00102 -0.00092
F11 -0.00109 -0.00014 -0.00056
F12 -0.00009 0.00085 0.00012
F13 0.00033 -0.00232 0.00103
F14 0.00069 -0.00043 -0.00009
F15 0.00028 -0.00038 0.00122
F16 0.00019 0.00040 0.00056
F17 -0.00035 -0.00048 0.00150
F18 0.00089 -0.00372 0.00015
F19 -0.00057 -0.00060 -0.00017
F20 0.00075 -0.00026 -0.00003
F21 -0.00681 0.00106 -0.00457
F22 0.00113 -0.01330 0.00932
F23 0.00037 0.00020 0.00070
F24 0.00022 -0.00079 0.00010
F25 -0.00054 0.05963 -0.02050
F26 0.00078 -0.00139 0.00033
F27 0.00037 -0.00024 -0.00012
F28 -0.00214 -0.00334 -0.00099
F29 -0.00003 -0.00161 -0.00088
F30 0.00456 -0.00189 0.00032
F31 0.00015 0.00313 0.00078
F32 -0.00024 0.00010 0.00106
F33 -0.00010 -0.01641 0.01063
F34 -0.00471 0.00217 -0.00410
F35 0.00064 0.00161 -0.00191
F36 -0.00043 -0.00049 -0.00044
Mg1 0.00056 0.00018 0.00129
Mg2 -0.00008 -0.00146 0.00062
Mg3 0.00011 0.00297 -0.00051
Mg4 0.00028 -0.01727 0.00533
K1 -0.00011 0.00022 -0.00173
K2 -0.00160 0.00179 -0.00043
K3 0.00145 0.00020 0.00110
K4 -0.00002 0.00033 0.00048
K5 -0.00064 -0.00096 0.00050
K6 -0.00013 -0.00345 -0.00023
K7 -0.00058 -0.00041 -0.00072
K8 0.00075 0.00252 -0.00021
K9 -0.00053 -0.00079 0.00102
K10 0.00056 -0.00386 -0.00088
K11 -0.00056 -0.00371 0.00066
K12 0.00027 -0.00101 0.00103
Zn1 -0.00159 0.00018 0.00207
Zn2 0.00041 -0.01140 0.00405
Zn3 -0.00030 -0.00183 0.00104
Sn1 -0.00266 0.00673 -0.00105
Sn2 0.00436 0.00620 -0.00072
Sn3 -0.00036 0.00175 -0.00001
Sn4 0.00067 -0.00021 -0.00296
Sn5 -0.00052 0.00221 -0.00092

F25 moved by 0.00257 0.00397 0.01424; energy -95576.107626
F1 -0.00036 0.00135 -0.00205
F2 -0.00041 0.00071 0.00059
F3 0.00074 0.00054 0.00348
F4 -0.00017 0.00077 0.00120
F5 -0.00189 -0.00003 0.01774
F6 0.00161 -0.00195 -0.00547
F7 -0.00071 0.00175 0.00110
F8 -0.00058 0.00036 0.00159
F9 -0.00043 -0.00031 -0.00080
F10 0.00021 0.00124 -0.00126
F11 -0.00099 0.00039 0.00000
F12 -0.00107 -0.00056 0.00112
F13 0.00261 0.00032 -0.00113
F14 0.00068 -0.00043 -0.00042
F15 0.00013 -0.00049 0.00107
F16 0.00171 -0.00239 0.00192
F17 0.00001 -0.00057 0.00071
F18 0.00036 -0.00049 -0.00098
F19 -0.00068 -0.00061 -0.00100
F20 0.00048 0.00000 0.00141
F21 0.01295 0.00498 0.00464
F22 -0.00308 -0.01260 -0.00013
F23 -0.00069 -0.00143 0.00149
F24 0.00085 -0.00044 0.00075
F25 -0.04884 0.01920 -0.09316
F26 0.00205 -0.00362 0.00119
F27 0.00112 -0.00086 0.00280
F28 -0.00056 0.00013 -0.00125
F29 -0.00044 0.00117 0.00141
F30 0.00370 -0.00362 -0.00621
F31 -0.00325 0.00155 0.01473
F32 -0.00050 -0.00013 0.00266
F33 -0.00148 -0.00936 -0.00053
F34 0.01284 0.00778 0.00233
F35 0.00099 0.00287 0.00081
F36 -0.00002 0.00143 0.00185
Mg1 -0.00204 -0.00421 0.00207
Mg2 0.00275 -0.00226 -0.00569
Mg3 -0.00324 -0.00222 0.00017
Mg4 0.01421 -0.00421 0.03050
K1 -0.00004 0.00149 -0.00213
K2 -0.00108 0.00041 0.00090
K3 0.00166 -0.00064 -0.00027
K4 0.00019 -0.00039 -0.00070
K5 0.00130 -0.00140 0.00380
K6 -0.00030 0.00107 0.00456
K7 -0.00044 0.00073 -0.00101
K8 0.00065 0.00069 0.00055
K9 -0.00149 -0.00089 -0.00248
K10 0.00147 0.00119 0.00350
K11 0.00089 0.00060 0.00519
K12 -0.00052 -0.00079 -0.00206
Zn1 -0.00216 -0.00165 -0.00152
Zn2 0.01010 -0.00063 0.02211
Zn3 0.00242 -0.00205 -0.00533
Sn1 -0.00272 0.00319 0.00251
Sn2 0.00257 0.00077 0.00215
Sn3 -0.00052 0.00320 -0.00082
Sn4 0.00034 0.00137 -0.00396
Sn5 -0.00093 0.00004 -0.00464

F25 moved by -0.00257 -0.00397 -0.01424; energy -95576.107628
F1 0.00012 -0.00099 0.00246
F2 0.00027 -0.00113 -0.00107
F3 0.00011 0.00052 -0.00217
F4 0.00103 -0.00171 -0.00032
F5 0.00225 0.00040 -0.01682
F6 -0.00223 0.00214 0.00564
F7 -0.00092 -0.00089 -0.00104
F8 0.00050 -0.00105 -0.00256
F9 0.00044 -0.00148 0.00237
F10 0.00094 0.00005 0.00027
F11 -0.00086 0.00072 -0.00168
F12 0.00116 0.00187 -0.00178
F13 0.00037 -0.00143 0.00279
F14 0.00035 0.00045 -0.00096
F15 -0.00004 0.00055 0.00023
F16 -0.00275 0.00269 -0.00335
F17 -0.00014 0.00092 0.00013
F18 -0.00089 -0.00128 0.00214
F19 0.00037 0.00017 -0.00122
F20 0.00106 -0.00035 -0.00178
F21 -0.01246 -0.00485 -0.00342
F22 0.00440 0.01237 -0.00023
F23 0.00158 0.00103 -0.00105
F24 0.00005 -0.00038 -0.00120
F25 0.04799 -0.01889 0.09274
F26 -0.00153 0.00111 -0.00288
F27 -0.00048 0.00012 -0.00293
F28 -0.00005 -0.00135 0.00077
F29 0.00014 -0.00234 -0.00120
F30 -0.00311 0.00154 0.00846
F31 0.00401 -0.00185 -0.01553
F32 0.00012 -0.00008 -0.00139
F33 0.00149 0.00934 0.00071
F34 -0.01359 -0.00832 -0.00289
F35 0.00003 -0.00047 -0.00254
F36 -0.00048 -0.00192 -0.00156
Mg1 0.00215 0.00258 -0.00335
Mg2 -0.00301 0.00178 0.00570
Mg3 0.00165 0.00526 -0.00478
Mg4 -0.01221 0.00195 -0.02689
K1 -0.00023 -0.00141 0.00108
K2 -0.00062 -0.00066 -0.00113
K3 0.00141 0.00025 0.00202
K4 -0.00009 0.00038 0.00137
K5 -0.00095 0.00245 -0.00398
K6 0.00067 -0.00025 -0.00480
K7 -0.00086 -0.00197 0.00268
K8 0.00043 -0.00012 -0.00057
K9 0.00039 0.00051 0.00311
K10 -0.00115 -0.00178 -0.00434
K11 -0.00094 -0.00169 -0.00443
K12 0.00100 0.00022 0.00316
Zn1 -0.00140 0.00032 0.00415
Zn2 -0.01278 0.00599 -0.02411
Zn3 -0.00318 0.00166 0.00635
Sn1 -0.00071 0.00213 -0.00343
Sn2 0.00051 -0.00127 -0.00367
Sn3 -0.00017 -0.00077 0.00442
Sn4 0.00100 -0.00298 0.00164
Sn5 -0.00018 0.00221 0.00230

F26 moved by 0.01500 0.00000 0.00001; energy -95576.107823
F1 0.00004 -0.00060 0.00104
F2 0.00022 0.00017 -0.00074
F3 0.00041 0.00004 0.00048
F4 0.00042 -0.00056 0.00132
F5 0.00019 -0.00008 0.00096
F6 -0.00049 0.00003 0.00043
F7 -0.00067 -0.00047 -0.00072
F8 -0.00014 -0.00002 -0.00042
F9 -0.00003 -0.00033 0.00104
F10 0.00060 0.00051 -0.00058
F11 0.00025 -0.00021 -0.00134
F12 -0.00079 -0.00133 0.00013
F13 0.00119 -0.00048 0.00030
F14 -0.00361 0.00541 -0.00529
F15 0.00009 0.00001 0.00222
F16 0.00026 -0.00076 0.00057
F17 -0.00109 0.00086 0.00299
F18 -0.00120 -0.00045 0.00072
F19 0.00783 -0.01425 -0.00381
F20 0.00094 -0.00185 -0.00010
F21 0.00007 -0.00012 0.00085
F22 0.01419 0.00804 0.00610
F23 0.00975 0.00433 0.00636
F24 0.00135 0.00022 -0.00022
F25 0.00173 -0.00117 0.00192
F26 -0.06557 0.02041 -0.02577
F27 0.00080 -0.00006 -0.00083
F28 -0.00006 -0.00017 0.00008
F29 -0.00021 -0.00034 0.00046
F30 -0.00437 0.00150 0.00630
F31 0.01072 -0.00745 -0.00540
F32 -0.00299 0.00118 -0.00807
F33 0.00007 -0.00051 0.00077
F34 -0.00572 -0.00794 0.00122
F35 0.00029 -0.00022 -0.00152
F36 -0.00023 0.00003 0.00014
Mg1 0.00149 0.00078 -0.00039
Mg2 0.00021 0.00038 -0.00051
Mg3 0.00025 0.00068 -0.00357
Mg4 -0.00076 0.00032 -0.00073
K1 -0.00045 0.00050 -0.00118
K2 -0.00088 -0.00016 -0.00076
K3 0.00166 0.00021 0.00147
K4 -0.00003 -0.00089 -0.00059
K5 -0.00020 -0.00011 -0.00172
K6 0.00323 0.00129 -0.00123
K7 -0.00539 -0.00271 0.00453
K8 -0.00060 -0.00065 0.00062
K9 -0.00067 0.00026 0.00016
K10 0.00055 0.00043 -0.00181
K11 -0.00058 0.00093 0.00026
K12 0.00272 0.00035 0.00199
Zn1 -0.00217 0.00154 0.00242
Zn2 0.01207 -0.00183 0.00510
Zn3 -0.00488 -0.00133 0.00365
Sn1 0.00470 0.00288 0.00377
Sn2 0.00170 -0.00051 -0.00212
Sn3 0.02391 -0.00688 0.01360
Sn4 0.00094 0.00098 -0.00453
Sn5 -0.00103 0.00021 -0.00044

F26 moved by -0.01500 0.00000 -0.00001; energy -95576.107816
F1 -0.00028 0.00094 -0.00063
F2 -0.00034 -0.00061 0.00025
F3 0.00043 0.00102 0.00080
F4 0.00045 -0.00038 -0.00043
F5 0.00021 0.00049 -0.00048
F6 0.00001 0.00006 -0.00026
F7 -0.00095 0.00135 0.00078
F8 0.00007 -0.00068 -0.00056
F9 0.00005 -0.00145 0.00051
F10 0.00055 0.00077 -0.00042
F11 -0.00210 0.00133 -0.00036
F12 0.00089 0.00265 -0.00079
F13 0.00182 -0.00061 0.00138
F14 0.00459 -0.00545 0.00395
F15 0.00000 0.00006 -0.00091
F16 -0.00130 0.00107 -0.00198
F17 0.00096 -0.00052 -0.00214
F18 0.00070 -0.00134 0.00045
F19 -0.00834 0.01425 0.00163
F20 0.00060 0.00150 -0.00027
F21 0.00020 0.00020 0.00035
F22 -0.01264 -0.00812 -0.00637
F23 -0.00908 -0.00487 -0.00616
F24 -0.00044 -0.00104 -0.00024
F25 -0.00226 0.00116 -0.00178
F26 0.06609 -0.02282 0.02324
F27 -0.00017 -0.00067 0.00069
F28 -0.00056 -0.00106 -0.00055
F29 -0.00009 -0.00083 -0.00024
F30 0.00484 -0.00351 -0.00409
F31 -0.00985 0.00699 0.00489
F32 0.00253 -0.00140 0.00946
F33 -0.00007 0.00039 -0.00047
F34 0.00514 0.00751 -0.00179
F35 0.00072 0.00262 -0.00022
F36 -0.00027 -0.00054 0.00014
Mg1 -0.00141 -0.00240 -0.00085
Mg2 -0.00050 -0.00084 0.00054
Mg3 -0.00183 0.00235 -0.00108
Mg4 0.00102 -0.00124 0.00236
K1 0.00018 -0.00042 0.00012
K2 -0.00083 -0.00008 0.00052
K3 0.00142 -0.00059 0.00028
K4 0.00012 0.00088 0.00126
K5 0.00055 0.00092 0.00137
K6 -0.00335 -0.00066 0.00130
K7 0.00415 0.00146 -0.00282
K8 0.00169 0.00118 -0.00063
K9 -0.00042 -0.00063 0.00048
K10 -0.00020 -0.00101 0.00093
K11 0.00053 -0.00166 0.00071
K12 -0.00224 -0.00092 -0.00089
Zn1 -0.00138 -0.00288 0.00022
Zn2 -0.01242 0.00532 -0.00453
Zn3 0.00415 0.00098 -0.00261
Sn1 -0.00820 0.00243 -0.00465
Sn2 0.00139 0.00005 0.00060
Sn3 -0.02487 0.00987 -0.01067
Sn4 0.00040 -0.00260 0.00219
Sn5 -0.00004 0.00204 -0.00192

F26 moved by 0.00445 0.01433 0.00000; energy -95576.107853
F1 -0.00078 0.00243 -0.00118
F2 0.00104 0.00191 0.00026
F3 0.00032 0.00193 0.00104
F4 0.00044 -0.00085 0.00018
F5 0.00023 0.00043 -0.00029
F6 0.00043 0.00132 -0.00128
F7 -0.00112 0.00295 0.00065
F8 0.00010 0.00047 0.00062
F9 -0.00013 -0.00241 0.00441
F10 0.00128 0.00341 -0.00073
F11 -0.00089 0.00234 -0.00086
F12 0.00072 0.00240 -0.00069
F13 0.00000 -0.00299 0.00188
F14 0.00198 0.01501 -0.00814
F15 0.00005 0.00016 -0.00048
F16 -0.00116 0.00121 -0.00196
F17 0.00025 0.00036 -0.00104
F18 -0.00342 0.00250 0.00139
F19 -0.00756 0.00496 0.00038
F20 0.00048 0.00130 -0.00032
F21 0.00016 -0.00038 -0.00037
F22 0.00218 -0.00437 0.00185
F23 0.00665 -0.00252 0.00700
F24 -0.00021 -0.00137 -0.00064
F25 -0.00084 0.00015 -0.00169
F26 0.00177 -0.06367 0.02340
F27 0.00105 -0.00149 0.00187
F28 0.00013 -0.00040 0.00011
F29 -0.00003 -0.00124 0.00018
F30 0.00116 -0.00523 -0.00322
F31 -0.00441 0.00141 0.00210
F32 0.00009 -0.00507 0.00058
F33 0.00018 0.00110 -0.00054
F34 0.00021 0.01314 -0.00735
F35 0.00075 0.00320 -0.00039
F36 -0.00060 -0.00110 0.00101
Mg1 -0.00201 -0.00701 0.00048
Mg2 -0.00030 -0.00104 -0.00053
Mg3 -0.00096 0.00423 -0.00164
Mg4 0.00026 -0.00152 0.00306
K1 0.00006 -0.00070 0.00015
K2 -0.00102 -0.00118 -0.00008
K3 0.00122 -0.00265 0.00097
K4 0.00015 0.00127 -0.00022
K5 0.00013 0.00168 0.00000
K6 0.00077 0.00381 -0.00013
K7 -0.00199 0.00249 0.00089
K8 0.00021 -0.00043 -0.00055
K9 -0.00048 -0.00068 0.00016
K10 0.00016 -0.00099 0.00148
K11 0.00060 -0.00271 0.00106
K12 0.00081 -0.00073 -0.00206
Zn1 -0.00147 -0.00441 0.00057
Zn2 0.00433 0.00864 0.00289
Zn3 -0.00101 -0.00225 -0.00271
Sn1 0.00281 0.00429 -0.00773
Sn2 0.00217 -0.00201 -0.00080
Sn3 -0.00446 0.03007 -0.01307
Sn4 0.00027 -0.00287 0.00160
Sn5 -0.00077 0.00371 -0.00198

F26 moved by -0.00445 -0.01433 0.00000; energy -95576.107889
F1 0.00054 -0.00210 0.00160
F2 -0.00121 -0.00234 -0.00076
F3 0.00053 -0.00088 0.00024
F4 0.00042 -0.00010 0.00070
F5 0.00017 -0.00002 0.00076
F6 -0.00092 -0.00121 0.00145
F7 -0.00049 -0.00209 -0.00060
F8 -0.00018 -0.00116 -0.00160
F9 0.00015 0.00061 -0.00279
F10 -0.00012 -0.00211 -0.00027
F11 -0.00095 -0.00123 -0.00083
F12 -0.00063 -0.00109 0.00003
F13 0.00296 0.00186 -0.00020
F14 -0.00083 -0.01438 0.00646
F15 0.00003 -0.00010 0.00179
F16 0.00012 -0.00090 0.00054
F17 -0.00039 -0.00001 0.00191
F18 0.00285 -0.00424 -0.00023
F19 0.00708 -0.00538 -0.00259
F20 0.00106 -0.00166 -0.00006
F21 0.00011 0.00046 0.00155
F22 -0.00095 0.00404 -0.00230
F23 -0.00586 0.00213 -0.00663
F24 0.00112 0.00055 0.00019
F25 0.00033 -0.00014 0.00182
F26 -0.00048 0.06047 -0.02420
F27 -0.00041 0.00075 -0.00199
F28 -0.00074 -0.00084 -0.00059
F29 -0.00027 0.00007 0.00004
F30 -0.00062 0.00321 0.00537
F31 0.00511 -0.00165 -0.00252
F32 -0.00050 0.00485 0.00088
F33 -0.00018 -0.00121 0.00085
F34 -0.00065 -0.01383 0.00701
F35 0.00028 -0.00079 -0.00135
F36 0.00010 0.00060 -0.00074
Mg1 0.00212 0.00541 -0.00174
Mg2 0.00001 0.00058 0.00058
Mg3 -0.00062 -0.00117 -0.00300
Mg4 0.00000 0.00059 -0.00143
K1 -0.00033 0.00077 -0.00121
K2 -0.00069 0.00094 -0.00017
K3 0.00186 0.00225 0.00080
K4 -0.00006 -0.00128 0.00088
K5 0.00022 -0.00085 -0.00033
K6 -0.00059 -0.00307 0.00003
K7 0.00073 -0.00369 0.00077
K8 0.00086 0.00101 0.00054
K9 -0.00061 0.00031 0.00048
K10 0.00019 0.00039 -0.00237
K11 -0.00066 0.00195 -0.00008
K12 -0.00032 -0.00007 0.00303
Zn1 -0.00210 0.00309 0.00208
Zn2 -0.00563 -0.00441 -0.00353
Zn3 0.00032 0.00183 0.00372
Sn1 -0.00617 0.00113 0.00684
Sn2 0.00093 0.00155 -0.00074
Sn3 0.00325 -0.02716 0.01582
Sn4 0.00106 0.00126 -0.00395
Sn5 -0.00031 -0.00146 -0.00039

F26 moved by 0.00257 0.00397 0.01424; energy -95576.107703
F1 0.00024 -0.00070 0.00158
F2 -0.00032 0.00024 -0.00269
F3 0.00042 0.00063 0.00087
F4 0.00064 -0.00071 0.00326
F5 0.00013 -0.00010 0.00195
F6 -0.00056 -0.00070 0.00082
F7 -0.00035 -0.00016 -0.00209
F8 0.00007 0.00032 -0.00004
F9 -0.00009 -0.00049 0.00541
F10 0.00142 0.00232 -0.00156
F11 0.00024 -0.00110 -0.00234
F12 -0.00105 -0.00195 0.00074
F13 0.00053 -0.00003 0.00146
F14 -0.00277 -0.00224 -0.00649
F15 0.00022 -0.00005 0.00324
F16 0.00067 -0.00135 0.00182
F17 -0.00202 0.00132 0.00475
F18 -0.00580 0.00395 0.00302
F19 -0.00414 0.00244 -0.00897
F20 0.00089 -0.00243 0.00029
F21 -0.00050 -0.00055 0.00243
F22 0.01198 0.00653 0.00168
F23 0.00974 0.00382 0.00336
F24 0.00118 0.00007 0.00088
F25 0.00114 -0.00167 0.00196
F26 -0.02868 0.01415 -0.08308
F27 0.00005 0.00054 0.00019
F28 0.00062 0.00025 0.00123
F29 -0.00221 0.00150 0.00274
F30 -0.00229 0.00167 0.01710
F31 0.00415 -0.00301 -0.00706
F32 -0.00728 0.00019 0.02530
F33 -0.00006 -0.00080 0.00120
F34 -0.00377 -0.01125 -0.00024
F35 0.00024 0.00064 -0.00189
F36 0.00005 0.00062 0.00117
Mg1 0.00111 0.00116 0.00110
Mg2 -0.00023 -0.00003 -0.00231
Mg3 0.00201 0.00010 -0.00827
Mg4 -0.00039 0.00117 -0.00246
K1 -0.00054 0.00090 -0.00203
K2 -0.00113 -0.00084 -0.00202
K3 0.00166 0.00036 0.00219
K4 -0.00028 -0.00123 -0.00199
K5 -0.00079 -0.00034 -0.00303
K6 -0.00037 0.00097 0.00332
K7 -0.00084 -0.00060 0.00502
K8 0.00000 -0.00090 0.00184
K9 -0.00051 -0.00004 -0.00074
K10 0.00035 0.00138 -0.00288
K11 -0.00038 0.00031 0.00132
K12 0.00086 -0.00104 0.00401
Zn1 -0.00236 0.00135 0.00361
Zn2 0.00552 0.00061 0.01276
Zn3 -0.00272 -0.00269 0.00401
Sn1 0.00648 -0.00602 -0.00101
Sn2 0.00281 -0.00142 -0.00577
Sn3 0.01277 -0.00456 0.03624
Sn4 0.00126 0.00204 -0.00721
Sn5 0.00300 -0.00252 -0.00814

F26 moved by -0.00257 -0.00397 -0.01424; energy -95576.107731
F1 -0.00048 0.00106 -0.00118
F2 0.00017 -0.00064 0.00220
F3 0.00043 0.00043 0.00043
F4 0.00023 -0.00024 -0.00235
F5 0.00027 0.00050 -0.00147
F6 0.00008 0.00081 -0.00066
F7 -0.00127 0.00104 0.00214
F8 -0.00015 -0.00101 -0.00092
F9 0.00010 -0.00130 -0.00380
F10 -0.00025 -0.00099 0.00054
F11 -0.00211 0.00221 0.00066
F12 0.00115 0.00328 -0.00140
F13 0.00243 -0.00108 0.00019
F14 0.00381 0.00211 0.00518
F15 -0.00013 0.00012 -0.00193
F16 -0.00172 0.00166 -0.00324
F17 0.00189 -0.00097 -0.00389
F18 0.00519 -0.00565 -0.00185
F19 0.00391 -0.00305 0.00666
F20 0.00064 0.00210 -0.00066
F21 0.00075 0.00061 -0.00125
F22 -0.01052 -0.00670 -0.00214
F23 -0.00911 -0.00432 -0.00299
F24 -0.00027 -0.00089 -0.00132
F25 -0.00165 0.00167 -0.00186
F26 0.02889 -0.01703 0.08272
F27 0.00061 -0.00130 -0.00028
F28 -0.00123 -0.00148 -0.00171
F29 0.00192 -0.00269 -0.00252
F30 0.00278 -0.00370 -0.01439
F31 -0.00351 0.00277 0.00663
F32 0.00723 -0.00039 -0.02489
F33 0.00006 0.00069 -0.00090
F34 0.00322 0.01081 -0.00039
F35 0.00079 0.00179 0.00017
F36 -0.00056 -0.00114 -0.00088
Mg1 -0.00102 -0.00282 -0.00232
Mg2 -0.00006 -0.00042 0.00233
Mg3 -0.00354 0.00294 0.00359
Mg4 0.00065 -0.00209 0.00411
K1 0.00027 -0.00084 0.00097
K2 -0.00058 0.00059 0.00177
K3 0.00141 -0.00075 -0.00044
K4 0.00038 0.00123 0.00264
K5 0.00112 0.00117 0.00270
K6 0.00065 -0.00019 -0.00348
K7 -0.00042 -0.00061 -0.00338
K8 0.00108 0.00146 -0.00183
K9 -0.00058 -0.00033 0.00137
K10 0.00000 -0.00196 0.00201
K11 0.00033 -0.00108 -0.00032
K12 -0.00037 0.00025 -0.00307
Zn1 -0.00119 -0.00270 -0.00099
Zn2 -0.00572 0.00286 -0.01239
Zn3 0.00202 0.00228 -0.00306
Sn1 -0.00976 0.01128 0.00020
Sn2 0.00030 0.00093 0.00425
Sn3 -0.01449 0.00863 -0.03437
Sn4 0.00006 -0.00368 0.00488
Sn5 -0.00414 0.00482 0.00581

F27 moved by 0.01500 0.00000 0.00001; energy -95576.107787
F1 0.00064 -0.00083 0.00145
F2 0.00114 -0.00095 0.00142
F3 0.00137 0.00090 -0.00001
F4 0.00146 -0.00031 -0.00044
F5 0.00014 0.00061 0.00031
F6 -0.00026 -0.00020 0.00075
F7 -0.00113 0.00044 0.00051
F8 0.01485 -0.01083 -0.00485
F9 0.00019 -0.00049 0.00084
F10 0.00065 0.00014 0.00020
F11 -0.00080 0.00028 -0.00097
F12 -0.00030 -0.00126 -0.00090
F13 0.00135 -0.00018 0.00107
F14 0.00097 0.00006 -0.00035
F15 0.00065 -0.00029 0.00019
F16 -0.00029 -0.00045 -0.00053
F17 0.00015 -0.00095 0.00004
F18 -0.00094 -0.00046 0.00226
F19 0.00018 -0.00018 -0.00189
F20 0.00173 -0.00168 -0.00161
F21 0.00001 0.00015 0.00068
F22 0.00062 0.00065 0.00033
F23 0.01284 0.01055 0.00682
F24 -0.00424 0.00405 -0.00395
F25 -0.00016 -0.00007 0.00091
F26 0.00074 -0.00063 -0.00141
F27 -0.07037 0.02604 -0.03167
F28 -0.00030 -0.00083 0.00127
F29 -0.00421 0.00094 -0.00305
F30 0.00021 -0.00066 0.00136
F31 -0.00454 0.00198 0.00471
F32 0.01390 -0.01474 -0.00477
F33 -0.00058 -0.00143 0.00036
F34 -0.00044 -0.00048 0.00003
F35 -0.00383 -0.00459 0.00050
F36 0.01247 0.00345 0.00717
Mg1 -0.00076 0.00001 -0.00216
Mg2 -0.00522 -0.00141 0.00344
Mg3 -0.00048 0.00087 -0.00196
Mg4 0.00039 0.00000 0.00027
K1 -0.00008 0.00039 -0.00012
K2 -0.00110 0.00031 -0.00068
K3 0.00112 0.00141 0.00055
K4 -0.00289 -0.00198 0.00332
K5 0.00005 -0.00049 -0.00124
K6 -0.00012 -0.00013 -0.00136
K7 0.00132 -0.00206 0.00094
K8 0.00044 0.00028 -0.00058
K9 0.00204 0.00026 0.00168
K10 0.00009 0.00009 -0.00061
K11 0.00032 0.00026 -0.00070
K12 -0.00119 -0.00143 0.00223
Zn1 -0.00034 0.00062 0.00214
Zn2 0.00048 0.00111 -0.00169
Zn3 0.01229 -0.00465 0.00795
Sn1 -0.00132 0.00199 -0.00125
Sn2 0.00214 0.00171 -0.00373
Sn3 -0.00597 0.00028 0.00505
Sn4 -0.00017 0.00220 0.00010
Sn5 0.02512 -0.00734 0.01119

F27 moved by -0.01500 0.00000 -0.00001; energy -95576.107776
F1 -0.00088 0.00118 -0.00104
F2 -0.00132 0.00054 -0.00192
F3 -0.00050 0.00014 0.00130
F4 -0.00061 -0.00064 0.00131
F5 0.00027 -0.00020 0.00016
F6 -0.00023 0.00031 -0.00058
F7 -0.00049 0.00043 -0.00045
F8 -0.01464 0.00987 0.00385
F9 -0.00018 -0.00129 0.00074
F10 0.00050 0.00116 -0.00121
F11 -0.00106 0.00084 -0.00072
F12 0.00040 0.00257 0.00023
F13 0.00162 -0.00092 0.00062
F14 0.00007 -0.00003 -0.00102
F15 -0.00056 0.00036 0.00112
F16 -0.00076 0.00077 -0.00089
F17 -0.00027 0.00129 0.00081
F18 0.00040 -0.00131 -0.00110
F19 -0.00049 -0.00026 -0.00034
F20 -0.00019 0.00134 0.00123
F21 0.00025 -0.00006 0.00051
F22 0.00066 -0.00090 -0.00079
F23 -0.01178 -0.01079 -0.00622
F24 0.00511 -0.00500 0.00357
F25 -0.00034 0.00007 -0.00078
F26 -0.00023 -0.00186 -0.00031
F27 0.07132 -0.02725 0.03122
F28 -0.00031 -0.00041 -0.00175
F29 0.00389 -0.00213 0.00342
F30 0.00031 -0.00136 0.00088
F31 0.00524 -0.00227 -0.00521
F32 -0.01460 0.01498 0.00619
F33 0.00058 0.00132 -0.00006
F34 -0.00007 0.00004 -0.00057
F35 0.00483 0.00704 -0.00225
F36 -0.01334 -0.00409 -0.00718
Mg1 0.00086 -0.00163 0.00091
Mg2 0.00491 0.00101 -0.00337
Mg3 -0.00105 0.00216 -0.00271
Mg4 -0.00013 -0.00093 0.00137
K1 -0.00019 -0.00031 -0.00094
K2 -0.00061 -0.00055 0.00044
K3 0.00196 -0.00180 0.00120
K4 0.00315 0.00200 -0.00271
K5 0.00029 0.00130 0.00091
K6 0.00045 0.00093 0.00115
K7 -0.00260 0.00086 0.00077
K8 0.00064 0.00028 0.00057
K9 -0.00312 -0.00061 -0.00102
K10 0.00026 -0.00068 -0.00027
K11 -0.00037 -0.00101 0.00169
K12 0.00146 0.00083 -0.00104
Zn1 -0.00324 -0.00198 0.00049
Zn2 -0.00175 0.00313 0.00111
Zn3 -0.01232 0.00365 -0.00576
Sn1 -0.00209 0.00330 0.00032
Sn2 0.00095 -0.00218 0.00221
Sn3 0.00529 0.00209 -0.00147
Sn4 0.00151 -0.00384 -0.00243
Sn5 -0.02685 0.01053 -0.01459

F27 moved by 0.00445 0.01433 0.00000; energy -95576.107861
F1 -0.00081 0.00128 -0.00115
F2 -0.00044 -0.00049 -0.00145
F3 0.00125 0.00241 0.00076
F4 0.00055 -0.00125 0.00171
F5 0.00070 0.00100 0.00131
F6 -0.00024 0.00031 -0.00034
F7 0.00003 0.00104 -0.00126
F8 -0.00668 0.00117 0.00133
F9 -0.00015 -0.00152 0.00024
F10 0.00056 0.00135 -0.00129
F11 -0.00051 0.00257 -0.00069
F12 0.00052 0.00350 -0.00003
F13 0.00152 -0.00099 0.00078
F14 0.00083 0.00106 -0.00023
F15 0.00072 0.00167 0.00073
F16 -0.00113 0.00241 -0.00088
F17 -0.00026 0.00113 0.00049
F18 0.00014 -0.00083 -0.00083
F19 -0.00025 0.00003 -0.00006
F20 -0.00062 0.00318 0.00133
F21 0.00006 -0.00042 0.00144
F22 0.00046 -0.00095 0.00012
F23 0.00350 -0.00287 0.00337
F24 0.00067 0.01857 -0.00907
F25 -0.00026 -0.00015 -0.00014
F26 0.00069 -0.00228 0.00018
F27 0.00507 -0.06448 0.01237
F28 -0.00040 -0.00048 -0.00150
F29 0.00022 -0.00518 -0.00052
F30 0.00028 -0.00157 0.00126
F31 0.00125 -0.00367 -0.00327
F32 -0.00991 0.00397 0.00380
F33 0.00052 0.00142 -0.00007
F34 -0.00022 -0.00051 -0.00097
F35 0.00186 0.01045 -0.00625
F36 0.00677 -0.00444 0.00673
Mg1 0.00020 -0.00150 0.00126
Mg2 -0.00056 -0.00161 -0.00273
Mg3 -0.00104 0.00348 -0.00276
Mg4 -0.00004 -0.00157 0.00020
K1 -0.00044 -0.00251 -0.00051
K2 -0.00073 -0.00081 0.00066
K3 0.00207 -0.00215 0.00131
K4 -0.00106 0.00338 0.00061
K5 0.00027 0.00173 -0.00023
K6 0.00027 0.00120 -0.00016
K7 -0.00038 -0.00208 -0.00268
K8 0.00057 -0.00033 0.00031
K9 -0.00050 0.00592 0.00195
K10 0.00024 -0.00083 -0.00056
K11 -0.00008 -0.00079 0.00209
K12 -0.00130 0.00237 0.00189
Zn1 -0.00412 -0.00592 0.00173
Zn2 -0.00119 0.00395 0.00029
Zn3 0.00330 0.00807 0.00254
Sn1 -0.00195 0.00282 -0.00029
Sn2 0.00124 -0.00224 0.00207
Sn3 0.00030 -0.00040 -0.00119
Sn4 0.00134 -0.00625 -0.00189
Sn5 -0.00267 0.02966 -0.01223

F27 moved by -0.00445 -0.01433 0.00000; energy -95576.107870
F1 0.00058 -0.00094 0.00156
F2 0.00029 0.00008 0.00096
F3 -0.00042 -0.00136 0.00053
F4 0.00032 0.00032 -0.00082
F5 -0.00031 -0.00058 -0.00085
F6 -0.00025 -0.00021 0.00050
F7 -0.00166 -0.00016 0.00133
F8 0.00659 -0.00179 -0.00228
F9 0.00016 -0.00026 0.00135
F10 0.00060 -0.00006 0.00029
F11 -0.00134 -0.00145 -0.00099
F12 -0.00042 -0.00218 -0.00062
F13 0.00145 -0.00012 0.00090
F14 0.00019 -0.00105 -0.00116
F15 -0.00063 -0.00161 0.00057
F16 0.00009 -0.00212 -0.00055
F17 0.00014 -0.00080 0.00036
F18 -0.00068 -0.00093 0.00200
F19 -0.00006 -0.00048 -0.00218
F20 0.00216 -0.00355 -0.00170
F21 0.00021 0.00051 -0.00028
F22 0.00081 0.00070 -0.00057
F23 -0.00264 0.00237 -0.00291
F24 0.00032 -0.01866 0.00831
F25 -0.00025 0.00014 0.00027
F26 -0.00019 -0.00022 -0.00191
F27 -0.00382 0.06325 -0.01116
F28 -0.00023 -0.00075 0.00103
F29 -0.00051 0.00399 0.00087
F30 0.00024 -0.00046 0.00098
F31 -0.00052 0.00338 0.00274
F32 0.00946 -0.00424 -0.00251
F33 -0.00053 -0.00155 0.00036
F34 -0.00029 0.00009 0.00042
F35 -0.00081 -0.00817 0.00465
F36 -0.00735 0.00397 -0.00649
Mg1 -0.00010 -0.00013 -0.00251
Mg2 0.00029 0.00113 0.00277
Mg3 -0.00052 -0.00046 -0.00190
Mg4 0.00031 0.00065 0.00147
K1 0.00018 0.00258 -0.00054
K2 -0.00098 0.00058 -0.00090
K3 0.00101 0.00176 0.00044
K4 0.00122 -0.00333 0.00001
K5 0.00008 -0.00092 -0.00010
K6 0.00005 -0.00040 -0.00003
K7 -0.00091 0.00092 0.00436
K8 0.00052 0.00089 -0.00033
K9 -0.00054 -0.00690 -0.00168
K10 0.00011 0.00024 -0.00031
K11 0.00003 0.00003 -0.00111
K12 0.00173 -0.00297 -0.00076
Zn1 0.00058 0.00461 0.00089
Zn2 -0.00008 0.00029 -0.00086
Zn3 -0.00413 -0.00844 -0.00167
Sn1 -0.00146 0.00248 -0.00063
Sn2 0.00185 0.00179 -0.00360
Sn3 -0.00098 0.00287 0.00482
Sn4 -0.00001 0.00466 -0.00044
Sn5 0.00102 -0.02695 0.00920

F27 moved by 0.00257 0.00397 0.01424; energy -95576.107675
F1 0.00099 -0.00146 0.00248
F2 0.00108 -0.00162 0.00138
F3 0.00056 0.00074 -0.00165
F4 0.00001 0.00059 0.00058
F5 0.00055 0.00103 0.00076
F6 -0.00033 -0.00017 0.00173
F7 -0.00137 -0.00036 0.00080
F8 0.00632 -0.00496 -0.00909
F9 -0.00037 -0.00106 0.00324
F10 0.00063 -0.00018 0.00063
F11 -0.00086 0.00079 -0.00145
F12 -0.00056 -0.00002 -0.00103
F13 0.00088 -0.00045 0.00305
F14 0.00090 0.00080 -0.00008
F15 0.00039 -0.00140 -0.00019
F16 -0.00053 0.00059 -0.00030
F17 0.00027 -0.00123 -0.00025
F18 -0.00125 -0.00040 0.00312
F19 0.00059 0.00034 -0.00025
F20 0.00241 -0.00149 -0.00334
F21 0.00029 0.00134 0.00231
F22 0.00075 0.00183 0.00166
F23 0.01431 0.01075 0.00398
F24 -0.00238 -0.00165 -0.00597
F25 0.00035 -0.00016 0.00288
F26 -0.00031 0.00067 -0.00086
F27 -0.03479 0.00541 -0.08475
F28 -0.00024 -0.00099 0.00185
F29 -0.00194 -0.00190 0.01963
F30 -0.00041 -0.00013 0.00299
F31 -0.00501 0.00284 0.01772
F32 -0.00550 0.00409 -0.00561
F33 -0.00067 -0.00170 0.00092
F34 -0.00118 -0.00100 0.00138
F35 -0.00332 -0.00940 0.00043
F36 0.01018 0.00258 0.00250
Mg1 -0.00047 0.00097 -0.00367
Mg2 -0.00262 -0.00243 0.00384
Mg3 0.00207 -0.00079 -0.00723
Mg4 -0.00020 -0.00070 -0.00165
K1 -0.00009 0.00045 0.00037
K2 -0.00109 0.00063 -0.00143
K3 0.00112 0.00123 0.00155
K4 -0.00024 0.00018 0.00430
K5 -0.00053 -0.00074 -0.00260
K6 -0.00060 -0.00056 -0.00270
K7 -0.00015 -0.00558 0.00079
K8 0.00043 0.00007 -0.00123
K9 0.00000 0.00462 0.00713
K10 0.00030 -0.00024 -0.00163
K11 0.00017 0.00125 -0.00193
K12 0.00153 0.00074 0.00286
Zn1 0.00010 0.00196 0.00394
Zn2 0.00236 -0.00078 -0.00630
Zn3 0.00769 -0.00312 0.01860
Sn1 -0.00109 0.00174 -0.00435
Sn2 0.00212 0.00286 -0.00550
Sn3 -0.00295 -0.00362 0.00311
Sn4 -0.00011 0.00184 0.00173
Sn5 0.01181 -0.00260 0.03043

F27 moved by -0.00257 -0.00397 -0.01424; energy -95576.107676
F1 -0.00123 0.00180 -0.00206
F2 -0.00125 0.00121 -0.00192
F3 0.00029 0.00033 0.00294
F4 0.00087 -0.00154 0.00032
F5 -0.00016 -0.00062 -0.00027
F6 -0.00016 0.00027 -0.00157
F7 -0.00025 0.00123 -0.00075
F8 -0.00645 0.00430 0.00806
F9 0.00039 -0.00072 -0.00165
F10 0.00052 0.00147 -0.00164
F11 -0.00100 0.00033 -0.00024
F12 0.00066 0.00135 0.00038
F13 0.00210 -0.00065 -0.00139
F14 0.00013 -0.00077 -0.00131
F15 -0.00031 0.00146 0.00150
F16 -0.00052 -0.00028 -0.00111
F17 -0.00040 0.00158 0.00110
F18 0.00071 -0.00136 -0.00195
F19 -0.00090 -0.00079 -0.00201
F20 -0.00088 0.00114 0.00297
F21 -0.00003 -0.00127 -0.00112
F22 0.00052 -0.00205 -0.00210
F23 -0.01318 -0.01100 -0.00350
F24 0.00329 0.00065 0.00559
F25 -0.00085 0.00015 -0.00273
F26 0.00080 -0.00315 -0.00089
F27 0.03501 -0.00585 0.08495
F28 -0.00038 -0.00024 -0.00232
F29 0.00179 0.00077 -0.02020
F30 0.00092 -0.00188 -0.00074
F31 0.00561 -0.00310 -0.01771
F32 0.00525 -0.00445 0.00679
F33 0.00067 0.00158 -0.00061
F34 0.00065 0.00055 -0.00192
F35 0.00431 0.01175 -0.00219
F36 -0.01094 -0.00314 -0.00225
Mg1 0.00056 -0.00258 0.00243
Mg2 0.00234 0.00197 -0.00384
Mg3 -0.00368 0.00385 0.00259
Mg4 0.00046 -0.00021 0.00328
K1 -0.00017 -0.00037 -0.00143
K2 -0.00062 -0.00087 0.00118
K3 0.00195 -0.00163 0.00021
K4 0.00037 -0.00017 -0.00367
K5 0.00089 0.00155 0.00227
K6 0.00091 0.00136 0.00250
K7 -0.00114 0.00437 0.00095
K8 0.00065 0.00048 0.00122
K9 -0.00106 -0.00546 -0.00671
K10 0.00005 -0.00034 0.00074
K11 -0.00022 -0.00199 0.00291
K12 -0.00110 -0.00131 -0.00170
Zn1 -0.00365 -0.00332 -0.00128
Zn2 -0.00357 0.00498 0.00566
Zn3 -0.00699 0.00169 -0.01598
Sn1 -0.00232 0.00353 0.00344
Sn2 0.00097 -0.00333 0.00398
Sn3 0.00222 0.00605 0.00056
Sn4 0.00146 -0.00347 -0.00407
Sn5 -0.01395 0.00621 -0.03407

F28 moved by 0.01500 0.00000 0.00001; energy -95576.107453
F1 -0.00504 0.00349 -0.00359
F2 -0.00001 -0.00049 -0.00007
F3 0.00042 0.00068 0.00095
F4 0.00064 0.00030 -0.00021
F5 0.00011 0.00188 0.00039
F6 0.00026 -0.00071 -0.00040
F7 -0.00125 0.00014 -0.00004
F8 -0.00005 -0.00026 -0.00039
F9 0.00877 0.00049 0.00005
F10 0.00151 -0.00155 0.00174
F11 -0.00110 0.00035 0.00014
F12 -0.00011 0.00108 -0.00009
F13 0.00669 -0.00325 -0.00120
F14 0.00065 0.00023 0.00067
F15 0.00157 -0.00047 0.00002
F16 -0.00010 0.00031 -0.00049
F17 -0.00842 0.00054 0.00163
F18 0.00333 -0.00457 -0.00415
F19 0.00148 0.00050 0.00115
F20 0.00050 0.00022 0.00047
F21 0.00004 0.00076 0.00034
F22 0.00081 0.00147 0.00089
F23 0.00044 -0.00024 0.00041
F24 -0.00104 -0.00217 0.00171
F25 -0.00046 0.00198 -0.00072
F26 0.00050 -0.00087 -0.00005
F27 0.00033 -0.00046 0.00004
F28 -0.11504 -0.04658 -0.02322
F29 -0.00014 -0.00129 -0.00005
F30 0.00075 0.00006 0.00115
F31 0.00027 0.00027 0.00001
F32 -0.00038 0.00016 0.00128
F33 0.00917 0.01504 -0.00217
F34 -0.00029 0.00051 -0.00062
F35 0.00063 0.00132 -0.00082
F36 -0.00075 -0.00121 -0.00011
Mg1 0.00213 0.00067 0.00005
Mg2 0.00009 -0.00110 0.00024
Mg3 -0.00271 0.00064 -0.00178
Mg4 -0.00232 -0.00374 0.00138
K1 -0.00064 -0.00138 -0.00289
K2 0.00694 -0.00644 -0.00033
K3 0.00149 -0.00008 0.00015
K4 -0.00103 0.00071 0.00081
K5 0.00157 -0.00218 0.00057
K6 0.00025 -0.00006 -0.00010
K7 -0.00059 -0.00078 -0.00006
K8 0.00256 0.00060 -0.00555
K9 -0.00061 -0.00049 0.00035
K10 0.00106 -0.00188 -0.00015
K11 -0.00086 -0.00069 0.00184
K12 0.00028 -0.00037 0.00042
Zn1 -0.00154 -0.00058 0.00072
Zn2 -0.00084 0.00012 -0.00053
Zn3 -0.00048 -0.00029 0.00016
Sn1 -0.01045 0.00427 -0.00193
Sn2 0.09753 0.04176 0.03568
Sn3 -0.00037 0.00076 -0.00025
Sn4 0.00192 -0.00075 -0.00254
Sn5 0.00195 0.00365 -0.00131

F28 moved by -0.01500 0.00000 -0.00001; energy -95576.107484
F1 0.00470 -0.00324 0.00400
F2 -0.00013 0.00007 -0.00043
F3 0.00043 0.00038 0.00035
F4 0.00023 -0.00125 0.00110
F5 0.00029 -0.00145 0.00008
F6 -0.00074 0.00083 0.00055
F7 -0.00036 0.00072 0.00011
F8 -0.00002 -0.00043 -0.00057
F9 -0.00895 -0.00237 0.00155
F10 -0.00034 0.00285 -0.00278
F11 -0.00076 0.00077 -0.00179
F12 0.00021 0.00026 -0.00056
F13 -0.00371 0.00205 0.00286
F14 0.00039 -0.00020 -0.00206
F15 -0.00146 0.00054 0.00132
F16 -0.00093 0.00001 -0.00092
F17 0.00821 -0.00023 -0.00080
F18 -0.00383 0.00284 0.00533
F19 -0.00183 -0.00095 -0.00341
F20 0.00103 -0.00057 -0.00083
F21 0.00022 -0.00067 0.00084
F22 0.00048 -0.00169 -0.00133
F23 0.00043 -0.00018 0.00003
F24 0.00191 0.00132 -0.00215
F25 -0.00005 -0.00197 0.00085
F26 0.00000 -0.00163 -0.00169
F27 0.00031 -0.00028 -0.00016
F28 0.11013 0.04026 0.02031
F29 -0.00017 0.00011 0.00027
F30 -0.00023 -0.00210 0.00109
F31 0.00043 -0.00056 -0.00044
F32 0.00003 -0.00039 -0.00005
F33 -0.00914 -0.01503 0.00244
F34 -0.00023 -0.00095 0.00007
F35 0.00039 0.00110 -0.00091
F36 0.00025 0.00071 0.00039
Mg1 -0.00207 -0.00227 -0.00129
Mg2 -0.00039 0.00063 -0.00021
Mg3 0.00118 0.00242 -0.00288
Mg4 0.00259 0.00277 0.00026
K1 0.00037 0.00144 0.00181
K2 -0.00943 0.00693 0.00027
K3 0.00158 -0.00032 0.00160
K4 0.00113 -0.00070 -0.00017
K5 -0.00125 0.00301 -0.00090
K6 0.00008 0.00085 -0.00010
K7 -0.00070 -0.00045 0.00174
K8 -0.00154 -0.00003 0.00561
K9 -0.00049 0.00011 0.00028
K10 -0.00071 0.00129 -0.00072
K11 0.00082 -0.00007 -0.00084
K12 0.00019 -0.00019 0.00068
Zn1 -0.00201 -0.00076 0.00190
Zn2 -0.00042 0.00410 -0.00006
Zn3 -0.00024 -0.00011 0.00084
Sn1 0.00713 0.00105 0.00108
Sn2 -0.08908 -0.03780 -0.03499
Sn3 -0.00032 0.00168 0.00388
Sn4 -0.00060 -0.00088 0.00018
Sn5 -0.00303 -0.00136 -0.00101

F28 moved by 0.00445 0.01433 0.00000; energy -95576.107430
F1 0.00486 0.01663 -0.00718
F2 -0.00025 0.00027 -0.00075
F3 0.00038 0.00090 0.00054
F4 0.00092 0.00061 -0.00063
F5 0.00016 0.00286 -0.00017
F6 -0.00051 0.00164 -0.00054
F7 -0.00080 -0.00007 -0.00123
F8 0.00000 -0.00010 -0.00074
F9 0.00702 -0.00270 -0.00030
F10 0.00003 -0.00118 -0.00174
F11 -0.00119 0.00002 0.00026
F12 0.00008 0.00157 -0.00006
F13 -0.00371 0.00043 0.00220
F14 0.00066 -0.00004 0.00080
F15 0.00148 -0.00025 0.00215
F16 -0.00028 0.00113 0.00008
F17 -0.00174 0.00378 0.00608
F18 0.00243 -0.00635 -0.00467
F19 0.00054 0.00031 0.00170
F20 0.00025 0.00041 0.00064
F21 -0.00044 0.00230 0.00015
F22 0.00167 0.00254 0.00253
F23 0.00033 -0.00022 0.00040
F24 -0.00172 -0.00250 0.00116
F25 -0.00046 0.00333 -0.00017
F26 0.00075 -0.00104 0.00014
F27 0.00012 -0.00019 -0.00043
F28 -0.07774 -0.09911 -0.02286
F29 -0.00037 -0.00230 -0.00165
F30 0.00061 0.00042 0.00179
F31 0.00019 0.00085 0.00020
F32 0.00006 -0.00009 0.00034
F33 0.00427 0.01102 -0.00090
F34 0.00015 0.00217 -0.00105
F35 0.00070 0.00163 -0.00113
F36 -0.00072 -0.00127 -0.00068
Mg1 0.00274 -0.00269 0.00356
Mg2 -0.00031 -0.00188 0.00116
Mg3 -0.00033 0.00008 -0.00035
Mg4 -0.00093 -0.00634 0.00095
K1 -0.00042 -0.00125 -0.00280
K2 -0.01162 0.00933 0.00230
K3 0.00146 0.00002 0.00065
K4 -0.00079 0.00128 0.00062
K5 0.00164 0.00857 -0.00123
K6 0.00063 -0.00131 -0.00071
K7 -0.00058 -0.00066 -0.00033
K8 0.00143 0.00296 -0.00307
K9 -0.00045 -0.00105 0.00080
K10 0.00045 -0.00364 -0.00056
K11 -0.00085 -0.00136 0.00230
K12 0.00020 -0.00071 0.00077
Zn1 -0.00158 -0.00030 0.00129
Zn2 -0.00190 -0.00173 -0.00145
Zn3 -0.00018 -0.00094 0.00073
Sn1 -0.00541 0.00840 -0.00316
Sn2 0.07561 0.05193 0.03005
Sn3 -0.00041 0.00124 -0.00071
Sn4 0.00209 -0.00196 -0.00588
Sn5 0.00179 0.00465 0.00034

F28 moved by -0.00445 -0.01433 0.00000; energy -95576.107470
F1 -0.00490 -0.01563 0.00729
F2 0.00010 -0.00070 0.00026
F3 0.00047 0.00016 0.00076
F4 -0.00007 -0.00156 0.00154
F5 0.00024 -0.00249 0.00066
F6 0.00001 -0.00156 0.00071
F7 -0.00083 0.00093 0.00129
F8 -0.00008 -0.00059 -0.00022
F9 -0.00710 0.00093 0.00189
F10 0.00114 0.00245 0.00076
F11 -0.00067 0.00110 -0.00193
F12 0.00002 -0.00026 -0.00059
F13 0.00670 -0.00151 -0.00055
F14 0.00038 0.00007 -0.00218
F15 -0.00140 0.00032 -0.00087
F16 -0.00077 -0.00083 -0.00151
F17 0.00169 -0.00335 -0.00513
F18 -0.00300 0.00461 0.00586
F19 -0.00087 -0.00075 -0.00395
F20 0.00128 -0.00076 -0.00100
F21 0.00073 -0.00224 0.00103
F22 -0.00041 -0.00280 -0.00303
F23 0.00054 -0.00019 0.00003
F24 0.00261 0.00167 -0.00161
F25 -0.00004 -0.00338 0.00029
F26 -0.00026 -0.00144 -0.00189
F27 0.00052 -0.00054 0.00031
F28 0.07189 0.09540 0.02024
F29 0.00007 0.00114 0.00190
F30 -0.00011 -0.00244 0.00043
F31 0.00052 -0.00115 -0.00064
F32 -0.00042 -0.00013 0.00090
F33 -0.00431 -0.01125 0.00121
F34 -0.00067 -0.00260 0.00049
F35 0.00032 0.00078 -0.00060
F36 0.00023 0.00080 0.00098
Mg1 -0.00260 0.00110 -0.00478
Mg2 0.00002 0.00144 -0.00116
Mg3 -0.00123 0.00296 -0.00430
Mg4 0.00119 0.00550 0.00069
K1 0.00015 0.00133 0.00175
K2 0.00970 -0.00956 -0.00250
K3 0.00162 -0.00041 0.00110
K4 0.00089 -0.00130 0.00003
K5 -0.00146 -0.00890 0.00115
K6 -0.00032 0.00211 0.00053
K7 -0.00072 -0.00058 0.00202
K8 -0.00036 -0.00244 0.00316
K9 -0.00065 0.00068 -0.00018
K10 -0.00009 0.00307 -0.00033
K11 0.00078 0.00062 -0.00132
K12 0.00028 0.00015 0.00033
Zn1 -0.00198 -0.00103 0.00134
Zn2 0.00067 0.00598 0.00090
Zn3 -0.00054 0.00054 0.00027
Sn1 0.00206 -0.00317 0.00229
Sn2 -0.06709 -0.04939 -0.02964
Sn3 -0.00027 0.00119 0.00435
Sn4 -0.00074 0.00036 0.00355
Sn5 -0.00289 -0.00243 -0.00273

F28 moved by 0.00257 0.00397 0.01424; energy -95576.107733
F1 -0.00451 -0.00316 -0.00485
F2 0.00014 -0.00071 0.00025
F3 0.00057 0.00019 0.00164
F4 0.00048 -0.00025 -0.00040
F5 0.00016 0.00149 0.00011
F6 0.00045 0.00019 -0.00132
F7 -0.00139 -0.00087 0.00085
F8 -0.00006 -0.00054 0.00006
F9 0.00239 -0.00279 -0.00238
F10 0.00272 -0.00260 0.00022
F11 -0.00179 -0.00002 0.00257
F12 0.00021 0.00144 0.00000
F13 -0.00157 0.00145 -0.00089
F14 0.00166 0.00079 0.00148
F15 0.00125 0.00058 0.00182
F16 -0.00028 0.00088 -0.00047
F17 -0.00043 0.00340 0.00406
F18 -0.00126 -0.00628 -0.00763
F19 -0.00074 0.00132 0.00275
F20 -0.00033 0.00076 0.00144
F21 0.00012 0.00106 -0.00031
F22 0.00192 0.00377 0.00111
F23 0.00047 -0.00009 0.00093
F24 0.00219 0.00049 0.00234
F25 -0.00063 0.00193 -0.00124
F26 0.00071 -0.00091 0.00083
F27 0.00171 -0.00204 0.00216
F28 -0.05304 -0.04723 -0.05822
F29 0.00079 -0.00229 -0.00195
F30 0.00028 0.00031 0.00032
F31 0.00008 0.00057 0.00074
F32 -0.00215 0.00123 0.00502
F33 0.00480 0.01168 -0.00104
F34 -0.00024 0.00007 -0.00051
F35 0.00040 0.00091 -0.00033
F36 -0.00159 -0.00290 0.00009
Mg1 0.00041 0.00193 0.00039
Mg2 0.00010 -0.00026 -0.00012
Mg3 -0.00072 0.00120 0.00111
Mg4 -0.00142 -0.00409 0.00209
K1 -0.00032 -0.00119 -0.00259
K2 -0.00802 0.00494 0.00363
K3 0.00102 0.00032 -0.00070
K4 -0.00015 0.00095 -0.00016
K5 0.00002 -0.00122 0.00289
K6 0.00043 -0.00090 -0.00031
K7 -0.00080 -0.00171 -0.00153
K8 0.00026 0.00195 0.01686
K9 -0.00061 -0.00014 0.00024
K10 0.00066 -0.00181 0.00052
K11 -0.00017 -0.00019 0.00186
K12 0.00035 0.00002 -0.00033
Zn1 -0.00050 0.00023 -0.00102
Zn2 -0.00142 -0.00074 -0.00057
Zn3 -0.00071 0.00013 -0.00129
Sn1 -0.00463 0.00422 0.00063
Sn2 0.06146 0.03440 0.03887
Sn3 0.00057 -0.00083 -0.00324
Sn4 0.00181 -0.00313 -0.00509
Sn5 -0.00108 0.00410 -0.00173

F28 moved by -0.00257 -0.00397 -0.01424; energy -95576.107743
F1 0.00420 0.00336 0.00535
F2 -0.00029 0.00029 -0.00074
F3 0.00028 0.00087 -0.00036
F4 0.00038 -0.00069 0.00129
F5 0.00024 -0.00108 0.00036
F6 -0.00094 -0.00010 0.00150
F7 -0.00022 0.00177 -0.00079
F8 -0.00001 -0.00016 -0.00104
F9 -0.00235 0.00103 0.00400
F10 -0.00159 0.00394 -0.00121
F11 -0.00005 0.00115 -0.00432
F12 -0.00010 -0.00011 -0.00067
F13 0.00451 -0.00255 0.00263
F14 -0.00065 -0.00077 -0.00287
F15 -0.00118 -0.00053 -0.00054
F16 -0.00077 -0.00057 -0.00096
F17 0.00040 -0.00295 -0.00317
F18 0.00073 0.00452 0.00876
F19 0.00045 -0.00179 -0.00501
F20 0.00188 -0.00111 -0.00183
F21 0.00015 -0.00098 0.00150
F22 -0.00066 -0.00408 -0.00157
F23 0.00041 -0.00033 -0.00050
F24 -0.00126 -0.00129 -0.00283
F25 0.00013 -0.00195 0.00140
F26 -0.00021 -0.00160 -0.00257
F27 -0.00105 0.00128 -0.00226
F28 0.04968 0.04439 0.05929
F29 -0.00108 0.00112 0.00213
F30 0.00023 -0.00234 0.00194
F31 0.00063 -0.00087 -0.00117
F32 0.00177 -0.00145 -0.00374
F33 -0.00481 -0.01182 0.00137
F34 -0.00028 -0.00052 -0.00003
F35 0.00063 0.00151 -0.00140
F36 0.00108 0.00237 0.00018
Mg1 -0.00034 -0.00357 -0.00169
Mg2 -0.00039 -0.00020 0.00017
Mg3 -0.00084 0.00182 -0.00577
Mg4 0.00169 0.00319 -0.00045
K1 0.00005 0.00127 0.00156
K2 0.00634 -0.00523 -0.00397
K3 0.00206 -0.00073 0.00247
K4 0.00025 -0.00096 0.00085
K5 0.00033 0.00209 -0.00326
K6 -0.00012 0.00171 0.00010
K7 -0.00049 0.00051 0.00323
K8 0.00098 -0.00143 -0.01844
K9 -0.00048 -0.00023 0.00041
K10 -0.00031 0.00124 -0.00140
K11 0.00013 -0.00057 -0.00089
K12 0.00012 -0.00058 0.00142
Zn1 -0.00307 -0.00160 0.00368
Zn2 0.00019 0.00500 -0.00005
Zn3 -0.00001 -0.00054 0.00229
Sn1 0.00126 0.00108 -0.00163
Sn2 -0.05585 -0.03316 -0.04038
Sn3 -0.00125 0.00328 0.00689
Sn4 -0.00047 0.00152 0.00281
Sn5 -0.00006 -0.00187 -0.00045

F29 moved by 0.01500 0.00000 0.00001; energy -95576.107709
F1 -0.00010 0.00001 0.00030
F2 -0.00008 -0.00019 -0.00040
F3 0.00071 0.00044 0.00090
F4 0.01625 -0.01300 0.00100
F5 0.00119 -0.00016 0.00066
F6 -0.00026 -0.00037 -0.00007
F7 -0.00070 0.00035 -0.00028
F8 0.00024 -0.00069 0.00154
F9 0.01025 0.00523 -0.01076
F10 0.00076 0.00089 -0.00067
F11 -0.00080 0.00028 -0.00119
F12 -0.00102 -0.00275 0.00087
F13 0.00003 0.00033 -0.00248
F14 0.00047 -0.00044 -0.00217
F15 0.00199 -0.00006 0.00118
F16 0.00032 -0.00132 0.00091
F17 -0.00128 -0.00058 0.00235
F18 -0.00104 0.00004 0.00160
F19 -0.00093 -0.00086 -0.00374
F20 0.00222 -0.00180 -0.00120
F21 -0.00378 -0.00223 -0.00022
F22 0.00079 -0.00010 -0.00062
F23 0.00069 0.00054 0.00054
F24 -0.00763 0.00018 -0.00040
F25 -0.00029 -0.00011 -0.00019
F26 0.00019 -0.00111 -0.00307
F27 -0.00370 0.00126 -0.00180
F28 -0.00029 -0.00085 0.00080
F29 -0.08049 0.03714 0.05042
F30 0.00187 -0.00197 -0.00184
F31 0.00033 -0.00009 -0.00088
F32 0.00465 -0.00123 -0.01356
F33 0.00002 -0.00046 0.00030
F34 -0.00024 -0.00049 -0.00075
F35 0.00024 0.00098 -0.00092
F36 0.00426 0.00161 -0.00066
Mg1 -0.00012 -0.00059 -0.00024
Mg2 -0.00476 0.00121 -0.00400
Mg3 0.02476 -0.00930 -0.02024
Mg4 0.00070 0.00093 0.00035
K1 -0.00003 0.00067 -0.00091
K2 -0.00161 -0.00081 -0.00079
K3 0.00158 0.00027 0.00109
K4 0.00174 -0.00137 -0.00028
K5 -0.00091 -0.00010 -0.00084
K6 0.00038 0.00065 0.00077
K7 -0.00004 -0.00049 0.00194
K8 0.00053 0.00015 0.00035
K9 0.00218 0.00253 -0.00202
K10 -0.00007 0.00149 -0.00014
K11 0.00003 -0.00034 0.00069
K12 -0.00019 -0.00108 0.00117
Zn1 -0.00204 -0.00002 0.00180
Zn2 -0.00123 0.00243 0.00155
Zn3 0.00078 -0.00091 -0.00003
Sn1 -0.00080 0.00122 0.00602
Sn2 0.00467 -0.00097 -0.00371
Sn3 -0.00316 0.00315 0.00608
Sn4 -0.00069 0.00398 -0.00268
Sn5 0.03347 -0.02113 -0.00184

F29 moved by -0.01500 0.00000 -0.00001; energy -95576.107718
F1 -0.00014 0.00034 0.00012
F2 -0.00007 -0.00023 -0.00009
F3 0.00015 0.00062 0.00039
F4 -0.01508 0.01172 -0.00015
F5 -0.00076 0.00057 -0.00020
F6 -0.00023 0.00048 0.00025
F7 -0.00092 0.00052 0.00035
F8 -0.00034 -0.00001 -0.00250
F9 -0.01008 -0.00692 0.01211
F10 0.00039 0.00041 -0.00033
F11 -0.00105 0.00084 -0.00049
F12 0.00113 0.00408 -0.00153
F13 0.00288 -0.00146 0.00428
F14 0.00057 0.00047 0.00079
F15 -0.00191 0.00015 0.00012
F16 -0.00138 0.00166 -0.00235
F17 0.00118 0.00092 -0.00152
F18 0.00050 -0.00180 -0.00044
F19 0.00061 0.00041 0.00152
F20 -0.00069 0.00148 0.00083
F21 0.00405 0.00246 0.00149
F22 0.00048 -0.00014 0.00016
F23 0.00017 -0.00096 -0.00009
F24 0.00862 -0.00101 -0.00005
F25 -0.00020 0.00010 0.00033
F26 0.00031 -0.00139 0.00134
F27 0.00440 -0.00202 0.00156
F28 -0.00032 -0.00038 -0.00128
F29 0.07942 -0.03855 -0.04948
F30 -0.00137 -0.00005 0.00407
F31 0.00038 -0.00020 0.00045
F32 -0.00504 0.00098 0.01488
F33 -0.00002 0.00033 0.00000
F34 -0.00028 0.00005 0.00021
F35 0.00078 0.00144 -0.00081
F36 -0.00487 -0.00207 0.00102
Mg1 0.00022 -0.00104 -0.00101
Mg2 0.00445 -0.00163 0.00401
Mg3 -0.02526 0.01133 0.01372
Mg4 -0.00047 -0.00189 0.00130
K1 -0.00023 -0.00061 -0.00014
K2 -0.00010 0.00056 0.00056
K3 0.00150 -0.00067 0.00066
K4 -0.00121 0.00155 0.00120
K5 0.00106 0.00088 0.00041
K6 -0.00006 0.00015 -0.00099
K7 -0.00126 -0.00073 -0.00027
K8 0.00055 0.00041 -0.00037
K9 -0.00325 -0.00290 0.00266
K10 0.00043 -0.00207 -0.00073
K11 -0.00009 -0.00041 0.00029
K12 0.00066 0.00052 -0.00007
Zn1 -0.00152 -0.00134 0.00084
Zn2 -0.00002 0.00180 -0.00215
Zn3 -0.00147 0.00051 0.00104
Sn1 -0.00256 0.00408 -0.00693
Sn2 -0.00160 0.00052 0.00220
Sn3 0.00248 -0.00072 -0.00248
Sn4 0.00204 -0.00567 0.00036
Sn5 -0.03557 0.02458 0.00053

F29 moved by 0.00445 0.01433 0.00000; energy -95576.107934
F1 -0.00145 0.00186 -0.00153
F2 -0.00011 -0.00018 -0.00015
F3 0.00075 0.00108 -0.00047
F4 -0.00745 0.00086 -0.00002
F5 0.00155 0.00213 -0.00010
F6 -0.00044 0.00190 0.00095
F7 -0.00074 0.00063 -0.00027
F8 -0.00047 -0.00129 -0.00191
F9 0.00460 -0.00226 -0.00447
F10 0.00052 0.00095 -0.00071
F11 -0.00085 0.00128 -0.00083
F12 0.00059 0.00380 -0.00122
F13 -0.00008 -0.00372 0.00270
F14 0.00088 0.00052 -0.00017
F15 0.00017 0.00229 0.00091
F16 -0.00162 0.00349 -0.00221
F17 -0.00152 0.00251 0.00102
F18 0.00067 -0.00186 -0.00128
F19 -0.00054 -0.00023 0.00005
F20 -0.00030 0.00249 -0.00019
F21 0.00041 0.01438 0.01102
F22 0.00076 -0.00063 0.00085
F23 0.00001 -0.00113 0.00087
F24 -0.00102 0.00032 0.00024
F25 0.00069 0.00069 0.00138
F26 0.00047 -0.00193 0.00074
F27 0.00061 -0.00493 -0.00082
F28 -0.00098 -0.00221 -0.00110
F29 0.01238 -0.05600 -0.01817
F30 -0.00064 -0.00181 0.00316
F31 0.00035 -0.00031 0.00032
F32 -0.00254 0.00133 0.01011
F33 0.00130 0.00327 0.00012
F34 -0.00025 0.00018 0.00015
F35 0.00061 0.00137 -0.00158
F36 0.00237 -0.00753 -0.00253
Mg1 0.00060 -0.00193 -0.00056
Mg2 0.00004 -0.00097 0.00285
Mg3 -0.00026 0.01603 0.00155
Mg4 -0.00239 -0.00661 -0.00016
K1 -0.00034 -0.00188 -0.00040
K2 -0.00093 -0.00110 0.00075
K3 0.00161 -0.00089 0.00123
K4 0.00478 0.00500 0.00251
K5 -0.00254 0.00326 -0.00214
K6 0.00028 0.00055 -0.00189
K7 -0.00091 -0.00056 -0.00028
K8 0.00059 0.00050 0.00000
K9 0.00010 0.00462 -0.00025
K10 0.00093 -0.00243 -0.00089
K11 -0.00020 -0.00100 0.00063
K12 0.00022 0.00074 0.00050
Zn1 -0.00201 -0.00198 0.00234
Zn2 -0.00097 0.00238 -0.00242
Zn3 -0.00026 0.00134 0.00103
Sn1 -0.00097 0.00499 -0.00052
Sn2 0.00314 -0.00117 0.00195
Sn3 0.00116 -0.00010 -0.00114
Sn4 0.00155 -0.00716 -0.00092
Sn5 -0.01192 0.02705 0.00099

F29 moved by -0.00445 -0.01433 0.00000; energy -95576.107950
F1 0.00119 -0.00151 0.00191
F2 -0.00003 -0.00024 -0.00035
F3 0.00009 -0.00002 0.00177
F4 0.00829 -0.00172 0.00090
F5 -0.00117 -0.00173 0.00057
F6 -0.00005 -0.00181 -0.00079
F7 -0.00088 0.00024 0.00033
F8 0.00039 0.00061 0.00094
F9 -0.00457 0.00043 0.00603
F10 0.00063 0.00034 -0.00030
F11 -0.00101 -0.00017 -0.00085
F12 -0.00049 -0.00249 0.00056
F13 0.00303 0.00261 -0.00093
F14 0.00015 -0.00049 -0.00121
F15 -0.00007 -0.00223 0.00040
F16 0.00058 -0.00320 0.00080
F17 0.00138 -0.00217 -0.00014
F18 -0.00119 0.00007 0.00242
F19 0.00023 -0.00022 -0.00228
F20 0.00185 -0.00287 -0.00017
F21 -0.00011 -0.01461 -0.01013
F22 0.00051 0.00039 -0.00130
F23 0.00086 0.00071 -0.00043
F24 0.00182 -0.00108 -0.00064
F25 -0.00120 -0.00069 -0.00126
F26 0.00003 -0.00056 -0.00248
F27 0.00007 0.00418 0.00060
F28 0.00035 0.00095 0.00063
F29 -0.01248 0.05534 0.01777
F30 0.00115 -0.00020 -0.00091
F31 0.00036 0.00002 -0.00076
F32 0.00220 -0.00155 -0.00889
F33 -0.00129 -0.00337 0.00018
F34 -0.00027 -0.00061 -0.00070
F35 0.00041 0.00106 -0.00014
F36 -0.00294 0.00701 0.00286
Mg1 -0.00050 0.00031 -0.00067
Mg2 -0.00030 0.00050 -0.00281
Mg3 -0.00130 -0.01288 -0.00616
Mg4 0.00267 0.00572 0.00182
K1 0.00007 0.00196 -0.00066
K2 -0.00078 0.00088 -0.00099
K3 0.00146 0.00049 0.00052
K4 -0.00445 -0.00493 -0.00168
K5 0.00285 -0.00248 0.00179
K6 0.00003 0.00024 0.00170
K7 -0.00038 -0.00067 0.00196
K8 0.00049 0.00007 -0.00002
K9 -0.00124 -0.00560 0.00127
K10 -0.00058 0.00184 0.00002
K11 0.00015 0.00025 0.00035
K12 0.00025 -0.00131 0.00060
Zn1 -0.00154 0.00064 0.00028
Zn2 -0.00027 0.00183 0.00184
Zn3 -0.00045 -0.00177 -0.00001
Sn1 -0.00243 0.00032 -0.00043
Sn2 0.00001 0.00078 -0.00351
Sn3 -0.00186 0.00254 0.00477
Sn4 -0.00023 0.00558 -0.00143
Sn5 0.01051 -0.02472 -0.00296

F29 moved by 0.00257 0.00397 0.01424; energy -95576.107622
F1 -0.00018 0.00019 0.00026
F2 0.00028 -0.00047 0.00123
F3 0.00038 0.00015 0.00036
F4 -0.00363 0.00067 -0.00484
F5 0.00103 0.00119 -0.00179
F6 -0.00046 0.00158 0.00102
F7 -0.00109 0.00041 0.00099
F8 0.00079 -0.00176 -0.00073
F9 -0.00588 -0.00537 0.00247
F10 0.00035 0.00007 0.00013
F11 -0.00102 0.00080 -0.00016
F12 0.00094 0.00251 -0.00164
F13 -0.00345 -0.00395 0.01524
F14 0.00100 0.00072 0.00141
F15 -0.00055 0.00209 -0.00002
F16 -0.00158 0.00232 -0.00346
F17 0.00165 0.00035 -0.00205
F18 0.00055 -0.00247 -0.00049
F19 0.00009 0.00041 0.00328
F20 -0.00012 0.00065 0.00036
F21 0.00113 0.01654 0.00710
F22 0.00090 0.00025 0.00180
F23 0.00112 0.00036 0.00183
F24 -0.00019 0.00130 0.00011
F25 0.00062 0.00096 0.00138
F26 0.00064 -0.00145 0.00195
F27 -0.00310 -0.00127 0.02043
F28 -0.00064 -0.00277 -0.00192
F29 0.04283 -0.04488 -0.09198
F30 -0.00183 0.00005 0.00411
F31 -0.00028 0.00043 0.00267
F32 -0.00271 0.00147 0.00879
F33 -0.00006 0.00041 -0.00014
F34 -0.00028 0.00031 0.00083
F35 0.00025 0.00019 -0.00007
F36 -0.00064 -0.00379 -0.00175
Mg1 0.00027 -0.00107 -0.00226
Mg2 0.00007 0.00076 0.00403
Mg3 -0.01632 0.01849 0.03203
Mg4 -0.00209 -0.00562 0.00196
K1 -0.00019 -0.00112 0.00035
K2 -0.00052 0.00009 0.00122
K3 0.00142 -0.00004 0.00017
K4 0.00529 0.00334 0.00614
K5 -0.00374 0.00094 -0.00008
K6 0.00008 -0.00066 -0.00302
K7 -0.00084 -0.00151 -0.00148
K8 0.00039 0.00096 -0.00139
K9 -0.00066 -0.00203 0.00628
K10 0.00082 -0.00204 0.00005
K11 -0.00010 -0.00042 -0.00046
K12 0.00084 0.00051 -0.00101
Zn1 -0.00120 -0.00054 0.00038
Zn2 -0.00033 0.00082 -0.00435
Zn3 -0.00282 0.00204 -0.00450
Sn1 0.00155 0.00648 -0.00764
Sn2 -0.00028 0.00321 0.00299
Sn3 0.00106 -0.00161 -0.00397
Sn4 0.00111 -0.00524 0.00117
Sn5 -0.01062 0.01606 0.00630

F29 moved by -0.00257 -0.00397 -0.01424; energy -95576.107619
F1 -0.00005 0.00015 0.00016
F2 -0.00042 0.00004 -0.00173
F3 0.00047 0.00091 0.00092
F4 0.00435 -0.00150 0.00577
F5 -0.00064 -0.00077 0.00228
F6 -0.00003 -0.00149 -0.00086
F7 -0.00053 0.00046 -0.00093
F8 -0.00085 0.00105 -0.00026
F9 0.00588 0.00357 -0.00079
F10 0.00080 0.00123 -0.00113
F11 -0.00083 0.00032 -0.00153
F12 -0.00084 -0.00118 0.00098
F13 0.00654 0.00289 -0.01392
F14 0.00003 -0.00070 -0.00281
F15 0.00065 -0.00202 0.00132
F16 0.00054 -0.00201 0.00206
F17 -0.00177 -0.00002 0.00291
F18 -0.00109 0.00073 0.00166
F19 -0.00039 -0.00086 -0.00556
F20 0.00167 -0.00099 -0.00075
F21 -0.00085 -0.01680 -0.00601
F22 0.00036 -0.00050 -0.00226
F23 -0.00022 -0.00077 -0.00139
F24 0.00099 -0.00204 -0.00052
F25 -0.00112 -0.00098 -0.00124
F26 -0.00014 -0.00104 -0.00371
F27 0.00363 0.00043 -0.01968
F28 0.00002 0.00158 0.00144
F29 -0.04472 0.04446 0.09345
F30 0.00237 -0.00208 -0.00188
F31 0.00098 -0.00072 -0.00309
F32 0.00240 -0.00171 -0.00768
F33 0.00006 -0.00054 0.00045
F34 -0.00024 -0.00075 -0.00137
F35 0.00077 0.00221 -0.00166
F36 0.00015 0.00328 0.00201
Mg1 -0.00018 -0.00055 0.00102
Mg2 -0.00035 -0.00124 -0.00397
Mg3 0.01714 -0.01687 -0.03911
Mg4 0.00237 0.00472 -0.00035
K1 -0.00008 0.00118 -0.00140
K2 -0.00119 -0.00033 -0.00147
K3 0.00166 -0.00036 0.00159
K4 -0.00484 -0.00318 -0.00528
K5 0.00403 -0.00014 -0.00034
K6 0.00024 0.00147 0.00284
K7 -0.00045 0.00028 0.00317
K8 0.00070 -0.00042 0.00138
K9 -0.00045 0.00161 -0.00565
K10 -0.00047 0.00145 -0.00094
K11 0.00004 -0.00033 0.00144
K12 -0.00036 -0.00108 0.00211
Zn1 -0.00236 -0.00080 0.00227
Zn2 -0.00091 0.00341 0.00377
Zn3 0.00204 -0.00240 0.00547
Sn1 -0.00503 -0.00124 0.00675
Sn2 0.00336 -0.00373 -0.00454
Sn3 -0.00178 0.00406 0.00764
Sn4 0.00022 0.00362 -0.00351
Sn5 0.00873 -0.01300 -0.00794

F30 moved by 0.01500 0.00000 0.00001; energy -95576.107734
F1 0.00000 -0.00041 0.00073
F2 -0.00016 -0.00010 -0.00011
F3 0.00039 0.00052 0.00047
F4 -0.00301 -0.00012 -0.00090
F5 0.00104 0.00009 0.00097
F6 0.00050 0.00080 0.00061
F7 -0.00083 0.00005 -0.00018
F8 -0.00005 -0.00041 -0.00088
F9 -0.00327 -0.00239 0.00043
F10 0.00030 0.00012 -0.00027
F11 -0.00086 0.00067 -0.00093
F12 -0.00008 0.00088 -0.00048
F13 0.01497 -0.01823 0.00262
F14 0.00027 0.00039 -0.00027
F15 0.00003 -0.00001 0.00049
F16 -0.00055 0.00085 -0.00122
F17 0.00017 -0.00010 0.00022
F18 -0.00027 -0.00156 0.00074
F19 -0.00051 -0.00030 -0.00017
F20 0.00089 -0.00017 -0.00045
F21 0.01237 0.00561 -0.00648
F22 0.01296 0.00841 -0.00720
F23 0.00062 -0.00009 0.00029
F24 0.00048 -0.00048 -0.00056
F25 0.01211 -0.00840 0.00377
F26 -0.00435 0.00110 -0.00333
F27 0.00028 -0.00033 -0.00076
F28 0.00018 -0.00038 -0.00036
F29 0.00148 -0.00202 -0.00199
F30 -0.07743 0.02359 0.04425
F31 0.00184 -0.00113 -0.00193
F32 -0.00023 -0.00005 0.00006
F33 -0.00007 -0.00116 0.00073
F34 -0.00627 -0.00605 -0.00097
F35 0.00051 0.00087 -0.00114
F36 -0.00030 -0.00019 0.00021
Mg1 0.00130 -0.00002 -0.00120
Mg2 0.00056 -0.00041 0.00018
Mg3 0.01704 -0.00250 -0.00965
Mg4 -0.00486 -0.00179 -0.00181
K1 -0.00016 0.00007 -0.00044
K2 -0.00078 0.00013 -0.00011
K3 0.00160 -0.00014 0.00094
K4 0.00023 0.00017 0.00079
K5 0.00065 -0.00024 -0.00071
K6 -0.00187 -0.00074 -0.00228
K7 -0.00099 -0.00093 0.00202
K8 0.00004 -0.00043 -0.00038
K9 -0.00083 -0.00030 0.00134
K10 0.00318 -0.00128 -0.00093
K11 -0.00051 0.00089 0.00068
K12 0.00056 -0.00008 0.00121
Zn1 -0.00189 -0.00048 0.00164
Zn2 0.01807 -0.00471 -0.01293
Zn3 -0.00118 0.00014 0.00141
Sn1 0.00599 0.01062 -0.00707
Sn2 0.00092 0.00150 -0.00054
Sn3 0.00032 0.00016 0.00203
Sn4 0.00079 -0.00106 -0.00059
Sn5 -0.00131 0.00160 0.00001

F30 moved by -0.01500 0.00000 -0.00001; energy -95576.107725
F1 -0.00024 0.00076 -0.00033
F2 0.00002 -0.00033 -0.00038
F3 0.00045 0.00054 0.00082
F4 0.00388 -0.00082 0.00166
F5 -0.00067 0.00031 -0.00047
F6 -0.00097 -0.00072 -0.00045
F7 -0.00079 0.00083 0.00024
F8 -0.00003 -0.00028 -0.00010
F9 0.00331 0.00048 0.00110
F10 0.00084 0.00115 -0.00073
F11 -0.00100 0.00045 -0.00076
F12 0.00018 0.00045 -0.00018
F13 -0.01238 0.01764 -0.00094
F14 0.00076 -0.00036 -0.00108
F15 0.00006 0.00007 0.00082
F16 -0.00049 -0.00054 -0.00018
F17 -0.00029 0.00044 0.00063
F18 -0.00019 -0.00025 0.00038
F19 0.00025 -0.00011 -0.00206
F20 0.00064 -0.00018 0.00009
F21 -0.01231 -0.00565 0.00787
F22 -0.01147 -0.00851 0.00656
F23 0.00026 -0.00032 0.00014
F24 0.00043 -0.00034 0.00011
F25 -0.01240 0.00818 -0.00360
F26 0.00485 -0.00361 0.00166
F27 0.00037 -0.00041 0.00065
F28 -0.00080 -0.00082 -0.00011
F29 -0.00176 0.00085 0.00222
F30 0.07815 -0.02593 -0.04193
F31 -0.00117 0.00084 0.00150
F32 -0.00014 -0.00016 0.00121
F33 0.00007 0.00103 -0.00043
F34 0.00573 0.00568 0.00047
F35 0.00051 0.00154 -0.00058
F36 -0.00021 -0.00032 0.00008
Mg1 -0.00122 -0.00160 -0.00004
Mg2 -0.00082 -0.00006 -0.00014
Mg3 -0.01941 0.00621 0.00628
Mg4 0.00512 0.00092 0.00342
K1 -0.00010 0.00001 -0.00062
K2 -0.00092 -0.00036 -0.00012
K3 0.00148 -0.00025 0.00081
K4 -0.00014 -0.00017 -0.00012
K5 0.00005 0.00116 0.00053
K6 0.00194 0.00149 0.00197
K7 -0.00030 -0.00030 -0.00033
K8 0.00105 0.00097 0.00037
K9 -0.00027 -0.00007 -0.00072
K10 -0.00283 0.00071 0.00003
K11 0.00046 -0.00163 0.00031
K12 -0.00009 -0.00048 -0.00011
Zn1 -0.00167 -0.00087 0.00099
Zn2 -0.01851 0.00824 0.01095
Zn3 0.00045 -0.00053 -0.00039
Sn1 -0.00961 -0.00533 0.00615
Sn2 0.00216 -0.00198 -0.00096
Sn3 -0.00102 0.00227 0.00157
Sn4 0.00054 -0.00056 -0.00174
Sn5 0.00022 0.00067 -0.00237

F30 moved by 0.00445 0.01433 0.00000; energy -95576.107907
F1 -0.00119 0.00363 -0.00056
F2 0.00072 0.00085 0.00083
F3 0.00034 0.00078 0.00029
F4 -0.00038 -0.00412 -0.00067
F5 0.00015 -0.00018 -0.00115
F6 0.00094 0.00284 0.00022
F7 -0.00091 0.00232 0.00052
F8 -0.00003 -0.00046 -0.00043
F9 -0.00151 0.01022 0.00799
F10 0.00234 0.00528 -0.00096
F11 -0.00073 0.00113 -0.00143
F12 0.00042 0.00146 -0.00156
F13 -0.00608 0.00031 0.00131
F14 0.00051 -0.00133 -0.00477
F15 0.00038 0.00085 0.00100
F16 -0.00078 0.00160 -0.00223
F17 -0.00088 0.00287 0.00038
F18 -0.00853 0.00681 0.00474
F19 -0.00333 -0.00380 -0.00512
F20 0.00072 0.00015 -0.00054
F21 0.00753 -0.00075 -0.00460
F22 0.00314 -0.00346 -0.00275
F23 0.00011 -0.00130 0.00104
F24 0.00049 -0.00032 0.00001
F25 -0.00546 0.00116 -0.00085
F26 0.00130 -0.00553 0.00211
F27 0.00065 -0.00102 0.00074
F28 0.00087 0.00055 0.00056
F29 -0.00058 -0.00155 0.00086
F30 0.00088 -0.05597 -0.01305
F31 -0.00048 -0.00031 0.00139
F32 0.00002 -0.00067 0.00115
F33 0.00011 0.00287 -0.00023
F34 0.00044 0.01315 0.00832
F35 0.00061 0.00192 -0.00077
F36 -0.00051 -0.00120 0.00042
Mg1 -0.00240 -0.00770 -0.00171
Mg2 0.00005 0.00072 0.00121
Mg3 -0.00260 0.01940 0.00408
Mg4 -0.00074 -0.00323 0.00317
K1 -0.00006 -0.00074 -0.00007
K2 -0.00138 -0.00292 -0.00094
K3 0.00136 -0.00122 0.00167
K4 0.00011 0.00044 -0.00081
K5 0.00087 0.00473 0.00018
K6 -0.00148 0.00347 -0.00180
K7 -0.00071 0.00038 0.00097
K8 -0.00004 -0.00028 0.00084
K9 -0.00064 0.00024 0.00114
K10 0.00071 0.00265 -0.00063
K11 0.00074 -0.00320 0.00016
K12 0.00024 -0.00022 -0.00096
Zn1 -0.00171 -0.00202 0.00174
Zn2 0.00224 0.01125 -0.00203
Zn3 -0.00035 -0.00021 -0.00105
Sn1 0.01143 0.00145 0.00460
Sn2 0.00357 -0.00572 -0.00347
Sn3 -0.00035 0.00514 0.00332
Sn4 0.00038 -0.00303 0.00014
Sn5 -0.00050 0.00189 -0.00239

F30 moved by -0.00445 -0.01433 0.00000; energy -95576.107934
F1 0.00095 -0.00328 0.00097
F2 -0.00087 -0.00126 -0.00133
F3 0.00051 0.00029 0.00099
F4 0.00124 0.00318 0.00141
F5 0.00025 0.00061 0.00162
F6 -0.00145 -0.00272 -0.00005
F7 -0.00071 -0.00145 -0.00048
F8 -0.00004 -0.00023 -0.00056
F9 0.00147 -0.01171 -0.00617
F10 -0.00116 -0.00394 -0.00006
F11 -0.00113 -0.00002 -0.00026
F12 -0.00032 -0.00012 0.00091
F13 0.00902 -0.00154 0.00038
F14 0.00053 0.00133 0.00334
F15 -0.00029 -0.00079 0.00031
F16 -0.00027 -0.00128 0.00081
F17 0.00075 -0.00254 0.00049
F18 0.00787 -0.00848 -0.00351
F19 0.00298 0.00329 0.00285
F20 0.00082 -0.00050 0.00017
F21 -0.00730 0.00088 0.00582
F22 -0.00191 0.00311 0.00229
F23 0.00077 0.00088 -0.00060
F24 0.00041 -0.00051 -0.00045
F25 0.00492 -0.00109 0.00096
F26 -0.00076 0.00299 -0.00371
F27 0.00001 0.00027 -0.00085
F28 -0.00148 -0.00180 -0.00104
F29 0.00030 0.00034 -0.00066
F30 -0.00029 0.05401 0.01496
F31 0.00117 0.00004 -0.00180
F32 -0.00039 0.00045 0.00013
F33 -0.00010 -0.00297 0.00054
F34 -0.00088 -0.01377 -0.00910
F35 0.00042 0.00051 -0.00096
F36 0.00000 0.00068 -0.00014
Mg1 0.00250 0.00606 0.00049
Mg2 -0.00033 -0.00120 -0.00115
Mg3 0.00090 -0.01639 -0.00864
Mg4 0.00103 0.00226 -0.00152
K1 -0.00021 0.00081 -0.00098
K2 -0.00033 0.00266 0.00069
K3 0.00172 0.00082 0.00010
K4 -0.00002 -0.00043 0.00146
K5 -0.00036 -0.00383 -0.00041
K6 0.00172 -0.00271 0.00153
K7 -0.00058 -0.00160 0.00069
K8 0.00112 0.00086 -0.00086
K9 -0.00046 -0.00062 -0.00050
K10 -0.00033 -0.00378 0.00005
K11 -0.00079 0.00242 0.00083
K12 0.00023 -0.00035 0.00206
Zn1 -0.00185 0.00066 0.00091
Zn2 -0.00351 -0.00695 0.00146
Zn3 -0.00037 -0.00021 0.00205
Sn1 -0.01466 0.00421 -0.00565
Sn2 -0.00045 0.00527 0.00191
Sn3 -0.00034 -0.00264 0.00028
Sn4 0.00097 0.00140 -0.00249
Sn5 -0.00060 0.00041 0.00004

F30 moved by 0.00257 0.00397 0.01424; energy -95576.107635
F1 -0.00072 0.00151 -0.00181
F2 0.00068 0.00053 0.00089
F3 0.00080 0.00021 0.00216
F4 0.00092 -0.00204 0.01972
F5 0.00115 -0.00135 0.00055
F6 0.00027 0.00027 -0.00208
F7 -0.00112 0.00165 0.00102
F8 -0.00050 0.00004 0.00232
F9 -0.00106 0.01595 0.00161
F10 0.00046 0.00059 -0.00082
F11 -0.00093 0.00026 -0.00029
F12 -0.00040 -0.00146 0.00090
F13 -0.00034 0.00099 -0.00520
F14 0.00054 -0.00086 -0.00056
F15 0.00019 0.00042 0.00122
F16 -0.00028 -0.00085 -0.00019
F17 -0.00038 -0.00001 0.00110
F18 0.00201 -0.00228 -0.00095
F19 -0.00145 -0.00130 -0.00215
F20 0.00043 -0.00031 0.00082
F21 -0.00603 -0.00395 -0.00004
F22 -0.00706 -0.00718 -0.00013
F23 0.00069 -0.00013 0.00181
F24 0.00092 0.00017 0.00085
F25 -0.00416 0.00147 -0.00707
F26 0.00501 -0.00795 0.01594
F27 0.00063 -0.00048 0.00191
F28 0.00009 0.00040 -0.00104
F29 -0.00294 0.00192 0.00283
F30 0.03443 -0.04079 -0.09113
F31 -0.00104 0.00091 0.00185
F32 -0.00114 0.00036 0.00383
F33 0.00038 0.00015 -0.00075
F34 0.00314 0.01668 0.00406
F35 0.00054 0.00170 0.00001
F36 0.00097 0.00089 0.00180
Mg1 -0.00200 -0.00467 0.00063
Mg2 -0.00275 0.00207 -0.00564
Mg3 -0.00617 0.00928 0.02133
Mg4 0.00088 0.00188 0.00416
K1 -0.00023 0.00045 -0.00116
K2 -0.00100 -0.00111 0.00094
K3 0.00150 -0.00015 -0.00004
K4 0.00012 -0.00151 -0.00202
K5 -0.00125 0.00054 0.00342
K6 -0.00035 0.00114 0.00283
K7 -0.00022 0.00000 -0.00087
K8 0.00077 0.00071 0.00065
K9 0.00020 0.00042 -0.00155
K10 0.00010 0.00178 0.00356
K11 0.00058 -0.00158 0.00105
K12 0.00012 -0.00122 -0.00205
Zn1 -0.00162 -0.00077 -0.00044
Zn2 -0.01065 0.01179 0.02285
Zn3 0.00008 -0.00140 -0.00315
Sn1 -0.00338 0.00370 0.01264
Sn2 0.00159 -0.00175 0.00147
Sn3 -0.00213 0.00538 -0.00369
Sn4 0.00104 0.00023 -0.00305
Sn5 0.00007 -0.00132 -0.00529

F30 moved by -0.00257 -0.00397 -0.01424; energy -95576.107611
F1 0.00049 -0.00117 0.00222
F2 -0.00083 -0.00096 -0.00138
F3 0.00005 0.00084 -0.00087
F4 -0.00008 0.00104 -0.01829
F5 -0.00073 0.00175 -0.00010
F6 -0.00076 -0.00016 0.00225
F7 -0.00050 -0.00079 -0.00096
F8 0.00042 -0.00074 -0.00327
F9 0.00104 -0.01742 0.00003
F10 0.00068 0.00067 -0.00018
F11 -0.00093 0.00086 -0.00139
F12 0.00051 0.00277 -0.00155
F13 0.00346 -0.00225 0.00686
F14 0.00050 0.00091 -0.00079
F15 -0.00010 -0.00035 0.00008
F16 -0.00077 0.00117 -0.00124
F17 0.00026 0.00035 -0.00026
F18 -0.00248 0.00045 0.00207
F19 0.00116 0.00089 -0.00004
F20 0.00110 -0.00003 -0.00118
F21 0.00634 0.00403 0.00114
F22 0.00837 0.00698 -0.00027
F23 0.00018 -0.00028 -0.00137
F24 -0.00002 -0.00099 -0.00130
F25 0.00360 -0.00144 0.00722
F26 -0.00459 0.00558 -0.01817
F27 0.00002 -0.00026 -0.00202
F28 -0.00071 -0.00163 0.00055
F29 0.00262 -0.00309 -0.00261
F30 -0.03393 0.03858 0.09300
F31 0.00173 -0.00118 -0.00224
F32 0.00078 -0.00058 -0.00258
F33 -0.00037 -0.00025 0.00105
F34 -0.00369 -0.01745 -0.00466
F35 0.00049 0.00071 -0.00174
F36 -0.00146 -0.00139 -0.00152
Mg1 0.00212 0.00307 -0.00189
Mg2 0.00242 -0.00249 0.00563
Mg3 0.00297 -0.00522 -0.02410
Mg4 -0.00062 -0.00282 -0.00249
K1 -0.00004 -0.00038 0.00011
K2 -0.00071 0.00086 -0.00117
K3 0.00158 -0.00024 0.00178
K4 -0.00003 0.00149 0.00267
K5 0.00176 0.00035 -0.00363
K6 0.00051 -0.00040 -0.00317
K7 -0.00108 -0.00124 0.00254
K8 0.00032 -0.00015 -0.00067
K9 -0.00129 -0.00078 0.00218
K10 0.00025 -0.00238 -0.00443
K11 -0.00064 0.00083 -0.00007
K12 0.00035 0.00067 0.00315
Zn1 -0.00194 -0.00057 0.00306
Zn2 0.01106 -0.00840 -0.02500
Zn3 -0.00079 0.00100 0.00413
Sn1 -0.00010 0.00166 -0.01360
Sn2 0.00149 0.00129 -0.00295
Sn3 0.00147 -0.00303 0.00733
Sn4 0.00030 -0.00185 0.00073
Sn5 -0.00117 0.00358 0.00295

F31 moved by 0.01500 0.00000 0.00001; energy -95576.107786
F1 -0.00028 0.00117 -0.00039
F2 0.01426 -0.00903 0.00493
F3 0.00027 0.00097 0.00064
F4 0.00052 -0.00056 -0.00035
F5 0.00016 0.00018 -0.00039
F6 0.00065 0.00014 0.00071
F7 -0.00051 0.00159 0.00099
F8 0.00125 -0.00091 -0.00166
F9 0.00007 -0.00108 0.00025
F10 0.00071 -0.00038 0.00034
F11 -0.00094 0.00055 -0.00065
F12 0.00019 0.00056 -0.00076
F13 0.00166 -0.00037 0.00086
F14 0.00135 -0.00024 0.00047
F15 -0.00003 0.00010 0.00049
F16 -0.00065 0.00027 -0.00113
F17 0.00020 0.00016 -0.00021
F18 0.00015 -0.00143 0.00041
F19 0.00051 -0.00041 -0.00054
F20 0.00097 -0.00077 -0.00091
F21 0.00006 -0.00002 0.00049
F22 -0.00547 -0.00639 -0.00128
F23 0.01617 0.01119 -0.00668
F24 0.00013 -0.00009 -0.00057
F25 -0.00472 0.00159 -0.00343
F26 0.01046 -0.00934 0.00357
F27 -0.00456 0.00206 -0.00540
F28 -0.00039 -0.00076 -0.00047
F29 -0.00017 -0.00059 -0.00055
F30 0.00178 -0.00234 -0.00025
F31 -0.07075 0.01960 0.03962
F32 0.00032 -0.00109 0.00249
F33 -0.00011 0.00038 -0.00009
F34 0.01430 0.00963 -0.00728
F35 -0.00540 -0.00540 -0.00112
F36 -0.00035 -0.00036 0.00029
Mg1 -0.00547 -0.00278 -0.00371
Mg2 -0.00092 -0.00002 0.00092
Mg3 -0.00147 0.00188 -0.00129
Mg4 0.00111 -0.00098 0.00158
K1 -0.00011 -0.00003 -0.00027
K2 -0.00086 -0.00006 0.00000
K3 0.00099 0.00096 0.00106
K4 -0.00036 -0.00024 0.00144
K5 0.00049 0.00080 0.00071
K6 -0.00041 -0.00071 -0.00206
K7 0.00230 -0.00087 -0.00020
K8 0.00061 0.00075 -0.00037
K9 -0.00020 0.00015 0.00114
K10 -0.00018 -0.00063 0.00098
K11 0.00322 -0.00109 -0.00043
K12 0.00210 -0.00026 0.00047
Zn1 0.00013 -0.00027 0.00107
Zn2 0.01188 -0.00066 -0.00590
Zn3 0.02069 -0.00872 -0.01430
Sn1 -0.00295 0.00433 -0.00026
Sn2 0.00164 -0.00051 0.00005
Sn3 -0.00581 0.00112 -0.00259
Sn4 0.00052 -0.00069 -0.00027
Sn5 0.00123 -0.00005 -0.00061

F31 moved by -0.01500 0.00000 -0.00001; energy -95576.107777
F1 0.00005 -0.00083 0.00081
F2 -0.01417 0.00839 -0.00536
F3 0.00058 0.00008 0.00065
F4 0.00035 -0.00038 0.00124
F5 0.00024 0.00023 0.00086
F6 -0.00116 -0.00005 -0.00053
F7 -0.00109 -0.00074 -0.00094
F8 -0.00138 0.00023 0.00071
F9 -0.00006 -0.00070 0.00134
F10 0.00043 0.00166 -0.00134
F11 -0.00092 0.00056 -0.00104
F12 -0.00008 0.00077 0.00011
F13 0.00131 -0.00073 0.00081
F14 -0.00029 0.00027 -0.00185
F15 0.00012 -0.00003 0.00081
F16 -0.00040 0.00004 -0.00029
F17 -0.00033 0.00018 0.00106
F18 -0.00069 -0.00032 0.00075
F19 -0.00082 -0.00002 -0.00169
F20 0.00056 0.00043 0.00055
F21 0.00020 0.00010 0.00070
F22 0.00676 0.00604 0.00077
F23 -0.01505 -0.01141 0.00694
F24 0.00077 -0.00074 0.00013
F25 0.00422 -0.00159 0.00348
F26 -0.01010 0.00700 -0.00534
F27 0.00521 -0.00282 0.00537
F28 -0.00023 -0.00047 0.00000
F29 -0.00012 -0.00059 0.00077
F30 -0.00123 0.00032 0.00248
F31 0.07105 -0.01942 -0.03932
F32 -0.00067 0.00088 -0.00124
F33 0.00011 -0.00049 0.00039
F34 -0.01504 -0.01022 0.00695
F35 0.00640 0.00791 -0.00056
F36 -0.00015 -0.00015 -0.00002
Mg1 0.00557 0.00121 0.00244
Mg2 0.00062 -0.00044 -0.00088
Mg3 -0.00010 0.00116 -0.00336
Mg4 -0.00082 0.00005 0.00007
K1 -0.00016 0.00010 -0.00079
K2 -0.00084 -0.00018 -0.00024
K3 0.00210 -0.00135 0.00071
K4 0.00046 0.00024 -0.00077
K5 -0.00015 0.00002 -0.00103
K6 0.00097 0.00157 0.00197
K7 -0.00360 -0.00035 0.00187
K8 0.00048 -0.00018 0.00036
K9 -0.00089 -0.00053 -0.00051
K10 0.00052 0.00004 -0.00187
K11 -0.00328 0.00033 0.00142
K12 -0.00209 -0.00045 0.00038
Zn1 -0.00371 -0.00109 0.00156
Zn2 -0.01376 0.00551 0.00641
Zn3 -0.02022 0.00734 0.01357
Sn1 -0.00048 0.00095 -0.00067
Sn2 0.00144 0.00005 -0.00157
Sn3 0.00510 0.00124 0.00624
Sn4 0.00082 -0.00094 -0.00206
Sn5 -0.00236 0.00234 -0.00175

F31 moved by 0.00445 0.01433 0.00000; energy -95576.107941
F1 -0.00016 0.00122 -0.00105
F2 -0.00463 0.00000 -0.00171
F3 0.00107 0.00105 0.00181
F4 0.00049 -0.00075 0.00111
F5 0.00016 0.00006 0.00075
F6 -0.00021 -0.00069 -0.00089
F7 0.00043 0.00218 -0.00029
F8 -0.00024 -0.00095 0.00052
F9 0.00000 -0.00072 0.00148
F10 0.00017 0.00237 -0.00113
F11 -0.00016 0.00317 -0.00097
F12 0.00034 0.00143 -0.00004
F13 0.00189 -0.00008 0.00139
F14 0.00002 0.00151 -0.00078
F15 0.00016 0.00025 0.00040
F16 -0.00074 0.00040 -0.00083
F17 -0.00003 0.00025 0.00009
F18 -0.00102 0.00158 0.00034
F19 0.00061 0.00063 -0.00126
F20 0.00008 0.00192 0.00137
F21 0.00014 -0.00049 0.00124
F22 0.00068 0.01241 0.00884
F23 0.00621 -0.00190 -0.00401
F24 0.00008 -0.00088 -0.00167
F25 0.00005 -0.00330 0.00146
F26 -0.00358 -0.00003 -0.00222
F27 0.00092 -0.00381 0.00217
F28 0.00007 0.00022 0.00010
F29 -0.00010 -0.00077 0.00054
F30 -0.00023 -0.00130 0.00190
F31 -0.00199 -0.05134 -0.01450
F32 -0.00062 -0.00115 -0.00100
F33 0.00015 0.00005 -0.00065
F34 0.00390 -0.00292 -0.00453
F35 0.00124 0.01477 0.00540
F36 -0.00043 -0.00102 0.00095
Mg1 -0.00051 -0.00187 0.00169
Mg2 -0.00027 -0.00014 -0.00159
Mg3 -0.00078 0.00171 -0.00360
Mg4 0.00001 0.00077 0.00082
K1 -0.00022 -0.00060 -0.00038
K2 -0.00074 -0.00075 0.00029
K3 0.00216 -0.00202 0.00056
K4 0.00000 0.00056 0.00050
K5 0.00021 0.00042 -0.00169
K6 -0.00098 0.00359 -0.00081
K7 0.00020 0.00191 0.00189
K8 0.00031 -0.00234 0.00001
K9 -0.00050 -0.00013 -0.00105
K10 0.00018 0.00029 -0.00017
K11 0.00042 0.00260 0.00104
K12 0.00165 0.00375 0.00094
Zn1 -0.00472 -0.00600 -0.00050
Zn2 -0.00051 0.01467 0.00322
Zn3 -0.00086 0.01229 0.00340
Sn1 -0.00084 -0.00025 -0.00160
Sn2 0.00133 -0.00200 0.00004
Sn3 -0.00059 -0.00076 0.00398
Sn4 0.00093 -0.00226 -0.00115
Sn5 -0.00058 0.00321 -0.00059

F31 moved by -0.00445 -0.01433 0.00000; energy -95576.107942
F1 -0.00008 -0.00087 0.00146
F2 0.00444 -0.00036 0.00119
F3 -0.00023 0.00002 -0.00054
F4 0.00038 -0.00019 -0.00022
F5 0.00024 0.00035 -0.00029
F6 -0.00027 0.00080 0.00105
F7 -0.00207 -0.00130 0.00035
F8 0.00016 0.00027 -0.00149
F9 0.00002 -0.00107 0.00010
F10 0.00099 -0.00107 0.00012
F11 -0.00169 -0.00203 -0.00071
F12 -0.00024 -0.00010 -0.00062
F13 0.00108 -0.00104 0.00029
F14 0.00099 -0.00149 -0.00061
F15 -0.00007 -0.00019 0.00090
F16 -0.00031 -0.00008 -0.00059
F17 -0.00009 0.00009 0.00077
F18 0.00048 -0.00336 0.00082
F19 -0.00090 -0.00108 -0.00098
F20 0.00146 -0.00228 -0.00175
F21 0.00012 0.00056 -0.00006
F22 0.00052 -0.01245 -0.00906
F23 -0.00532 0.00138 0.00440
F24 0.00082 0.00004 0.00120
F25 -0.00057 0.00330 -0.00141
F26 0.00410 -0.00252 0.00051
F27 -0.00024 0.00304 -0.00218
F28 -0.00068 -0.00145 -0.00058
F29 -0.00019 -0.00041 -0.00031
F30 0.00076 -0.00074 0.00033
F31 0.00278 0.05091 0.01392
F32 0.00026 0.00092 0.00227
F33 -0.00015 -0.00016 0.00096
F34 -0.00442 0.00258 0.00402
F35 -0.00014 -0.01262 -0.00732
F36 -0.00008 0.00051 -0.00066
Mg1 0.00061 0.00021 -0.00293
Mg2 -0.00002 -0.00032 0.00163
Mg3 -0.00079 0.00134 -0.00106
Mg4 0.00026 -0.00171 0.00084
K1 -0.00005 0.00067 -0.00066
K2 -0.00097 0.00051 -0.00053
K3 0.00091 0.00161 0.00120
K4 0.00010 -0.00056 0.00015
K5 0.00014 0.00041 0.00135
K6 0.00139 -0.00274 0.00067
K7 -0.00145 -0.00267 -0.00040
K8 0.00078 0.00289 -0.00003
K9 -0.00060 -0.00025 0.00169
K10 0.00016 -0.00089 -0.00070
K11 -0.00045 -0.00373 0.00018
K12 -0.00133 -0.00435 0.00006
Zn1 0.00118 0.00467 0.00316
Zn2 -0.00079 -0.01053 -0.00380
Zn3 0.00009 -0.01252 -0.00231
Sn1 -0.00259 0.00556 0.00068
Sn2 0.00177 0.00153 -0.00157
Sn3 -0.00009 0.00324 -0.00036
Sn4 0.00041 0.00064 -0.00118
Sn5 -0.00053 -0.00089 -0.00177

F31 moved by 0.00257 0.00397 0.01424; energy -95576.107689
F1 0.00017 -0.00105 0.00086
F2 -0.00448 0.00121 -0.00830
F3 0.00096 0.00149 0.00174
F4 0.00045 -0.00017 0.00259
F5 -0.00002 0.00051 0.00305
F6 0.00032 -0.00153 0.00046
F7 0.00038 0.00044 -0.00279
F8 -0.00089 0.00052 0.00089
F9 -0.00004 -0.00043 0.00215
F10 0.00085 0.00107 -0.00172
F11 -0.00064 0.00116 -0.00144
F12 -0.00009 0.00099 0.00079
F13 0.00201 0.00055 0.00146
F14 -0.00027 0.00006 -0.00250
F15 0.00026 -0.00022 0.00123
F16 0.00000 -0.00034 0.00104
F17 -0.00066 0.00011 0.00199
F18 -0.00128 -0.00003 0.00145
F19 0.00012 0.00008 -0.00370
F20 0.00009 0.00156 0.00158
F21 0.00090 0.00054 0.00274
F22 0.00370 0.01891 0.00500
F23 -0.00849 -0.00915 -0.00068
F24 0.00036 -0.00175 0.00034
F25 0.00299 -0.00284 0.01540
F26 -0.00476 0.00216 -0.00788
F27 0.00472 -0.00550 0.01796
F28 0.00000 -0.00004 0.00065
F29 -0.00077 0.00010 0.00295
F30 -0.00136 0.00088 0.00295
F31 0.03089 -0.03842 -0.08238
F32 0.00154 -0.00261 0.00115
F33 -0.00034 -0.00199 0.00137
F34 -0.01035 -0.00939 -0.00041
F35 0.00381 0.01810 0.00086
F36 0.00016 -0.00028 0.00198
Mg1 0.00134 0.00210 0.00331
Mg2 0.00020 -0.00152 -0.00365
Mg3 -0.00029 0.00002 -0.00607
Mg4 -0.00226 0.00191 -0.00468
K1 -0.00015 0.00011 -0.00147
K2 -0.00097 0.00019 -0.00092
K3 0.00222 -0.00172 0.00159
K4 0.00062 0.00070 -0.00143
K5 0.00005 -0.00119 -0.00327
K6 -0.00162 0.00083 0.00275
K7 -0.00086 0.00058 0.00539
K8 0.00028 -0.00154 0.00116
K9 -0.00066 -0.00155 -0.00241
K10 0.00096 0.00059 -0.00276
K11 -0.00014 0.00112 0.00502
K12 0.00188 0.00125 0.00535
Zn1 -0.00519 -0.00470 0.00162
Zn2 -0.00672 0.01056 0.02059
Zn3 -0.00908 0.00938 0.02304
Sn1 -0.00048 -0.00031 0.00036
Sn2 0.00188 0.00045 -0.00324
Sn3 0.00102 0.00330 0.00799
Sn4 0.00089 -0.00087 -0.00372
Sn5 -0.00318 0.00565 -0.00781

F31 moved by -0.00257 -0.00397 -0.01424; energy -95576.107696
F1 -0.00041 0.00140 -0.00047
F2 0.00425 -0.00158 0.00781
F3 -0.00011 -0.00043 -0.00044
F4 0.00041 -0.00077 -0.00169
F5 0.00042 -0.00010 -0.00256
F6 -0.00080 0.00162 -0.00031
F7 -0.00200 0.00045 0.00286
F8 0.00079 -0.00119 -0.00181
F9 0.00006 -0.00135 -0.00058
F10 0.00031 0.00024 0.00071
F11 -0.00122 -0.00005 -0.00024
F12 0.00019 0.00033 -0.00145
F13 0.00098 -0.00165 0.00021
F14 0.00131 -0.00004 0.00111
F15 -0.00018 0.00028 0.00008
F16 -0.00105 0.00065 -0.00246
F17 0.00053 0.00023 -0.00113
F18 0.00074 -0.00172 -0.00029
F19 -0.00043 -0.00054 0.00145
F20 0.00145 -0.00191 -0.00195
F21 -0.00062 -0.00046 -0.00156
F22 -0.00239 -0.01881 -0.00539
F23 0.00933 0.00875 0.00120
F24 0.00055 0.00095 -0.00078
F25 -0.00345 0.00278 -0.01490
F26 0.00530 -0.00470 0.00613
F27 -0.00412 0.00484 -0.01849
F28 -0.00062 -0.00119 -0.00113
F29 0.00047 -0.00127 -0.00275
F30 0.00190 -0.00291 -0.00075
F31 -0.03017 0.03800 0.08169
F32 -0.00192 0.00240 0.00014
F33 0.00034 0.00186 -0.00107
F34 0.00980 0.00889 -0.00020
F35 -0.00281 -0.01593 -0.00258
F36 -0.00068 -0.00023 -0.00170
Mg1 -0.00124 -0.00375 -0.00452
Mg2 -0.00048 0.00106 0.00367
Mg3 -0.00129 0.00301 0.00142
Mg4 0.00250 -0.00280 0.00630
K1 -0.00011 -0.00003 0.00041
K2 -0.00073 -0.00044 0.00068
K3 0.00085 0.00131 0.00016
K4 -0.00053 -0.00071 0.00208
K5 0.00030 0.00200 0.00293
K6 0.00210 0.00005 -0.00281
K7 -0.00044 -0.00178 -0.00372
K8 0.00080 0.00210 -0.00117
K9 -0.00044 0.00119 0.00305
K10 -0.00060 -0.00117 0.00188
K11 0.00008 -0.00194 -0.00400
K12 -0.00170 -0.00191 -0.00442
Zn1 0.00166 0.00336 0.00100
Zn2 0.00391 -0.00532 -0.01952
Zn3 0.01007 -0.01070 -0.02348
Sn1 -0.00293 0.00560 -0.00126
Sn2 0.00121 -0.00093 0.00174
Sn3 -0.00170 -0.00084 -0.00439
Sn4 0.00044 -0.00075 0.00138
Sn5 0.00212 -0.00344 0.00548

F32 moved by 0.01500 0.00000 0.00001; energy -95576.107812
F1 -0.00094 0.00097 -0.00099
F2 0.00020 -0.00008 -0.00026
F3 0.00061 -0.00038 0.00150
F4 0.00069 -0.00095 0.00021
F5 0.00013 -0.00017 0.00029
F6 -0.00015 0.00010 -0.00027
F7 -0.00078 0.00000 -0.00040
F8 0.00096 -0.00077 0.00011
F9 0.00000 -0.00079 -0.00157
F10 0.00050 0.00012 -0.00095
F11 0.00169 -0.00131 -0.00083
F12 -0.00004 -0.00014 -0.00009
F13 0.00206 -0.00023 -0.00145
F14 -0.00725 0.00052 -0.00154
F15 -0.00021 0.00089 0.00230
F16 -0.00034 -0.00011 -0.00035
F17 -0.00083 0.00148 0.00237
F18 0.00077 -0.00241 -0.00192
F19 0.00141 -0.00278 -0.01858
F20 -0.00044 -0.00246 0.00237
F21 0.00020 -0.00040 -0.00003
F22 0.00038 0.00017 0.00016
F23 0.00545 0.00288 -0.00011
F24 0.00671 0.00199 -0.00561
F25 -0.00034 0.00008 -0.00026
F26 -0.00245 -0.00010 -0.00834
F27 0.01476 -0.01519 -0.00431
F28 -0.00051 -0.00031 -0.00234
F29 0.00462 -0.00450 -0.00231
F30 0.00021 -0.00078 0.00006
F31 0.00084 -0.00077 0.00170
F32 -0.06661 0.02596 0.03131
F33 0.00059 0.00114 0.00014
F34 -0.00043 0.00023 -0.00059
F35 0.00005 -0.00049 -0.00041
F36 -0.00219 -0.00146 0.00231
Mg1 0.00014 -0.00076 0.00020
Mg2 0.00013 0.00105 -0.00061
Mg3 -0.00182 0.00206 0.00022
Mg4 -0.00012 -0.00037 0.00107
K1 -0.00100 -0.00043 -0.00177
K2 -0.00067 -0.00040 0.00045
K3 0.00167 0.00075 0.00060
K4 -0.00265 -0.00082 -0.00189
K5 0.00063 0.00125 0.00127
K6 -0.00061 -0.00045 0.00073
K7 0.00674 0.00177 0.00442
K8 -0.00006 0.00056 0.00103
K9 -0.00062 0.00170 0.00026
K10 0.00027 -0.00035 -0.00026
K11 -0.00007 -0.00011 0.00076
K12 0.00264 0.00315 -0.00177
Zn1 -0.00197 0.00284 0.00114
Zn2 0.00152 0.00097 -0.00004
Zn3 -0.00511 0.00070 -0.00327
Sn1 0.00058 0.00417 0.00613
Sn2 0.00115 -0.00246 0.00288
Sn3 0.03482 -0.02080 0.00525
Sn4 0.00319 -0.00122 -0.00629
Sn5 0.00190 0.00725 -0.00222

F32 moved by -0.01500 0.00000 -0.00001; energy -95576.107818
F1 0.00072 -0.00064 0.00142
F2 -0.00033 -0.00034 -0.00022
F3 0.00023 0.00146 -0.00022
F4 0.00017 0.00001 0.00068
F5 0.00027 0.00059 0.00019
F6 -0.00034 0.00001 0.00044
F7 -0.00085 0.00089 0.00047
F8 -0.00102 0.00006 -0.00109
F9 0.00001 -0.00100 0.00317
F10 0.00066 0.00118 -0.00005
F11 -0.00356 0.00247 -0.00085
F12 0.00015 0.00148 -0.00058
F13 0.00091 -0.00088 0.00314
F14 0.00838 -0.00051 0.00017
F15 0.00030 -0.00082 -0.00102
F16 -0.00071 0.00043 -0.00107
F17 0.00072 -0.00116 -0.00155
F18 -0.00132 0.00066 0.00312
F19 -0.00173 0.00232 0.01648
F20 0.00200 0.00213 -0.00277
F21 0.00006 0.00048 0.00121
F22 0.00088 -0.00042 -0.00059
F23 -0.00468 -0.00329 0.00061
F24 -0.00561 -0.00276 0.00487
F25 -0.00016 -0.00010 0.00041
F26 0.00307 -0.00243 0.00657
F27 -0.01374 0.01394 0.00405
F28 -0.00010 -0.00093 0.00189
F29 -0.00507 0.00347 0.00260
F30 0.00031 -0.00124 0.00219
F31 -0.00015 0.00046 -0.00211
F32 0.06615 -0.02758 -0.03083
F33 -0.00060 -0.00128 0.00016
F34 -0.00009 -0.00067 0.00004
F35 0.00097 0.00290 -0.00132
F36 0.00170 0.00096 -0.00203
Mg1 -0.00006 -0.00087 -0.00145
Mg2 -0.00044 -0.00153 0.00066
Mg3 0.00028 0.00097 -0.00490
Mg4 0.00039 -0.00056 0.00057
K1 0.00074 0.00049 0.00074
K2 -0.00104 0.00016 -0.00069
K3 0.00140 -0.00116 0.00115
K4 0.00271 0.00082 0.00257
K5 -0.00029 -0.00045 -0.00162
K6 0.00092 0.00126 -0.00095
K7 -0.00737 -0.00265 -0.00231
K8 0.00115 -0.00002 -0.00107
K9 -0.00047 -0.00209 0.00039
K10 0.00008 -0.00024 -0.00062
K11 0.00002 -0.00064 0.00022
K12 -0.00213 -0.00368 0.00287
Zn1 -0.00157 -0.00423 0.00150
Zn2 -0.00275 0.00326 -0.00056
Zn3 0.00437 -0.00105 0.00424
Sn1 -0.00401 0.00111 -0.00710
Sn2 0.00193 0.00202 -0.00444
Sn3 -0.03694 0.02475 -0.00073
Sn4 -0.00188 -0.00041 0.00403
Sn5 -0.00264 -0.00512 -0.00047

F32 moved by 0.00445 0.01433 0.00000; energy -95576.107961
F1 0.00020 0.00017 0.00026
F2 0.00066 0.00019 -0.00102
F3 0.00012 0.00269 0.00062
F4 0.00077 -0.00006 0.00111
F5 0.00013 0.00107 0.00056
F6 -0.00018 0.00014 -0.00024
F7 -0.00101 0.00244 -0.00031
F8 0.00049 0.00086 -0.00029
F9 0.00001 -0.00114 0.00229
F10 0.00069 0.00149 -0.00047
F11 -0.00142 0.00319 -0.00070
F12 0.00115 0.00328 -0.00061
F13 0.00115 -0.00094 0.00206
F14 -0.00186 0.00259 0.00099
F15 -0.00039 -0.00172 -0.00056
F16 -0.00145 0.00128 -0.00206
F17 0.00094 -0.00092 -0.00179
F18 -0.00074 0.00011 0.00168
F19 0.00045 0.00182 0.00789
F20 -0.00015 0.00233 0.00020
F21 0.00011 0.00022 0.00084
F22 0.00026 -0.00111 0.00070
F23 0.00276 -0.00616 -0.00165
F24 0.00068 -0.00326 -0.00655
F25 -0.00030 -0.00018 0.00001
F26 0.00069 -0.00624 -0.00159
F27 -0.00958 0.00384 0.00318
F28 -0.00011 -0.00059 0.00047
F29 0.00017 0.00006 0.00070
F30 0.00030 -0.00152 0.00143
F31 -0.00044 -0.00106 -0.00179
F32 0.00582 -0.05064 -0.00046
F33 -0.00032 -0.00047 -0.00011
F34 -0.00032 -0.00056 -0.00131
F35 0.00052 0.00307 -0.00107
F36 -0.00175 0.00072 0.00607
Mg1 -0.00034 -0.00187 0.00046
Mg2 -0.00138 -0.00353 -0.00104
Mg3 -0.00070 0.00174 -0.00366
Mg4 0.00053 -0.00092 0.00119
K1 0.00001 -0.00070 0.00045
K2 -0.00087 -0.00009 -0.00009
K3 0.00129 -0.00219 0.00089
K4 -0.00205 0.00169 -0.00137
K5 0.00015 0.00048 -0.00108
K6 0.00005 0.00150 -0.00007
K7 0.00776 0.00542 0.00498
K8 0.00070 -0.00061 -0.00100
K9 -0.00018 -0.00176 -0.00020
K10 0.00006 -0.00051 -0.00018
K11 0.00014 -0.00087 0.00091
K12 0.00264 0.01228 -0.00361
Zn1 -0.00133 -0.00504 0.00093
Zn2 -0.00048 0.00422 0.00049
Zn3 0.00056 -0.00077 0.00262
Sn1 -0.00278 0.00234 -0.00445
Sn2 0.00129 0.00051 -0.00169
Sn3 -0.01258 0.02355 0.00263
Sn4 0.00050 0.00016 0.00183
Sn5 0.00897 0.01000 -0.00784

F32 moved by -0.00445 -0.01433 0.00000; energy -95576.107960
F1 -0.00042 0.00015 0.00017
F2 -0.00083 -0.00062 0.00055
F3 0.00074 -0.00165 0.00066
F4 0.00007 -0.00087 -0.00024
F5 0.00028 -0.00066 -0.00010
F6 -0.00031 -0.00004 0.00041
F7 -0.00061 -0.00160 0.00039
F8 -0.00059 -0.00156 -0.00069
F9 0.00000 -0.00065 -0.00070
F10 0.00046 -0.00020 -0.00052
F11 -0.00042 -0.00209 -0.00098
F12 -0.00102 -0.00193 -0.00006
F13 0.00182 -0.00017 -0.00038
F14 0.00279 -0.00243 -0.00227
F15 0.00046 0.00175 0.00186
F16 0.00038 -0.00095 0.00061
F17 -0.00104 0.00122 0.00261
F18 0.00020 -0.00186 -0.00049
F19 -0.00074 -0.00226 -0.01019
F20 0.00166 -0.00269 -0.00054
F21 0.00016 -0.00013 0.00035
F22 0.00101 0.00087 -0.00114
F23 -0.00197 0.00574 0.00212
F24 0.00029 0.00241 0.00601
F25 -0.00020 0.00018 0.00013
F26 -0.00014 0.00375 -0.00027
F27 0.01035 -0.00454 -0.00332
F28 -0.00051 -0.00065 -0.00091
F29 -0.00060 -0.00110 -0.00043
F30 0.00022 -0.00050 0.00081
F31 0.00115 0.00079 0.00137
F32 -0.00593 0.05149 0.00052
F33 0.00031 0.00032 0.00042
F34 -0.00020 0.00014 0.00079
F35 0.00051 -0.00066 -0.00066
F36 0.00126 -0.00137 -0.00600
Mg1 0.00043 0.00026 -0.00174
Mg2 0.00110 0.00309 0.00111
Mg3 -0.00085 0.00127 -0.00101
Mg4 -0.00026 0.00000 0.00046
K1 -0.00028 0.00078 -0.00150
K2 -0.00084 -0.00014 -0.00016
K3 0.00180 0.00180 0.00086
K4 0.00216 -0.00172 0.00206
K5 0.00019 0.00031 0.00075
K6 0.00027 -0.00072 -0.00014
K7 -0.00873 -0.00658 -0.00308
K8 0.00038 0.00117 0.00097
K9 -0.00093 0.00138 0.00085
K10 0.00029 -0.00008 -0.00070
K11 -0.00020 0.00012 0.00006
K12 -0.00236 -0.01392 0.00523
Zn1 -0.00224 0.00375 0.00170
Zn2 -0.00076 -0.00002 -0.00109
Zn3 -0.00125 0.00036 -0.00162
Sn1 -0.00061 0.00296 0.00352
Sn2 0.00180 -0.00092 0.00012
Sn3 0.01159 -0.02113 0.00127
Sn4 0.00087 -0.00170 -0.00417
Sn5 -0.01017 -0.00793 0.00598

F32 moved by 0.00257 0.00397 0.01424; energy -95576.107709
F1 0.00207 -0.00226 0.00340
F2 -0.00010 -0.00100 0.00006
F3 0.00015 0.00165 -0.00115
F4 -0.00011 0.00086 0.00089
F5 0.00021 0.00105 0.00034
F6 -0.00043 -0.00039 0.00123
F7 -0.00083 0.00061 0.00080
F8 0.00003 -0.00002 -0.00246
F9 -0.00016 -0.00078 0.00505
F10 0.00071 0.00113 0.00068
F11 -0.00153 0.00389 -0.00125
F12 0.00033 0.00184 -0.00093
F13 0.00030 -0.00048 0.00413
F14 -0.00094 0.00482 0.00192
F15 -0.00030 -0.00164 -0.00222
F16 -0.00106 0.00055 -0.00157
F17 0.00174 -0.00292 -0.00245
F18 -0.00299 0.00202 0.00598
F19 0.00114 0.00217 0.00806
F20 0.00225 0.00077 -0.00286
F21 0.00014 0.00131 0.00208
F22 0.00111 0.00030 0.00271
F23 -0.00061 -0.00418 -0.00160
F24 -0.00402 -0.00555 -0.00878
F25 0.00032 -0.00066 0.00211
F26 -0.00839 -0.00011 0.02469
F27 -0.00637 0.00426 -0.00603
F28 0.00035 -0.00105 0.00414
F29 -0.01305 0.01275 0.00689
F30 -0.00028 -0.00046 0.00423
F31 0.00195 -0.00264 0.00030
F32 0.02432 -0.02159 -0.08351
F33 -0.00161 -0.00364 0.00039
F34 -0.00064 -0.00215 0.00109
F35 0.00066 0.00157 -0.00156
F36 0.00099 0.00308 -0.00037
Mg1 -0.00019 0.00045 -0.00296
Mg2 -0.00126 -0.00338 0.00185
Mg3 0.00175 -0.00068 -0.00790
Mg4 0.00052 -0.00013 -0.00043
K1 0.00036 0.00028 0.00164
K2 -0.00112 0.00070 -0.00135
K3 0.00152 -0.00157 0.00155
K4 -0.00081 0.00074 0.00219
K5 -0.00084 -0.00172 -0.00355
K6 0.00086 0.00133 -0.00237
K7 0.00670 0.00363 0.00690
K8 0.00047 -0.00117 -0.00269
K9 -0.00026 -0.00236 0.00155
K10 0.00005 0.00014 -0.00126
K11 0.00007 0.00042 -0.00082
K12 0.00015 0.00090 0.00336
Zn1 -0.00203 -0.00353 0.00231
Zn2 -0.00324 0.00502 -0.00710
Zn3 0.00049 0.00196 0.00519
Sn1 -0.00103 -0.00142 -0.01030
Sn2 0.00152 0.00518 -0.00863
Sn3 0.00197 0.00154 -0.00063
Sn4 -0.00134 0.00055 0.00599
Sn5 0.00037 0.00000 0.05267

F32 moved by -0.00257 -0.00397 -0.01424; energy -95576.107685
F1 -0.00234 0.00264 -0.00303
F2 -0.00004 0.00058 -0.00057
F3 0.00070 -0.00059 0.00246
F4 0.00099 -0.00182 0.00001
F5 0.00019 -0.00065 0.00015
F6 -0.00006 0.00049 -0.00107
F7 -0.00079 0.00027 -0.00077
F8 -0.00010 -0.00067 0.00151
F9 0.00018 -0.00101 -0.00349
F10 0.00045 0.00016 -0.00170
F11 -0.00030 -0.00279 -0.00043
F12 -0.00023 -0.00052 0.00029
F13 0.00268 -0.00062 -0.00249
F14 0.00186 -0.00465 -0.00326
F15 0.00039 0.00173 0.00354
F16 0.00003 -0.00024 0.00018
F17 -0.00189 0.00331 0.00335
F18 0.00247 -0.00380 -0.00488
F19 -0.00142 -0.00267 -0.01060
F20 -0.00072 -0.00114 0.00251
F21 0.00013 -0.00125 -0.00090
F22 0.00018 -0.00054 -0.00317
F23 0.00153 0.00380 0.00202
F24 0.00491 0.00476 0.00849
F25 -0.00082 0.00065 -0.00198
F26 0.00854 -0.00243 -0.02546
F27 0.00700 -0.00495 0.00608
F28 -0.00098 -0.00018 -0.00467
F29 0.01288 -0.01413 -0.00673
F30 0.00080 -0.00157 -0.00198
F31 -0.00123 0.00233 -0.00075
F32 -0.02619 0.02128 0.08678
F33 0.00163 0.00357 -0.00008
F34 0.00012 0.00170 -0.00165
F35 0.00036 0.00085 -0.00017
F36 -0.00149 -0.00366 0.00058
Mg1 0.00029 -0.00208 0.00176
Mg2 0.00098 0.00294 -0.00186
Mg3 -0.00334 0.00374 0.00327
Mg4 -0.00026 -0.00080 0.00207
K1 -0.00063 -0.00021 -0.00272
K2 -0.00058 -0.00095 0.00111
K3 0.00156 0.00117 0.00022
K4 0.00086 -0.00076 -0.00160
K5 0.00119 0.00256 0.00323
K6 -0.00053 -0.00053 0.00219
K7 -0.00750 -0.00464 -0.00498
K8 0.00061 0.00173 0.00270
K9 -0.00084 0.00200 -0.00094
K10 0.00031 -0.00073 0.00037
K11 -0.00012 -0.00118 0.00182
K12 0.00033 -0.00143 -0.00229
Zn1 -0.00153 0.00220 0.00033
Zn2 0.00195 -0.00075 0.00650
Zn3 -0.00122 -0.00239 -0.00418
Sn1 -0.00233 0.00671 0.00947
Sn2 0.00156 -0.00575 0.00723
Sn3 -0.00300 0.00133 0.00481
Sn4 0.00270 -0.00220 -0.00841
Sn5 0.00016 0.00179 -0.05862

F33 moved by 0.01500 0.00000 0.00001; energy -95576.107809
F1 0.00788 0.00319 0.00534
F2 -0.00007 -0.00009 -0.00138
F3 0.00034 0.00068 0.00079
F4 0.00049 -0.00037 0.00023
F5 -0.00344 0.00113 0.00111
F6 0.01363 0.00405 -0.00971
F7 -0.00072 0.00025 0.00047
F8 0.00005 -0.00017 -0.00068
F9 -0.00122 -0.00071 0.00112
F10 0.00154 -0.00054 -0.00170
F11 -0.00096 0.00041 -0.00065
F12 0.00089 0.00068 -0.00067
F13 0.00102 0.00069 0.00154
F14 0.00050 -0.00010 -0.00049
F15 0.00120 -0.00134 0.00286
F16 0.01089 0.00152 0.01036
F17 0.00559 0.00165 -0.00226
F18 -0.00211 -0.00154 0.00278
F19 -0.00015 0.00002 -0.00082
F20 0.00104 -0.00058 0.00043
F21 0.00194 0.00310 0.00080
F22 0.00063 0.00051 -0.00023
F23 0.00045 -0.00006 -0.00004
F24 0.00007 -0.00081 -0.00105
F25 -0.00456 0.00138 -0.00107
F26 0.00032 -0.00108 -0.00099
F27 -0.00026 0.00036 -0.00086
F28 0.00888 0.00104 0.00272
F29 -0.00013 0.00076 -0.00034
F30 0.00020 -0.00088 0.00149
F31 0.00024 0.00005 -0.00060
F32 0.00041 -0.00063 -0.00104
F33 -0.06741 -0.03637 -0.00178
F34 0.00067 -0.00040 -0.00007
F35 0.00042 0.00126 -0.00099
F36 0.00029 0.00130 0.00002
Mg1 -0.00490 0.00175 0.00074
Mg2 0.00024 -0.00081 0.00004
Mg3 -0.00107 -0.00040 -0.00251
Mg4 0.03056 0.02460 0.00106
K1 0.00253 0.00052 -0.00166
K2 0.00287 -0.00053 -0.00055
K3 0.00144 -0.00006 0.00096
K4 0.00029 0.00009 0.00063
K5 0.00019 -0.00076 -0.00025
K6 -0.00006 -0.00087 0.00058
K7 -0.00060 -0.00063 0.00101
K8 0.00017 0.00015 -0.00081
K9 -0.00071 -0.00141 -0.00029
K10 0.00042 -0.00001 -0.00065
K11 0.00315 0.00025 0.00174
K12 0.00015 -0.00048 0.00082
Zn1 -0.00146 -0.00059 0.00092
Zn2 0.00017 0.00151 -0.00001
Zn3 -0.00007 -0.00066 0.00135
Sn1 -0.00047 0.00236 -0.00160
Sn2 -0.00482 -0.00655 -0.00665
Sn3 -0.00061 0.00150 0.00184
Sn4 -0.00535 0.00275 -0.00323
Sn5 -0.00061 -0.00008 0.00148

F33 moved by -0.01500 0.00000 -0.00001; energy -95576.107815
F1 -0.00832 -0.00297 -0.00513
F2 -0.00009 -0.00033 0.00088
F3 0.00051 0.00038 0.00049
F4 0.00039 -0.00057 0.00067
F5 0.00386 -0.00085 -0.00073
F6 -0.01389 -0.00382 0.00965
F7 -0.00089 0.00062 -0.00043
F8 -0.00013 -0.00052 -0.00029
F9 0.00123 -0.00109 0.00046
F10 -0.00040 0.00183 0.00067
F11 -0.00090 0.00071 -0.00104
F12 -0.00077 0.00065 0.00002
F13 0.00195 -0.00180 0.00013
F14 0.00053 0.00012 -0.00089
F15 -0.00113 0.00140 -0.00154
F16 -0.01179 -0.00112 -0.01158
F17 -0.00585 -0.00143 0.00320
F18 0.00158 -0.00021 -0.00162
F19 -0.00017 -0.00046 -0.00141
F20 0.00048 0.00025 -0.00079
F21 -0.00170 -0.00301 0.00039
F22 0.00064 -0.00077 -0.00021
F23 0.00042 -0.00036 0.00048
F24 0.00083 -0.00001 0.00060
F25 0.00407 -0.00155 0.00132
F26 0.00018 -0.00142 -0.00075
F27 0.00090 -0.00110 0.00075
F28 -0.00943 -0.00226 -0.00317
F29 -0.00017 -0.00194 0.00056
F30 0.00033 -0.00114 0.00075
F31 0.00046 -0.00034 0.00018
F32 -0.00078 0.00040 0.00230
F33 0.06627 0.03440 0.00217
F34 -0.00116 -0.00002 -0.00049
F35 0.00060 0.00116 -0.00073
F36 -0.00079 -0.00182 0.00026
Mg1 0.00499 -0.00338 -0.00191
Mg2 -0.00057 0.00036 0.00001
Mg3 -0.00050 0.00344 -0.00215
Mg4 -0.02914 -0.02321 0.00067
K1 -0.00280 -0.00046 0.00063
K2 -0.00413 -0.00010 0.00025
K3 0.00163 -0.00034 0.00080
K4 -0.00020 -0.00009 0.00003
K5 0.00016 0.00160 -0.00008
K6 0.00040 0.00166 -0.00078
K7 -0.00070 -0.00060 0.00067
K8 0.00091 0.00042 0.00080
K9 -0.00037 0.00103 0.00093
K10 -0.00044 -0.00038 -0.00023
K11 -0.00320 -0.00102 -0.00078
K12 0.00032 -0.00009 0.00028
Zn1 -0.00210 -0.00076 0.00172
Zn2 -0.00146 0.00273 -0.00061
Zn3 -0.00065 0.00026 -0.00035
Sn1 -0.00294 0.00293 0.00069
Sn2 0.00774 0.00608 0.00513
Sn3 -0.00008 0.00094 0.00177
Sn4 0.00669 -0.00437 0.00082
Sn5 -0.00049 0.00236 -0.00383

F33 moved by 0.00445 0.01433 0.00000; energy -95576.107397
F1 0.00517 -0.00322 0.00492
F2 -0.00009 -0.00054 -0.00149
F3 0.00055 0.00062 0.00230
F4 -0.00038 0.00195 0.00085
F5 -0.00267 0.01463 0.01225
F6 0.01046 -0.00162 -0.00769
F7 -0.00088 -0.00034 0.00057
F8 -0.00016 0.00039 -0.00024
F9 -0.00139 0.00196 0.00160
F10 0.00097 -0.00128 0.00008
F11 -0.00102 0.00000 -0.00022
F12 -0.00113 -0.00116 0.00137
F13 0.00093 0.00300 0.00189
F14 0.00039 -0.00007 -0.00022
F15 -0.00097 -0.00233 -0.00048
F16 0.00972 -0.00329 0.00905
F17 0.00430 -0.00541 -0.00316
F18 -0.00299 -0.00085 0.00443
F19 0.00036 0.00056 -0.00026
F20 0.00153 -0.00127 0.00037
F21 0.00331 0.00549 0.00087
F22 0.00087 0.00315 -0.00112
F23 0.00065 0.00046 -0.00049
F24 -0.00023 -0.00122 -0.00215
F25 -0.00377 0.01743 -0.01413
F26 -0.00016 0.00009 -0.00194
F27 -0.00115 0.00172 -0.00221
F28 0.01658 0.00651 0.00791
F29 -0.00052 0.00323 -0.00042
F30 -0.00081 0.00226 0.00072
F31 0.00073 -0.00012 -0.00233
F32 0.00114 -0.00101 -0.00346
F33 -0.05570 -0.11166 0.00106
F34 -0.00070 -0.00101 -0.00172
F35 0.00044 0.00105 -0.00101
F36 0.00149 0.00532 0.00049
Mg1 -0.00282 0.00429 0.00066
Mg2 0.00250 -0.00389 -0.00434
Mg3 -0.00050 -0.00558 -0.00250
Mg4 0.03318 0.05455 0.00209
K1 0.00095 0.00432 -0.00326
K2 -0.00554 0.00809 0.00005
K3 0.00154 0.00036 0.00039
K4 0.00041 -0.00119 0.00139
K5 -0.00009 -0.00510 -0.00019
K6 -0.00085 -0.00173 0.00170
K7 -0.00057 -0.00093 0.00158
K8 0.00021 -0.00013 -0.00212
K9 -0.00142 -0.00220 -0.00142
K10 0.00280 0.00190 -0.00054
K11 0.00130 0.00394 0.00314
K12 0.00017 -0.00082 0.00133
Zn1 -0.00172 0.00025 0.00015
Zn2 0.00295 -0.00221 0.00502
Zn3 -0.00013 -0.00104 0.00225
Sn1 0.00025 -0.00151 -0.00357
Sn2 -0.01349 0.01021 -0.01313
Sn3 -0.00079 0.00102 0.00257
Sn4 -0.00266 0.00733 -0.00237
Sn5 -0.00056 -0.00333 0.00473

F33 moved by -0.00445 -0.01433 0.00000; energy -95576.107431
F1 -0.00546 0.00366 -0.00458
F2 -0.00006 0.00011 0.00102
F3 0.00030 0.00043 -0.00101
F4 0.00125 -0.00292 0.00004
F5 0.00302 -0.01405 -0.01159
F6 -0.01096 0.00165 0.00786
F7 -0.00073 0.00122 -0.00050
F8 0.00008 -0.00110 -0.00073
F9 0.00143 -0.00376 -0.00003
F10 0.00016 0.00260 -0.00107
F11 -0.00083 0.00113 -0.00148
F12 0.00125 0.00248 -0.00205
F13 0.00207 -0.00414 -0.00025
F14 0.00064 0.00010 -0.00117
F15 0.00103 0.00243 0.00176
F16 -0.01081 0.00356 -0.01051
F17 -0.00445 0.00585 0.00402
F18 0.00247 -0.00087 -0.00328
F19 -0.00067 -0.00101 -0.00199
F20 0.00000 0.00092 -0.00075
F21 -0.00301 -0.00542 0.00031
F22 0.00040 -0.00340 0.00066
F23 0.00023 -0.00088 0.00093
F24 0.00116 0.00043 0.00173
F25 0.00322 -0.01718 0.01401
F26 0.00066 -0.00259 0.00020
F27 0.00182 -0.00249 0.00214
F28 -0.01756 -0.00784 -0.00857
F29 0.00022 -0.00445 0.00067
F30 0.00133 -0.00430 0.00152
F31 -0.00003 -0.00019 0.00191
F32 -0.00153 0.00081 0.00479
F33 0.05160 0.10605 -0.00100
F34 0.00017 0.00055 0.00119
F35 0.00058 0.00135 -0.00070
F36 -0.00201 -0.00588 -0.00020
Mg1 0.00293 -0.00593 -0.00194
Mg2 -0.00278 0.00348 0.00437
Mg3 -0.00109 0.00868 -0.00214
Mg4 -0.02823 -0.04925 -0.00017
K1 -0.00123 -0.00426 0.00230
K2 0.00406 -0.00848 -0.00031
K3 0.00154 -0.00076 0.00137
K4 -0.00032 0.00118 -0.00074
K5 0.00045 0.00594 -0.00013
K6 0.00117 0.00255 -0.00190
K7 -0.00073 -0.00031 0.00009
K8 0.00088 0.00067 0.00213
K9 0.00032 0.00185 0.00205
K10 -0.00252 -0.00240 -0.00034
K11 -0.00135 -0.00469 -0.00223
K12 0.00030 0.00027 -0.00024
Zn1 -0.00184 -0.00160 0.00248
Zn2 -0.00418 0.00648 -0.00560
Zn3 -0.00060 0.00066 -0.00129
Sn1 -0.00369 0.00679 0.00271
Sn2 0.01632 -0.01178 0.01190
Sn3 0.00012 0.00140 0.00105
Sn4 0.00404 -0.00900 0.00009
Sn5 -0.00053 0.00565 -0.00722

F33 moved by 0.00257 0.00397 0.01424; energy -95576.107996
F1 0.00639 0.00397 0.00173
F2 -0.00029 -0.00064 0.00090
F3 0.00066 0.00115 0.00272
F4 -0.00030 0.00076 -0.00011
F5 -0.00150 0.01388 0.00594
F6 -0.00352 -0.00258 -0.00203
F7 -0.00075 0.00100 0.00192
F8 -0.00036 0.00028 0.00054
F9 -0.00037 -0.00014 0.00036
F10 0.00013 0.00141 0.00035
F11 -0.00092 0.00075 0.00101
F12 -0.00102 0.00065 0.00081
F13 0.00148 0.00038 0.00066
F14 0.00063 0.00008 0.00021
F15 0.00163 -0.00247 0.00124
F16 0.01123 0.00079 0.00622
F17 0.00115 -0.00373 -0.00223
F18 -0.00002 0.00142 -0.00111
F19 -0.00008 0.00025 0.00028
F20 0.00113 0.00011 0.00167
F21 0.00130 0.00184 -0.00094
F22 0.00061 -0.00016 -0.00009
F23 0.00013 -0.00082 0.00061
F24 -0.00031 -0.00193 -0.00083
F25 -0.00096 -0.00559 -0.00169
F26 0.00073 -0.00174 0.00002
F27 0.00006 0.00000 0.00007
F28 0.00309 0.00116 0.00161
F29 -0.00011 0.00052 -0.00039
F30 0.00051 -0.00065 0.00020
F31 0.00022 -0.00084 0.00063
F32 0.00024 -0.00067 -0.00036
F33 -0.02279 -0.03208 -0.03168
F34 0.00013 -0.00143 0.00002
F35 0.00072 0.00175 0.00094
F36 0.00031 0.00225 0.00066
Mg1 -0.00077 0.00038 -0.00246
Mg2 0.00206 -0.00357 -0.00293
Mg3 -0.00084 -0.00055 -0.00099
Mg4 0.01185 0.01797 0.01606
K1 0.00087 0.00230 -0.00297
K2 -0.00241 0.00206 0.00349
K3 0.00172 -0.00061 -0.00067
K4 0.00018 0.00010 0.00053
K5 0.00013 -0.00109 0.00099
K6 0.00033 0.00085 0.00004
K7 -0.00055 -0.00020 0.00016
K8 0.00047 -0.00042 -0.00101
K9 -0.00131 -0.00197 -0.00088
K10 0.00121 0.00037 0.00375
K11 0.00045 0.00037 0.00123
K12 0.00009 -0.00033 -0.00036
Zn1 -0.00199 -0.00207 -0.00211
Zn2 -0.00104 0.00349 -0.00045
Zn3 0.00008 -0.00002 -0.00143
Sn1 -0.00103 0.00037 -0.00126
Sn2 -0.00524 -0.00244 0.00510
Sn3 -0.00064 0.00207 -0.00011
Sn4 -0.00256 0.00353 -0.00419
Sn5 -0.00026 0.00049 0.00043

F33 moved by -0.00257 -0.00397 -0.01424; energy -95576.107991
F1 -0.00686 -0.00369 -0.00139
F2 0.00015 0.00022 -0.00139
F3 0.00018 -0.00008 -0.00143
F4 0.00116 -0.00170 0.00099
F5 0.00188 -0.01321 -0.00542
F6 0.00296 0.00269 0.00229
F7 -0.00088 -0.00013 -0.00187
F8 0.00028 -0.00097 -0.00152
F9 0.00038 -0.00164 0.00123
F10 0.00103 -0.00012 -0.00134
F11 -0.00094 0.00037 -0.00267
F12 0.00112 0.00068 -0.00147
F13 0.00148 -0.00148 0.00102
F14 0.00040 -0.00006 -0.00159
F15 -0.00153 0.00251 0.00005
F16 -0.01207 -0.00043 -0.00758
F17 -0.00126 0.00407 0.00305
F18 -0.00053 -0.00327 0.00229
F19 -0.00023 -0.00070 -0.00250
F20 0.00042 -0.00046 -0.00203
F21 -0.00104 -0.00177 0.00210
F22 0.00066 -0.00010 -0.00035
F23 0.00074 0.00040 -0.00017
F24 0.00120 0.00108 0.00038
F25 0.00048 0.00549 0.00195
F26 -0.00023 -0.00077 -0.00175
F27 0.00058 -0.00074 -0.00019
F28 -0.00362 -0.00236 -0.00206
F29 -0.00019 -0.00169 0.00059
F30 0.00001 -0.00138 0.00205
F31 0.00048 0.00056 -0.00105
F32 -0.00060 0.00045 0.00161
F33 0.02252 0.03127 0.03233
F34 -0.00065 0.00101 -0.00055
F35 0.00031 0.00068 -0.00269
F36 -0.00081 -0.00274 -0.00038
Mg1 0.00089 -0.00204 0.00119
Mg2 -0.00234 0.00309 0.00297
Mg3 -0.00073 0.00359 -0.00365
Mg4 -0.01121 -0.01838 -0.01466
K1 -0.00115 -0.00223 0.00221
K2 0.00068 -0.00229 -0.00371
K3 0.00136 0.00021 0.00242
K4 -0.00009 -0.00010 0.00014
K5 0.00021 0.00190 -0.00131
K6 -0.00001 -0.00005 -0.00025
K7 -0.00075 -0.00102 0.00152
K8 0.00062 0.00099 0.00098
K9 0.00021 0.00159 0.00152
K10 -0.00087 -0.00096 -0.00462
K11 -0.00051 -0.00114 -0.00067
K12 0.00038 -0.00024 0.00146
Zn1 -0.00157 0.00072 0.00474
Zn2 -0.00023 0.00074 -0.00019
Zn3 -0.00081 -0.00040 0.00244
Sn1 -0.00240 0.00495 0.00032
Sn2 0.00833 0.00205 -0.00673
Sn3 -0.00005 0.00037 0.00371
Sn4 0.00387 -0.00512 0.00187
Sn5 -0.00084 0.00179 -0.00275

F34 moved by 0.01500 0.00000 0.00001; energy -95576.107654
F1 -0.00381 0.00164 -0.00126
F2 0.01431 0.00282 0.01107
F3 0.00031 0.00053 0.00099
F4 0.00031 -0.00058 0.00082
F5 0.00017 0.00006 0.00113
F6 0.01223 0.00331 -0.00935
F7 -0.00444 0.00164 0.00135
F8 -0.00006 -0.00040 0.00047
F9 -0.00005 -0.00048 0.00092
F10 0.00246 0.00338 -0.00043
F11 -0.00090 0.00109 -0.00072
F12 0.00003 0.00074 -0.00025
F13 0.00126 -0.00065 0.00064
F14 0.00053 0.00041 -0.00079
F15 0.00008 0.00012 0.00043
F16 -0.00051 0.00020 -0.00148
F17 -0.00024 0.00032 0.00000
F18 -0.00069 -0.00082 0.00087
F19 -0.00038 -0.00027 -0.00099
F20 0.00079 -0.00011 -0.00023
F21 0.00108 -0.00069 0.00022
F22 0.00082 0.00049 -0.00028
F23 0.00156 -0.00079 0.00065
F24 0.00047 -0.00034 -0.00042
F25 0.01358 0.00042 0.01152
F26 -0.00517 0.00084 -0.00413
F27 0.00013 -0.00028 -0.00102
F28 -0.00034 -0.00017 -0.00034
F29 -0.00013 -0.00058 0.00008
F30 -0.00574 0.00150 0.00506
F31 0.01513 -0.00031 -0.01355
F32 -0.00036 -0.00012 0.00027
F33 0.00090 -0.00080 0.00061
F34 -0.08761 -0.06821 -0.00139
F35 0.00117 0.00043 -0.00120
F36 -0.00033 -0.00028 0.00033
Mg1 0.02374 0.01563 -0.00076
Mg2 0.00015 -0.00018 -0.00067
Mg3 0.00001 0.00161 -0.00274
Mg4 -0.00506 0.00268 0.00060
K1 -0.00015 0.00000 -0.00054
K2 -0.00123 -0.00108 0.00047
K3 0.00129 -0.00107 0.00024
K4 0.00002 0.00002 0.00029
K5 -0.00015 -0.00054 -0.00087
K6 -0.00315 0.00378 0.00011
K7 -0.00103 -0.00148 0.00147
K8 0.00067 -0.00057 0.00002
K9 -0.00066 -0.00003 0.00029
K10 0.00349 0.00069 0.00044
K11 -0.00066 0.00115 0.00052
K12 0.00349 0.00072 -0.00034
Zn1 -0.00105 -0.00078 0.00083
Zn2 0.02839 0.03091 -0.00023
Zn3 -0.00660 0.00347 0.00031
Sn1 -0.00112 0.00151 -0.00032
Sn2 0.00244 -0.00093 -0.00028
Sn3 0.00027 0.00064 0.00246
Sn4 0.00074 -0.00113 -0.00059
Sn5 -0.00042 0.00094 -0.00072

F34 moved by -0.01500 0.00000 -0.00001; energy -95576.107662
F1 0.00355 -0.00115 0.00158
F2 -0.01470 -0.00337 -0.01182
F3 0.00054 0.00053 0.00031
F4 0.00056 -0.00036 0.00006
F5 0.00022 0.00035 -0.00064
F6 -0.01292 -0.00333 0.00973
F7 0.00280 -0.00064 -0.00120
F8 0.00000 -0.00029 -0.00145
F9 0.00006 -0.00131 0.00065
F10 -0.00129 -0.00212 -0.00057
F11 -0.00095 0.00004 -0.00095
F12 0.00008 0.00059 -0.00041
F13 0.00173 -0.00045 0.00104
F14 0.00050 -0.00039 -0.00059
F15 0.00001 -0.00006 0.00087
F16 -0.00053 0.00011 0.00007
F17 0.00012 0.00003 0.00084
F18 0.00015 -0.00095 0.00029
F19 0.00008 -0.00018 -0.00125
F20 0.00074 -0.00024 -0.00014
F21 -0.00079 0.00078 0.00097
F22 0.00039 -0.00074 -0.00017
F23 -0.00066 0.00040 -0.00023
F24 0.00043 -0.00048 -0.00004
F25 -0.01388 -0.00036 -0.01116
F26 0.00569 -0.00343 0.00246
F27 0.00051 -0.00046 0.00089
F28 -0.00027 -0.00105 -0.00015
F29 -0.00017 -0.00059 0.00013
F30 0.00626 -0.00362 -0.00288
F31 -0.01421 0.00009 0.01287
F32 -0.00002 -0.00010 0.00100
F33 -0.00092 0.00067 -0.00029
F34 0.08708 0.06763 0.00090
F35 -0.00018 0.00196 -0.00054
F36 -0.00017 -0.00024 -0.00004
Mg1 -0.02475 -0.01927 -0.00048
Mg2 -0.00044 -0.00028 0.00070
Mg3 -0.00161 0.00144 -0.00190
Mg4 0.00533 -0.00361 0.00098
K1 -0.00012 0.00007 -0.00051
K2 -0.00048 0.00085 -0.00072
K3 0.00177 0.00068 0.00152
K4 0.00008 -0.00002 0.00037
K5 0.00050 0.00134 0.00053
K6 0.00327 -0.00291 -0.00031
K7 -0.00026 0.00024 0.00021
K8 0.00041 0.00111 -0.00003
K9 -0.00044 -0.00035 0.00035
K10 -0.00315 -0.00128 -0.00131
K11 0.00092 -0.00205 0.00047
K12 -0.00302 -0.00128 0.00143
Zn1 -0.00248 -0.00057 0.00178
Zn2 -0.02857 -0.02438 -0.00035
Zn3 0.00588 -0.00387 0.00076
Sn1 -0.00231 0.00380 -0.00060
Sn2 0.00069 0.00044 -0.00121
Sn3 -0.00098 0.00180 0.00114
Sn4 0.00059 -0.00049 -0.00175
Sn5 -0.00068 0.00133 -0.00162

F34 moved by 0.00445 0.01433 0.00000; energy -95576.107011
F1 -0.00513 0.01669 -0.01277
F2 0.01144 -0.00231 0.00873
F3 0.00067 0.00014 0.00234
F4 0.00055 -0.00092 0.00212
F5 0.00010 -0.00043 0.00137
F6 0.00990 -0.00153 -0.00763
F7 -0.00436 0.01414 0.01188
F8 -0.00005 -0.00088 0.00065
F9 -0.00009 0.00105 0.00178
F10 0.00357 0.00545 -0.00050
F11 -0.00061 0.00328 0.00001
F12 0.00026 0.00088 -0.00010
F13 0.00095 0.00122 0.00079
F14 0.00121 0.00198 -0.00123
F15 0.00003 0.00029 -0.00005
F16 -0.00065 -0.00003 -0.00150
F17 0.00030 -0.00001 -0.00179
F18 -0.00286 0.00266 0.00085
F19 -0.00075 0.00110 -0.00115
F20 0.00043 0.00056 0.00028
F21 0.00007 -0.00132 0.00151
F22 0.00057 0.00055 -0.00038
F23 0.00080 -0.00123 -0.00056
F24 0.00039 -0.00021 -0.00085
F25 0.01256 -0.00497 0.01144
F26 -0.00883 0.01531 -0.01617
F27 0.00002 -0.00057 -0.00101
F28 0.00038 0.00168 -0.00070
F29 -0.00040 -0.00011 0.00055
F30 -0.00722 0.01509 0.01643
F31 0.01425 -0.00596 -0.01353
F32 0.00020 -0.00061 -0.00136
F33 0.00009 -0.00099 -0.00071
F34 -0.09134 -0.15331 -0.00244
F35 -0.00045 -0.00070 0.00027
F36 -0.00015 -0.00025 0.00056
Mg1 0.02289 0.03735 -0.00052
Mg2 -0.00037 0.00048 -0.00171
Mg3 0.00190 -0.00035 -0.00633
Mg4 -0.00332 0.00465 0.00047
K1 -0.00007 -0.00017 -0.00038
K2 -0.00160 -0.00169 0.00120
K3 0.00069 -0.00158 -0.00053
K4 0.00007 -0.00007 0.00043
K5 -0.00074 -0.00111 -0.00172
K6 -0.00006 0.00416 -0.00001
K7 -0.00134 -0.00202 0.00231
K8 0.00043 -0.00319 0.00007
K9 -0.00049 0.00024 -0.00036
K10 0.00188 0.00447 0.00089
K11 0.00188 0.00262 0.00059
K12 0.00190 0.00440 -0.00084
Zn1 0.00095 -0.00332 -0.00374
Zn2 0.03743 0.05946 0.00005
Zn3 -0.00471 0.00570 0.00045
Sn1 0.00035 -0.00547 -0.00040
Sn2 0.00466 -0.00598 0.00450
Sn3 0.00195 -0.00354 0.00758
Sn4 0.00047 -0.00153 0.00039
Sn5 -0.00061 0.00075 0.00008

F34 moved by -0.00445 -0.01433 0.00000; energy -95576.107023
F1 0.00498 -0.01664 0.01343
F2 -0.01161 0.00195 -0.00924
F3 0.00017 0.00093 -0.00106
F4 0.00032 -0.00003 -0.00122
F5 0.00030 0.00084 -0.00090
F6 -0.01042 0.00169 0.00782
F7 0.00281 -0.01351 -0.01206
F8 -0.00002 0.00019 -0.00161
F9 0.00010 -0.00283 -0.00020
F10 -0.00246 -0.00419 -0.00051
F11 -0.00125 -0.00217 -0.00171
F12 -0.00015 0.00045 -0.00057
F13 0.00201 -0.00233 0.00089
F14 -0.00017 -0.00195 -0.00016
F15 0.00006 -0.00023 0.00135
F16 -0.00040 0.00035 0.00007
F17 -0.00043 0.00036 0.00265
F18 0.00232 -0.00442 0.00031
F19 0.00042 -0.00154 -0.00108
F20 0.00111 -0.00090 -0.00065
F21 0.00020 0.00139 -0.00034
F22 0.00061 -0.00095 -0.00007
F23 0.00008 0.00079 0.00101
F24 0.00051 -0.00062 0.00040
F25 -0.01293 0.00485 -0.01116
F26 0.00913 -0.01750 0.01412
F27 0.00063 -0.00018 0.00091
F28 -0.00100 -0.00292 0.00023
F29 0.00010 -0.00107 -0.00033
F30 0.00756 -0.01682 -0.01383
F31 -0.01341 0.00554 0.01295
F32 -0.00056 0.00037 0.00262
F33 -0.00009 0.00090 0.00100
F34 0.09031 0.15226 0.00183
F35 0.00148 0.00313 -0.00199
F36 -0.00036 -0.00027 -0.00027
Mg1 -0.02676 -0.04408 -0.00075
Mg2 0.00008 -0.00094 0.00174
Mg3 -0.00345 0.00341 0.00165
Mg4 0.00358 -0.00558 0.00119
K1 -0.00019 0.00023 -0.00067
K2 -0.00010 0.00144 -0.00145
K3 0.00240 0.00117 0.00230
K4 0.00002 0.00008 0.00023
K5 0.00108 0.00194 0.00139
K6 0.00032 -0.00330 -0.00019
K7 0.00003 0.00080 -0.00063
K8 0.00066 0.00376 -0.00008
K9 -0.00061 -0.00062 0.00100
K10 -0.00153 -0.00506 -0.00174
K11 -0.00188 -0.00343 0.00039
K12 -0.00143 -0.00497 0.00191
Zn1 -0.00453 0.00196 0.00641
Zn2 -0.03402 -0.04927 -0.00062
Zn3 0.00398 -0.00610 0.00054
Sn1 -0.00376 0.01074 -0.00052
Sn2 -0.00159 0.00552 -0.00605
Sn3 -0.00261 0.00596 -0.00392
Sn4 0.00087 -0.00011 -0.00271
Sn5 -0.00049 0.00154 -0.00243

F34 moved by 0.00257 0.00397 0.01424; energy -95576.107851
F1 -0.00052 -0.00412 -0.00098
F2 0.01218 0.00205 0.00502
F3 0.00066 0.00114 0.00275
F4 0.00059 0.00025 0.00254
F5 0.00050 0.00051 0.00231
F6 -0.00335 -0.00283 -0.00150
F7 -0.00284 0.01290 0.00571
F8 0.00014 0.00002 0.00160
F9 -0.00002 0.00027 0.00091
F10 0.00173 0.00243 -0.00221
F11 -0.00064 0.00217 -0.00019
F12 -0.00005 0.00055 0.00151
F13 0.00123 0.00060 0.00017
F14 0.00052 0.00006 -0.00129
F15 0.00015 -0.00010 0.00111
F16 -0.00031 -0.00058 0.00079
F17 -0.00040 -0.00072 0.00169
F18 -0.00078 -0.00007 0.00009
F19 -0.00052 -0.00038 -0.00218
F20 0.00006 0.00066 0.00118
F21 -0.00025 0.00065 0.00167
F22 0.00073 0.00016 -0.00198
F23 0.00065 -0.00224 0.00067
F24 0.00052 -0.00057 0.00020
F25 0.01049 0.00065 0.00522
F26 -0.00127 -0.00412 -0.00338
F27 0.00051 -0.00119 0.00141
F28 -0.00045 -0.00060 -0.00037
F29 -0.00067 0.00011 0.00125
F30 -0.00302 0.01263 0.00770
F31 -0.00129 -0.00389 -0.00329
F32 -0.00039 -0.00119 0.00174
F33 0.00031 -0.00189 0.00061
F34 -0.03420 -0.05034 -0.04432
F35 0.00008 0.00172 -0.00004
F36 -0.00037 -0.00044 0.00190
Mg1 0.00898 0.01214 0.01300
Mg2 -0.00056 -0.00109 -0.00389
Mg3 0.00103 -0.00117 -0.00512
Mg4 -0.00120 0.00126 -0.00193
K1 -0.00022 0.00013 -0.00165
K2 -0.00087 0.00024 0.00009
K3 0.00092 -0.00168 -0.00001
K4 -0.00003 0.00017 -0.00074
K5 -0.00044 -0.00103 -0.00101
K6 -0.00021 0.00176 0.00383
K7 -0.00072 -0.00030 0.00124
K8 0.00047 -0.00095 0.00118
K9 -0.00039 -0.00051 -0.00140
K10 0.00076 0.00116 0.00117
K11 0.00042 0.00060 0.00465
K12 0.00111 0.00158 0.00060
Zn1 0.00000 -0.00359 -0.00234
Zn2 0.01214 0.02037 0.01036
Zn3 -0.00224 0.00189 -0.00249
Sn1 -0.00081 -0.00056 0.00258
Sn2 0.00150 0.00123 -0.00090
Sn3 -0.00033 0.00275 0.00224
Sn4 0.00114 -0.00036 -0.00392
Sn5 -0.00016 0.00177 -0.00378

F34 moved by -0.00257 -0.00397 -0.01424; energy -95576.107861
F1 0.00026 0.00455 0.00131
F2 -0.01257 -0.00252 -0.00556
F3 0.00019 -0.00009 -0.00147
F4 0.00027 -0.00118 -0.00165
F5 -0.00009 -0.00010 -0.00183
F6 0.00292 0.00293 0.00159
F7 0.00125 -0.01227 -0.00572
F8 -0.00023 -0.00071 -0.00257
F9 0.00004 -0.00204 0.00067
F10 -0.00057 -0.00112 0.00121
F11 -0.00122 -0.00107 -0.00149
F12 0.00015 0.00077 -0.00215
F13 0.00174 -0.00170 0.00150
F14 0.00051 -0.00004 -0.00009
F15 -0.00007 0.00017 0.00020
F16 -0.00074 0.00089 -0.00221
F17 0.00028 0.00105 -0.00084
F18 0.00025 -0.00169 0.00106
F19 0.00021 -0.00007 -0.00005
F20 0.00148 -0.00101 -0.00155
F21 0.00052 -0.00058 -0.00050
F22 0.00054 -0.00042 0.00151
F23 0.00022 0.00183 -0.00023
F24 0.00038 -0.00025 -0.00065
F25 -0.01082 -0.00062 -0.00506
F26 0.00182 0.00156 0.00174
F27 0.00015 0.00046 -0.00152
F28 -0.00017 -0.00063 -0.00011
F29 0.00038 -0.00128 -0.00104
F30 0.00352 -0.01440 -0.00541
F31 0.00194 0.00364 0.00297
F32 0.00002 0.00099 -0.00047
F33 -0.00030 0.00177 -0.00032
F34 0.03375 0.04991 0.04389
F35 0.00095 0.00070 -0.00168
F36 -0.00013 -0.00006 -0.00163
Mg1 -0.00913 -0.01411 -0.01405
Mg2 0.00027 0.00064 0.00393
Mg3 -0.00259 0.00420 0.00048
Mg4 0.00145 -0.00217 0.00360
K1 -0.00005 -0.00006 0.00060
K2 -0.00084 -0.00049 -0.00032
K3 0.00217 0.00129 0.00176
K4 0.00012 -0.00018 0.00140
K5 0.00078 0.00185 0.00069
K6 0.00052 -0.00095 -0.00403
K7 -0.00057 -0.00092 0.00043
K8 0.00061 0.00151 -0.00120
K9 -0.00071 0.00014 0.00203
K10 -0.00039 -0.00174 -0.00168
K11 -0.00047 -0.00136 -0.00367
K12 -0.00065 -0.00215 0.00022
Zn1 -0.00357 0.00226 0.00499
Zn2 -0.01318 -0.01585 -0.01127
Zn3 0.00155 -0.00232 0.00347
Sn1 -0.00261 0.00584 -0.00348
Sn2 0.00161 -0.00171 -0.00057
Sn3 -0.00036 -0.00031 0.00134
Sn4 0.00020 -0.00125 0.00159
Sn5 -0.00095 0.00049 0.00144

F35 moved by 0.01500 0.00000 0.00001; energy -95576.107664
F1 -0.00022 0.00024 -0.00096
F2 0.01449 0.00204 0.01105
F3 0.01287 -0.00049 0.01175
F4 0.00061 -0.00065 -0.00031
F5 0.00018 -0.00001 0.00118
F6 -0.00019 -0.00014 0.00107
F7 0.01923 -0.00065 -0.01569
F8 0.01173 0.00049 -0.01112
F9 0.00000 -0.00073 0.00062
F10 0.00243 -0.00013 0.00046
F11 0.00007 0.00081 -0.00016
F12 0.00096 -0.00014 -0.00066
F13 0.00148 -0.00030 0.00078
F14 0.00045 -0.00050 -0.00064
F15 0.00013 0.00045 0.00074
F16 -0.00067 0.00005 -0.00008
F17 -0.00023 0.00026 0.00101
F18 -0.00081 -0.00052 0.00009
F19 -0.00044 0.00026 -0.00124
F20 -0.00841 0.00610 0.00866
F21 0.00004 -0.00006 0.00076
F22 0.00071 0.00065 -0.00003
F23 0.00150 0.00200 0.00006
F24 0.00040 0.00030 -0.00036
F25 -0.00032 -0.00012 0.00061
F26 0.00004 -0.00094 -0.00121
F27 -0.00400 0.00234 -0.00403
F28 -0.00019 -0.00046 -0.00042
F29 -0.00042 -0.00040 -0.00016
F30 0.00026 -0.00091 0.00112
F31 -0.00554 0.00236 0.00360
F32 -0.00064 0.00004 0.00083
F33 -0.00009 -0.00010 0.00040
F34 0.00043 -0.00142 -0.00051
F35 -0.08681 -0.05306 -0.00462
F36 0.00054 -0.00092 0.00037
Mg1 -0.00638 0.00322 -0.00015
Mg2 -0.00522 0.00301 -0.00025
Mg3 -0.00068 0.00137 -0.00205
Mg4 0.00038 -0.00025 -0.00009
K1 -0.00045 -0.00084 -0.00137
K2 -0.00090 -0.00013 -0.00030
K3 0.00443 -0.00075 0.00054
K4 -0.00022 -0.00096 0.00103
K5 0.00015 0.00034 -0.00023
K6 -0.00008 -0.00059 -0.00092
K7 -0.00057 -0.00170 0.00099
K8 -0.00027 -0.00089 0.00078
K9 0.00240 0.00100 0.00064
K10 0.00008 -0.00001 -0.00057
K11 0.00329 0.00070 0.00011
K12 -0.00257 0.00303 0.00050
Zn1 0.03060 0.02965 0.00128
Zn2 0.00043 0.00187 -0.00121
Zn3 0.01294 0.00741 -0.00017
Sn1 -0.00112 0.00209 -0.00031
Sn2 0.00179 -0.00077 -0.00027
Sn3 -0.00041 -0.00049 0.00208
Sn4 0.00220 -0.00182 -0.00324
Sn5 0.00061 -0.00018 -0.00017

F35 moved by -0.01500 0.00000 -0.00001; energy -95576.107642
F1 0.00000 0.00011 0.00138
F2 -0.01439 -0.00234 -0.01130
F3 -0.01221 0.00154 -0.01069
F4 0.00025 -0.00029 0.00119
F5 0.00023 0.00042 -0.00072
F6 -0.00031 0.00024 -0.00089
F7 -0.02121 0.00147 0.01608
F8 -0.01165 -0.00111 0.00996
F9 0.00001 -0.00106 0.00096
F10 -0.00130 0.00142 -0.00144
F11 -0.00184 0.00037 -0.00154
F12 -0.00087 0.00145 -0.00001
F13 0.00149 -0.00081 0.00090
F14 0.00057 0.00051 -0.00075
F15 -0.00005 -0.00038 0.00056
F16 -0.00038 0.00027 -0.00133
F17 0.00010 0.00008 -0.00014
F18 0.00028 -0.00124 0.00107
F19 0.00013 -0.00071 -0.00100
F20 0.00999 -0.00633 -0.00896
F21 0.00023 0.00013 0.00042
F22 0.00056 -0.00091 -0.00042
F23 -0.00066 -0.00243 0.00038
F24 0.00051 -0.00112 -0.00009
F25 -0.00018 0.00010 -0.00048
F26 0.00047 -0.00156 -0.00052
F27 0.00466 -0.00314 0.00398
F28 -0.00043 -0.00078 -0.00005
F29 0.00012 -0.00078 0.00038
F30 0.00026 -0.00111 0.00112
F31 0.00626 -0.00276 -0.00409
F32 0.00028 -0.00026 0.00044
F33 0.00009 -0.00001 -0.00010
F34 -0.00092 0.00101 -0.00003
F35 0.08911 0.05752 0.00331
F36 -0.00102 0.00043 -0.00010
Mg1 0.00648 -0.00485 -0.00116
Mg2 0.00492 -0.00347 0.00033
Mg3 -0.00089 0.00167 -0.00260
Mg4 -0.00011 -0.00068 0.00174
K1 0.00017 0.00092 0.00032
K2 -0.00080 -0.00012 0.00006
K3 -0.00084 0.00004 0.00119
K4 0.00032 0.00095 -0.00036
K5 0.00020 0.00047 -0.00010
K6 0.00041 0.00138 0.00071
K7 -0.00073 0.00049 0.00069
K8 0.00135 0.00146 -0.00080
K9 -0.00349 -0.00137 -0.00004
K10 0.00027 -0.00057 -0.00031
K11 -0.00334 -0.00146 0.00086
K12 0.00291 -0.00356 0.00060
Zn1 -0.03637 -0.03410 0.00094
Zn2 -0.00171 0.00237 0.00064
Zn3 -0.01306 -0.00660 0.00107
Sn1 -0.00229 0.00320 -0.00061
Sn2 0.00130 0.00030 -0.00125
Sn3 -0.00027 0.00292 0.00154
Sn4 -0.00083 0.00018 0.00088
Sn5 -0.00174 0.00246 -0.00220

F35 moved by 0.00445 0.01433 0.00000; energy -95576.107347
F1 -0.00044 -0.00011 -0.00086
F2 0.01499 -0.00346 0.01210
F3 0.01046 -0.00491 0.01044
F4 0.00056 -0.00101 -0.00036
F5 0.00019 -0.00059 0.00139
F6 -0.00020 -0.00076 0.00138
F7 0.01731 -0.00707 -0.01531
F8 0.01269 -0.00429 -0.01223
F9 0.00001 -0.00042 0.00008
F10 0.00129 -0.00055 -0.00159
F11 0.00049 0.00182 -0.00024
F12 0.00043 -0.00067 0.00031
F13 0.00188 0.00021 0.00042
F14 0.00133 0.00230 -0.00073
F15 0.00083 0.00153 0.00121
F16 -0.00055 -0.00040 0.00132
F17 -0.00089 0.00068 0.00268
F18 -0.00086 -0.00016 -0.00083
F19 -0.00052 0.00098 -0.00145
F20 -0.00982 0.02181 0.02564
F21 0.00009 -0.00032 0.00098
F22 0.00094 0.00273 0.00067
F23 0.00278 0.00409 -0.00025
F24 0.00073 0.00206 -0.00063
F25 0.00007 -0.00055 0.00199
F26 -0.00118 0.00126 -0.00198
F27 -0.00658 0.01156 -0.01408
F28 -0.00017 -0.00017 -0.00073
F29 -0.00045 -0.00032 -0.00102
F30 -0.00006 -0.00018 0.00145
F31 -0.00787 0.01646 0.01501
F32 -0.00194 0.00230 0.00069
F33 0.00002 -0.00023 0.00079
F34 -0.00079 -0.00228 0.00077
F35 -0.07738 -0.11207 -0.01679
F36 0.00017 -0.00061 -0.00079
Mg1 -0.00482 0.00590 -0.00017
Mg2 -0.00412 0.00504 0.00013
Mg3 -0.00079 0.00118 -0.00178
Mg4 -0.00013 0.00066 -0.00125
K1 -0.00093 -0.00127 -0.00230
K2 -0.00094 -0.00026 -0.00021
K3 0.00018 0.00448 0.00094
K4 -0.00060 -0.00167 0.00174
K5 0.00018 0.00012 -0.00022
K6 -0.00076 -0.00111 -0.00175
K7 -0.00063 -0.00437 0.00135
K8 -0.00016 -0.00172 0.00172
K9 0.00110 0.00459 0.00086
K10 0.00024 0.00042 -0.00127
K11 0.00178 0.00427 0.00056
K12 0.00152 0.00233 0.00071
Zn1 0.02805 0.04585 -0.00066
Zn2 0.00303 -0.00081 -0.00531
Zn3 0.01262 0.02564 -0.00136
Sn1 -0.00105 -0.00001 0.00111
Sn2 0.00186 -0.00132 -0.00001
Sn3 -0.00062 -0.00619 0.00241
Sn4 0.00478 -0.00572 -0.00889
Sn5 0.00264 -0.00465 0.00381

F35 moved by -0.00445 -0.01433 0.00000; energy -95576.107303
F1 0.00020 0.00046 0.00126
F2 -0.01492 0.00294 -0.01239
F3 -0.00965 0.00605 -0.00921
F4 0.00030 0.00006 0.00125
F5 0.00022 0.00100 -0.00091
F6 -0.00029 0.00086 -0.00122
F7 -0.01907 0.00810 0.01551
F8 -0.01262 0.00349 0.01110
F9 0.00000 -0.00136 0.00150
F10 -0.00015 0.00185 0.00057
F11 -0.00236 -0.00058 -0.00147
F12 -0.00032 0.00201 -0.00095
F13 0.00109 -0.00132 0.00125
F14 -0.00029 -0.00226 -0.00065
F15 -0.00074 -0.00147 0.00009
F16 -0.00050 0.00073 -0.00276
F17 0.00077 -0.00034 -0.00184
F18 0.00032 -0.00159 0.00198
F19 0.00021 -0.00143 -0.00078
F20 0.01156 -0.02253 -0.02653
F21 0.00018 0.00039 0.00021
F22 0.00034 -0.00295 -0.00111
F23 -0.00195 -0.00460 0.00068
F24 0.00018 -0.00287 0.00018
F25 -0.00057 0.00053 -0.00184
F26 0.00167 -0.00375 0.00024
F27 0.00709 -0.01212 0.01372
F28 -0.00045 -0.00105 0.00025
F29 0.00015 -0.00087 0.00122
F30 0.00058 -0.00185 0.00079
F31 0.00836 -0.01639 -0.01508
F32 0.00157 -0.00252 0.00058
F33 -0.00001 0.00012 -0.00050
F34 0.00027 0.00182 -0.00131
F35 0.08046 0.11486 0.01645
F36 -0.00068 0.00008 0.00107
Mg1 0.00491 -0.00750 -0.00106
Mg2 0.00381 -0.00548 -0.00011
Mg3 -0.00077 0.00187 -0.00288
Mg4 0.00039 -0.00158 0.00290
K1 0.00066 0.00133 0.00125
K2 -0.00077 0.00001 -0.00003
K3 0.00297 -0.00491 0.00082
K4 0.00069 0.00167 -0.00107
K5 0.00017 0.00070 -0.00012
K6 0.00107 0.00191 0.00154
K7 -0.00067 0.00313 0.00033
K8 0.00125 0.00227 -0.00174
K9 -0.00218 -0.00495 -0.00029
K10 0.00011 -0.00101 0.00039
K11 -0.00183 -0.00501 0.00044
K12 -0.00110 -0.00282 0.00039
Zn1 -0.03637 -0.05190 0.00266
Zn2 -0.00424 0.00504 0.00467
Zn3 -0.01062 -0.02201 0.00200
Sn1 -0.00237 0.00529 -0.00203
Sn2 0.00123 0.00083 -0.00148
Sn3 -0.00007 0.00863 0.00121
Sn4 -0.00348 0.00410 0.00659
Sn5 -0.00372 0.00692 -0.00612

F35 moved by 0.00257 0.00397 0.01424; energy -95576.107837
F1 -0.00007 -0.00082 0.00170
F2 0.01062 0.00214 0.00403
F3 0.00987 0.00018 0.00596
F4 0.00035 -0.00086 0.00145
F5 0.00043 0.00044 0.00219
F6 0.00018 0.00036 0.00207
F7 -0.00127 -0.00371 -0.00516
F8 -0.00102 -0.00326 -0.00311
F9 0.00000 -0.00102 0.00155
F10 0.00192 -0.00106 0.00023
F11 -0.00062 0.00019 -0.00235
F12 0.00023 0.00142 0.00046
F13 0.00135 -0.00057 0.00134
F14 0.00047 0.00028 -0.00145
F15 0.00061 0.00077 0.00132
F16 -0.00051 0.00061 0.00120
F17 -0.00104 0.00078 0.00282
F18 -0.00058 -0.00208 0.00180
F19 -0.00017 -0.00024 -0.00225
F20 -0.00415 0.01845 0.01332
F21 0.00018 0.00018 0.00220
F22 0.00079 0.00123 0.00021
F23 0.00137 0.00143 -0.00122
F24 0.00029 -0.00019 -0.00040
F25 -0.00004 0.00084 0.00203
F26 -0.00078 0.00014 -0.00232
F27 -0.00062 -0.00269 -0.00153
F28 -0.00022 -0.00076 0.00021
F29 -0.00031 -0.00119 0.00078
F30 -0.00010 -0.00059 0.00208
F31 -0.00270 0.01112 0.00428
F32 -0.00028 0.00023 -0.00001
F33 -0.00013 -0.00022 0.00223
F34 -0.00066 0.00033 0.00053
F35 -0.03256 -0.05008 -0.04671
F36 -0.00009 -0.00172 0.00052
Mg1 -0.00206 0.00100 -0.00264
Mg2 -0.00163 0.00145 -0.00242
Mg3 -0.00049 0.00180 -0.00422
Mg4 -0.00038 -0.00124 -0.00301
K1 -0.00067 -0.00113 -0.00158
K2 -0.00106 0.00017 -0.00148
K3 0.00106 0.00129 0.00465
K4 0.00004 0.00020 0.00045
K5 0.00009 0.00039 -0.00121
K6 -0.00040 -0.00102 -0.00088
K7 -0.00068 -0.00181 0.00201
K8 0.00031 0.00052 0.00056
K9 0.00014 0.00135 -0.00222
K10 0.00039 -0.00049 -0.00214
K11 0.00076 0.00122 0.00619
K12 0.00031 0.00066 0.00412
Zn1 0.01600 0.02162 0.01266
Zn2 0.00135 -0.00083 -0.00264
Zn3 0.00307 0.00499 0.01085
Sn1 -0.00152 0.00340 -0.00065
Sn2 0.00226 0.00034 -0.00365
Sn3 -0.00033 -0.00105 0.00431
Sn4 0.00322 -0.00488 -0.00638
Sn5 -0.00054 0.00202 -0.00109

F35 moved by -0.00257 -0.00397 -0.01424; energy -95576.107851
F1 -0.00017 0.00116 -0.00129
F2 -0.01058 -0.00249 -0.00451
F3 -0.00918 0.00087 -0.00470
F4 0.00053 -0.00007 -0.00055
F5 -0.00004 -0.00003 -0.00171
F6 -0.00066 -0.00025 -0.00190
F7 -0.00027 0.00455 0.00510
F8 0.00089 0.00259 0.00223
F9 0.00001 -0.00077 0.00003
F10 -0.00074 0.00235 -0.00125
F11 -0.00123 0.00097 0.00069
F12 -0.00012 -0.00009 -0.00111
F13 0.00163 -0.00053 0.00033
F14 0.00056 -0.00024 0.00006
F15 -0.00053 -0.00071 -0.00001
F16 -0.00054 -0.00031 -0.00261
F17 0.00092 -0.00044 -0.00196
F18 0.00004 0.00030 -0.00064
F19 -0.00015 -0.00021 0.00001
F20 0.00570 -0.01919 -0.01384
F21 0.00009 -0.00010 -0.00103
F22 0.00049 -0.00147 -0.00066
F23 -0.00050 -0.00185 0.00165
F24 0.00061 -0.00064 -0.00004
F25 -0.00046 -0.00083 -0.00189
F26 0.00127 -0.00264 0.00057
F27 0.00132 0.00191 0.00149
F28 -0.00041 -0.00048 -0.00069
F29 0.00001 0.00002 -0.00056
F30 0.00061 -0.00143 0.00015
F31 0.00339 -0.01124 -0.00471
F32 -0.00009 -0.00046 0.00128
F33 0.00013 0.00010 -0.00191
F34 0.00013 -0.00076 -0.00108
F35 0.03427 0.05327 0.04423
F36 -0.00042 0.00121 -0.00023
Mg1 0.00212 -0.00260 0.00144
Mg2 0.00136 -0.00192 0.00242
Mg3 -0.00108 0.00123 -0.00043
Mg4 0.00064 0.00031 0.00464
K1 0.00040 0.00121 0.00051
K2 -0.00065 -0.00041 0.00124
K3 0.00199 -0.00168 -0.00289
K4 0.00005 -0.00020 0.00020
K5 0.00026 0.00043 0.00088
K6 0.00072 0.00181 0.00069
K7 -0.00062 0.00058 -0.00032
K8 0.00077 0.00003 -0.00056
K9 -0.00124 -0.00173 0.00250
K10 -0.00004 -0.00010 0.00125
K11 -0.00082 -0.00194 -0.00438
K12 0.00016 -0.00121 -0.00301
Zn1 -0.02028 -0.02366 -0.00972
Zn2 -0.00259 0.00504 0.00206
Zn3 -0.00377 -0.00537 -0.00993
Sn1 -0.00190 0.00189 -0.00025
Sn2 0.00085 -0.00079 0.00213
Sn3 -0.00035 0.00348 -0.00069
Sn4 -0.00190 0.00327 0.00404
Sn5 -0.00057 0.00027 -0.00129

F36 moved by 0.01500 0.00000 0.00001; energy -95576.107816
F1 -0.00094 0.00118 -0.00089
F2 -0.00009 -0.00011 -0.00136
F3 -0.00380 0.00251 -0.00095
F4 0.01353 0.00494 0.01149
F5 -0.00316 0.00109 0.00097
F6 -0.00017 0.00036 -0.00013
F7 -0.00091 0.00072 -0.00049
F8 0.01334 0.00324 -0.01035
F9 0.00078 -0.00232 0.00244
F10 0.00056 0.00083 -0.00090
F11 -0.00097 0.00116 -0.00084
F12 0.00228 0.00515 -0.00063
F13 0.00180 -0.00100 0.00080
F14 0.00039 0.00015 -0.00048
F15 -0.00075 -0.00022 0.00088
F16 -0.00092 0.00077 -0.00142
F17 -0.00014 0.00149 0.00037
F18 0.00056 -0.00161 -0.00116
F19 -0.00006 -0.00022 -0.00087
F20 -0.00040 0.00081 0.00096
F21 0.00118 0.00008 0.00061
F22 0.00056 -0.00035 0.00001
F23 0.00128 -0.00156 -0.00054
F24 0.00908 0.00157 0.00379
F25 -0.00037 0.00022 0.00027
F26 0.00027 -0.00162 -0.00045
F27 0.01343 0.00309 0.00796
F28 -0.00081 -0.00096 -0.00146
F29 0.00447 0.00084 -0.00156
F30 0.00021 -0.00126 0.00247
F31 0.00025 -0.00030 0.00030
F32 -0.00213 -0.00110 0.00256
F33 0.00054 0.00161 0.00018
F34 -0.00034 -0.00008 -0.00043
F35 0.00128 0.00140 -0.00088
F36 -0.06585 -0.04419 -0.00492
Mg1 0.00033 -0.00142 0.00031
Mg2 0.02367 0.01658 0.00150
Mg3 -0.00543 0.00420 -0.00460
Mg4 0.00049 -0.00144 0.00079
K1 -0.00012 -0.00115 -0.00064
K2 -0.00063 -0.00016 0.00024
K3 0.00126 -0.00143 0.00147
K4 0.00114 0.00206 0.00053
K5 0.00260 0.00123 -0.00133
K6 0.00006 0.00057 -0.00008
K7 -0.00083 -0.00077 -0.00002
K8 0.00064 0.00028 0.00029
K9 -0.00228 0.00114 0.00038
K10 0.00006 -0.00183 -0.00109
K11 -0.00012 -0.00067 0.00085
K12 0.00303 0.00039 0.00237
Zn1 -0.00076 -0.00169 0.00170
Zn2 -0.00030 0.00225 -0.00085
Zn3 -0.00570 0.00293 0.00141
Sn1 -0.00249 0.00371 -0.00111
Sn2 0.00124 -0.00195 0.00260
Sn3 0.00051 0.00192 0.00102
Sn4 0.00118 -0.00438 -0.00162
Sn5 -0.00151 0.00336 -0.00985

F36 moved by -0.01500 0.00000 -0.00001; energy -95576.107820
F1 0.00070 -0.00083 0.00130
F2 -0.00004 -0.00032 0.00089
F3 0.00464 -0.00128 0.00211
F4 -0.01288 -0.00605 -0.01085
F5 0.00354 -0.00056 -0.00042
F6 -0.00032 -0.00025 0.00030
F7 -0.00071 0.00016 0.00054
F8 -0.01363 -0.00406 0.00959
F9 -0.00076 0.00054 -0.00089
F10 0.00059 0.00047 -0.00010
F11 -0.00089 -0.00003 -0.00085
F12 -0.00216 -0.00384 -0.00003
F13 0.00117 -0.00010 0.00086
F14 0.00065 -0.00013 -0.00090
F15 0.00084 0.00031 0.00043
F16 -0.00013 -0.00045 0.00000
F17 0.00001 -0.00115 0.00048
F18 -0.00110 -0.00015 0.00233
F19 -0.00025 -0.00022 -0.00137
F20 0.00193 -0.00116 -0.00132
F21 -0.00094 -0.00001 0.00056
F22 0.00071 0.00011 -0.00046
F23 -0.00038 0.00116 0.00100
F24 -0.00828 -0.00244 -0.00430
F25 -0.00013 -0.00022 -0.00013
F26 0.00023 -0.00088 -0.00129
F27 -0.01238 -0.00370 -0.00775
F28 0.00019 -0.00027 0.00099
F29 -0.00466 -0.00189 0.00169
F30 0.00031 -0.00076 -0.00024
F31 0.00045 0.00001 -0.00071
F32 0.00176 0.00085 -0.00130
F33 -0.00054 -0.00172 0.00013
F34 -0.00018 -0.00035 -0.00012
F35 -0.00028 0.00100 -0.00084
F36 0.06606 0.04473 0.00530
Mg1 -0.00024 -0.00021 -0.00155
Mg2 -0.02484 -0.01892 -0.00159
Mg3 0.00387 -0.00116 0.00000
Mg4 -0.00020 0.00051 0.00083
K1 -0.00015 0.00121 -0.00041
K2 -0.00108 -0.00008 -0.00047
K3 0.00181 0.00104 0.00028
K4 -0.00145 -0.00179 0.00012
K5 -0.00226 -0.00040 0.00097
K6 0.00026 0.00022 -0.00012
K7 -0.00046 -0.00047 0.00170
K8 0.00044 0.00027 -0.00030
K9 0.00140 -0.00159 0.00025
K10 0.00028 0.00125 0.00022
K11 0.00007 -0.00009 0.00013
K12 -0.00257 -0.00095 -0.00125
Zn1 -0.00275 0.00033 0.00096
Zn2 -0.00095 0.00198 0.00025
Zn3 0.00498 -0.00333 -0.00049
Sn1 -0.00092 0.00157 0.00020
Sn2 0.00185 0.00148 -0.00412
Sn3 -0.00121 0.00051 0.00260
Sn4 0.00015 0.00275 -0.00072
Sn5 0.00079 -0.00064 0.00746

F36 moved by 0.00445 0.01433 0.00000; energy -95576.107340
F1 -0.00222 0.00286 -0.00267
F2 -0.00004 -0.00040 -0.00163
F3 -0.00285 0.01959 -0.01452
F4 0.01299 -0.00028 0.01038
F5 -0.00329 0.01422 0.01111
F6 -0.00035 0.00104 0.00012
F7 -0.00049 0.00072 -0.00233
F8 0.01172 -0.00129 -0.00943
F9 0.00045 -0.00325 0.00104
F10 0.00065 0.00126 -0.00153
F11 -0.00069 0.00363 -0.00158
F12 0.00501 0.00961 -0.00086
F13 0.00150 -0.00188 0.00100
F14 0.00097 0.00101 -0.00015
F15 0.00008 0.00227 0.00117
F16 -0.00257 0.00373 -0.00223
F17 -0.00068 0.00362 0.00074
F18 0.00147 -0.00226 -0.00367
F19 -0.00041 -0.00011 -0.00027
F20 -0.00287 0.00416 0.00190
F21 -0.00014 -0.00050 0.00214
F22 0.00058 -0.00086 0.00051
F23 0.00053 -0.00260 0.00050
F24 0.01763 0.00811 0.01142
F25 -0.00010 0.00024 0.00172
F26 0.00053 -0.00230 0.00036
F27 0.00777 -0.00475 0.00601
F28 -0.00138 -0.00149 -0.00290
F29 0.00295 -0.00805 -0.00206
F30 0.00030 -0.00204 0.00293
F31 0.00022 -0.00093 0.00013
F32 -0.00191 0.00102 0.00442
F33 0.00166 0.00559 0.00096
F34 -0.00030 -0.00015 -0.00052
F35 0.00010 0.00113 -0.00219
F36 -0.06099 -0.11588 0.00141
Mg1 0.00038 -0.00198 0.00146
Mg2 0.02137 0.03934 0.00223
Mg3 -0.00407 0.00698 -0.00504
Mg4 0.00270 -0.00495 -0.00315
K1 -0.00030 -0.00522 -0.00068
K2 -0.00054 -0.00114 0.00093
K3 0.00057 -0.00242 0.00244
K4 -0.00492 0.00808 0.00012
K5 0.00150 0.00462 -0.00358
K6 0.00021 0.00100 -0.00061
K7 -0.00089 -0.00078 -0.00130
K8 0.00068 0.00003 0.00091
K9 0.00309 0.00008 0.00040
K10 -0.00064 -0.00291 -0.00206
K11 -0.00014 -0.00113 0.00148
K12 0.00146 0.00395 0.00396
Zn1 0.00196 -0.00576 0.00652
Zn2 -0.00080 0.00323 -0.00168
Zn3 -0.00377 0.00516 0.00224
Sn1 -0.00272 0.00480 -0.00049
Sn2 0.00141 -0.00525 0.00681
Sn3 0.00125 0.00021 -0.00150
Sn4 0.00205 -0.01211 -0.00242
Sn5 -0.00569 0.03141 -0.01882

F36 moved by -0.00445 -0.01433 0.00000; energy -95576.107326
F1 0.00195 -0.00249 0.00304
F2 -0.00010 -0.00001 0.00112
F3 0.00375 -0.01884 0.01609
F4 -0.01214 -0.00058 -0.00950
F5 0.00374 -0.01396 -0.01080
F6 -0.00014 -0.00092 0.00004
F7 -0.00113 0.00018 0.00239
F8 -0.01181 0.00067 0.00847
F9 -0.00042 0.00143 0.00057
F10 0.00051 0.00003 0.00052
F11 -0.00117 -0.00251 -0.00009
F12 -0.00493 -0.00828 0.00019
F13 0.00148 0.00075 0.00069
F14 0.00006 -0.00098 -0.00123
F15 -0.00001 -0.00222 0.00013
F16 0.00151 -0.00338 0.00079
F17 0.00055 -0.00323 0.00010
F18 -0.00198 0.00047 0.00477
F19 0.00010 -0.00034 -0.00197
F20 0.00439 -0.00448 -0.00225
F21 0.00040 0.00059 -0.00094
F22 0.00069 0.00060 -0.00095
F23 0.00035 0.00215 -0.00008
F24 -0.01646 -0.00886 -0.01166
F25 -0.00040 -0.00023 -0.00160
F26 -0.00002 -0.00021 -0.00209
F27 -0.00707 0.00389 -0.00607
F28 0.00074 0.00022 0.00238
F29 -0.00327 0.00677 0.00229
F30 0.00022 0.00002 -0.00068
F31 0.00048 0.00063 -0.00057
F32 0.00156 -0.00121 -0.00314
F33 -0.00164 -0.00566 -0.00067
F34 -0.00022 -0.00027 -0.00005
F35 0.00093 0.00131 0.00046
F36 0.06313 0.11941 -0.00068
Mg1 -0.00028 0.00033 -0.00267
Mg2 -0.02581 -0.04587 -0.00255
Mg3 0.00248 -0.00392 0.00034
Mg4 -0.00245 0.00398 0.00481
K1 0.00002 0.00528 -0.00037
K2 -0.00116 0.00090 -0.00116
K3 0.00252 0.00201 -0.00069
K4 0.00482 -0.00797 0.00054
K5 -0.00115 -0.00380 0.00315
K6 0.00011 -0.00020 0.00041
K7 -0.00041 -0.00043 0.00297
K8 0.00040 0.00053 -0.00092
K9 -0.00413 -0.00055 0.00024
K10 0.00100 0.00230 0.00119
K11 0.00009 0.00036 -0.00047
K12 -0.00099 -0.00452 -0.00277
Zn1 -0.00554 0.00439 -0.00391
Zn2 -0.00045 0.00100 0.00109
Zn3 0.00303 -0.00556 -0.00120
Sn1 -0.00072 0.00053 -0.00044
Sn2 0.00167 0.00474 -0.00817
Sn3 -0.00192 0.00228 0.00510
Sn4 -0.00064 0.01039 0.00006
Sn5 0.00589 -0.02663 0.01597

F36 moved by 0.00257 0.00397 0.01424; energy -95576.107987
F1 -0.00039 0.00052 0.00028
F2 -0.00042 -0.00054 0.00070
F3 -0.00029 -0.00515 -0.00099
F4 0.01378 0.00353 0.00653
F5 -0.00191 0.01191 0.00491
F6 -0.00047 0.00062 0.00097
F7 -0.00086 -0.00022 0.00062
F8 -0.00254 -0.00293 -0.00270
F9 0.00083 -0.00266 0.00243
F10 0.00045 0.00038 -0.00006
F11 -0.00100 0.00046 -0.00085
F12 0.00149 0.00333 -0.00189
F13 0.00104 -0.00132 0.00185
F14 0.00072 0.00043 -0.00001
F15 -0.00005 0.00044 0.00044
F16 -0.00156 0.00159 -0.00178
F17 0.00003 0.00084 -0.00006
F18 0.00022 -0.00150 -0.00002
F19 0.00013 0.00009 0.00024
F20 0.00090 -0.00009 -0.00091
F21 -0.00013 0.00057 0.00167
F22 0.00070 0.00002 0.00142
F23 0.00038 0.00088 0.00084
F24 0.00143 0.00033 0.00084
F25 0.00003 0.00058 0.00206
F26 0.00033 -0.00070 0.00029
F27 0.01049 0.00322 0.00225
F28 -0.00087 -0.00162 -0.00087
F29 0.00033 -0.00494 -0.00169
F30 0.00032 -0.00106 0.00331
F31 0.00046 0.00038 0.00153
F32 0.00124 0.00558 -0.00045
F33 0.00039 0.00202 0.00081
F34 -0.00011 0.00017 0.00129
F35 0.00069 0.00020 -0.00063
F36 -0.02799 -0.03388 -0.03138
Mg1 0.00036 -0.00068 -0.00228
Mg2 0.01035 0.01611 0.01513
Mg3 -0.00300 0.00399 -0.00528
Mg4 0.00201 -0.00353 -0.00182
K1 -0.00014 -0.00117 0.00045
K2 -0.00075 -0.00010 -0.00012
K3 0.00165 0.00024 0.00105
K4 -0.00065 0.00172 0.00351
K5 0.00128 0.00242 -0.00452
K6 0.00036 0.00006 -0.00155
K7 -0.00086 -0.00134 0.00011
K8 0.00062 0.00062 -0.00058
K9 0.00026 0.00034 0.00416
K10 -0.00044 -0.00205 -0.00164
K11 -0.00015 -0.00044 -0.00040
K12 0.00072 0.00042 0.00044
Zn1 -0.00203 0.00060 0.00152
Zn2 -0.00102 0.00111 -0.00361
Zn3 -0.00138 0.00102 -0.00138
Sn1 -0.00225 0.00377 -0.00313
Sn2 0.00160 -0.00079 0.00040
Sn3 0.00068 -0.00149 -0.00021
Sn4 0.00062 -0.00325 0.00029
Sn5 -0.00563 0.00095 0.00797

F36 moved by -0.00257 -0.00397 -0.01424; energy -95576.107987
F1 0.00017 -0.00018 0.00015
F2 0.00026 0.00011 -0.00120
F3 0.00112 0.00628 0.00217
F4 -0.01321 -0.00458 -0.00571
F5 0.00234 -0.01172 -0.00447
F6 -0.00002 -0.00053 -0.00080
F7 -0.00075 0.00108 -0.00057
F8 0.00254 0.00224 0.00165
F9 -0.00083 0.00089 -0.00085
F10 0.00070 0.00091 -0.00094
F11 -0.00086 0.00067 -0.00084
F12 -0.00139 -0.00200 0.00125
F13 0.00194 0.00023 -0.00018
F14 0.00032 -0.00040 -0.00138
F15 0.00014 -0.00038 0.00086
F16 0.00052 -0.00129 0.00038
F17 -0.00016 -0.00052 0.00092
F18 -0.00077 -0.00025 0.00121
F19 -0.00044 -0.00053 -0.00248
F20 0.00064 -0.00026 0.00054
F21 0.00040 -0.00050 -0.00049
F22 0.00057 -0.00026 -0.00189
F23 0.00049 -0.00129 -0.00041
F24 -0.00066 -0.00121 -0.00138
F25 -0.00053 -0.00060 -0.00193
F26 0.00016 -0.00178 -0.00203
F27 -0.00954 -0.00391 -0.00230
F28 0.00027 0.00041 0.00040
F29 -0.00062 0.00379 0.00193
F30 0.00019 -0.00096 -0.00108
F31 0.00026 -0.00067 -0.00196
F32 -0.00157 -0.00558 0.00179
F33 -0.00039 -0.00216 -0.00051
F34 -0.00041 -0.00061 -0.00182
F35 0.00033 0.00220 -0.00111
F36 0.02777 0.03408 0.03127
Mg1 -0.00027 -0.00092 0.00103
Mg2 -0.01100 -0.01708 -0.01488
Mg3 0.00146 -0.00097 0.00062
Mg4 -0.00176 0.00263 0.00346
K1 -0.00013 0.00125 -0.00151
K2 -0.00096 -0.00014 -0.00013
K3 0.00142 -0.00064 0.00072
K4 0.00078 -0.00174 -0.00285
K5 -0.00095 -0.00162 0.00405
K6 -0.00004 0.00074 0.00135
K7 -0.00045 0.00010 0.00158
K8 0.00046 -0.00007 0.00057
K9 -0.00134 -0.00072 -0.00354
K10 0.00080 0.00148 0.00075
K11 0.00009 -0.00031 0.00138
K12 -0.00024 -0.00096 0.00112
Zn1 -0.00151 -0.00195 0.00115
Zn2 -0.00023 0.00311 0.00302
Zn3 0.00063 -0.00139 0.00240
Sn1 -0.00115 0.00150 0.00223
Sn2 0.00149 0.00033 -0.00196
Sn3 -0.00133 0.00387 0.00384
Sn4 0.00070 0.00165 -0.00263
Sn5 0.00454 0.00119 -0.01015

Mg1 moved by 0.01500 0.00000 0.00001; energy -95576.107017
F1 0.01959 -0.00356 0.00973
F2 0.02077 -0.00738 0.01058
F3 0.00136 0.00003 0.00332
F4 0.00068 -0.00062 0.00011
F5 -0.00049 0.00034 0.00072
F6 0.01751 -0.00287 -0.00519
F7 0.01554 -0.00208 -0.00474
F8 0.00090 -0.00070 -0.00327
F9 -0.00032 -0.00110 0.00132
F10 0.03910 0.03259 0.00122
F11 0.00047 0.00389 0.00068
F12 0.00039 0.00046 -0.00075
F13 0.00067 -0.00018 0.00160
F14 0.00035 -0.00114 -0.00112
F15 0.00001 -0.00003 0.00142
F16 0.00011 -0.00042 0.00193
F17 0.00184 -0.00031 -0.00281
F18 -0.00443 0.00088 0.00107
F19 -0.00079 0.00007 -0.00193
F20 0.00012 -0.00022 0.00024
F21 0.00056 0.00260 0.00201
F22 0.00010 -0.00010 -0.00026
F23 0.00134 0.00308 -0.00111
F24 0.00035 -0.00024 -0.00057
F25 -0.00560 0.00111 -0.00150
F26 0.00170 -0.00386 0.00072
F27 -0.00048 0.00003 -0.00056
F28 0.00179 0.00153 -0.00082
F29 -0.00032 0.00004 0.00020
F30 0.00152 -0.00397 -0.00045
F31 -0.00517 0.00097 0.00184
F32 -0.00008 -0.00054 0.00048
F33 -0.00494 -0.00153 0.00057
F34 0.02452 0.01916 -0.00022
F35 -0.00592 -0.00189 -0.00103
F36 0.00003 0.00001 0.00034
Mg1 -0.17288 -0.03331 -0.01507
Mg2 -0.00131 0.00023 0.00002
Mg3 -0.00175 0.00097 -0.00232
Mg4 0.00750 -0.00422 -0.00610
K1 0.00015 0.00009 -0.00085
K2 -0.00119 0.00443 -0.00678
K3 -0.00069 0.00282 0.00618
K4 0.00004 -0.00023 0.00064
K5 0.00046 0.00013 -0.00016
K6 -0.00106 -0.00581 -0.00006
K7 -0.00041 -0.00100 0.00093
K8 -0.00293 -0.00309 0.00012
K9 -0.00011 -0.00021 0.00004
K10 -0.00199 0.00241 0.00447
K11 0.02686 -0.00032 0.00056
K12 -0.00197 0.00260 -0.00419
Zn1 0.00509 -0.00414 -0.00800
Zn2 0.00715 0.01136 -0.00012
Zn3 0.00804 -0.00441 0.00859
Sn1 0.00174 0.00522 -0.00180
Sn2 0.00855 -0.00954 0.00984
Sn3 -0.00105 0.00151 0.00164
Sn4 -0.00079 0.00005 -0.00129
Sn5 -0.00024 0.00042 -0.00049

Mg1 moved by -0.01500 0.00000 -0.00001; energy -95576.107016
F1 -0.01866 0.00299 -0.00784
F2 -0.02180 0.00778 -0.01249
F3 -0.00051 0.00103 -0.00204
F4 0.00019 -0.00032 0.00078
F5 0.00089 0.00007 -0.00025
F6 -0.01881 0.00358 0.00649
F7 -0.01622 0.00230 0.00363
F8 -0.00098 0.00000 0.00228
F9 0.00034 -0.00068 0.00026
F10 -0.03932 -0.03393 -0.00236
F11 -0.00233 -0.00278 -0.00237
F12 -0.00028 0.00087 0.00009
F13 0.00230 -0.00092 0.00008
F14 0.00069 0.00117 -0.00026
F15 0.00007 0.00009 -0.00012
F16 -0.00116 0.00073 -0.00335
F17 -0.00196 0.00065 0.00367
F18 0.00388 -0.00259 0.00007
F19 0.00048 -0.00052 -0.00030
F20 0.00142 -0.00012 -0.00061
F21 -0.00029 -0.00252 -0.00083
F22 0.00117 -0.00016 -0.00019
F23 -0.00047 -0.00348 0.00154
F24 0.00055 -0.00059 0.00011
F25 0.00511 -0.00116 0.00162
F26 -0.00121 0.00137 -0.00246
F27 0.00114 -0.00078 0.00046
F28 -0.00240 -0.00276 0.00034
F29 0.00002 -0.00122 0.00001
F30 -0.00100 0.00195 0.00270
F31 0.00587 -0.00129 -0.00225
F32 -0.00028 0.00032 0.00079
F33 0.00495 0.00142 -0.00030
F34 -0.02397 -0.01770 -0.00032
F35 0.00694 0.00431 -0.00067
F36 -0.00054 -0.00052 -0.00006
Mg1 0.17288 0.03254 0.01389
Mg2 0.00101 -0.00068 0.00001
Mg3 0.00018 0.00207 -0.00233
Mg4 -0.00721 0.00331 0.00777
K1 -0.00042 -0.00002 -0.00020
K2 -0.00047 -0.00469 0.00655
K3 0.00380 -0.00322 -0.00442
K4 0.00005 0.00023 0.00002
K5 -0.00011 0.00069 -0.00017
K6 0.00142 0.00661 -0.00014
K7 -0.00089 -0.00022 0.00075
K8 0.00398 0.00368 -0.00013
K9 -0.00099 -0.00016 0.00059
K10 0.00229 -0.00300 -0.00535
K11 -0.02696 -0.00043 0.00042
K12 0.00240 -0.00317 0.00529
Zn1 -0.00867 0.00277 0.01062
Zn2 -0.00844 -0.00710 -0.00047
Zn3 -0.00872 0.00401 -0.00760
Sn1 -0.00513 0.00005 0.00088
Sn2 -0.00547 0.00905 -0.01132
Sn3 0.00037 0.00092 0.00198
Sn4 0.00213 -0.00168 -0.00104
Sn5 -0.00086 0.00185 -0.00186

Mg1 moved by 0.00445 0.01433 0.00000; energy -95576.106713
F1 0.00084 0.01340 -0.00224
F2 -0.00091 0.01725 -0.00553
F3 0.00020 0.00205 -0.00092
F4 0.00033 -0.00128 -0.00036
F5 0.00013 0.00040 -0.00120
F6 0.00191 0.01770 0.00264
F7 0.00236 0.01448 0.00039
F8 -0.00010 0.00096 0.00066
F9 -0.00019 -0.00286 0.00189
F10 0.04212 0.06620 0.00244
F11 -0.00002 -0.00057 -0.00276
F12 0.00020 0.00145 -0.00168
F13 -0.00026 -0.00386 0.00231
F14 -0.00139 -0.00336 -0.00227
F15 0.00019 0.00032 0.00197
F16 -0.00082 0.00162 -0.00232
F17 -0.00065 0.00217 0.00236
F18 0.00013 -0.00338 0.00236
F19 -0.00044 -0.00273 -0.00321
F20 0.00081 -0.00025 -0.00104
F21 0.00041 -0.00136 -0.00121
F22 0.00033 -0.00504 -0.00010
F23 -0.00001 -0.00294 0.00218
F24 0.00043 -0.00090 0.00030
F25 -0.00326 -0.00023 -0.00340
F26 0.00219 -0.00872 0.00320
F27 0.00087 -0.00117 0.00170
F28 0.00170 -0.00232 0.00273
F29 0.00002 -0.00159 0.00016
F30 0.00138 -0.00901 -0.00140
F31 -0.00320 -0.00025 0.00381
F32 -0.00011 -0.00132 0.00216
F33 0.00098 0.00385 -0.00015
F34 0.02558 0.04334 0.00007
F35 0.00246 0.00580 -0.00135
F36 -0.00075 -0.00115 0.00070
Mg1 -0.08197 -0.19686 0.00187
Mg2 0.00018 -0.00104 0.00122
Mg3 -0.00125 0.00588 -0.00132
Mg4 -0.00130 -0.00256 0.00578
K1 -0.00017 -0.00041 -0.00008
K2 0.00264 0.00059 -0.00976
K3 0.00350 -0.00047 0.00993
K4 0.00004 0.00083 -0.00056
K5 0.00034 0.00303 0.00016
K6 -0.00551 0.01064 0.00005
K7 -0.00059 0.00195 0.00034
K8 -0.00441 0.01268 0.00138
K9 -0.00063 -0.00060 0.00097
K10 0.00235 -0.00097 0.00867
K11 0.00815 -0.01035 0.00046
K12 0.00228 -0.00013 -0.00857
Zn1 -0.00440 -0.00161 0.00592
Zn2 0.01015 0.02070 -0.00029
Zn3 -0.00234 -0.00176 -0.00526
Sn1 0.00154 0.01458 -0.00257
Sn2 -0.00202 0.00021 -0.00798
Sn3 -0.00032 0.00812 0.00074
Sn4 0.00078 -0.00225 -0.00101
Sn5 -0.00051 0.00317 -0.00341

Mg1 moved by -0.00445 -0.01433 0.00000; energy -95576.106726
F1 -0.00112 -0.01298 0.00259
F2 0.00075 -0.01781 0.00507
F3 0.00064 -0.00099 0.00219
F4 0.00053 0.00033 0.00124
F5 0.00027 0.00002 0.00167
F6 -0.00238 -0.01766 -0.00252
F7 -0.00404 -0.01356 -0.00027
F8 0.00003 -0.00165 -0.00166
F9 0.00021 0.00107 -0.00032
F10 -0.04633 -0.07164 -0.00385
F11 -0.00186 0.00165 0.00108
F12 -0.00010 -0.00012 0.00102
F13 0.00323 0.00274 -0.00064
F14 0.00243 0.00339 0.00090
F15 -0.00011 -0.00026 -0.00067
F16 -0.00022 -0.00130 0.00092
F17 0.00052 -0.00183 -0.00148
F18 -0.00065 0.00158 -0.00121
F19 0.00012 0.00229 0.00098
F20 0.00072 -0.00010 0.00067
F21 -0.00013 0.00146 0.00238
F22 0.00095 0.00480 -0.00035
F23 0.00090 0.00255 -0.00174
F24 0.00047 0.00007 -0.00074
F25 0.00274 0.00024 0.00353
F26 -0.00170 0.00619 -0.00492
F27 -0.00022 0.00044 -0.00181
F28 -0.00235 0.00107 -0.00325
F29 -0.00031 0.00041 0.00005
F30 -0.00088 0.00697 0.00363
F31 0.00388 -0.00002 -0.00423
F32 -0.00027 0.00110 -0.00088
F33 -0.00098 -0.00397 0.00046
F34 -0.02219 -0.03868 -0.00059
F35 -0.00143 -0.00338 -0.00039
F36 0.00024 0.00064 -0.00042
Mg1 0.08361 0.19693 -0.00271
Mg2 -0.00047 0.00058 -0.00117
Mg3 -0.00032 -0.00283 -0.00331
Mg4 0.00160 0.00159 -0.00417
K1 -0.00010 0.00049 -0.00098
K2 -0.00437 -0.00080 0.00960
K3 -0.00043 0.00011 -0.00824
K4 0.00005 -0.00084 0.00122
K5 0.00001 -0.00221 -0.00048
K6 0.00573 -0.00975 -0.00025
K7 -0.00070 -0.00318 0.00132
K8 0.00558 -0.01228 -0.00142
K9 -0.00047 0.00023 -0.00033
K10 -0.00200 0.00035 -0.00949
K11 -0.00818 0.00960 0.00052
K12 -0.00181 -0.00047 0.00960
Zn1 0.00082 0.00031 -0.00323
Zn2 -0.01132 -0.01641 -0.00031
Zn3 0.00166 0.00130 0.00631
Sn1 -0.00495 -0.00925 0.00165
Sn2 0.00511 -0.00057 0.00642
Sn3 -0.00037 -0.00568 0.00284
Sn4 0.00056 0.00064 -0.00133
Sn5 -0.00059 -0.00089 0.00106

Mg1 moved by 0.00257 0.00397 0.01424; energy -95576.107084
F1 0.01073 0.00007 0.01991
F2 0.01280 -0.00481 0.02786
F3 0.00019 0.00070 -0.00491
F4 0.00010 -0.00141 -0.00204
F5 0.00047 -0.00103 -0.00308
F6 -0.00486 0.00970 0.02485
F7 -0.00154 0.00530 0.01614
F8 0.00026 0.00015 -0.00569
F9 -0.00002 -0.00027 0.00197
F10 0.01763 0.02470 0.01763
F11 -0.00104 -0.00430 -0.00325
F12 -0.00035 -0.00031 -0.00371
F13 0.00037 -0.00142 0.00254
F14 -0.00057 -0.00216 -0.00034
F15 -0.00073 0.00000 -0.00155
F16 -0.00139 0.00104 -0.00647
F17 0.00063 0.00114 -0.00679
F18 -0.00292 0.00084 0.00440
F19 0.00067 -0.00083 -0.00018
F20 0.00288 -0.00302 -0.00461
F21 0.00035 -0.00390 -0.00164
F22 0.00037 -0.00144 0.00140
F23 0.00110 0.00466 -0.00072
F24 0.00016 -0.00026 -0.00165
F25 0.00113 -0.00271 0.00198
F26 0.00113 -0.00250 0.00177
F27 -0.00105 0.00176 -0.00305
F28 0.00107 0.00306 0.00037
F29 0.00025 -0.00088 -0.00155
F30 0.00013 -0.00441 0.00192
F31 -0.00403 0.00313 0.00462
F32 0.00063 0.00036 -0.00170
F33 0.00109 0.00180 -0.00219
F34 0.00845 0.01304 0.01324
F35 0.00096 0.00249 -0.00322
F36 0.00052 0.00129 -0.00199
Mg1 -0.05163 -0.05186 -0.14805
Mg2 -0.00023 0.00040 0.00714
Mg3 -0.00044 0.00404 -0.00118
Mg4 -0.00645 0.00505 0.01013
K1 -0.00020 0.00070 0.00280
K2 -0.00487 -0.00724 0.00312
K3 0.00621 0.00772 0.01150
K4 0.00009 -0.00092 0.00229
K5 0.00006 0.00118 0.00014
K6 -0.00155 0.00270 -0.00616
K7 -0.00035 -0.00021 0.00070
K8 -0.00123 0.00535 -0.00522
K9 -0.00051 0.00025 0.00388
K10 0.00566 0.00699 0.01044
K11 0.00446 -0.00315 -0.00998
K12 -0.00403 -0.00785 0.00512
Zn1 -0.00803 0.00609 0.01357
Zn2 0.00330 0.00774 -0.00631
Zn3 0.00746 -0.00894 0.00928
Sn1 0.00008 0.00517 -0.00600
Sn2 0.00859 -0.01396 0.00816
Sn3 -0.00114 0.00168 0.00149
Sn4 -0.00015 0.00047 0.00863
Sn5 -0.00069 -0.00093 0.00387

Mg1 moved by -0.00257 -0.00397 -0.01424; energy -95576.107108
F1 -0.00956 -0.00076 -0.01818
F2 -0.01457 0.00571 -0.03017
F3 0.00064 0.00037 0.00620
F4 0.00077 0.00045 0.00294
F5 -0.00008 0.00144 0.00356
F6 0.00285 -0.00858 -0.02287
F7 0.00119 -0.00523 -0.01745
F8 -0.00032 -0.00086 0.00472
F9 0.00004 -0.00152 -0.00038
F10 -0.01682 -0.02385 -0.01833
F11 -0.00084 0.00542 0.00156
F12 0.00046 0.00165 0.00305
F13 0.00259 0.00031 -0.00085
F14 0.00161 0.00220 -0.00106
F15 0.00082 0.00007 0.00286
F16 0.00035 -0.00073 0.00504
F17 -0.00078 -0.00076 0.00763
F18 0.00238 -0.00261 -0.00322
F19 -0.00098 0.00039 -0.00207
F20 -0.00134 0.00268 0.00424
F21 -0.00007 0.00396 0.00283
F22 0.00091 0.00119 -0.00185
F23 -0.00021 -0.00506 0.00115
F24 0.00074 -0.00057 0.00120
F25 -0.00162 0.00270 -0.00180
F26 -0.00064 0.00003 -0.00353
F27 0.00170 -0.00251 0.00294
F28 -0.00169 -0.00429 -0.00084
F29 -0.00054 -0.00031 0.00177
F30 0.00038 0.00238 0.00036
F31 0.00475 -0.00341 -0.00507
F32 -0.00100 -0.00058 0.00296
F33 -0.00109 -0.00190 0.00251
F34 -0.00879 -0.01324 -0.01396
F35 0.00008 -0.00009 0.00148
F36 -0.00103 -0.00181 0.00228
Mg1 0.05232 0.04996 0.14675
Mg2 -0.00006 -0.00084 -0.00711
Mg3 -0.00113 -0.00097 -0.00349
Mg4 0.00668 -0.00597 -0.00850
K1 -0.00006 -0.00064 -0.00385
K2 0.00312 0.00695 -0.00339
K3 -0.00323 -0.00825 -0.00991
K4 0.00000 0.00092 -0.00163
K5 0.00029 -0.00035 -0.00049
K6 0.00188 -0.00195 0.00593
K7 -0.00095 -0.00102 0.00099
K8 0.00230 -0.00477 0.00525
K9 -0.00058 -0.00061 -0.00324
K10 -0.00521 -0.00745 -0.01116
K11 -0.00450 0.00240 0.01096
K12 0.00455 0.00735 -0.00402
Zn1 0.00451 -0.00744 -0.01091
Zn2 -0.00459 -0.00358 0.00569
Zn3 -0.00820 0.00857 -0.00823
Sn1 -0.00348 0.00015 0.00507
Sn2 -0.00546 0.01345 -0.00972
Sn3 0.00045 0.00074 0.00216
Sn4 0.00147 -0.00212 -0.01095
Sn5 -0.00041 0.00321 -0.00622

Mg2 moved by 0.01500 0.00000 0.00001; energy -95576.106957
F1 0.00022 -0.00014 0.00006
F2 0.00091 -0.00064 0.00266
F3 0.03083 -0.01310 0.02852
F4 0.03510 -0.01701 0.03079
F5 0.02037 -0.00416 -0.00655
F6 -0.00097 0.00013 0.00055
F7 0.00003 0.00005 -0.00258
F8 0.01243 -0.00065 0.00011
F9 0.00023 0.00145 -0.00113
F10 0.00082 0.00062 -0.00013
F11 -0.00018 0.00329 -0.00218
F12 0.02385 0.01603 0.00128
F13 0.00090 -0.00029 0.00053
F14 0.00077 -0.00018 -0.00047
F15 -0.00212 -0.00046 -0.00066
F16 -0.00526 0.00120 -0.00202
F17 0.00025 -0.00127 -0.00034
F18 -0.00073 -0.00037 0.00094
F19 -0.00051 0.00007 -0.00089
F20 -0.00350 0.00139 0.00064
F21 -0.00525 -0.00147 0.00055
F22 0.00083 -0.00011 0.00015
F23 0.00114 0.00267 0.00147
F24 -0.00180 -0.00086 -0.00157
F25 0.00040 -0.00028 0.00306
F26 0.00060 -0.00152 -0.00095
F27 -0.00473 0.00073 -0.00207
F28 -0.00007 -0.00086 0.00005
F29 -0.00475 0.00100 0.00072
F30 0.00095 -0.00103 -0.00173
F31 -0.00042 -0.00004 0.00025
F32 0.00010 -0.00149 -0.00021
F33 0.00041 0.00258 0.00166
F34 0.00004 -0.00055 -0.00067
F35 -0.00455 -0.00136 -0.00082
F36 0.02442 0.01777 0.00230
Mg1 -0.00111 -0.00011 -0.00070
Mg2 -0.18067 -0.00554 -0.05527
Mg3 0.00669 -0.00279 0.00535
Mg4 0.00792 -0.00442 -0.00639
K1 -0.00141 -0.00570 -0.00028
K2 -0.00068 -0.00042 -0.00001
K3 -0.00019 0.00257 -0.00322
K4 -0.00123 -0.00601 0.00032
K5 -0.00139 0.00306 -0.00402
K6 0.00054 0.00037 -0.00051
K7 -0.00047 -0.00098 0.00101
K8 0.00032 0.00006 0.00019
K9 0.02589 0.00058 0.00094
K10 -0.00254 0.00256 0.00389
K11 0.00039 -0.00033 0.00015
K12 -0.00213 0.00224 0.00449
Zn1 0.00575 -0.00565 0.00990
Zn2 -0.00184 0.00276 -0.00049
Zn3 0.00817 -0.00453 -0.00755
Sn1 -0.00115 0.00178 0.00050
Sn2 0.00067 -0.00019 -0.00118
Sn3 -0.00130 0.00112 0.00144
Sn4 0.00994 0.00827 -0.00026
Sn5 0.00907 0.01023 -0.00001

Mg2 moved by -0.01500 0.00000 -0.00001; energy -95576.106961
F1 -0.00046 0.00049 0.00035
F2 -0.00106 0.00021 -0.00315
F3 -0.02903 0.01321 -0.02525
F4 -0.03530 0.01721 -0.03204
F5 -0.01882 0.00380 0.00570
F6 0.00048 -0.00002 -0.00038
F7 -0.00165 0.00083 0.00265
F8 -0.01348 0.00053 0.00001
F9 -0.00022 -0.00323 0.00271
F10 0.00034 0.00067 -0.00087
F11 -0.00168 -0.00219 0.00050
F12 -0.02461 -0.01649 -0.00199
F13 0.00207 -0.00082 0.00115
F14 0.00026 0.00021 -0.00092
F15 0.00219 0.00053 0.00195
F16 0.00420 -0.00084 0.00060
F17 -0.00038 0.00161 0.00120
F18 0.00019 -0.00140 0.00022
F19 0.00020 -0.00052 -0.00134
F20 0.00504 -0.00170 -0.00103
F21 0.00551 0.00154 0.00066
F22 0.00044 -0.00014 -0.00060
F23 -0.00027 -0.00309 -0.00103
F24 0.00272 0.00004 0.00113
F25 -0.00090 0.00027 -0.00292
F26 -0.00010 -0.00098 -0.00079
F27 0.00539 -0.00151 0.00195
F28 -0.00055 -0.00037 -0.00053
F29 0.00446 -0.00223 -0.00049
F30 -0.00044 -0.00100 0.00396
F31 0.00112 -0.00025 -0.00069
F32 -0.00046 0.00127 0.00147
F33 -0.00040 -0.00269 -0.00136
F34 -0.00056 0.00011 0.00012
F35 0.00559 0.00378 -0.00093
F36 -0.02410 -0.01649 -0.00192
Mg1 0.00121 -0.00151 -0.00055
Mg2 0.18034 0.00510 0.05566
Mg3 -0.00821 0.00586 -0.01005
Mg4 -0.00767 0.00347 0.00799
K1 0.00110 0.00577 -0.00077
K2 -0.00103 0.00018 -0.00023
K3 0.00330 -0.00297 0.00498
K4 0.00137 0.00600 0.00033
K5 0.00170 -0.00224 0.00369
K6 -0.00022 0.00043 0.00030
K7 -0.00083 -0.00024 0.00067
K8 0.00077 0.00049 -0.00021
K9 -0.02698 -0.00096 -0.00030
K10 0.00293 -0.00314 -0.00476
K11 -0.00044 -0.00043 0.00084
K12 0.00258 -0.00281 -0.00340
Zn1 -0.00936 0.00430 -0.00725
Zn2 0.00059 0.00147 -0.00009
Zn3 -0.00887 0.00414 0.00859
Sn1 -0.00227 0.00351 -0.00141
Sn2 0.00242 -0.00028 -0.00033
Sn3 0.00061 0.00132 0.00217
Sn4 -0.00853 -0.00992 -0.00206
Sn5 -0.01025 -0.00792 -0.00234

Mg2 moved by 0.00445 0.01433 0.00000; energy -95576.106845
F1 0.00062 -0.00108 0.00046
F2 -0.00016 0.00092 -0.00153
F3 -0.00335 0.01590 -0.00792
F4 -0.00517 0.01780 -0.01052
F5 0.00223 0.01663 0.00171
F6 -0.00036 0.00013 -0.00110
F7 -0.00090 0.00155 0.00119
F8 0.00343 0.01387 -0.00095
F9 0.00070 -0.00238 0.00383
F10 0.00045 0.00047 0.00007
F11 -0.00032 -0.00076 0.00118
F12 0.02129 0.03826 0.00236
F13 0.00117 -0.00083 0.00191
F14 -0.00036 -0.00143 0.00012
F15 -0.00354 -0.00545 -0.00182
F16 -0.00247 -0.00115 -0.00225
F17 0.00114 -0.00411 -0.00198
F18 -0.00013 -0.00123 0.00115
F19 0.00026 -0.00006 0.00007
F20 0.00047 -0.00085 0.00138
F21 0.00126 0.00316 0.00045
F22 0.00066 -0.00009 0.00028
F23 -0.00016 -0.00297 -0.00132
F24 -0.00318 -0.00582 -0.00289
F25 -0.00030 0.00122 -0.00141
F26 0.00093 -0.00232 -0.00052
F27 -0.00235 -0.00104 -0.00239
F28 -0.00107 -0.00209 0.00036
F29 -0.00017 -0.00125 0.00137
F30 0.00030 0.00000 0.00231
F31 0.00032 -0.00009 -0.00142
F32 0.00113 -0.00422 -0.00200
F33 -0.00044 -0.00280 -0.00166
F34 -0.00013 0.00038 -0.00146
F35 0.00211 0.00474 -0.00090
F36 0.02597 0.04513 0.00420
Mg1 0.00013 -0.00155 0.00016
Mg2 -0.05884 -0.18652 0.01470
Mg3 -0.00306 0.00021 -0.00711
Mg4 -0.00116 -0.00171 0.00533
K1 -0.00528 0.01046 -0.00081
K2 -0.00083 0.00161 0.00031
K3 0.00344 -0.00027 -0.00618
K4 -0.00557 0.01102 0.00044
K5 0.00202 0.00038 -0.00683
K6 0.00020 0.00006 0.00032
K7 -0.00056 0.00109 0.00122
K8 0.00052 0.00096 -0.00095
K9 0.00673 -0.00943 0.00028
K10 0.00182 -0.00047 0.00820
K11 -0.00004 -0.00065 0.00092
K12 0.00154 -0.00067 0.00833
Zn1 -0.00406 -0.00174 -0.00349
Zn2 -0.00065 0.00123 0.00058
Zn3 -0.00146 -0.00169 0.00530
Sn1 -0.00211 0.00367 -0.00316
Sn2 0.00104 0.00553 -0.00080
Sn3 -0.00102 0.00668 0.00140
Sn4 0.01391 0.02095 0.00011
Sn5 0.01340 0.02269 0.00101

Mg2 moved by -0.00445 -0.01433 0.00000; energy -95576.106854
F1 -0.00086 0.00142 -0.00004
F2 0.00002 -0.00134 0.00106
F3 0.00401 -0.01452 0.00890
F4 0.00617 -0.01909 0.01167
F5 -0.00188 -0.01616 -0.00116
F6 -0.00012 -0.00003 0.00127
F7 -0.00072 -0.00068 -0.00111
F8 -0.00346 -0.01460 -0.00007
F9 -0.00068 0.00061 -0.00224
F10 0.00071 0.00082 -0.00107
F11 -0.00155 0.00185 -0.00288
F12 -0.02519 -0.04266 -0.00315
F13 0.00181 -0.00027 -0.00024
F14 0.00139 0.00145 -0.00150
F15 0.00360 0.00551 0.00312
F16 0.00145 0.00144 0.00084
F17 -0.00127 0.00447 0.00284
F18 -0.00041 -0.00054 0.00001
F19 -0.00056 -0.00039 -0.00232
F20 0.00110 0.00047 -0.00177
F21 -0.00099 -0.00309 0.00072
F22 0.00061 -0.00015 -0.00073
F23 0.00105 0.00258 0.00175
F24 0.00410 0.00500 0.00244
F25 -0.00021 -0.00123 0.00152
F26 -0.00044 -0.00017 -0.00122
F27 0.00297 0.00031 0.00226
F28 0.00045 0.00086 -0.00083
F29 -0.00015 0.00010 -0.00114
F30 0.00022 -0.00202 -0.00009
F31 0.00038 -0.00020 0.00099
F32 -0.00150 0.00398 0.00325
F33 0.00043 0.00266 0.00197
F34 -0.00039 -0.00082 0.00092
F35 -0.00108 -0.00233 -0.00082
F36 -0.02239 -0.03973 -0.00356
Mg1 -0.00004 -0.00007 -0.00141
Mg2 0.05854 0.18586 -0.01482
Mg3 0.00152 0.00278 0.00249
Mg4 0.00139 0.00084 -0.00365
K1 0.00511 -0.01049 -0.00024
K2 -0.00088 -0.00185 -0.00056
K3 -0.00036 -0.00009 0.00799
K4 0.00556 -0.01091 0.00023
K5 -0.00167 0.00041 0.00645
K6 0.00012 0.00073 -0.00052
K7 -0.00074 -0.00232 0.00047
K8 0.00056 -0.00040 0.00093
K9 -0.00782 0.00906 0.00035
K10 -0.00146 -0.00008 -0.00914
K11 -0.00002 -0.00011 0.00006
K12 -0.00107 0.00007 -0.00718
Zn1 0.00047 0.00047 0.00608
Zn2 -0.00060 0.00299 -0.00116
Zn3 0.00078 0.00123 -0.00434
Sn1 -0.00131 0.00161 0.00224
Sn2 0.00206 -0.00601 -0.00073
Sn3 0.00033 -0.00424 0.00223
Sn4 -0.01260 -0.02265 -0.00241
Sn5 -0.01446 -0.02033 -0.00337

Mg2 moved by 0.00257 0.00397 0.01424; energy -95576.106846
F1 -0.00028 -0.00065 -0.00165
F2 -0.00024 -0.00053 -0.00554
F3 0.02979 -0.01419 0.04872
F4 0.03017 -0.01598 0.04926
F5 -0.00248 0.00703 0.02153
F6 -0.00005 -0.00150 -0.00310
F7 -0.00031 0.00073 -0.00523
F8 0.00062 0.00401 0.01531
F9 -0.00038 0.00289 -0.00188
F10 0.00102 0.00135 -0.00301
F11 -0.00071 0.00496 -0.00193
F12 0.00856 0.01264 0.01512
F13 0.00195 0.00102 -0.00113
F14 0.00078 0.00077 -0.00171
F15 -0.00076 -0.00155 0.00097
F16 0.00153 -0.00354 0.00255
F17 -0.00052 -0.00198 0.00217
F18 -0.00070 -0.00009 -0.00017
F19 -0.00102 -0.00026 -0.00284
F20 -0.00366 0.00382 0.00449
F21 -0.00038 0.00069 -0.00195
F22 0.00089 0.00026 -0.00248
F23 -0.00020 -0.00543 -0.00159
F24 -0.00045 -0.00197 0.00003
F25 -0.00039 -0.00022 -0.00558
F26 -0.00002 -0.00198 -0.00289
F27 0.00237 -0.00420 0.00344
F28 -0.00029 0.00004 -0.00054
F29 -0.00436 0.00337 0.00407
F30 0.00049 0.00038 -0.00477
F31 0.00113 -0.00199 -0.00380
F32 -0.00040 -0.00225 0.00205
F33 -0.00007 -0.00490 -0.00197
F34 -0.00084 -0.00159 -0.00401
F35 0.00023 0.00216 -0.00329
F36 0.01020 0.01514 0.01551
Mg1 -0.00003 0.00022 0.00639
Mg2 -0.08519 -0.02128 -0.18473
Mg3 0.00710 -0.00736 0.00549
Mg4 -0.00601 0.00602 0.00894
K1 -0.00149 0.00244 -0.00624
K2 -0.00106 0.00047 0.00047
K3 -0.00203 -0.00660 0.00510
K4 -0.00143 0.00225 -0.00535
K5 -0.00324 -0.00576 0.00404
K6 0.00010 0.00105 0.00326
K7 -0.00088 -0.00012 0.00156
K8 0.00048 -0.00087 0.00211
K9 0.00387 -0.00290 -0.01028
K10 0.00468 0.00808 0.01083
K11 -0.00005 0.00024 0.00404
K12 0.00415 0.00726 0.01056
Zn1 0.00610 -0.01013 0.00987
Zn2 -0.00073 0.00320 0.00704
Zn3 -0.00707 0.00700 0.00988
Sn1 -0.00113 0.00012 0.00495
Sn2 0.00207 0.00218 -0.00010
Sn3 0.00016 0.00361 0.00297
Sn4 0.00580 0.00627 -0.00793
Sn5 0.00466 0.00814 -0.00742

Mg2 moved by -0.00257 -0.00397 -0.01424; energy -95576.106849
F1 0.00003 0.00102 0.00205
F2 0.00011 0.00010 0.00505
F3 -0.02642 0.01335 -0.04456
F4 -0.03183 0.01705 -0.05105
F5 0.00420 -0.00742 -0.02240
F6 -0.00043 0.00161 0.00326
F7 -0.00132 0.00017 0.00530
F8 -0.00180 -0.00406 -0.01503
F9 0.00039 -0.00468 0.00344
F10 0.00013 -0.00005 0.00201
F11 -0.00115 -0.00384 0.00026
F12 -0.00866 -0.01162 -0.01559
F13 0.00103 -0.00214 0.00279
F14 0.00026 -0.00074 0.00034
F15 0.00083 0.00160 0.00032
F16 -0.00258 0.00386 -0.00400
F17 0.00040 0.00234 -0.00134
F18 0.00017 -0.00168 0.00132
F19 0.00071 -0.00019 0.00062
F20 0.00520 -0.00417 -0.00484
F21 0.00065 -0.00063 0.00311
F22 0.00038 -0.00051 0.00204
F23 0.00109 0.00499 0.00204
F24 0.00137 0.00115 -0.00047
F25 -0.00013 0.00021 0.00572
F26 0.00053 -0.00054 0.00117
F27 -0.00171 0.00345 -0.00352
F28 -0.00034 -0.00127 0.00006
F29 0.00407 -0.00454 -0.00387
F30 0.00004 -0.00243 0.00702
F31 -0.00043 0.00169 0.00337
F32 0.00003 0.00202 -0.00076
F33 0.00007 0.00481 0.00226
F34 0.00032 0.00116 0.00347
F35 0.00080 0.00026 0.00158
F36 -0.01041 -0.01521 -0.01543
Mg1 0.00012 -0.00187 -0.00762
Mg2 0.08459 0.02073 0.18472
Mg3 -0.00870 0.01045 -0.01012
Mg4 0.00630 -0.00696 -0.00727
K1 0.00121 -0.00233 0.00521
K2 -0.00064 -0.00072 -0.00070
K3 0.00507 0.00615 -0.00334
K4 0.00154 -0.00230 0.00598
K5 0.00361 0.00662 -0.00437
K6 0.00022 -0.00024 -0.00347
K7 -0.00042 -0.00110 0.00011
K8 0.00061 0.00142 -0.00213
K9 -0.00496 0.00252 0.01091
K10 -0.00441 -0.00880 -0.01188
K11 0.00000 -0.00100 -0.00306
K12 -0.00360 -0.00770 -0.00931
Zn1 -0.00963 0.00874 -0.00726
Zn2 -0.00051 0.00105 -0.00765
Zn3 0.00632 -0.00740 -0.00891
Sn1 -0.00229 0.00518 -0.00586
Sn2 0.00103 -0.00267 -0.00139
Sn3 -0.00084 -0.00116 0.00061
Sn4 -0.00440 -0.00784 0.00563
Sn5 -0.00582 -0.00592 0.00503

Mg3 moved by 0.01500 0.00000 0.00001; energy -95576.106856
F1 -0.00047 0.00085 -0.00035
F2 0.00010 -0.00041 -0.00063
F3 -0.00039 0.00075 0.00036
F4 0.04226 -0.02179 0.03588
F5 -0.00555 0.00102 0.00148
F6 0.00064 -0.00259 -0.00170
F7 -0.00091 0.00065 0.00014
F8 0.00117 -0.00060 -0.00322
F9 0.02877 0.01921 0.00713
F10 0.00027 0.00004 -0.00052
F11 -0.00102 0.00063 -0.00080
F12 0.00100 0.00404 -0.00181
F13 0.03559 -0.00924 0.01911
F14 0.00035 0.00013 0.00064
F15 -0.00032 -0.00071 0.00035
F16 0.00028 -0.00232 0.00113
F17 -0.00033 0.00085 0.00030
F18 0.00263 -0.00145 -0.00107
F19 0.00293 0.00098 -0.00175
F20 0.00056 -0.00030 0.00041
F21 0.02978 0.02217 0.00206
F22 -0.00272 -0.00125 0.00006
F23 0.00073 -0.00028 -0.00010
F24 0.00133 0.00027 0.00024
F25 -0.00535 0.00065 -0.00175
F26 0.00129 -0.00175 0.00200
F27 0.00060 -0.00073 0.00303
F28 -0.00226 0.00043 -0.00012
F29 0.02436 -0.00733 -0.01909
F30 0.01888 -0.00881 -0.00547
F31 -0.00033 0.00008 0.00037
F32 -0.00123 0.00029 0.00339
F33 -0.00029 0.00034 0.00004
F34 0.00055 0.00233 0.00078
F35 0.00062 0.00116 -0.00056
F36 -0.00491 -0.00225 -0.00083
Mg1 -0.00092 -0.00100 -0.00003
Mg2 0.00728 -0.00495 0.00833
Mg3 -0.19358 0.00430 -0.02238
Mg4 0.00770 0.00827 0.00109
K1 0.00013 -0.00018 -0.00063
K2 -0.00029 0.00221 -0.00028
K3 0.00147 -0.00027 0.00092
K4 -0.00224 0.00356 0.00540
K5 0.02518 0.00019 -0.00026
K6 -0.00123 0.00244 0.00487
K7 -0.00049 -0.00075 0.00038
K8 0.00149 -0.00024 0.00066
K9 -0.00211 0.00291 -0.00536
K10 -0.00165 -0.00712 -0.00083
K11 0.00031 -0.00035 0.00065
K12 0.00057 -0.00021 0.00024
Zn1 -0.00138 -0.00077 0.00101
Zn2 0.00646 -0.00155 -0.00714
Zn3 -0.00157 0.00038 0.00022
Sn1 -0.02240 0.00806 -0.01319
Sn2 0.00152 -0.00429 0.00019
Sn3 -0.00083 0.00122 0.00023
Sn4 -0.00039 -0.00114 -0.00184
Sn5 0.00837 -0.00578 -0.01177

Mg3 moved by -0.01500 0.00000 -0.00001; energy -95576.106881
F1 0.00023 -0.00051 0.00075
F2 -0.00025 -0.00001 0.00014
F3 0.00124 0.00031 0.00092
F4 -0.03989 0.01934 -0.03249
F5 0.00595 -0.00058 -0.00103
F6 -0.00113 0.00269 0.00186
F7 -0.00071 0.00022 -0.00008
F8 -0.00124 -0.00009 0.00226
F9 -0.02781 -0.01923 -0.00567
F10 0.00089 0.00126 -0.00049
F11 -0.00084 0.00049 -0.00088
F12 -0.00089 -0.00272 0.00116
F13 -0.03304 0.00887 -0.01872
F14 0.00069 -0.00011 -0.00202
F15 0.00041 0.00077 0.00096
F16 -0.00133 0.00264 -0.00254
F17 0.00020 -0.00051 0.00055
F18 -0.00316 -0.00030 0.00223
F19 -0.00324 -0.00143 -0.00051
F20 0.00098 -0.00004 -0.00078
F21 -0.03085 -0.02430 -0.00098
F22 0.00401 0.00101 -0.00047
F23 0.00015 -0.00013 0.00054
F24 -0.00043 -0.00110 -0.00069
F25 0.00485 -0.00063 0.00191
F26 -0.00079 -0.00075 -0.00374
F27 0.00004 -0.00001 -0.00313
F28 0.00163 -0.00172 -0.00035
F29 -0.02566 0.00713 0.02110
F30 -0.01757 0.00617 0.00652
F31 0.00104 -0.00036 -0.00080
F32 0.00087 -0.00052 -0.00212
F33 0.00029 -0.00045 0.00027
F34 -0.00107 -0.00277 -0.00133
F35 0.00041 0.00125 -0.00117
F36 0.00440 0.00173 0.00108
Mg1 0.00101 -0.00062 -0.00121
Mg2 -0.00761 0.00447 -0.00826
Mg3 0.19166 -0.00030 0.01604
Mg4 -0.00740 -0.00924 0.00055
K1 -0.00040 0.00025 -0.00042
K2 -0.00142 -0.00245 0.00004
K3 0.00161 -0.00013 0.00084
K4 0.00229 -0.00357 -0.00475
K5 -0.02484 0.00065 -0.00012
K6 0.00159 -0.00164 -0.00507
K7 -0.00080 -0.00047 0.00129
K8 -0.00040 0.00080 -0.00068
K9 0.00107 -0.00328 0.00600
K10 0.00195 0.00654 -0.00005
K11 -0.00036 -0.00041 0.00033
K12 -0.00009 -0.00035 0.00086
Zn1 -0.00218 -0.00058 0.00163
Zn2 -0.00775 0.00577 0.00653
Zn3 0.00085 -0.00078 0.00078
Sn1 0.01884 -0.00286 0.01241
Sn2 0.00162 0.00383 -0.00170
Sn3 0.00014 0.00121 0.00340
Sn4 0.00173 -0.00049 -0.00050
Sn5 -0.00943 0.00806 0.00942

Mg3 moved by 0.00445 0.01433 0.00000; energy -95576.106890
F1 0.00179 -0.00390 0.00229
F2 -0.00021 -0.00084 -0.00110
F3 0.00051 0.00021 0.00221
F4 -0.00669 0.01948 -0.01105
F5 -0.00269 -0.00111 0.00335
F6 -0.00017 -0.00616 -0.00313
F7 -0.00084 -0.00048 0.00036
F8 -0.00002 0.00098 0.00101
F9 0.03145 0.04846 0.00883
F10 0.00004 -0.00208 -0.00007
F11 -0.00109 -0.00032 -0.00011
F12 -0.00044 -0.00283 0.00210
F13 -0.00386 0.01800 -0.01061
F14 0.00015 0.00028 0.00230
F15 -0.00143 -0.00326 -0.00066
F16 0.00093 -0.00647 0.00390
F17 0.00291 -0.00442 -0.00146
F18 0.00061 -0.00277 0.00075
F19 0.00344 0.00186 0.00352
F20 0.00117 -0.00160 0.00059
F21 0.02876 0.04642 0.00195
F22 0.00086 0.00357 -0.00110
F23 0.00081 0.00088 -0.00098
F24 0.00073 -0.00129 -0.00123
F25 -0.00355 -0.00070 -0.00366
F26 -0.00025 0.00156 -0.00213
F27 -0.00021 0.00168 -0.00195
F28 -0.00173 -0.00146 -0.00003
F29 -0.00256 0.01468 0.00875
F30 0.00149 0.01600 0.00205
F31 0.00050 0.00000 -0.00163
F32 0.00002 0.00009 -0.00088
F33 -0.00192 -0.00651 0.00019
F34 0.00006 -0.00138 -0.00214
F35 0.00040 0.00089 -0.00038
F36 0.00094 0.00382 0.00060
Mg1 -0.00077 0.00365 0.00090
Mg2 -0.00208 -0.00160 -0.00577
Mg3 -0.05550 -0.18275 0.02335
Mg4 0.01056 0.01619 0.00106
K1 -0.00002 0.00243 -0.00107
K2 0.00026 0.00588 -0.00068
K3 0.00157 0.00084 -0.00015
K4 0.00198 0.00042 0.00936
K5 0.00791 -0.00928 0.00021
K6 0.00157 -0.00107 0.00806
K7 -0.00059 -0.00126 0.00121
K8 0.00047 0.00080 -0.00132
K9 0.00187 -0.00027 -0.00927
K10 -0.00652 0.01147 0.00030
K11 0.00022 0.00195 0.00087
K12 0.00019 -0.00090 0.00111
Zn1 -0.00158 0.00085 -0.00026
Zn2 -0.00162 -0.00044 0.00552
Zn3 -0.00008 -0.00153 0.00146
Sn1 -0.00136 0.00607 -0.03607
Sn2 -0.00279 0.01115 -0.00102
Sn3 -0.00032 -0.00099 0.00033
Sn4 0.00026 0.00669 -0.00287
Sn5 -0.00352 0.00044 0.00387

Mg3 moved by -0.00445 -0.01433 0.00000; energy -95576.106852
F1 -0.00202 0.00425 -0.00186
F2 0.00007 0.00042 0.00062
F3 0.00034 0.00084 -0.00092
F4 0.00746 -0.02006 0.01175
F5 0.00312 0.00149 -0.00289
F6 -0.00031 0.00629 0.00332
F7 -0.00078 0.00135 -0.00029
F8 -0.00006 -0.00168 -0.00195
F9 -0.02759 -0.04496 -0.00762
F10 0.00112 0.00338 -0.00093
F11 -0.00076 0.00144 -0.00158
F12 0.00054 0.00414 -0.00277
F13 0.00683 -0.01927 0.01226
F14 0.00089 -0.00025 -0.00368
F15 0.00151 0.00332 0.00195
F16 -0.00197 0.00681 -0.00535
F17 -0.00301 0.00476 0.00228
F18 -0.00115 0.00103 0.00042
F19 -0.00372 -0.00229 -0.00577
F20 0.00037 0.00126 -0.00096
F21 -0.03284 -0.05165 -0.00105
F22 0.00042 -0.00381 0.00063
F23 0.00007 -0.00129 0.00142
F24 0.00018 0.00048 0.00077
F25 0.00308 0.00067 0.00382
F26 0.00074 -0.00404 0.00037
F27 0.00086 -0.00243 0.00187
F28 0.00112 0.00026 -0.00043
F29 0.00229 -0.01606 -0.00866
F30 -0.00101 -0.01792 0.00024
F31 0.00021 -0.00029 0.00120
F32 -0.00039 -0.00030 0.00216
F33 0.00191 0.00638 0.00011
F34 -0.00059 0.00091 0.00160
F35 0.00062 0.00152 -0.00135
F36 -0.00142 -0.00431 -0.00031
Mg1 0.00087 -0.00528 -0.00217
Mg2 0.00175 0.00120 0.00575
Mg3 0.05452 0.18591 -0.02680
Mg4 -0.01040 -0.01718 0.00058
K1 -0.00025 -0.00236 0.00003
K2 -0.00195 -0.00612 0.00043
K3 0.00151 -0.00123 0.00191
K4 -0.00188 -0.00046 -0.00863
K5 -0.00755 0.01009 -0.00053
K6 -0.00125 0.00191 -0.00830
K7 -0.00071 0.00003 0.00047
K8 0.00062 -0.00025 0.00131
K9 -0.00297 -0.00006 0.00996
K10 0.00699 -0.01216 -0.00119
K11 -0.00027 -0.00271 0.00010
K12 0.00029 0.00034 -0.00002
Zn1 -0.00198 -0.00219 0.00290
Zn2 0.00032 0.00473 -0.00607
Zn3 -0.00065 0.00113 -0.00048
Sn1 -0.00213 -0.00090 0.03486
Sn2 0.00584 -0.01163 -0.00052
Sn3 -0.00036 0.00341 0.00330
Sn4 0.00109 -0.00833 0.00058
Sn5 0.00246 0.00174 -0.00629

Mg3 moved by 0.00257 0.00397 0.01424; energy -95576.106677
F1 0.00107 -0.00135 0.00244
F2 -0.00066 -0.00072 -0.00314
F3 -0.00020 0.00189 -0.00142
F4 0.03572 -0.01983 0.04993
F5 -0.00353 0.00261 0.00408
F6 -0.00042 -0.00272 0.00042
F7 -0.00030 0.00013 -0.00176
F8 0.00033 0.00019 -0.00599
F9 0.01033 0.01101 0.02106
F10 0.00133 0.00223 -0.00106
F11 -0.00076 0.00111 -0.00236
F12 0.00024 0.00482 -0.00108
F13 0.03149 -0.00994 0.03774
F14 -0.00008 -0.00035 -0.00378
F15 -0.00026 -0.00212 0.00078
F16 0.00009 -0.00095 0.00228
F17 -0.00044 -0.00044 0.00167
F18 -0.00354 0.00469 0.00416
F19 0.00114 -0.00028 -0.00744
F20 0.00136 0.00027 -0.00145
F21 0.01302 0.01694 0.01606
F22 0.00127 0.00087 -0.00266
F23 0.00010 -0.00122 -0.00304
F24 -0.00009 -0.00307 -0.00210
F25 0.00050 -0.00260 0.00163
F26 -0.00098 0.00052 -0.00696
F27 0.00057 -0.00038 -0.00512
F28 -0.00035 0.00105 0.00267
F29 -0.01591 0.01260 0.03795
F30 -0.00456 0.01120 0.02157
F31 0.00132 -0.00166 -0.00404
F32 0.00221 -0.00210 -0.00498
F33 -0.00073 -0.00193 0.00154
F34 -0.00050 -0.00415 -0.00236
F35 0.00075 0.00159 -0.00278
F36 -0.00253 -0.00130 -0.00181
Mg1 -0.00026 0.00139 0.00075
Mg2 0.00731 -0.00810 0.00759
Mg3 -0.05112 -0.01884 -0.21337
Mg4 0.00407 0.00511 -0.00503
K1 0.00002 0.00018 -0.00073
K2 -0.00065 0.00107 -0.00269
K3 0.00160 -0.00104 0.00303
K4 0.00443 0.00900 0.01081
K5 0.00493 -0.00196 -0.00943
K6 0.00429 0.00595 0.00980
K7 -0.00068 -0.00026 0.00425
K8 0.00105 -0.00169 0.00147
K9 -0.00519 -0.00737 0.00443
K10 -0.00218 0.00286 -0.00670
K11 0.00007 0.00036 0.00123
K12 0.00027 0.00010 0.00398
Zn1 -0.00225 -0.00166 0.00461
Zn2 -0.00697 0.00745 0.01022
Zn3 -0.00057 0.00058 0.00824
Sn1 -0.01622 -0.02461 0.01445
Sn2 0.00137 -0.00049 -0.00899
Sn3 -0.00095 0.00270 0.01103
Sn4 -0.00013 -0.00028 -0.00206
Sn5 -0.00927 0.01294 0.01206

Mg3 moved by -0.00257 -0.00397 -0.01424; energy -95576.106738
F1 -0.00131 0.00170 -0.00205
F2 0.00051 0.00031 0.00265
F3 0.00105 -0.00083 0.00272
F4 -0.03243 0.01695 -0.04687
F5 0.00393 -0.00221 -0.00358
F6 -0.00006 0.00282 -0.00028
F7 -0.00132 0.00075 0.00181
F8 -0.00042 -0.00086 0.00500
F9 -0.01033 -0.01278 -0.01965
F10 -0.00018 -0.00094 0.00005
F11 -0.00110 0.00001 0.00068
F12 -0.00014 -0.00350 0.00044
F13 -0.03028 0.01064 -0.03845
F14 0.00111 0.00037 0.00240
F15 0.00034 0.00217 0.00053
F16 -0.00113 0.00125 -0.00367
F17 0.00030 0.00078 -0.00081
F18 0.00302 -0.00646 -0.00302
F19 -0.00147 -0.00018 0.00518
F20 0.00017 -0.00061 0.00109
F21 -0.01305 -0.01723 -0.01468
F22 0.00002 -0.00112 0.00220
F23 0.00077 0.00079 0.00347
F24 0.00102 0.00223 0.00165
F25 -0.00100 0.00259 -0.00153
F26 0.00146 -0.00303 0.00523
F27 0.00010 -0.00037 0.00503
F28 -0.00026 -0.00227 -0.00315
F29 0.01327 -0.01234 -0.03532
F30 0.00665 -0.01423 -0.02119
F31 -0.00061 0.00137 0.00361
F32 -0.00258 0.00187 0.00627
F33 0.00073 0.00182 -0.00124
F34 -0.00003 0.00371 0.00181
F35 0.00028 0.00084 0.00105
F36 0.00201 0.00080 0.00211
Mg1 0.00036 -0.00303 -0.00197
Mg2 -0.00757 0.00759 -0.00759
Mg3 0.04989 0.02172 0.20826
Mg4 -0.00379 -0.00599 0.00670
K1 -0.00029 -0.00011 -0.00033
K2 -0.00106 -0.00133 0.00245
K3 0.00147 0.00064 -0.00127
K4 -0.00424 -0.00884 -0.00998
K5 -0.00460 0.00278 0.00912
K6 -0.00406 -0.00525 -0.01014
K7 -0.00062 -0.00096 -0.00257
K8 0.00003 0.00224 -0.00147
K9 0.00405 0.00693 -0.00381
K10 0.00252 -0.00339 0.00586
K11 -0.00013 -0.00112 -0.00024
K12 0.00021 -0.00067 -0.00288
Zn1 -0.00131 0.00030 -0.00198
Zn2 0.00573 -0.00322 -0.01079
Zn3 -0.00017 -0.00100 -0.00722
Sn1 0.01290 0.03015 -0.01533
Sn2 0.00173 -0.00002 0.00748
Sn3 0.00028 -0.00025 -0.00742
Sn4 0.00148 -0.00134 -0.00030
Sn5 0.00814 -0.01065 -0.01446

Mg4 moved by 0.01500 0.00000 0.00001; energy -95576.107077
F1 -0.00428 0.00097 -0.00095
F2 0.00054 -0.00046 0.00239
F3 0.00083 0.00031 0.00351
F4 -0.00485 0.00012 -0.00071
F5 0.02050 -0.00423 -0.00757
F6 0.01884 -0.00325 -0.00577
F7 -0.00150 0.00053 0.00037
F8 -0.00074 -0.00027 -0.00009
F9 -0.00041 -0.00105 0.00075
F10 0.00091 0.00313 0.00103
F11 -0.00078 0.00053 -0.00056
F12 -0.00487 -0.00087 0.00003
F13 0.00091 -0.00316 0.00219
F14 0.00045 0.00022 -0.00106
F15 0.00133 0.00242 -0.00005
F16 0.01165 0.00087 0.00042
F17 -0.00445 0.00214 0.00143
F18 0.00004 -0.00173 0.00013
F19 -0.00016 -0.00055 -0.00133
F20 0.00177 -0.00043 -0.00252
F21 0.03042 0.02503 0.00080
F22 0.00136 0.00268 -0.00177
F23 0.00073 0.00004 0.00045
F24 0.00047 -0.00055 0.00009
F25 0.02130 -0.00657 0.01124
F26 -0.00064 -0.00084 -0.00137
F27 0.00059 -0.00064 -0.00038
F28 -0.00277 -0.00096 -0.00134
F29 0.00044 -0.00342 -0.00155
F30 -0.00474 -0.00041 0.00266
F31 0.00132 -0.00058 -0.00278
F32 -0.00044 0.00038 0.00095
F33 0.02929 0.02169 0.00052
F34 -0.00546 -0.00222 -0.00016
F35 0.00076 0.00086 -0.00135
F36 0.00009 0.00234 0.00134
Mg1 0.00739 -0.00463 -0.00782
Mg2 0.00766 -0.00397 -0.00681
Mg3 0.00675 0.01018 -0.00196
Mg4 -0.16482 -0.03425 -0.00369
K1 -0.00136 0.00329 -0.00531
K2 -0.00319 -0.00540 -0.00008
K3 0.00187 -0.00009 0.00070
K4 0.00026 -0.00022 0.00033
K5 -0.00170 -0.00507 0.00009
K6 -0.00219 0.00329 -0.00478
K7 -0.00073 -0.00084 0.00120
K8 0.00072 -0.00008 0.00022
K9 -0.00321 0.00255 0.00510
K10 0.02703 -0.00001 0.00002
K11 -0.00249 0.00231 0.00510
K12 0.00063 -0.00033 0.00033
Zn1 -0.00300 0.00010 0.00111
Zn2 0.00732 -0.00211 0.00716
Zn3 -0.00160 0.00033 0.00054
Sn1 -0.00104 0.00334 -0.00059
Sn2 0.01033 0.00688 0.00048
Sn3 -0.00017 0.00048 0.00256
Sn4 0.00882 -0.00870 0.00794
Sn5 -0.00175 0.00086 -0.00126

Mg4 moved by -0.01500 0.00000 -0.00001; energy -95576.107072
F1 0.00403 -0.00059 0.00136
F2 -0.00068 0.00004 -0.00289
F3 0.00001 0.00075 -0.00222
F4 0.00572 -0.00110 0.00158
F5 -0.02111 0.00539 0.00938
F6 -0.01830 0.00266 0.00468
F7 -0.00012 0.00035 -0.00031
F8 0.00067 -0.00043 -0.00089
F9 0.00043 -0.00075 0.00083
F10 0.00024 -0.00184 -0.00204
F11 -0.00108 0.00059 -0.00112
F12 0.00498 0.00222 -0.00073
F13 0.00208 0.00206 -0.00052
F14 0.00058 -0.00020 -0.00032
F15 -0.00124 -0.00236 0.00135
F16 -0.01206 -0.00106 -0.00088
F17 0.00432 -0.00175 -0.00060
F18 -0.00058 -0.00004 0.00102
F19 -0.00015 0.00011 -0.00091
F20 -0.00023 0.00008 0.00216
F21 -0.02902 -0.02286 0.00041
F22 -0.00009 -0.00292 0.00132
F23 0.00015 -0.00046 -0.00001
F24 0.00043 -0.00028 -0.00054
F25 -0.02272 0.00733 -0.01254
F26 0.00114 -0.00166 -0.00036
F27 0.00006 -0.00011 0.00027
F28 0.00214 -0.00027 0.00085
F29 -0.00073 0.00224 0.00178
F30 0.00525 -0.00165 -0.00039
F31 -0.00062 0.00029 0.00234
F32 0.00007 -0.00060 0.00032
F33 -0.03041 -0.02399 -0.00031
F34 0.00493 0.00177 -0.00035
F35 0.00027 0.00156 -0.00038
F36 -0.00060 -0.00285 -0.00106
Mg1 -0.00732 0.00298 0.00654
Mg2 -0.00792 0.00353 0.00688
Mg3 -0.00836 -0.00708 -0.00270
Mg4 0.16536 0.03301 0.00581
K1 0.00113 -0.00323 0.00425
K2 0.00144 0.00517 -0.00016
K3 0.00120 -0.00031 0.00106
K4 -0.00017 0.00022 0.00033
K5 0.00209 0.00588 -0.00042
K6 0.00247 -0.00249 0.00459
K7 -0.00056 -0.00039 0.00048
K8 0.00037 0.00064 -0.00024
K9 0.00207 -0.00293 -0.00448
K10 -0.02673 -0.00058 -0.00092
K11 0.00247 -0.00306 -0.00410
K12 -0.00016 -0.00023 0.00077
Zn1 -0.00055 -0.00145 0.00152
Zn2 -0.00852 0.00634 -0.00777
Zn3 0.00087 -0.00073 0.00046
Sn1 -0.00239 0.00196 -0.00033
Sn2 -0.00716 -0.00737 -0.00198
Sn3 -0.00051 0.00195 0.00106
Sn4 -0.00752 0.00707 -0.01024
Sn5 0.00065 0.00142 -0.00110

Mg4 moved by 0.00445 0.01433 0.00000; energy -95576.106735
F1 -0.00187 -0.00072 -0.00160
F2 -0.00012 0.00118 -0.00152
F3 0.00037 0.00173 -0.00114
F4 -0.00252 -0.00160 -0.00253
F5 0.00229 0.01757 0.00245
F6 0.00238 0.01698 0.00155
F7 -0.00078 0.00063 -0.00121
F8 -0.00010 -0.00038 -0.00195
F9 -0.00016 -0.00514 0.00112
F10 0.00089 -0.00072 -0.00257
F11 -0.00091 0.00055 -0.00032
F12 0.00127 0.00442 -0.00086
F13 -0.00103 -0.00699 0.00409
F14 0.00042 -0.00038 -0.00002
F15 0.00210 -0.00122 0.00371
F16 0.00208 0.01269 -0.00143
F17 -0.00084 -0.00012 0.00297
F18 0.00147 -0.00471 -0.00148
F19 -0.00052 -0.00080 0.00009
F20 0.00032 0.00138 0.00108
F21 0.03343 0.05443 0.00132
F22 0.00128 -0.00181 0.00187
F23 0.00004 -0.00092 0.00078
F24 -0.00039 -0.00211 0.00020
F25 0.00038 0.01656 -0.00360
F26 0.00073 -0.00241 0.00085
F27 0.00085 -0.00170 -0.00014
F28 -0.00416 -0.00568 -0.00229
F29 0.00137 -0.00803 -0.00401
F30 -0.00253 -0.00316 0.00483
F31 0.00015 0.00112 0.00109
F32 -0.00017 -0.00045 0.00118
F33 0.02941 0.04848 0.00182
F34 0.00120 0.00337 -0.00023
F35 0.00079 0.00216 -0.00211
F36 -0.00108 -0.00366 -0.00127
Mg1 -0.00138 -0.00287 0.00373
Mg2 -0.00159 -0.00147 0.00521
Mg3 0.00986 0.01821 -0.00206
Mg4 -0.08090 -0.19476 -0.00129
K1 0.00203 0.00005 -0.00804
K2 -0.00639 0.01137 0.00126
K3 0.00153 -0.00066 0.00142
K4 0.00017 0.00232 0.00050
K5 -0.00554 0.01180 -0.00111
K6 0.00220 0.00055 -0.00897
K7 -0.00067 0.00013 -0.00017
K8 0.00050 0.00215 0.00037
K9 0.00127 -0.00038 0.00998
K10 0.00820 -0.01023 -0.00053
K11 0.00172 -0.00119 0.00874
K12 0.00022 -0.00060 0.00092
Zn1 -0.00163 -0.00180 0.00233
Zn2 -0.00296 0.00136 -0.00572
Zn3 -0.00019 -0.00105 0.00145
Sn1 -0.00119 0.01008 -0.00249
Sn2 0.01290 0.01710 0.00229
Sn3 -0.00032 0.00294 -0.00045
Sn4 -0.00256 -0.00129 -0.00834
Sn5 -0.00132 0.00771 -0.00016

Mg4 moved by -0.00445 -0.01433 0.00000; energy -95576.106744
F1 0.00165 0.00104 0.00202
F2 -0.00003 -0.00160 0.00100
F3 0.00049 -0.00067 0.00245
F4 0.00335 0.00067 0.00340
F5 -0.00186 -0.01725 -0.00203
F6 -0.00293 -0.01682 -0.00131
F7 -0.00083 0.00024 0.00127
F8 0.00002 -0.00031 0.00098
F9 0.00018 0.00336 0.00046
F10 0.00025 0.00199 0.00158
F11 -0.00095 0.00056 -0.00136
F12 -0.00117 -0.00310 0.00022
F13 0.00398 0.00586 -0.00240
F14 0.00061 0.00040 -0.00136
F15 -0.00205 0.00127 -0.00244
F16 -0.00313 -0.01237 0.00000
F17 0.00074 0.00044 -0.00214
F18 -0.00200 0.00295 0.00265
F19 0.00021 0.00036 -0.00231
F20 0.00121 -0.00173 -0.00143
F21 -0.02882 -0.04870 -0.00003
F22 0.00001 0.00159 -0.00232
F23 0.00084 0.00051 -0.00035
F24 0.00130 0.00128 -0.00066
F25 -0.00085 -0.01670 0.00382
F26 -0.00023 -0.00008 -0.00258
F27 -0.00020 0.00095 0.00002
F28 0.00351 0.00444 0.00180
F29 -0.00167 0.00682 0.00420
F30 0.00302 0.00116 -0.00257
F31 0.00056 -0.00141 -0.00154
F32 -0.00020 0.00023 0.00008
F33 -0.03403 -0.05468 -0.00182
F34 -0.00172 -0.00381 -0.00033
F35 0.00023 0.00026 0.00039
F36 0.00058 0.00316 0.00155
Mg1 0.00144 0.00130 -0.00493
Mg2 0.00133 0.00097 -0.00521
Mg3 -0.01133 -0.01508 -0.00258
Mg4 0.08141 0.19441 0.00307
K1 -0.00231 0.00005 0.00704
K2 0.00479 -0.01176 -0.00152
K3 0.00155 0.00027 0.00034
K4 -0.00007 -0.00232 0.00017
K5 0.00579 -0.01088 0.00077
K6 -0.00188 0.00021 0.00872
K7 -0.00063 -0.00136 0.00185
K8 0.00059 -0.00159 -0.00039
K9 -0.00237 -0.00003 -0.00929
K10 -0.00784 0.00965 -0.00035
K11 -0.00177 0.00048 -0.00781
K12 0.00026 0.00003 0.00018
Zn1 -0.00193 0.00046 0.00029
Zn2 0.00175 0.00281 0.00518
Zn3 -0.00053 0.00064 -0.00043
Sn1 -0.00222 -0.00479 0.00154
Sn2 -0.00982 -0.01758 -0.00378
Sn3 -0.00036 -0.00051 0.00406
Sn4 0.00388 -0.00023 0.00596
Sn5 0.00021 -0.00542 -0.00217

Mg4 moved by 0.00257 0.00397 0.01424; energy -95576.107130
F1 0.00188 -0.00366 0.00283
F2 -0.00031 -0.00026 -0.00600
F3 0.00039 0.00037 -0.00483
F4 0.00148 -0.00321 0.00220
F5 -0.00662 0.01081 0.02626
F6 -0.00239 0.00689 0.02000
F7 -0.00005 -0.00127 -0.00357
F8 0.00038 -0.00188 -0.00396
F9 -0.00009 -0.00216 0.00288
F10 0.00119 -0.00333 -0.00307
F11 -0.00058 0.00092 -0.00307
F12 0.00078 0.00283 -0.00261
F13 0.00090 -0.00162 0.00305
F14 0.00025 0.00020 -0.00246
F15 0.00107 0.00439 0.00148
F16 0.00278 0.00460 0.01353
F17 -0.00412 0.00319 0.00547
F18 -0.00063 -0.00266 0.00197
F19 0.00013 -0.00034 -0.00365
F20 0.00069 0.00055 -0.00487
F21 0.01185 0.01752 0.01539
F22 0.00075 0.00418 -0.00166
F23 0.00125 0.00124 -0.00184
F24 0.00034 0.00039 -0.00057
F25 0.01213 -0.00329 0.02803
F26 -0.00116 0.00115 -0.00421
F27 -0.00002 -0.00124 -0.00234
F28 -0.00107 -0.00208 0.00028
F29 -0.00013 -0.00375 0.00031
F30 -0.00343 0.00155 0.00518
F31 0.00111 -0.00008 -0.00564
F32 0.00003 0.00012 -0.00055
F33 0.01147 0.01711 0.01584
F34 -0.00050 0.00029 -0.00291
F35 -0.00026 -0.00035 -0.00442
F36 -0.00047 -0.00492 -0.00168
Mg1 -0.00626 0.00526 0.00851
Mg2 -0.00669 0.00568 0.00834
Mg3 0.00307 0.00704 -0.00819
Mg4 -0.04110 -0.05833 -0.14325
K1 -0.00354 -0.00641 0.00298
K2 -0.00275 0.00474 -0.00574
K3 0.00154 0.00050 0.00427
K4 -0.00005 0.00069 0.00060
K5 -0.00139 0.00218 -0.00636
K6 -0.00383 -0.00669 0.00468
K7 -0.00066 -0.00163 0.00314
K8 0.00021 0.00075 0.00098
K9 0.00449 0.00797 0.01189
K10 0.00436 -0.00319 -0.01094
K11 0.00471 0.00702 0.01140
K12 0.00025 0.00018 0.00399
Zn1 -0.00227 0.00071 0.00840
Zn2 0.00719 -0.00632 0.00847
Zn3 -0.00054 0.00062 0.00815
Sn1 -0.00089 0.00361 -0.00099
Sn2 0.00608 0.00592 -0.00655
Sn3 -0.00038 -0.00111 0.00735
Sn4 0.00967 -0.01514 0.00787
Sn5 -0.00026 0.00380 -0.00016

Mg4 moved by -0.00257 -0.00397 -0.01424; energy -95576.107109
F1 -0.00212 0.00401 -0.00245
F2 0.00015 -0.00016 0.00552
F3 0.00048 0.00069 0.00611
F4 -0.00061 0.00227 -0.00128
F5 0.00546 -0.00942 -0.02414
F6 0.00323 -0.00761 -0.02127
F7 -0.00156 0.00215 0.00363
F8 -0.00047 0.00118 0.00299
F9 0.00011 0.00037 -0.00131
F10 -0.00005 0.00464 0.00205
F11 -0.00127 0.00021 0.00138
F12 -0.00068 -0.00149 0.00197
F13 0.00209 0.00053 -0.00140
F14 0.00078 -0.00018 0.00107
F15 -0.00099 -0.00432 -0.00017
F16 -0.00263 -0.00518 -0.01339
F17 0.00398 -0.00285 -0.00459
F18 0.00010 0.00092 -0.00083
F19 -0.00045 -0.00011 0.00140
F20 0.00083 -0.00087 0.00450
F21 -0.01139 -0.01717 -0.01442
F22 0.00054 -0.00441 0.00119
F23 -0.00038 -0.00166 0.00228
F24 0.00056 -0.00122 0.00013
F25 -0.01433 0.00456 -0.02983
F26 0.00166 -0.00365 0.00247
F27 0.00068 0.00048 0.00224
F28 0.00043 0.00084 -0.00077
F29 -0.00018 0.00256 -0.00007
F30 0.00396 -0.00356 -0.00296
F31 -0.00039 -0.00024 0.00520
F32 -0.00040 -0.00035 0.00183
F33 -0.01175 -0.01762 -0.01530
F34 -0.00002 -0.00074 0.00235
F35 0.00128 0.00277 0.00269
F36 -0.00003 0.00440 0.00197
Mg1 0.00638 -0.00690 -0.00972
Mg2 0.00638 -0.00613 -0.00833
Mg3 -0.00467 -0.00404 0.00351
Mg4 0.04211 0.05694 0.14498
K1 0.00323 0.00643 -0.00404
K2 0.00104 -0.00495 0.00554
K3 0.00154 -0.00091 -0.00251
K4 0.00015 -0.00069 0.00005
K5 0.00175 -0.00141 0.00602
K6 0.00419 0.00756 -0.00488
K7 -0.00064 0.00040 -0.00146
K8 0.00087 -0.00020 -0.00098
K9 -0.00550 -0.00820 -0.01109
K10 -0.00401 0.00261 0.01007
K11 -0.00485 -0.00790 -0.01058
K12 0.00022 -0.00073 -0.00289
Zn1 -0.00130 -0.00207 -0.00575
Zn2 -0.00845 0.01058 -0.00902
Zn3 -0.00018 -0.00101 -0.00715
Sn1 -0.00253 0.00166 0.00011
Sn2 -0.00293 -0.00634 0.00507
Sn3 -0.00029 0.00355 -0.00373
Sn4 -0.00830 0.01347 -0.01022
Sn5 -0.00085 -0.00150 -0.00222

K1 moved by 0.01500 0.00000 0.00001; energy -95576.107949
F1 -0.00022 0.00030 -0.00016
F2 -0.00015 -0.00013 -0.00015
F3 0.00302 0.00091 0.00141
F4 0.00022 0.00018 0.00009
F5 0.00323 0.00007 -0.00034
F6 -0.00054 0.00003 0.00069
F7 -0.00063 0.00049 0.00004
F8 -0.00043 0.00031 -0.00009
F9 0.00017 -0.00071 0.00093
F10 0.00050 0.00070 -0.00022
F11 0.00183 0.00109 -0.00047
F12 -0.00010 -0.00326 0.00015
F13 0.00152 -0.00068 0.00079
F14 -0.00058 -0.00051 -0.00076
F15 0.00439 -0.00973 -0.00489
F16 -0.00300 0.00091 -0.00195
F17 -0.00283 -0.00113 0.00049
F18 0.00007 -0.00102 -0.00011
F19 0.00001 -0.00038 -0.00152
F20 0.00163 0.00265 0.00169
F21 -0.00008 -0.00057 0.00090
F22 0.00061 -0.00020 -0.00016
F23 0.00074 0.00013 0.00021
F24 0.00182 0.00081 -0.00121
F25 -0.00001 -0.00011 0.00015
F26 -0.00007 -0.00094 -0.00133
F27 0.00038 -0.00072 0.00007
F28 -0.00082 -0.00076 -0.00031
F29 -0.00005 -0.00084 0.00010
F30 0.00023 -0.00093 0.00100
F31 0.00038 -0.00024 -0.00022
F32 -0.00106 0.00031 0.00120
F33 0.00267 0.00025 0.00064
F34 -0.00027 -0.00015 -0.00038
F35 0.00020 0.00047 -0.00117
F36 -0.00024 -0.00042 0.00018
Mg1 0.00033 -0.00094 -0.00071
Mg2 -0.00137 -0.00528 0.00022
Mg3 -0.00052 0.00157 -0.00222
Mg4 -0.00115 0.00219 -0.00326
K1 -0.04853 0.00544 0.00151
K2 0.00008 -0.00096 -0.00194
K3 0.00291 -0.00094 -0.00067
K4 -0.00017 -0.00119 0.00046
K5 0.00011 0.00046 -0.00013
K6 0.00015 0.00044 -0.00014
K7 -0.00091 0.00003 0.00001
K8 0.00053 0.00030 -0.00007
K9 0.00068 0.00203 0.00040
K10 0.00127 -0.00121 0.00138
K11 -0.00013 -0.00041 0.00048
K12 0.00018 -0.00037 0.00047
Zn1 -0.00482 0.00161 0.00484
Zn2 -0.00060 0.00210 -0.00019
Zn3 -0.00013 -0.00013 0.00030
Sn1 -0.00180 0.00281 -0.00034
Sn2 0.00075 0.00182 0.00261
Sn3 0.00107 0.00041 0.00297
Sn4 0.03891 0.00088 -0.00058
Sn5 0.00062 0.00314 -0.00112

K1 moved by -0.01500 0.00000 -0.00001; energy -95576.107957
F1 -0.00003 0.00005 0.00057
F2 0.00000 -0.00030 -0.00034
F3 -0.00217 0.00017 -0.00011
F4 0.00064 -0.00113 0.00081
F5 -0.00283 0.00035 0.00080
F6 0.00006 0.00008 -0.00052
F7 -0.00099 0.00039 0.00003
F8 0.00035 -0.00100 -0.00088
F9 -0.00015 -0.00108 0.00065
F10 0.00065 0.00059 -0.00078
F11 -0.00367 0.00004 -0.00120
F12 -0.00014 0.00483 -0.00082
F13 0.00146 -0.00043 0.00088
F14 0.00161 0.00054 -0.00064
F15 -0.00369 0.00925 0.00598
F16 0.00220 -0.00053 0.00043
F17 0.00266 0.00149 0.00040
F18 -0.00060 -0.00075 0.00126
F19 -0.00031 -0.00008 -0.00073
F20 0.00027 -0.00285 -0.00186
F21 0.00035 0.00064 0.00028
F22 0.00066 -0.00005 -0.00029
F23 0.00015 -0.00054 0.00023
F24 -0.00093 -0.00166 0.00075
F25 -0.00049 0.00010 -0.00002
F26 0.00057 -0.00155 -0.00041
F27 0.00027 -0.00003 -0.00018
F28 0.00019 -0.00048 -0.00017
F29 -0.00025 -0.00034 0.00012
F30 0.00029 -0.00110 0.00124
F31 0.00033 -0.00005 -0.00021
F32 0.00069 -0.00053 0.00007
F33 -0.00266 -0.00037 -0.00035
F34 -0.00025 -0.00028 -0.00017
F35 0.00083 0.00194 -0.00056
F36 -0.00026 -0.00008 0.00010
Mg1 -0.00023 -0.00069 -0.00053
Mg2 0.00115 0.00481 -0.00019
Mg3 -0.00105 0.00148 -0.00243
Mg4 0.00135 -0.00311 0.00490
K1 0.04746 -0.00521 -0.00243
K2 -0.00180 0.00071 0.00168
K3 0.00018 0.00055 0.00245
K4 0.00025 0.00119 0.00020
K5 0.00023 0.00036 -0.00020
K6 0.00017 0.00036 -0.00006
K7 -0.00038 -0.00125 0.00166
K8 0.00056 0.00025 0.00005
K9 -0.00179 -0.00238 0.00023
K10 -0.00090 0.00063 -0.00228
K11 0.00008 -0.00035 0.00050
K12 0.00030 -0.00020 0.00063
Zn1 0.00119 -0.00298 -0.00223
Zn2 -0.00064 0.00212 -0.00040
Zn3 -0.00060 -0.00027 0.00070
Sn1 -0.00162 0.00248 -0.00057
Sn2 0.00241 -0.00230 -0.00414
Sn3 -0.00176 0.00200 0.00068
Sn4 -0.03763 -0.00260 -0.00174
Sn5 -0.00168 -0.00086 -0.00122

K1 moved by 0.00445 0.01433 0.00000; energy -95576.108031
F1 -0.00100 0.00177 -0.00126
F2 -0.00003 -0.00056 -0.00046
F3 0.00041 -0.00042 -0.00285
F4 0.00128 -0.00230 0.00104
F5 0.00064 -0.00035 0.00254
F6 -0.00048 0.00065 0.00074
F7 -0.00045 0.00043 -0.00143
F8 0.00076 -0.00212 -0.00121
F9 0.00013 -0.00185 0.00045
F10 0.00064 0.00111 -0.00109
F11 0.00036 0.00461 -0.00136
F12 0.00277 0.00599 -0.00095
F13 0.00141 -0.00131 0.00093
F14 0.00097 0.00118 -0.00009
F15 -0.00116 0.00626 0.00222
F16 -0.00328 0.00488 -0.00220
F17 -0.00160 0.00163 0.00072
F18 0.00057 -0.00116 -0.00153
F19 -0.00041 0.00004 -0.00033
F20 -0.00049 0.00512 0.00159
F21 -0.00071 -0.00120 0.00165
F22 0.00058 -0.00062 0.00034
F23 0.00047 -0.00142 0.00064
F24 -0.00156 0.00563 -0.00378
F25 0.00002 -0.00028 0.00159
F26 0.00060 -0.00203 0.00004
F27 0.00068 -0.00312 0.00107
F28 -0.00180 -0.00153 -0.00101
F29 0.00050 -0.00277 -0.00057
F30 0.00028 -0.00177 0.00172
F31 0.00030 -0.00079 0.00003
F32 -0.00087 -0.00059 0.00129
F33 0.00125 0.00418 0.00132
F34 -0.00029 -0.00039 -0.00015
F35 -0.00042 -0.00005 -0.00169
F36 -0.00138 -0.00520 0.00050
Mg1 0.00018 -0.00132 0.00015
Mg2 -0.00605 0.01049 0.00008
Mg3 -0.00091 0.00400 -0.00280
Mg4 0.00288 -0.00067 -0.00717
K1 -0.00927 -0.03637 -0.00208
K2 -0.00122 -0.00111 0.00098
K3 0.00091 -0.00110 0.00234
K4 -0.00116 0.00334 0.00036
K5 0.00022 0.00220 -0.00070
K6 0.00022 0.00090 -0.00063
K7 -0.00014 0.00039 -0.00227
K8 0.00057 -0.00012 0.00044
K9 0.00215 0.00394 0.00049
K10 -0.00077 -0.00108 -0.00218
K11 -0.00006 -0.00072 0.00083
K12 0.00027 0.00136 0.00090
Zn1 0.00013 -0.00081 0.01058
Zn2 -0.00089 0.00316 -0.00137
Zn3 -0.00053 0.00239 0.00050
Sn1 -0.00205 0.00341 -0.00037
Sn2 0.00354 -0.00049 0.00537
Sn3 -0.00075 0.00077 -0.00008
Sn4 0.00878 -0.01502 -0.00209
Sn5 0.00530 0.01083 -0.00013

K1 moved by -0.00445 -0.01433 0.00000; energy -95576.108029
F1 0.00077 -0.00143 0.00168
F2 -0.00012 0.00014 -0.00003
F3 0.00044 0.00168 0.00420
F4 -0.00041 0.00136 -0.00015
F5 -0.00022 0.00106 -0.00220
F6 -0.00001 -0.00054 -0.00058
F7 -0.00117 0.00046 0.00148
F8 -0.00084 0.00143 0.00023
F9 -0.00012 0.00006 0.00114
F10 0.00051 0.00019 0.00008
F11 -0.00221 -0.00348 -0.00031
F12 -0.00271 -0.00462 0.00030
F13 0.00156 0.00021 0.00075
F14 0.00006 -0.00116 -0.00129
F15 0.00136 -0.00625 -0.00095
F16 0.00233 -0.00449 0.00071
F17 0.00146 -0.00132 0.00011
F18 -0.00111 -0.00061 0.00270
F19 0.00010 -0.00048 -0.00190
F20 0.00220 -0.00539 -0.00184
F21 0.00097 0.00128 -0.00046
F22 0.00069 0.00037 -0.00080
F23 0.00040 0.00099 -0.00020
F24 0.00227 -0.00749 0.00358
F25 -0.00052 0.00028 -0.00145
F26 -0.00009 -0.00047 -0.00177
F27 -0.00003 0.00237 -0.00119
F28 0.00119 0.00029 0.00053
F29 -0.00079 0.00159 0.00079
F30 0.00024 -0.00025 0.00053
F31 0.00040 0.00050 -0.00047
F32 0.00052 0.00036 -0.00004
F33 -0.00126 -0.00430 -0.00105
F34 -0.00023 -0.00005 -0.00040
F35 0.00145 0.00247 -0.00004
F36 0.00088 0.00469 -0.00022
Mg1 -0.00009 -0.00031 -0.00138
Mg2 0.00566 -0.01087 -0.00004
Mg3 -0.00066 -0.00095 -0.00186
Mg4 -0.00261 -0.00030 0.00876
K1 0.00901 0.03690 0.00084
K2 -0.00049 0.00088 -0.00121
K3 0.00218 0.00068 -0.00059
K4 0.00128 -0.00336 0.00030
K5 0.00013 -0.00138 0.00036
K6 0.00010 -0.00010 0.00043
K7 -0.00116 -0.00161 0.00398
K8 0.00052 0.00067 -0.00046
K9 -0.00319 -0.00428 0.00015
K10 0.00112 0.00047 0.00131
K11 0.00001 -0.00004 0.00017
K12 0.00020 -0.00192 0.00020
Zn1 -0.00369 -0.00061 -0.00788
Zn2 -0.00036 0.00106 0.00078
Zn3 -0.00019 -0.00280 0.00052
Sn1 -0.00137 0.00188 -0.00055
Sn2 -0.00046 0.00007 -0.00694
Sn3 0.00005 0.00169 0.00370
Sn4 -0.00751 0.01342 -0.00025
Sn5 -0.00647 -0.00863 -0.00222

K1 moved by 0.00257 0.00397 0.01424; energy -95576.108085
F1 -0.00127 0.00077 -0.00204
F2 -0.00012 -0.00046 -0.00136
F3 0.00102 -0.00197 0.00227
F4 0.00034 -0.00037 0.00128
F5 0.00017 0.00230 0.00362
F6 0.00043 0.00040 -0.00139
F7 0.00007 -0.00128 -0.00300
F8 0.00037 -0.00115 0.00009
F9 0.00017 -0.00163 -0.00006
F10 0.00087 0.00039 -0.00225
F11 -0.00157 0.00048 0.00056
F12 0.00087 0.00149 0.00293
F13 0.00183 -0.00083 0.00001
F14 0.00114 0.00041 -0.00164
F15 -0.00029 0.00344 0.00466
F16 0.00145 0.00057 0.00326
F17 -0.00315 -0.00057 0.00339
F18 0.00086 -0.00194 -0.00246
F19 -0.00106 -0.00020 -0.00275
F20 -0.00086 0.00328 0.00515
F21 0.00039 0.00071 0.00067
F22 0.00078 0.00018 -0.00114
F23 0.00080 0.00045 0.00015
F24 0.00070 0.00114 0.00204
F25 -0.00052 0.00122 -0.00141
F26 -0.00030 -0.00057 -0.00228
F27 0.00082 -0.00127 0.00114
F28 -0.00299 -0.00244 -0.00169
F29 -0.00032 -0.00097 0.00079
F30 0.00035 -0.00079 0.00050
F31 0.00059 -0.00027 -0.00114
F32 -0.00165 0.00114 0.00290
F33 -0.00048 -0.00126 -0.00137
F34 -0.00028 -0.00012 -0.00141
F35 -0.00058 -0.00073 -0.00159
F36 -0.00067 -0.00176 0.00128
Mg1 -0.00021 -0.00041 0.00282
Mg2 -0.00165 0.00189 -0.00563
Mg3 -0.00090 0.00169 -0.00247
Mg4 -0.00374 -0.00633 0.00429
K1 -0.00524 -0.01188 -0.02731
K2 -0.00244 0.00125 0.00180
K3 -0.00038 0.00112 0.00259
K4 -0.00018 0.00086 -0.00088
K5 0.00023 0.00043 -0.00007
K6 0.00011 0.00014 0.00084
K7 -0.00137 -0.00311 0.00208
K8 0.00037 0.00021 0.00268
K9 0.00025 0.00106 -0.00180
K10 0.00194 -0.00246 0.00101
K11 0.00004 -0.00030 0.00281
K12 0.00023 0.00071 0.00094
Zn1 0.00292 0.00830 0.01116
Zn2 -0.00042 0.00151 0.00170
Zn3 -0.00035 0.00094 0.00074
Sn1 -0.00201 0.00367 0.00291
Sn2 0.00690 0.00715 0.00764
Sn3 0.00124 -0.00156 0.00293
Sn4 0.00644 -0.00545 -0.01452
Sn5 0.00031 0.00282 -0.00439

K1 moved by -0.00257 -0.00397 -0.01424; energy -95576.108103
F1 0.00103 -0.00043 0.00245
F2 -0.00003 0.00004 0.00088
F3 -0.00015 0.00314 -0.00086
F4 0.00053 -0.00057 -0.00039
F5 0.00023 -0.00186 -0.00318
F6 -0.00092 -0.00030 0.00155
F7 -0.00168 0.00214 0.00305
F8 -0.00045 0.00045 -0.00105
F9 -0.00016 -0.00015 0.00163
F10 0.00029 0.00090 0.00125
F11 -0.00030 0.00069 -0.00159
F12 -0.00076 -0.00017 -0.00357
F13 0.00115 -0.00027 0.00166
F14 -0.00010 -0.00037 0.00027
F15 0.00041 -0.00339 -0.00333
F16 -0.00248 -0.00025 -0.00471
F17 0.00303 0.00089 -0.00259
F18 -0.00141 0.00019 0.00363
F19 0.00074 -0.00024 0.00052
F20 0.00263 -0.00348 -0.00530
F21 -0.00012 -0.00063 0.00050
F22 0.00050 -0.00042 0.00069
F23 0.00008 -0.00087 0.00029
F24 0.00018 -0.00197 -0.00250
F25 0.00002 -0.00123 0.00155
F26 0.00080 -0.00192 0.00055
F27 -0.00017 0.00052 -0.00123
F28 0.00239 0.00122 0.00122
F29 0.00003 -0.00020 -0.00058
F30 0.00017 -0.00123 0.00174
F31 0.00012 -0.00002 0.00071
F32 0.00127 -0.00136 -0.00162
F33 0.00052 0.00119 0.00131
F34 -0.00024 -0.00032 0.00086
F35 0.00159 0.00313 -0.00013
F36 0.00017 0.00125 -0.00099
Mg1 0.00029 -0.00120 -0.00405
Mg2 0.00136 -0.00241 0.00563
Mg3 -0.00067 0.00135 -0.00216
Mg4 0.00404 0.00546 -0.00262
K1 0.00462 0.01154 0.02582
K2 0.00076 -0.00150 -0.00204
K3 0.00343 -0.00151 -0.00084
K4 0.00027 -0.00085 0.00155
K5 0.00012 0.00038 -0.00025
K6 0.00021 0.00066 -0.00104
K7 0.00006 0.00186 -0.00042
K8 0.00071 0.00034 -0.00268
K9 -0.00135 -0.00145 0.00242
K10 -0.00161 0.00189 -0.00188
K11 -0.00009 -0.00045 -0.00183
K12 0.00024 -0.00126 0.00015
Zn1 -0.00639 -0.00948 -0.00837
Zn2 -0.00083 0.00272 -0.00229
Zn3 -0.00037 -0.00133 0.00024
Sn1 -0.00141 0.00161 -0.00383
Sn2 -0.00390 -0.00775 -0.00928
Sn3 -0.00191 0.00397 0.00066
Sn4 -0.00512 0.00383 0.01218
Sn5 -0.00138 -0.00050 0.00206

K2 moved by 0.01500 0.00000 0.00001; energy -95576.107869
F1 -0.00529 0.00018 0.00003
F2 0.00021 -0.00041 -0.00009
F3 0.00043 0.00055 0.00083
F4 0.00046 -0.00076 0.00057
F5 0.00000 0.00094 0.00065
F6 0.00304 0.00040 -0.00088
F7 -0.00125 0.00041 0.00067
F8 -0.00005 -0.00041 -0.00041
F9 0.00186 -0.00022 -0.00012
F10 0.00341 0.00071 -0.00074
F11 -0.00098 0.00063 -0.00053
F12 -0.00011 0.00051 -0.00047
F13 0.00083 -0.00078 0.00082
F14 0.00069 0.00012 -0.00105
F15 0.00240 0.00060 -0.00039
F16 0.00165 0.00010 -0.00033
F17 0.00420 0.00446 0.00287
F18 -0.00229 -0.00249 0.00034
F19 -0.00068 -0.00046 -0.00169
F20 0.00134 -0.00059 -0.00044
F21 0.00027 0.00003 0.00058
F22 0.00091 0.00020 -0.00018
F23 0.00047 -0.00015 0.00025
F24 -0.00044 -0.00096 -0.00017
F25 -0.00045 0.00083 -0.00037
F26 0.00023 -0.00141 -0.00111
F27 0.00008 -0.00016 -0.00032
F28 0.00830 -0.01471 -0.00555
F29 -0.00091 -0.00043 0.00056
F30 0.00033 -0.00159 0.00111
F31 0.00034 -0.00003 -0.00037
F32 0.00000 -0.00018 0.00033
F33 0.00327 -0.00597 -0.00037
F34 -0.00063 -0.00089 -0.00003
F35 0.00046 0.00113 -0.00105
F36 -0.00002 0.00000 0.00014
Mg1 -0.00036 0.00296 -0.00582
Mg2 0.00003 -0.00026 -0.00023
Mg3 -0.00022 0.00251 -0.00249
Mg4 -0.00215 -0.00561 0.00066
K1 0.00081 -0.00064 -0.00219
K2 -0.05846 0.01098 0.00139
K3 0.00145 -0.00016 0.00076
K4 -0.00026 0.00062 -0.00043
K5 -0.00001 -0.00086 -0.00006
K6 0.00011 0.00048 -0.00006
K7 -0.00063 -0.00068 0.00080
K8 0.00169 -0.00095 -0.00219
K9 -0.00061 -0.00020 0.00023
K10 0.00165 0.00140 -0.00030
K11 0.00136 -0.00189 0.00312
K12 0.00026 -0.00023 0.00052
Zn1 -0.00160 -0.00067 0.00119
Zn2 -0.00044 0.00219 -0.00004
Zn3 -0.00044 -0.00018 0.00057
Sn1 -0.00213 0.00791 0.00398
Sn2 0.04037 0.00106 0.00076
Sn3 -0.00046 0.00121 0.00230
Sn4 -0.00249 0.00093 0.00467
Sn5 0.00044 0.00090 -0.00064

K2 moved by -0.01500 0.00000 -0.00001; energy -95576.107899
F1 0.00514 0.00017 0.00037
F2 -0.00035 -0.00001 -0.00042
F3 0.00042 0.00051 0.00046
F4 0.00041 -0.00019 0.00033
F5 0.00039 -0.00053 -0.00018
F6 -0.00353 -0.00030 0.00105
F7 -0.00036 0.00047 -0.00060
F8 -0.00003 -0.00028 -0.00056
F9 -0.00187 -0.00161 0.00169
F10 -0.00226 0.00057 -0.00025
F11 -0.00087 0.00049 -0.00115
F12 0.00022 0.00082 -0.00019
F13 0.00213 -0.00031 0.00086
F14 0.00034 -0.00010 -0.00034
F15 -0.00227 -0.00052 0.00161
F16 -0.00269 0.00024 -0.00107
F17 -0.00375 -0.00389 -0.00171
F18 0.00169 0.00075 0.00084
F19 0.00035 0.00001 -0.00055
F20 0.00020 0.00024 0.00007
F21 -0.00001 0.00005 0.00060
F22 0.00036 -0.00044 -0.00027
F23 0.00040 -0.00026 0.00019
F24 0.00134 0.00014 -0.00029
F25 -0.00006 -0.00085 0.00051
F26 0.00027 -0.00109 -0.00063
F27 0.00057 -0.00057 0.00020
F28 -0.00808 0.01271 0.00489
F29 0.00061 -0.00074 -0.00034
F30 0.00019 -0.00044 0.00113
F31 0.00036 -0.00027 -0.00006
F32 -0.00036 -0.00004 0.00092
F33 -0.00373 0.00625 0.00074
F34 0.00012 0.00045 -0.00051
F35 0.00056 0.00128 -0.00068
F36 -0.00047 -0.00050 0.00014
Mg1 0.00036 -0.00458 0.00457
Mg2 -0.00032 -0.00020 0.00026
Mg3 -0.00134 0.00054 -0.00217
Mg4 0.00248 0.00466 0.00097
K1 -0.00107 0.00071 0.00115
K2 0.05596 -0.01094 -0.00178
K3 0.00163 -0.00024 0.00100
K4 0.00036 -0.00062 0.00108
K5 0.00035 0.00167 -0.00027
K6 0.00021 0.00031 -0.00014
K7 -0.00066 -0.00054 0.00088
K8 -0.00062 0.00150 0.00215
K9 -0.00048 -0.00018 0.00040
K10 -0.00131 -0.00197 -0.00057
K11 -0.00138 0.00115 -0.00216
K12 0.00021 -0.00033 0.00058
Zn1 -0.00195 -0.00068 0.00144
Zn2 -0.00081 0.00205 -0.00055
Zn3 -0.00028 -0.00023 0.00043
Sn1 -0.00119 -0.00264 -0.00489
Sn2 -0.03746 -0.00167 -0.00222
Sn3 -0.00022 0.00123 0.00132
Sn4 0.00373 -0.00256 -0.00701
Sn5 -0.00155 0.00137 -0.00169

K2 moved by 0.00445 0.01433 0.00000; energy -95576.107997
F1 -0.00412 0.00434 -0.00083
F2 0.00016 -0.00056 0.00141
F3 0.00047 0.00029 0.00051
F4 0.00045 -0.00249 0.00104
F5 0.00087 -0.00128 -0.00045
F6 0.00049 0.00441 -0.00018
F7 -0.00108 0.00105 0.00070
F8 -0.00012 -0.00084 -0.00014
F9 -0.00025 0.00192 -0.00274
F10 0.00145 0.00472 -0.00012
F11 -0.00081 0.00114 -0.00133
F12 -0.00011 0.00064 -0.00110
F13 -0.00007 -0.00187 0.00078
F14 0.00074 0.00016 -0.00236
F15 0.00126 0.00304 0.00023
F16 -0.00184 -0.00015 -0.00620
F17 0.00182 0.00621 0.00262
F18 -0.00197 0.00077 0.00061
F19 -0.00227 -0.00126 -0.00396
F20 0.00102 -0.00018 -0.00118
F21 -0.00030 -0.00306 0.00039
F22 0.00091 -0.00150 -0.00054
F23 0.00036 -0.00059 0.00062
F24 0.00074 0.00047 0.00040
F25 0.00093 -0.00206 0.00090
F26 0.00020 -0.00235 -0.00135
F27 0.00066 -0.00114 0.00078
F28 -0.00420 0.00673 0.00129
F29 -0.00102 -0.00133 0.00078
F30 0.00051 -0.00404 0.00089
F31 0.00041 -0.00075 0.00023
F32 -0.00040 -0.00002 0.00139
F33 0.00079 0.00651 -0.00011
F34 -0.00130 -0.00169 0.00069
F35 0.00049 0.00106 -0.00059
F36 -0.00023 -0.00119 0.00044
Mg1 0.00431 -0.00038 -0.00994
Mg2 -0.00038 0.00158 0.00009
Mg3 0.00160 0.00711 -0.00304
Mg4 -0.00566 0.01121 0.00292
K1 -0.00065 -0.00092 0.00071
K2 -0.00736 -0.04145 -0.00214
K3 0.00155 -0.00062 0.00099
K4 0.00053 0.00113 -0.00252
K5 -0.00108 0.00348 -0.00031
K6 0.00027 0.00251 -0.00073
K7 -0.00069 -0.00047 0.00099
K8 0.00004 -0.00065 0.00147
K9 -0.00048 0.00115 0.00070
K10 0.00234 0.00277 -0.00002
K11 -0.00162 -0.00110 -0.00162
K12 0.00030 0.00022 0.00002
Zn1 -0.00195 -0.00125 0.00160
Zn2 -0.00106 0.00521 -0.00070
Zn3 -0.00062 0.00076 -0.00072
Sn1 0.00451 0.00974 0.01157
Sn2 0.01024 -0.01386 -0.00186
Sn3 -0.00030 0.00157 0.00354
Sn4 0.00207 -0.00420 0.00803
Sn5 -0.00059 0.00132 -0.00293

K2 moved by -0.00445 -0.01433 0.00000; energy -95576.108009
F1 0.00391 -0.00395 0.00121
F2 -0.00030 0.00015 -0.00190
F3 0.00038 0.00078 0.00077
F4 0.00041 0.00155 -0.00016
F5 -0.00047 0.00169 0.00091
F6 -0.00092 -0.00366 0.00006
F7 -0.00053 -0.00017 -0.00065
F8 0.00004 0.00015 -0.00083
F9 0.00006 -0.00442 0.00443
F10 -0.00030 -0.00343 -0.00085
F11 -0.00104 -0.00002 -0.00035
F12 0.00021 0.00070 0.00043
F13 0.00306 0.00075 0.00090
F14 0.00029 -0.00014 0.00099
F15 -0.00113 -0.00294 0.00098
F16 0.00079 0.00056 0.00477
F17 -0.00169 -0.00579 -0.00160
F18 0.00143 -0.00258 0.00053
F19 0.00197 0.00081 0.00175
F20 0.00051 -0.00016 0.00081
F21 0.00057 0.00313 0.00078
F22 0.00036 0.00125 0.00009
F23 0.00052 0.00017 -0.00018
F24 0.00016 -0.00130 -0.00084
F25 -0.00143 0.00205 -0.00076
F26 0.00030 -0.00015 -0.00037
F27 -0.00001 0.00039 -0.00088
F28 0.00371 -0.00799 -0.00179
F29 0.00074 0.00015 -0.00058
F30 0.00001 0.00202 0.00136
F31 0.00030 0.00047 -0.00065
F32 0.00003 -0.00020 -0.00012
F33 -0.00087 -0.00656 0.00042
F34 0.00077 0.00126 -0.00123
F35 0.00053 0.00136 -0.00114
F36 -0.00028 0.00067 -0.00017
Mg1 -0.00420 -0.00130 0.00862
Mg2 0.00009 -0.00204 -0.00005
Mg3 -0.00319 -0.00409 -0.00160
Mg4 0.00581 -0.01201 -0.00125
K1 0.00039 0.00097 -0.00177
K2 0.00564 0.04107 0.00221
K3 0.00153 0.00022 0.00077
K4 -0.00044 -0.00112 0.00321
K5 0.00144 -0.00267 -0.00002
K6 0.00004 -0.00171 0.00052
K7 -0.00061 -0.00076 0.00069
K8 0.00103 0.00122 -0.00147
K9 -0.00061 -0.00152 -0.00006
K10 -0.00194 -0.00334 -0.00085
K11 0.00157 0.00031 0.00261
K12 0.00018 -0.00078 0.00107
Zn1 -0.00160 -0.00010 0.00104
Zn2 -0.00018 -0.00098 0.00010
Zn3 -0.00010 -0.00117 0.00172
Sn1 -0.00803 -0.00453 -0.01272
Sn2 -0.00724 0.01342 0.00035
Sn3 -0.00039 0.00086 0.00006
Sn4 -0.00074 0.00247 -0.01035
Sn5 -0.00052 0.00097 0.00058

K2 moved by 0.00257 0.00397 0.01424; energy -95576.107892
F1 0.00247 0.00042 0.00387
F2 -0.00034 0.00129 -0.00196
F3 0.00033 0.00035 -0.00049
F4 0.00049 -0.00098 0.00128
F5 0.00058 -0.00066 0.00077
F6 -0.00041 0.00175 0.00431
F7 0.00027 0.00053 -0.00179
F8 0.00010 -0.00037 -0.00144
F9 0.00041 0.00042 0.00374
F10 0.00020 0.00051 0.00573
F11 -0.00066 0.00033 -0.00249
F12 -0.00082 -0.00120 -0.00059
F13 -0.00015 -0.00156 0.00265
F14 -0.00012 -0.00080 -0.00326
F15 -0.00492 -0.00165 0.01737
F16 -0.00119 -0.00308 -0.00196
F17 0.00193 0.00453 0.00520
F18 -0.00312 -0.00225 0.00341
F19 -0.00156 -0.00164 -0.00540
F20 0.00198 -0.00159 -0.00273
F21 -0.00001 -0.00078 0.00188
F22 0.00088 -0.00110 -0.00048
F23 0.00071 0.00056 -0.00054
F24 0.00085 0.00004 -0.00086
F25 -0.00017 -0.00012 0.00120
F26 -0.00037 -0.00133 -0.00288
F27 -0.00013 0.00037 -0.00131
F28 -0.00098 0.00270 0.00290
F29 -0.00110 0.00028 0.00150
F30 0.00034 -0.00271 0.00233
F31 0.00048 0.00007 -0.00103
F32 0.00031 -0.00022 -0.00047
F33 0.00017 0.00150 0.00361
F34 -0.00001 0.00046 -0.00020
F35 0.00033 0.00112 -0.00212
F36 0.00011 0.00044 -0.00009
Mg1 -0.00512 -0.00797 0.00290
Mg2 -0.00009 0.00067 0.00046
Mg3 -0.00022 0.00267 -0.00494
Mg4 -0.00162 0.00363 -0.00468
K1 -0.00192 0.00134 0.00145
K2 -0.00639 -0.01331 -0.05421
K3 0.00162 0.00013 0.00354
K4 -0.00056 -0.00244 0.00143
K5 -0.00009 0.00105 -0.00156
K6 0.00025 0.00044 -0.00001
K7 -0.00070 -0.00051 0.00224
K8 -0.00159 0.00222 0.00229
K9 -0.00056 0.00072 0.00079
K10 0.00085 0.00097 -0.00242
K11 0.00260 -0.00344 0.00215
K12 0.00017 -0.00060 0.00155
Zn1 -0.00253 0.00028 0.00451
Zn2 -0.00086 0.00267 -0.00008
Zn3 -0.00013 -0.00101 0.00280
Sn1 0.00453 0.01430 0.00454
Sn2 0.00713 -0.00516 -0.01313
Sn3 -0.00017 0.00161 0.00688
Sn4 0.00869 0.00697 0.01378
Sn5 -0.00014 -0.00084 -0.00034

K2 moved by -0.00257 -0.00397 -0.01424; energy -95576.107906
F1 -0.00269 -0.00006 -0.00350
F2 0.00019 -0.00172 0.00146
F3 0.00052 0.00071 0.00178
F4 0.00037 0.00003 -0.00038
F5 -0.00018 0.00107 -0.00028
F6 -0.00007 -0.00165 -0.00416
F7 -0.00189 0.00034 0.00184
F8 -0.00017 -0.00032 0.00048
F9 -0.00041 -0.00224 -0.00219
F10 0.00107 0.00086 -0.00764
F11 -0.00119 0.00079 0.00080
F12 0.00092 0.00252 -0.00005
F13 0.00314 0.00046 -0.00100
F14 0.00115 0.00083 0.00187
F15 0.00479 0.00167 -0.01452
F16 0.00015 0.00341 0.00061
F17 -0.00170 -0.00401 -0.00412
F18 0.00257 0.00047 -0.00231
F19 0.00125 0.00119 0.00316
F20 -0.00044 0.00124 0.00236
F21 0.00027 0.00086 -0.00069
F22 0.00039 0.00086 0.00002
F23 0.00017 -0.00097 0.00097
F24 0.00006 -0.00086 0.00041
F25 -0.00033 0.00012 -0.00108
F26 0.00087 -0.00116 0.00114
F27 0.00079 -0.00112 0.00121
F28 0.00032 -0.00388 -0.00334
F29 0.00080 -0.00146 -0.00127
F30 0.00018 0.00070 -0.00010
F31 0.00023 -0.00036 0.00060
F32 -0.00068 0.00001 0.00175
F33 -0.00015 -0.00163 -0.00330
F34 -0.00050 -0.00089 -0.00035
F35 0.00069 0.00129 0.00039
F36 -0.00061 -0.00095 0.00037
Mg1 0.00525 0.00641 -0.00409
Mg2 -0.00020 -0.00112 -0.00044
Mg3 -0.00134 0.00040 0.00029
Mg4 0.00188 -0.00462 0.00625
K1 0.00163 -0.00126 -0.00250
K2 0.00435 0.01288 0.05301
K3 0.00146 -0.00052 -0.00179
K4 0.00065 0.00242 -0.00078
K5 0.00043 -0.00022 0.00123
K6 0.00007 0.00035 -0.00018
K7 -0.00059 -0.00072 -0.00056
K8 0.00270 -0.00168 -0.00230
K9 -0.00053 -0.00108 -0.00016
K10 -0.00050 -0.00157 0.00152
K11 -0.00268 0.00272 -0.00115
K12 0.00030 0.00004 -0.00045
Zn1 -0.00103 -0.00162 -0.00187
Zn2 -0.00039 0.00155 -0.00050
Zn3 -0.00059 0.00061 -0.00180
Sn1 -0.00805 -0.00921 -0.00547
Sn2 -0.00403 0.00470 0.01161
Sn3 -0.00051 0.00081 -0.00325
Sn4 -0.00720 -0.00847 -0.01588
Sn5 -0.00096 0.00311 -0.00203

K3 moved by 0.01500 0.00000 0.00001; energy -95576.108044
F1 -0.00041 0.00028 -0.00079
F2 0.00310 -0.00053 0.00033
F3 -0.00096 0.00000 0.00137
F4 0.00070 -0.00059 0.00052
F5 -0.00014 0.00020 0.00097
F6 -0.00002 0.00002 0.00000
F7 -0.00156 -0.00005 0.00006
F8 0.00312 -0.00070 -0.00104
F9 0.00002 -0.00092 0.00102
F10 0.00393 0.00076 -0.00072
F11 0.00050 -0.00128 -0.00072
F12 0.00265 0.00116 0.00010
F13 0.00120 -0.00059 0.00086
F14 0.00239 0.00173 -0.00147
F15 -0.00049 -0.00013 0.00052
F16 -0.00065 0.00021 -0.00130
F17 0.00038 0.00005 -0.00063
F18 -0.00084 -0.00104 0.00087
F19 -0.00092 -0.00003 -0.00092
F20 -0.00047 -0.00192 -0.00152
F21 0.00009 0.00004 0.00047
F22 0.00090 0.00036 -0.00032
F23 0.00050 -0.00037 0.00028
F24 0.00060 0.00000 -0.00003
F25 -0.00032 0.00011 0.00018
F26 0.00037 -0.00162 -0.00066
F27 -0.00010 0.00031 -0.00061
F28 -0.00036 -0.00068 -0.00076
F29 -0.00011 -0.00052 -0.00004
F30 0.00032 -0.00122 0.00113
F31 -0.00020 0.00068 0.00038
F32 -0.00005 -0.00042 0.00067
F33 -0.00009 -0.00002 0.00035
F34 -0.00050 -0.00104 -0.00066
F35 0.00287 -0.00092 -0.00118
F36 -0.00052 -0.00120 0.00058
Mg1 -0.00224 0.00194 0.00399
Mg2 -0.00192 0.00230 -0.00412
Mg3 -0.00085 0.00158 -0.00226
Mg4 0.00047 -0.00058 0.00079
K1 0.00123 -0.00106 -0.00249
K2 -0.00094 -0.00008 -0.00004
K3 -0.03751 0.00212 -0.00170
K4 -0.00003 0.00003 0.00037
K5 0.00017 0.00041 -0.00014
K6 0.00010 0.00034 -0.00015
K7 -0.00089 -0.00205 0.00091
K8 0.00125 -0.00214 0.00363
K9 0.00088 -0.00121 0.00225
K10 0.00007 -0.00029 -0.00041
K11 0.00159 -0.00126 -0.00137
K12 0.00151 0.00233 0.00055
Zn1 0.02444 0.00115 -0.00047
Zn2 -0.00040 0.00218 -0.00048
Zn3 -0.00218 -0.00609 0.00060
Sn1 -0.00129 0.00350 -0.00164
Sn2 0.00190 -0.00028 -0.00021
Sn3 0.00105 0.00367 0.00166
Sn4 -0.00102 0.00229 0.00411
Sn5 -0.00031 0.00113 -0.00107

K3 moved by -0.01500 0.00000 -0.00001; energy -95576.108000
F1 0.00018 0.00007 0.00119
F2 -0.00326 0.00013 -0.00082
F3 0.00204 0.00111 -0.00017
F4 0.00016 -0.00035 0.00037
F5 0.00054 0.00021 -0.00049
F6 -0.00047 0.00009 0.00018
F7 0.00025 0.00099 0.00012
F8 -0.00319 0.00001 0.00008
F9 -0.00001 -0.00087 0.00057
F10 -0.00277 0.00054 -0.00027
F11 -0.00188 0.00214 -0.00097
F12 -0.00254 0.00015 -0.00077
F13 0.00177 -0.00052 0.00081
F14 -0.00135 -0.00174 0.00007
F15 0.00056 0.00019 0.00078
F16 -0.00040 0.00012 -0.00011
F17 -0.00051 0.00028 0.00148
F18 0.00030 -0.00072 0.00027
F19 0.00060 -0.00040 -0.00132
F20 0.00174 0.00156 0.00108
F21 0.00017 0.00003 0.00071
F22 0.00037 -0.00061 -0.00014
F23 0.00037 -0.00004 0.00015
F24 0.00031 -0.00082 -0.00042
F25 -0.00018 -0.00012 -0.00004
F26 0.00013 -0.00088 -0.00108
F27 0.00074 -0.00106 0.00050
F28 -0.00026 -0.00055 0.00028
F29 -0.00019 -0.00066 0.00026
F30 0.00020 -0.00081 0.00111
F31 0.00091 -0.00098 -0.00081
F32 -0.00032 0.00020 0.00059
F33 0.00010 -0.00009 -0.00004
F34 -0.00002 0.00060 0.00011
F35 -0.00240 0.00364 -0.00053
F36 0.00002 0.00068 -0.00029
Mg1 0.00225 -0.00357 -0.00524
Mg2 0.00156 -0.00275 0.00415
Mg3 -0.00071 0.00147 -0.00239
Mg4 -0.00020 -0.00035 0.00085
K1 -0.00151 0.00112 0.00141
K2 -0.00076 -0.00016 -0.00021
K3 0.04020 -0.00268 0.00355
K4 0.00012 -0.00004 0.00029
K5 0.00017 0.00041 -0.00019
K6 0.00022 0.00045 -0.00005
K7 -0.00042 0.00082 0.00078
K8 -0.00020 0.00268 -0.00362
K9 -0.00196 0.00085 -0.00164
K10 0.00028 -0.00030 -0.00047
K11 -0.00162 0.00052 0.00238
K12 -0.00105 -0.00286 0.00055
Zn1 -0.02785 -0.00248 0.00307
Zn2 -0.00085 0.00206 -0.00011
Zn3 0.00154 0.00569 0.00040
Sn1 -0.00210 0.00179 0.00072
Sn2 0.00119 -0.00019 -0.00130
Sn3 -0.00169 -0.00123 0.00197
Sn4 0.00243 -0.00392 -0.00646
Sn5 -0.00079 0.00116 -0.00128

K3 moved by 0.00445 0.01433 0.00000; energy -95576.107993
F1 -0.00052 0.00114 -0.00121
F2 0.00122 0.00008 -0.00124
F3 -0.00143 0.00381 0.00119
F4 0.00060 -0.00072 0.00186
F5 -0.00003 0.00076 0.00098
F6 -0.00008 0.00020 -0.00139
F7 -0.00184 0.00420 0.00002
F8 0.00111 0.00121 -0.00021
F9 0.00002 -0.00134 0.00232
F10 0.00180 0.00503 -0.00120
F11 0.00008 0.00536 -0.00064
F12 0.00149 0.00478 0.00049
F13 0.00069 -0.00130 0.00163
F14 -0.00101 0.00824 -0.00421
F15 -0.00158 -0.00124 -0.00043
F16 -0.00139 0.00168 -0.00226
F17 0.00101 -0.00011 -0.00209
F18 -0.00073 0.00020 0.00084
F19 -0.00030 -0.00068 -0.00016
F20 0.00008 0.00234 -0.00056
F21 0.00009 -0.00013 0.00070
F22 0.00072 -0.00146 0.00022
F23 -0.00105 -0.00575 0.00043
F24 0.00008 -0.00167 -0.00085
F25 -0.00020 -0.00039 -0.00024
F26 0.00066 -0.00393 0.00040
F27 0.00174 -0.00260 0.00163
F28 -0.00021 -0.00046 0.00007
F29 0.00032 -0.00140 0.00037
F30 0.00033 -0.00211 0.00144
F31 0.00129 -0.00205 -0.00117
F32 0.00077 -0.00248 -0.00026
F33 0.00010 0.00047 -0.00037
F34 -0.00117 -0.00157 -0.00142
F35 0.00090 0.00537 -0.00075
F36 -0.00152 -0.00238 0.00144
Mg1 0.00226 -0.00121 0.00861
Mg2 0.00199 -0.00042 -0.00787
Mg3 -0.00087 0.00259 -0.00343
Mg4 0.00034 -0.00100 0.00164
K1 -0.00044 -0.00095 0.00054
K2 -0.00084 -0.00054 0.00034
K3 -0.00759 -0.04256 0.00119
K4 0.00010 0.00185 -0.00031
K5 0.00017 0.00095 -0.00064
K6 0.00019 0.00219 0.00044
K7 -0.00178 0.00249 0.00075
K8 -0.00133 -0.00047 -0.00245
K9 -0.00135 -0.00116 -0.00133
K10 0.00012 -0.00060 -0.00009
K11 -0.00068 -0.00123 0.00227
K12 0.00311 0.00434 0.00049
Zn1 0.00484 -0.01099 -0.00005
Zn2 -0.00091 0.00493 0.00006
Zn3 -0.00721 0.01130 0.00019
Sn1 -0.00021 0.00367 -0.00510
Sn2 0.00144 -0.00093 -0.00005
Sn3 0.00520 0.01167 0.00307
Sn4 0.00216 0.00011 0.00746
Sn5 -0.00075 0.00488 -0.00155

K3 moved by -0.00445 -0.01433 0.00000; energy -95576.107983
F1 0.00029 -0.00079 0.00163
F2 -0.00136 -0.00017 0.00091
F3 0.00237 -0.00268 0.00003
F4 0.00027 -0.00022 -0.00097
F5 0.00043 -0.00035 -0.00051
F6 -0.00041 -0.00008 0.00155
F7 0.00033 -0.00326 0.00011
F8 -0.00119 -0.00152 -0.00098
F9 -0.00001 -0.00044 -0.00075
F10 -0.00064 -0.00373 0.00021
F11 -0.00189 -0.00429 -0.00105
F12 -0.00140 -0.00348 -0.00117
F13 0.00229 0.00020 0.00004
F14 0.00184 -0.00937 0.00313
F15 0.00167 0.00130 0.00173
F16 0.00035 -0.00137 0.00084
F17 -0.00114 0.00045 0.00296
F18 0.00020 -0.00198 0.00032
F19 0.00000 0.00023 -0.00209
F20 0.00139 -0.00274 0.00013
F21 0.00018 0.00021 0.00047
F22 0.00055 0.00122 -0.00068
F23 0.00193 0.00533 0.00000
F24 0.00082 0.00084 0.00040
F25 -0.00030 0.00039 0.00037
F26 -0.00017 0.00143 -0.00214
F27 -0.00108 0.00186 -0.00173
F28 -0.00041 -0.00078 -0.00054
F29 -0.00061 0.00022 -0.00016
F30 0.00019 0.00009 0.00079
F31 -0.00058 0.00177 0.00073
F32 -0.00114 0.00226 0.00154
F33 -0.00010 -0.00059 0.00067
F34 0.00064 0.00114 0.00087
F35 0.00009 -0.00291 -0.00099
F36 0.00101 0.00187 -0.00116
Mg1 -0.00216 -0.00048 -0.00980
Mg2 -0.00228 -0.00009 0.00786
Mg3 -0.00070 0.00045 -0.00121
Mg4 -0.00007 0.00007 0.00001
K1 0.00017 0.00104 -0.00158
K2 -0.00086 0.00030 -0.00059
K3 0.01085 0.04256 0.00040
K4 0.00000 -0.00185 0.00096
K5 0.00018 -0.00013 0.00032
K6 0.00013 -0.00139 -0.00063
K7 0.00050 -0.00373 0.00094
K8 0.00241 0.00107 0.00242
K9 0.00026 0.00076 0.00198
K10 0.00023 0.00001 -0.00079
K11 0.00064 0.00046 -0.00130
K12 -0.00258 -0.00486 0.00061
Zn1 -0.00842 0.00963 0.00269
Zn2 -0.00034 -0.00071 -0.00064
Zn3 0.00637 -0.01163 0.00081
Sn1 -0.00323 0.00163 0.00423
Sn2 0.00165 0.00047 -0.00148
Sn3 -0.00596 -0.00933 0.00055
Sn4 -0.00084 -0.00169 -0.00988
Sn5 -0.00035 -0.00261 -0.00081

K3 moved by 0.00257 0.00397 0.01424; energy -95576.108066
F1 -0.00164 0.00073 -0.00277
F2 0.00166 -0.00227 0.00359
F3 0.00220 0.00155 0.00416
F4 0.00031 0.00062 -0.00096
F5 0.00078 0.00050 -0.00132
F6 0.00003 -0.00131 -0.00255
F7 -0.00352 0.00181 0.00428
F8 -0.00053 0.00135 0.00376
F9 0.00001 -0.00066 -0.00062
F10 0.00122 0.00232 0.00156
F11 -0.00084 0.00167 0.00320
F12 -0.00059 -0.00138 -0.00234
F13 0.00216 -0.00009 -0.00015
F14 0.00113 0.00138 0.00163
F15 -0.00256 -0.00214 -0.00125
F16 -0.00159 0.00056 -0.00310
F17 0.00170 -0.00129 -0.00348
F18 0.00019 -0.00009 -0.00148
F19 -0.00028 0.00065 0.00131
F20 -0.00008 -0.00069 0.00160
F21 0.00011 0.00015 -0.00065
F22 0.00073 0.00035 -0.00018
F23 -0.00012 -0.00198 0.00140
F24 0.00041 -0.00119 -0.00024
F25 -0.00031 -0.00030 -0.00108
F26 0.00094 -0.00212 0.00075
F27 0.00037 -0.00039 0.00093
F28 -0.00097 -0.00059 -0.00166
F29 0.00019 -0.00052 -0.00066
F30 0.00035 -0.00058 0.00008
F31 0.00073 -0.00097 0.00037
F32 -0.00017 -0.00070 0.00106
F33 0.00010 -0.00042 -0.00139
F34 -0.00115 -0.00189 -0.00106
F35 0.00056 0.00230 0.00292
F36 -0.00006 0.00045 0.00022
Mg1 0.00554 0.00687 0.01015
Mg2 -0.00359 -0.00585 0.00402
Mg3 -0.00078 0.00079 -0.00020
Mg4 0.00005 -0.00003 0.00431
K1 -0.00157 0.00157 0.00105
K2 -0.00098 -0.00009 0.00267
K3 -0.00702 -0.01080 -0.03161
K4 0.00010 -0.00002 0.00042
K5 0.00018 0.00006 0.00087
K6 0.00012 0.00135 0.00025
K7 -0.00081 -0.00009 -0.00052
K8 0.00351 -0.00385 0.00198
K9 0.00121 -0.00240 0.00181
K10 0.00019 -0.00012 0.00182
K11 -0.00216 0.00132 0.00251
K12 0.00112 0.00120 -0.00179
Zn1 0.00280 -0.00420 -0.00890
Zn2 -0.00059 0.00310 -0.00008
Zn3 -0.00212 0.00221 -0.00648
Sn1 -0.00329 -0.00044 0.00081
Sn2 0.00132 0.00037 0.00385
Sn3 0.00014 0.00328 -0.00206
Sn4 0.00593 0.00913 0.00990
Sn5 -0.00077 0.00180 -0.00122

K3 moved by -0.00257 -0.00397 -0.01424; energy -95576.108038
F1 0.00138 -0.00037 0.00317
F2 -0.00178 0.00204 -0.00391
F3 -0.00133 -0.00048 -0.00292
F4 0.00055 -0.00157 0.00185
F5 -0.00038 -0.00010 0.00179
F6 -0.00052 0.00140 0.00270
F7 0.00205 -0.00085 -0.00405
F8 0.00046 -0.00200 -0.00476
F9 0.00000 -0.00113 0.00220
F10 -0.00005 -0.00096 -0.00190
F11 -0.00101 -0.00053 -0.00487
F12 0.00070 0.00273 0.00137
F13 0.00082 -0.00101 0.00182
F14 -0.00012 -0.00133 -0.00303
F15 0.00266 0.00222 0.00255
F16 0.00055 -0.00024 0.00168
F17 -0.00183 0.00163 0.00433
F18 -0.00072 -0.00166 0.00264
F19 -0.00003 -0.00110 -0.00353
F20 0.00150 0.00029 -0.00209
F21 0.00016 -0.00008 0.00183
F22 0.00054 -0.00060 -0.00026
F23 0.00100 0.00156 -0.00095
F24 0.00049 0.00037 -0.00022
F25 -0.00019 0.00029 0.00122
F26 -0.00044 -0.00038 -0.00247
F27 0.00027 -0.00034 -0.00106
F28 0.00035 -0.00064 0.00118
F29 -0.00049 -0.00066 0.00087
F30 0.00017 -0.00145 0.00216
F31 -0.00002 0.00068 -0.00079
F32 -0.00019 0.00047 0.00019
F33 -0.00009 0.00030 0.00169
F34 0.00062 0.00144 0.00052
F35 0.00048 0.00011 -0.00465
F36 -0.00044 -0.00096 0.00005
Mg1 -0.00534 -0.00835 -0.01122
Mg2 0.00334 0.00545 -0.00397
Mg3 -0.00079 0.00226 -0.00445
Mg4 0.00021 -0.00089 -0.00266
K1 0.00132 -0.00151 -0.00209
K2 -0.00073 -0.00016 -0.00289
K3 0.00998 0.01005 0.03275
K4 0.00000 0.00001 0.00025
K5 0.00017 0.00075 -0.00120
K6 0.00020 -0.00055 -0.00046
K7 -0.00050 -0.00112 0.00220
K8 -0.00240 0.00436 -0.00201
K9 -0.00232 0.00205 -0.00117
K10 0.00016 -0.00046 -0.00270
K11 0.00208 -0.00206 -0.00153
K12 -0.00065 -0.00177 0.00287
Zn1 -0.00639 0.00283 0.01152
Zn2 -0.00065 0.00114 -0.00053
Zn3 0.00140 -0.00268 0.00743
Sn1 -0.00014 0.00571 -0.00176
Sn2 0.00178 -0.00085 -0.00536
Sn3 -0.00079 -0.00080 0.00570
Sn4 -0.00472 -0.01095 -0.01240
Sn5 -0.00033 0.00047 -0.00111

K4 moved by 0.01500 0.00000 0.00001; energy -95576.107926
F1 -0.00045 0.00045 -0.00014
F2 0.00020 -0.00033 -0.00012
F3 0.00017 0.00124 0.00019
F4 0.00336 -0.00018 0.00110
F5 -0.00015 0.00087 0.00057
F6 -0.00024 -0.00004 0.00012
F7 -0.00087 0.00053 -0.00005
F8 0.00287 -0.00035 -0.00117
F9 0.00245 -0.00064 0.00107
F10 0.00057 0.00058 -0.00044
F11 -0.00075 0.00079 -0.00074
F12 0.00010 0.00051 -0.00031
F13 0.00176 -0.00043 0.00020
F14 0.00004 -0.00014 -0.00082
F15 0.00144 0.00150 -0.00037
F16 -0.00047 -0.00018 -0.00061
F17 -0.00076 0.00042 0.00094
F18 -0.00002 -0.00105 0.00021
F19 0.00008 -0.00039 -0.00199
F20 0.00087 -0.00046 -0.00020
F21 0.00001 -0.00057 0.00025
F22 0.00057 -0.00007 0.00006
F23 0.00290 0.00011 0.00052
F24 0.00549 -0.01086 -0.00585
F25 -0.00030 0.00008 0.00020
F26 0.00018 -0.00112 -0.00125
F27 -0.00278 -0.00064 0.00026
F28 -0.00139 -0.00116 -0.00010
F29 0.00108 0.00368 0.00382
F30 0.00044 -0.00100 0.00116
F31 -0.00006 -0.00007 0.00044
F32 -0.00284 -0.00150 0.00060
F33 0.00024 0.00024 0.00017
F34 -0.00029 -0.00018 -0.00036
F35 0.00024 0.00062 -0.00066
F36 0.00125 -0.00591 0.00070
Mg1 0.00004 -0.00081 -0.00057
Mg2 -0.00148 -0.00565 0.00020
Mg3 -0.00301 0.00425 0.00191
Mg4 0.00035 -0.00040 0.00066
K1 -0.00034 -0.00118 -0.00039
K2 -0.00117 0.00048 -0.00086
K3 0.00146 -0.00012 0.00092
K4 -0.05151 0.00709 -0.00050
K5 0.00149 -0.00022 -0.00163
K6 0.00007 0.00037 -0.00014
K7 0.00023 -0.00141 -0.00085
K8 0.00057 0.00027 -0.00004
K9 0.00068 0.00197 0.00035
K10 0.00010 -0.00039 -0.00053
K11 -0.00002 -0.00035 0.00044
K12 0.00131 -0.00118 0.00245
Zn1 -0.00147 -0.00067 0.00153
Zn2 -0.00032 0.00197 -0.00044
Zn3 -0.00178 0.00227 -0.00340
Sn1 -0.00208 0.00272 -0.00028
Sn2 0.00303 -0.00075 -0.00005
Sn3 -0.00126 0.00346 0.00544
Sn4 0.00182 0.00123 -0.00109
Sn5 0.03832 0.00274 -0.00089

K4 moved by -0.01500 0.00000 -0.00001; energy -95576.107920
F1 0.00021 -0.00011 0.00055
F2 -0.00035 -0.00010 -0.00036
F3 0.00068 -0.00017 0.00110
F4 -0.00249 -0.00078 -0.00022
F5 0.00056 -0.00045 -0.00009
F6 -0.00025 0.00014 0.00005
F7 -0.00074 0.00034 0.00011
F8 -0.00296 -0.00035 0.00021
F9 -0.00245 -0.00114 0.00048
F10 0.00059 0.00071 -0.00056
F11 -0.00111 0.00033 -0.00094
F12 0.00000 0.00081 -0.00034
F13 0.00120 -0.00067 0.00147
F14 0.00101 0.00017 -0.00056
F15 -0.00134 -0.00141 0.00168
F16 -0.00057 0.00051 -0.00081
F17 0.00064 -0.00009 -0.00009
F18 -0.00052 -0.00071 0.00096
F19 -0.00040 -0.00006 -0.00025
F20 0.00067 0.00012 -0.00017
F21 0.00025 0.00065 0.00093
F22 0.00070 -0.00018 -0.00051
F23 -0.00204 -0.00052 -0.00007
F24 -0.00526 0.01065 0.00563
F25 -0.00020 -0.00009 -0.00007
F26 0.00033 -0.00139 -0.00049
F27 0.00326 -0.00013 -0.00033
F28 0.00077 -0.00008 -0.00037
F29 -0.00187 -0.00508 -0.00389
F30 0.00008 -0.00102 0.00107
F31 0.00076 -0.00022 -0.00088
F32 0.00251 0.00125 0.00062
F33 -0.00025 -0.00036 0.00013
F34 -0.00023 -0.00025 -0.00019
F35 0.00078 0.00180 -0.00107
F36 -0.00133 0.00509 -0.00040
Mg1 0.00005 -0.00081 -0.00067
Mg2 0.00112 0.00520 -0.00017
Mg3 0.00151 -0.00120 -0.00654
Mg4 -0.00008 -0.00052 0.00098
K1 0.00008 0.00125 -0.00066
K2 -0.00055 -0.00073 0.00063
K3 0.00161 -0.00027 0.00083
K4 0.05245 -0.00721 0.00116
K5 -0.00116 0.00103 0.00128
K6 0.00025 0.00043 -0.00007
K7 -0.00152 0.00019 0.00254
K8 0.00051 0.00029 0.00003
K9 -0.00176 -0.00237 0.00028
K10 0.00025 -0.00019 -0.00034
K11 -0.00003 -0.00041 0.00055
K12 -0.00086 0.00061 -0.00133
Zn1 -0.00209 -0.00068 0.00111
Zn2 -0.00093 0.00226 -0.00014
Zn3 0.00113 -0.00267 0.00441
Sn1 -0.00132 0.00257 -0.00061
Sn2 0.00007 0.00030 -0.00149
Sn3 0.00051 -0.00102 -0.00181
Sn4 -0.00052 -0.00286 -0.00126
Sn5 -0.03938 -0.00036 -0.00147

K4 moved by 0.00445 0.01433 0.00000; energy -95576.108005
F1 0.00022 -0.00061 0.00108
F2 0.00022 -0.00045 0.00118
F3 0.00136 -0.00128 0.00148
F4 0.00109 -0.00139 -0.00205
F5 0.00095 -0.00161 -0.00031
F6 -0.00031 -0.00065 0.00041
F7 -0.00084 -0.00009 0.00050
F8 -0.00053 -0.00029 0.00269
F9 0.00098 0.00288 -0.00047
F10 0.00056 0.00023 0.00013
F11 -0.00087 -0.00060 -0.00117
F12 -0.00105 -0.00429 0.00011
F13 0.00179 0.00034 -0.00031
F14 -0.00104 -0.00119 -0.00187
F15 -0.00168 0.00762 -0.00356
F16 -0.00025 -0.00254 0.00025
F17 -0.00082 -0.00017 0.00110
F18 -0.00072 -0.00062 0.00146
F19 0.00019 -0.00075 -0.00374
F20 0.00149 -0.00231 -0.00103
F21 -0.00065 -0.00105 -0.00045
F22 0.00067 0.00037 -0.00071
F23 0.00175 0.00408 0.00096
F24 -0.00161 0.00628 0.00149
F25 -0.00025 -0.00032 -0.00018
F26 -0.00062 0.00033 -0.00250
F27 -0.00251 0.00347 -0.00052
F28 0.00004 0.00030 0.00034
F29 -0.00122 0.00605 0.00320
F30 0.00047 -0.00062 -0.00051
F31 0.00000 0.00050 0.00056
F32 -0.00176 0.00145 0.00099
F33 0.00016 -0.00117 0.00058
F34 -0.00025 -0.00029 -0.00011
F35 -0.00048 -0.00036 -0.00005
F36 0.00200 0.00555 -0.00037
Mg1 -0.00017 0.00009 -0.00174
Mg2 -0.00621 0.01086 -0.00016
Mg3 0.00194 0.00174 0.00742
Mg4 -0.00002 0.00194 0.00084
K1 -0.00134 0.00339 -0.00045
K2 -0.00035 0.00100 -0.00318
K3 0.00155 0.00166 0.00036
K4 -0.00852 -0.04038 -0.00413
K5 -0.00037 -0.00063 0.00129
K6 0.00009 0.00001 0.00015
K7 -0.00099 -0.00150 0.00197
K8 0.00049 0.00036 0.00002
K9 0.00199 0.00382 0.00035
K10 0.00019 0.00140 0.00000
K11 0.00003 0.00009 -0.00012
K12 -0.00065 -0.00110 -0.00109
Zn1 -0.00184 0.00193 0.00105
Zn2 -0.00036 0.00142 0.00036
Zn3 0.00228 -0.00090 -0.00742
Sn1 -0.00139 0.00154 0.00126
Sn2 0.00120 -0.00044 -0.00250
Sn3 0.00180 0.00162 0.00918
Sn4 0.00662 0.00887 0.00003
Sn5 0.00756 -0.01358 -0.00245

K4 moved by -0.00445 -0.01433 0.00000; energy -95576.108007
F1 -0.00046 0.00097 -0.00067
F2 -0.00037 0.00002 -0.00167
F3 -0.00051 0.00234 -0.00020
F4 -0.00023 0.00018 0.00283
F5 -0.00055 0.00201 0.00080
F6 -0.00018 0.00075 -0.00024
F7 -0.00077 0.00096 -0.00044
F8 0.00044 -0.00071 -0.00353
F9 -0.00097 -0.00467 0.00202
F10 0.00059 0.00106 -0.00113
F11 -0.00098 0.00172 -0.00052
F12 0.00116 0.00563 -0.00076
F13 0.00118 -0.00145 0.00197
F14 0.00207 0.00122 0.00048
F15 0.00197 -0.00649 0.00460
F16 -0.00080 0.00286 -0.00167
F17 0.00067 0.00052 -0.00023
F18 0.00018 -0.00115 -0.00030
F19 -0.00050 0.00030 0.00149
F20 0.00004 0.00197 0.00066
F21 0.00092 0.00112 0.00164
F22 0.00061 -0.00062 0.00026
F23 -0.00087 -0.00449 -0.00050
F24 0.00239 -0.00705 -0.00191
F25 -0.00025 0.00031 0.00032
F26 0.00111 -0.00282 0.00075
F27 0.00309 -0.00427 0.00046
F28 -0.00066 -0.00153 -0.00082
F29 0.00070 -0.00733 -0.00314
F30 0.00004 -0.00141 0.00276
F31 0.00070 -0.00080 -0.00099
F32 0.00139 -0.00164 0.00029
F33 -0.00015 0.00107 -0.00027
F34 -0.00027 -0.00015 -0.00044
F35 0.00151 0.00277 -0.00168
F36 -0.00245 -0.00610 0.00064
Mg1 0.00027 -0.00171 0.00050
Mg2 0.00604 -0.01142 0.00019
Mg3 -0.00352 0.00136 -0.01214
Mg4 0.00028 -0.00286 0.00079
K1 0.00105 -0.00330 -0.00060
K2 -0.00135 -0.00125 0.00290
K3 0.00153 -0.00206 0.00140
K4 0.00863 0.03998 0.00511
K5 0.00071 0.00146 -0.00161
K6 0.00023 0.00079 -0.00035
K7 -0.00030 0.00026 -0.00030
K8 0.00059 0.00019 -0.00003
K9 -0.00313 -0.00423 0.00028
K10 0.00016 -0.00199 -0.00089
K11 -0.00009 -0.00084 0.00110
K12 0.00112 0.00056 0.00217
Zn1 -0.00172 -0.00328 0.00160
Zn2 -0.00088 0.00281 -0.00096
Zn3 -0.00301 0.00055 0.00846
Sn1 -0.00202 0.00375 -0.00214
Sn2 0.00191 -0.00006 0.00098
Sn3 -0.00246 0.00078 -0.00549
Sn4 -0.00521 -0.01041 -0.00235
Sn5 -0.00859 0.01584 0.00011

K4 moved by 0.00257 0.00397 0.01424; energy -95576.108088
F1 -0.00066 0.00100 -0.00090
F2 -0.00040 0.00093 -0.00174
F3 0.00037 0.00056 0.00153
F4 0.00137 -0.00295 0.00246
F5 0.00066 -0.00062 0.00077
F6 -0.00018 0.00011 -0.00067
F7 -0.00074 0.00064 -0.00067
F8 -0.00001 0.00130 0.00288
F9 -0.00014 0.00054 -0.00333
F10 0.00072 0.00110 -0.00138
F11 -0.00081 -0.00022 -0.00104
F12 -0.00037 -0.00090 0.00082
F13 0.00106 -0.00055 -0.00150
F14 -0.00183 -0.00196 -0.00326
F15 0.00034 0.00150 0.00282
F16 -0.00005 -0.00063 0.00038
F17 -0.00146 0.00132 0.00277
F18 -0.00029 -0.00073 -0.00013
F19 -0.00100 -0.00158 -0.00565
F20 0.00053 -0.00065 0.00062
F21 -0.00064 -0.00137 -0.00014
F22 0.00081 -0.00055 -0.00172
F23 0.00045 -0.00078 0.00013
F24 -0.00049 0.00337 0.00362
F25 -0.00035 -0.00020 -0.00098
F26 -0.00088 -0.00108 -0.00343
F27 0.00213 0.00008 0.00348
F28 0.00015 -0.00026 -0.00070
F29 -0.00114 0.00387 0.00641
F30 0.00076 -0.00216 -0.00139
F31 0.00127 -0.00011 -0.00184
F32 -0.00299 -0.00084 0.00332
F33 0.00035 0.00063 0.00014
F34 -0.00030 -0.00012 -0.00133
F35 0.00087 0.00191 -0.00094
F36 0.00066 0.00061 0.00327
Mg1 0.00028 -0.00154 0.00125
Mg2 -0.00196 0.00251 -0.00569
Mg3 0.00453 0.00918 0.00813
Mg4 0.00011 0.00037 0.00105
K1 -0.00036 0.00084 -0.00173
K2 -0.00146 -0.00238 0.00095
K3 0.00157 -0.00032 0.00099
K4 -0.00750 -0.01463 -0.02639
K5 -0.00153 0.00153 0.00164
K6 0.00019 0.00071 0.00195
K7 -0.00209 0.00070 0.00268
K8 0.00048 0.00039 0.00127
K9 0.00022 0.00107 -0.00170
K10 0.00017 0.00062 -0.00002
K11 -0.00010 -0.00079 0.00144
K12 0.00200 -0.00227 0.00207
Zn1 -0.00196 -0.00036 0.00125
Zn2 -0.00086 0.00271 0.00290
Zn3 -0.00428 -0.00608 0.00374
Sn1 -0.00008 0.00273 0.00827
Sn2 0.00292 -0.00274 -0.00024
Sn3 0.00495 0.00973 0.01178
Sn4 0.00156 0.00074 -0.00447
Sn5 0.00542 -0.00391 -0.01393

K4 moved by -0.00257 -0.00397 -0.01424; energy -95576.108074
F1 0.00042 -0.00066 0.00131
F2 0.00026 -0.00134 0.00125
F3 0.00048 0.00049 -0.00024
F4 -0.00052 0.00185 -0.00171
F5 -0.00026 0.00103 -0.00031
F6 -0.00031 0.00000 0.00083
F7 -0.00088 0.00023 0.00074
F8 -0.00007 -0.00201 -0.00382
F9 0.00014 -0.00238 0.00461
F10 0.00043 0.00019 0.00037
F11 -0.00105 0.00133 -0.00063
F12 0.00047 0.00223 -0.00148
F13 0.00192 -0.00055 0.00319
F14 0.00285 0.00197 0.00188
F15 -0.00023 -0.00144 -0.00151
F16 -0.00099 0.00096 -0.00181
F17 0.00134 -0.00098 -0.00192
F18 -0.00024 -0.00105 0.00127
F19 0.00070 0.00113 0.00342
F20 0.00100 0.00031 -0.00098
F21 0.00091 0.00146 0.00131
F22 0.00046 0.00031 0.00127
F23 0.00038 0.00036 0.00074
F24 0.00137 -0.00419 -0.00410
F25 -0.00016 0.00020 0.00111
F26 0.00137 -0.00142 0.00170
F27 -0.00149 -0.00084 -0.00356
F28 -0.00078 -0.00097 0.00021
F29 0.00054 -0.00523 -0.00642
F30 -0.00025 0.00015 0.00365
F31 -0.00056 -0.00018 0.00142
F32 0.00260 0.00063 -0.00201
F33 -0.00035 -0.00074 0.00016
F34 -0.00022 -0.00031 0.00078
F35 0.00015 0.00050 -0.00078
F36 -0.00118 -0.00110 -0.00300
Mg1 -0.00018 -0.00009 -0.00249
Mg2 0.00167 -0.00290 0.00576
Mg3 -0.00621 -0.00631 -0.01294
Mg4 0.00015 -0.00130 0.00061
K1 0.00009 -0.00078 0.00067
K2 -0.00025 0.00215 -0.00117
K3 0.00150 -0.00008 0.00076
K4 0.00808 0.01508 0.02768
K5 0.00190 -0.00072 -0.00196
K6 0.00013 0.00008 -0.00215
K7 0.00078 -0.00192 -0.00100
K8 0.00060 0.00017 -0.00129
K9 -0.00131 -0.00143 0.00235
K10 0.00018 -0.00121 -0.00086
K11 0.00005 0.00003 -0.00046
K12 -0.00151 0.00168 -0.00098
Zn1 -0.00160 -0.00098 0.00137
Zn2 -0.00039 0.00151 -0.00350
Zn3 0.00352 0.00562 -0.00277
Sn1 -0.00335 0.00258 -0.00923
Sn2 0.00016 0.00229 -0.00125
Sn3 -0.00554 -0.00714 -0.00801
Sn4 -0.00026 -0.00241 0.00211
Sn5 -0.00651 0.00619 0.01159

K5 moved by 0.01500 0.00000 0.00001; energy -95576.108080
F1 -0.00001 -0.00018 0.00047
F2 -0.00013 -0.00009 -0.00010
F3 0.00067 0.00043 0.00074
F4 -0.00213 -0.00199 0.00289
F5 0.00326 -0.00009 -0.00020
F6 -0.00057 0.00085 0.00053
F7 -0.00079 0.00034 0.00002
F8 -0.00042 -0.00031 0.00022
F9 -0.00063 -0.00013 -0.00204
F10 0.00081 0.00093 -0.00052
F11 -0.00092 0.00054 -0.00081
F12 -0.00024 -0.00020 0.00007
F13 -0.00410 -0.00271 0.00335
F14 0.00062 -0.00005 -0.00132
F15 0.00019 0.00039 0.00082
F16 -0.00077 0.00087 -0.00122
F17 0.00012 -0.00016 0.00036
F18 -0.00183 -0.00014 0.00140
F19 -0.00181 -0.00086 -0.00133
F20 0.00085 -0.00014 -0.00038
F21 -0.00094 0.00152 0.00033
F22 0.00344 0.00043 -0.00021
F23 0.00033 -0.00021 0.00040
F24 -0.00004 -0.00061 -0.00037
F25 0.00295 -0.00016 0.00072
F26 -0.00013 -0.00117 -0.00183
F27 0.00021 -0.00024 -0.00082
F28 0.00110 0.00056 -0.00098
F29 -0.00104 -0.00311 -0.00309
F30 0.00038 -0.00051 -0.00072
F31 0.00068 -0.00021 -0.00040
F32 0.00027 -0.00027 -0.00047
F33 0.00002 -0.00035 0.00019
F34 -0.00059 -0.00107 -0.00061
F35 0.00049 0.00122 -0.00096
F36 0.00218 0.00039 0.00071
Mg1 0.00033 -0.00073 -0.00082
Mg2 -0.00166 0.00218 -0.00398
Mg3 0.02422 0.00184 -0.00189
Mg4 -0.00180 -0.00580 0.00099
K1 -0.00019 0.00010 -0.00048
K2 -0.00103 -0.00139 -0.00001
K3 0.00154 -0.00020 0.00089
K4 0.00138 -0.00098 -0.00143
K5 -0.03124 -0.00057 -0.00372
K6 0.00182 -0.00097 -0.00255
K7 -0.00073 -0.00057 0.00093
K8 -0.00015 0.00087 -0.00082
K9 0.00048 -0.00109 0.00205
K10 0.00151 0.00210 -0.00050
K11 -0.00014 -0.00042 0.00043
K12 0.00016 -0.00029 0.00062
Zn1 -0.00188 -0.00064 0.00140
Zn2 -0.00294 0.00502 0.00475
Zn3 -0.00005 -0.00035 0.00052
Sn1 0.00814 0.00095 0.00362
Sn2 0.00269 0.00271 -0.00091
Sn3 -0.00016 0.00132 0.00244
Sn4 0.00085 -0.00078 -0.00095
Sn5 -0.00265 0.00419 0.00419

K5 moved by -0.01500 0.00000 -0.00001; energy -95576.108073
F1 -0.00023 0.00054 -0.00006
F2 -0.00001 -0.00033 -0.00039
F3 0.00018 0.00063 0.00055
F4 0.00282 0.00103 -0.00196
F5 -0.00286 0.00048 0.00069
F6 0.00009 -0.00075 -0.00037
F7 -0.00083 0.00053 0.00004
F8 0.00034 -0.00038 -0.00120
F9 0.00027 -0.00149 0.00366
F10 0.00034 0.00035 -0.00049
F11 -0.00094 0.00058 -0.00087
F12 0.00034 0.00153 -0.00073
F13 0.00729 0.00163 -0.00173
F14 0.00040 0.00008 -0.00006
F15 -0.00011 -0.00032 0.00049
F16 -0.00028 -0.00055 -0.00020
F17 -0.00024 0.00050 0.00049
F18 0.00131 -0.00165 -0.00025
F19 0.00151 0.00041 -0.00088
F20 0.00069 -0.00021 0.00001
F21 0.00148 -0.00156 0.00087
F22 -0.00218 -0.00069 -0.00023
F23 0.00055 -0.00021 0.00004
F24 0.00096 -0.00021 -0.00008
F25 -0.00346 0.00014 -0.00059
F26 0.00062 -0.00132 0.00010
F27 0.00045 -0.00051 0.00071
F28 -0.00172 -0.00180 0.00052
F29 0.00092 0.00193 0.00333
F30 -0.00023 -0.00161 0.00285
F31 0.00003 -0.00008 -0.00005
F32 -0.00065 0.00006 0.00174
F33 -0.00002 0.00022 0.00012
F34 0.00006 0.00064 0.00007
F35 0.00054 0.00119 -0.00077
F36 -0.00269 -0.00088 -0.00041
Mg1 -0.00024 -0.00090 -0.00042
Mg2 0.00143 -0.00264 0.00402
Mg3 -0.02580 0.00118 -0.00271
Mg4 0.00199 0.00488 0.00065
K1 -0.00007 -0.00003 -0.00058
K2 -0.00067 0.00115 -0.00023
K3 0.00154 -0.00019 0.00087
K4 -0.00128 0.00099 0.00212
K5 0.03190 0.00147 0.00341
K6 -0.00152 0.00175 0.00232
K7 -0.00057 -0.00066 0.00076
K8 0.00122 -0.00033 0.00082
K9 -0.00159 0.00070 -0.00140
K10 -0.00115 -0.00272 -0.00038
K11 0.00008 -0.00033 0.00056
K12 0.00032 -0.00027 0.00048
Zn1 -0.00168 -0.00071 0.00123
Zn2 0.00178 -0.00078 -0.00534
Zn3 -0.00068 -0.00005 0.00048
Sn1 -0.01157 0.00442 -0.00466
Sn2 0.00035 -0.00318 -0.00061
Sn3 -0.00052 0.00111 0.00117
Sn4 0.00049 -0.00085 -0.00138
Sn5 0.00148 -0.00191 -0.00654

K5 moved by 0.00445 0.01433 0.00000; energy -95576.107997
F1 0.00030 -0.00275 0.00151
F2 -0.00007 -0.00062 -0.00057
F3 0.00065 0.00027 0.00209
F4 -0.00181 0.00204 0.00236
F5 0.00070 -0.00136 0.00345
F6 0.00048 -0.00201 -0.00047
F7 -0.00092 -0.00025 0.00035
F8 -0.00034 0.00018 0.00034
F9 0.00050 0.00267 0.00150
F10 0.00089 -0.00058 0.00006
F11 -0.00105 0.00007 -0.00025
F12 -0.00121 -0.00149 0.00095
F13 -0.00073 0.00212 0.00174
F14 0.00051 0.00012 -0.00013
F15 -0.00031 -0.00120 -0.00007
F16 0.00071 -0.00200 0.00065
F17 0.00095 -0.00227 -0.00080
F18 -0.00121 -0.00118 0.00146
F19 0.00031 0.00052 0.00033
F20 0.00125 -0.00097 -0.00012
F21 0.00213 0.00277 0.00076
F22 0.00195 0.00442 -0.00083
F23 0.00062 0.00040 -0.00027
F24 -0.00112 -0.00156 -0.00126
F25 -0.00035 0.00163 -0.00211
F26 -0.00036 0.00019 -0.00222
F27 -0.00057 0.00126 -0.00172
F28 -0.00229 0.00986 -0.00447
F29 -0.00089 0.00170 -0.00104
F30 -0.00039 0.00360 -0.00049
F31 0.00082 -0.00028 -0.00191
F32 0.00077 -0.00033 -0.00196
F33 -0.00112 -0.00531 0.00030
F34 -0.00125 -0.00172 -0.00131
F35 0.00044 0.00094 -0.00082
F36 0.00125 0.00391 0.00111
Mg1 -0.00014 0.00192 -0.00062
Mg2 0.00193 -0.00029 -0.00762
Mg3 0.00640 -0.00799 -0.00186
Mg4 -0.00561 0.01088 0.00002
K1 -0.00010 0.00183 -0.00099
K2 -0.00213 0.00296 -0.00019
K3 0.00154 0.00034 0.00038
K4 -0.00015 -0.00116 0.00128
K5 -0.01022 -0.04151 -0.00319
K6 -0.00090 -0.00081 0.00176
K7 -0.00065 -0.00106 0.00132
K8 0.00077 0.00149 -0.00371
K9 -0.00128 -0.00093 -0.00137
K10 0.00279 0.00428 -0.00058
K11 0.00000 0.00153 0.00090
K12 0.00021 -0.00058 0.00096
Zn1 -0.00181 0.00030 0.00045
Zn2 0.00232 0.00160 0.00994
Zn3 -0.00022 -0.00069 0.00142
Sn1 -0.00067 -0.00011 -0.00348
Sn2 0.00782 0.01085 0.00036
Sn3 -0.00042 0.00034 0.00219
Sn4 0.00046 0.00290 -0.00115
Sn5 0.00082 0.00114 0.00727

K5 moved by -0.00445 -0.01433 0.00000; energy -95576.107987
F1 -0.00054 0.00310 -0.00110
F2 -0.00007 0.00019 0.00008
F3 0.00020 0.00078 -0.00081
F4 0.00261 -0.00304 -0.00142
F5 -0.00031 0.00155 -0.00289
F6 -0.00097 0.00211 0.00064
F7 -0.00070 0.00112 -0.00029
F8 0.00026 -0.00087 -0.00131
F9 -0.00052 -0.00441 0.00007
F10 0.00027 0.00187 -0.00106
F11 -0.00080 0.00105 -0.00143
F12 0.00132 0.00281 -0.00161
F13 0.00378 -0.00317 -0.00011
F14 0.00052 -0.00009 -0.00126
F15 0.00040 0.00126 0.00136
F16 -0.00176 0.00232 -0.00208
F17 -0.00107 0.00260 0.00164
F18 0.00065 -0.00056 -0.00029
F19 -0.00063 -0.00096 -0.00257
F20 0.00029 0.00063 -0.00025
F21 -0.00183 -0.00276 0.00042
F22 -0.00069 -0.00469 0.00038
F23 0.00025 -0.00082 0.00071
F24 0.00202 0.00074 0.00081
F25 -0.00014 -0.00207 0.00206
F26 0.00085 -0.00269 0.00048
F27 0.00121 -0.00200 0.00161
F28 0.00182 -0.00985 0.00371
F29 0.00063 -0.00283 0.00129
F30 0.00077 -0.00570 0.00265
F31 -0.00012 -0.00002 0.00148
F32 -0.00113 0.00010 0.00321
F33 0.00112 0.00520 0.00000
F34 0.00074 0.00128 0.00077
F35 0.00058 0.00147 -0.00090
F36 -0.00174 -0.00440 -0.00080
Mg1 0.00023 -0.00354 -0.00064
Mg2 -0.00223 -0.00012 0.00768
Mg3 -0.00799 0.01104 -0.00279
Mg4 0.00598 -0.01189 0.00164
K1 -0.00017 -0.00176 -0.00006
K2 0.00040 -0.00319 -0.00005
K3 0.00154 -0.00074 0.00137
K4 0.00026 0.00114 -0.00063
K5 0.01042 0.04177 0.00322
K6 0.00121 0.00164 -0.00194
K7 -0.00065 -0.00017 0.00037
K8 0.00031 -0.00094 0.00366
K9 0.00018 0.00058 0.00200
K10 -0.00248 -0.00491 -0.00030
K11 -0.00005 -0.00229 0.00008
K12 0.00027 0.00003 0.00013
Zn1 -0.00175 -0.00165 0.00219
Zn2 -0.00358 0.00269 -0.01061
Zn3 -0.00051 0.00029 -0.00043
Sn1 -0.00271 0.00535 0.00261
Sn2 -0.00464 -0.01122 -0.00187
Sn3 -0.00026 0.00209 0.00144
Sn4 0.00088 -0.00452 -0.00116
Sn5 -0.00191 0.00109 -0.00955

K5 moved by 0.00257 0.00397 0.01424; energy -95576.108041
F1 0.00048 -0.00083 0.00155
F2 -0.00014 -0.00055 -0.00142
F3 0.00020 0.00163 -0.00089
F4 0.00214 0.00097 0.00319
F5 0.00015 0.00265 0.00324
F6 0.00015 -0.00079 0.00083
F7 -0.00058 0.00035 -0.00088
F8 0.00060 -0.00015 -0.00215
F9 0.00071 -0.00031 0.00565
F10 0.00076 0.00125 -0.00055
F11 -0.00071 0.00102 -0.00183
F12 0.00026 0.00140 -0.00031
F13 0.00179 0.00057 0.00371
F14 -0.00004 0.00001 -0.00225
F15 0.00003 -0.00077 0.00057
F16 -0.00058 0.00024 0.00011
F17 -0.00023 -0.00028 0.00092
F18 -0.00230 0.00143 0.00286
F19 0.00009 -0.00045 -0.00371
F20 0.00117 -0.00018 -0.00106
F21 0.00032 0.00120 0.00467
F22 -0.00026 0.00019 0.00418
F23 0.00055 -0.00053 -0.00131
F24 -0.00219 -0.00257 -0.00220
F25 0.00048 -0.00033 0.00346
F26 -0.00141 -0.00023 -0.00409
F27 -0.00095 0.00034 -0.00290
F28 -0.00004 0.00081 0.00190
F29 -0.00100 -0.00194 0.00028
F30 -0.00055 0.00076 0.00395
F31 0.00134 -0.00195 -0.00345
F32 0.00150 -0.00152 -0.00345
F33 -0.00039 -0.00154 0.00136
F34 -0.00122 -0.00204 -0.00096
F35 0.00043 0.00111 -0.00189
F36 -0.00071 -0.00206 -0.00272
Mg1 0.00003 0.00026 -0.00040
Mg2 -0.00339 -0.00552 0.00391
Mg3 0.00338 -0.00070 -0.01154
Mg4 -0.00140 0.00123 -0.00533
K1 -0.00010 0.00000 -0.00042
K2 -0.00111 0.00044 -0.00149
K3 0.00156 -0.00053 0.00191
K4 -0.00128 0.00147 0.00196
K5 -0.00881 -0.01317 -0.03281
K6 -0.00242 0.00227 0.00208
K7 -0.00073 -0.00060 0.00377
K8 -0.00008 -0.00279 0.00154
K9 0.00090 -0.00224 0.00182
K10 0.00095 0.00095 -0.00282
K11 -0.00004 0.00068 0.00089
K12 0.00028 -0.00003 0.00282
Zn1 -0.00190 -0.00120 0.00326
Zn2 0.00570 0.01026 0.01019
Zn3 -0.00057 0.00039 0.00441
Sn1 0.00243 -0.00235 -0.00038
Sn2 0.00264 0.00181 -0.00470
Sn3 -0.00077 0.00184 0.00676
Sn4 0.00046 -0.00012 -0.00101
Sn5 0.00445 0.01080 0.01101

K5 moved by -0.00257 -0.00397 -0.01424; energy -95576.108037
F1 -0.00072 0.00118 -0.00115
F2 0.00000 0.00013 0.00092
F3 0.00065 -0.00056 0.00218
F4 -0.00130 -0.00192 -0.00225
F5 0.00025 -0.00227 -0.00272
F6 -0.00064 0.00089 -0.00068
F7 -0.00104 0.00053 0.00093
F8 -0.00067 -0.00054 0.00118
F9 -0.00071 -0.00147 -0.00410
F10 0.00039 0.00005 -0.00047
F11 -0.00115 0.00010 0.00015
F12 -0.00016 -0.00008 -0.00033
F13 0.00122 -0.00166 -0.00208
F14 0.00107 0.00001 0.00086
F15 0.00006 0.00083 0.00074
F16 -0.00046 0.00006 -0.00152
F17 0.00010 0.00063 -0.00005
F18 0.00178 -0.00320 -0.00170
F19 -0.00041 0.00000 0.00146
F20 0.00037 -0.00017 0.00070
F21 -0.00004 -0.00113 -0.00349
F22 0.00154 -0.00048 -0.00537
F23 0.00032 0.00011 0.00175
F24 0.00308 0.00173 0.00175
F25 -0.00099 0.00008 -0.00350
F26 0.00193 -0.00228 0.00237
F27 0.00160 -0.00108 0.00280
F28 -0.00055 -0.00206 -0.00237
F29 0.00078 0.00080 0.00004
F30 0.00090 -0.00287 -0.00185
F31 -0.00064 0.00167 0.00303
F32 -0.00186 0.00130 0.00471
F33 0.00039 0.00143 -0.00106
F34 0.00071 0.00162 0.00040
F35 0.00059 0.00132 0.00016
F36 0.00021 0.00154 0.00316
Mg1 0.00006 -0.00190 -0.00082
Mg2 0.00306 0.00501 -0.00391
Mg3 -0.00494 0.00374 0.00687
Mg4 0.00165 -0.00209 0.00699
K1 -0.00017 0.00007 -0.00064
K2 -0.00059 -0.00069 0.00125
K3 0.00152 0.00013 -0.00015
K4 0.00136 -0.00147 -0.00131
K5 0.00928 0.01438 0.03337
K6 0.00277 -0.00149 -0.00227
K7 -0.00056 -0.00062 -0.00211
K8 0.00117 0.00338 -0.00154
K9 -0.00197 0.00185 -0.00119
K10 -0.00059 -0.00153 0.00196
K11 -0.00001 -0.00144 0.00011
K12 0.00019 -0.00053 -0.00172
Zn1 -0.00165 -0.00015 -0.00062
Zn2 -0.00707 -0.00619 -0.01094
Zn3 -0.00014 -0.00081 -0.00341
Sn1 -0.00590 0.00766 -0.00046
Sn2 0.00042 -0.00233 0.00316
Sn3 0.00008 0.00061 -0.00314
Sn4 0.00088 -0.00150 -0.00135
Sn5 -0.00543 -0.00833 -0.01316

K6 moved by 0.01500 0.00000 0.00001; energy -95576.108008
F1 -0.00045 0.00083 -0.00020
F2 0.00302 -0.00039 0.00043
F3 0.00035 0.00060 0.00077
F4 0.00020 -0.00044 -0.00023
F5 -0.00007 0.00015 0.00112
F6 0.00304 -0.00028 -0.00045
F7 -0.00121 0.00112 0.00046
F8 0.00021 -0.00039 -0.00056
F9 -0.00014 -0.00129 0.00016
F10 0.00063 0.00050 -0.00043
F11 -0.00069 0.00083 -0.00092
F12 -0.00005 0.00054 -0.00040
F13 0.00359 -0.00072 0.00100
F14 -0.00021 -0.00043 -0.00042
F15 0.00007 -0.00001 0.00076
F16 -0.00024 0.00000 -0.00057
F17 -0.00007 0.00029 0.00044
F18 0.00047 -0.00165 0.00039
F19 0.00143 -0.00074 -0.00105
F20 0.00086 -0.00041 -0.00024
F21 0.00330 0.00050 0.00073
F22 0.00191 -0.00196 -0.00032
F23 0.00332 0.00020 0.00032
F24 0.00049 -0.00040 -0.00058
F25 0.00013 0.00014 -0.00051
F26 0.00377 -0.00149 -0.00203
F27 0.00004 -0.00017 -0.00086
F28 -0.00022 -0.00015 -0.00010
F29 0.00007 -0.00052 -0.00003
F30 -0.00151 -0.00207 0.00137
F31 -0.00046 -0.00120 -0.00181
F32 -0.00095 0.00001 0.00147
F33 -0.00023 -0.00104 0.00064
F34 -0.00336 0.00054 -0.00030
F35 0.00026 0.00033 -0.00116
F36 -0.00035 -0.00018 0.00034
Mg1 -0.00123 -0.00631 -0.00067
Mg2 0.00023 -0.00031 -0.00009
Mg3 -0.00223 0.00344 0.00180
Mg4 -0.00216 0.00240 -0.00379
K1 -0.00014 0.00010 -0.00060
K2 -0.00091 0.00002 -0.00005
K3 0.00148 -0.00015 0.00083
K4 -0.00005 -0.00005 0.00039
K5 0.00185 -0.00120 -0.00273
K6 -0.04080 -0.00345 0.00259
K7 0.00063 -0.00249 0.00402
K8 0.00051 -0.00127 0.00012
K9 -0.00068 -0.00012 0.00035
K10 0.00183 -0.00127 0.00127
K11 0.00135 0.00249 0.00053
K12 0.00183 -0.00126 -0.00130
Zn1 -0.00148 -0.00051 0.00125
Zn2 0.02600 0.00313 -0.00015
Zn3 -0.00320 0.00216 0.00444
Sn1 -0.00053 0.00923 0.00052
Sn2 0.00159 -0.00026 -0.00050
Sn3 -0.00134 0.00483 -0.00340
Sn4 0.00058 -0.00061 -0.00134
Sn5 -0.00009 0.00082 -0.00113

K6 moved by -0.01500 0.00000 -0.00001; energy -95576.108002
F1 0.00022 -0.00047 0.00060
F2 -0.00317 -0.00004 -0.00094
F3 0.00050 0.00046 0.00051
F4 0.00068 -0.00051 0.00111
F5 0.00046 0.00026 -0.00065
F6 -0.00352 0.00036 0.00062
F7 -0.00040 -0.00024 -0.00040
F8 -0.00028 -0.00031 -0.00042
F9 0.00017 -0.00050 0.00142
F10 0.00052 0.00078 -0.00057
F11 -0.00117 0.00029 -0.00076
F12 0.00016 0.00079 -0.00026
F13 -0.00059 -0.00038 0.00066
F14 0.00126 0.00045 -0.00095
F15 0.00002 0.00007 0.00055
F16 -0.00081 0.00031 -0.00084
F17 -0.00005 0.00005 0.00041
F18 -0.00100 -0.00011 0.00076
F19 -0.00171 0.00031 -0.00120
F20 0.00067 0.00006 -0.00012
F21 -0.00304 -0.00042 0.00048
F22 -0.00115 0.00201 -0.00013
F23 -0.00244 -0.00061 0.00010
F24 0.00041 -0.00042 0.00013
F25 -0.00102 -0.00026 0.00084
F26 -0.00281 -0.00088 0.00006
F27 0.00061 -0.00058 0.00075
F28 -0.00040 -0.00109 -0.00038
F29 -0.00037 -0.00065 0.00025
F30 0.00230 0.00009 0.00098
F31 0.00091 0.00086 0.00129
F32 0.00058 -0.00023 -0.00020
F33 0.00023 0.00093 -0.00035
F34 0.00306 -0.00105 -0.00025
F35 0.00075 0.00209 -0.00056
F36 -0.00015 -0.00034 -0.00006
Mg1 0.00124 0.00469 -0.00056
Mg2 -0.00053 -0.00015 0.00013
Mg3 0.00060 -0.00040 -0.00645
Mg4 0.00250 -0.00331 0.00542
K1 -0.00012 -0.00003 -0.00046
K2 -0.00080 -0.00026 -0.00019
K3 0.00159 -0.00024 0.00093
K4 0.00014 0.00004 0.00028
K5 -0.00149 0.00204 0.00243
K6 0.04142 0.00396 -0.00275
K7 -0.00191 0.00128 -0.00237
K8 0.00058 0.00183 -0.00013
K9 -0.00042 -0.00025 0.00028
K10 -0.00150 0.00067 -0.00212
K11 -0.00138 -0.00328 0.00046
K12 -0.00137 0.00068 0.00238
Zn1 -0.00208 -0.00084 0.00139
Zn2 -0.02732 0.00109 -0.00044
Zn3 0.00256 -0.00256 -0.00342
Sn1 -0.00298 -0.00388 -0.00142
Sn2 0.00150 -0.00022 -0.00102
Sn3 0.00059 -0.00238 0.00700
Sn4 0.00076 -0.00101 -0.00100
Sn5 -0.00101 0.00145 -0.00123

K6 moved by 0.00445 0.01433 0.00000; energy -95576.108000
F1 0.00107 -0.00207 0.00151
F2 -0.00010 0.00179 -0.00246
F3 0.00044 0.00019 0.00036
F4 0.00025 0.00031 -0.00044
F5 0.00000 0.00070 0.00101
F6 0.00057 0.00009 0.00226
F7 -0.00017 -0.00130 -0.00062
F8 0.00031 -0.00038 -0.00200
F9 -0.00075 -0.00144 -0.00135
F10 0.00038 -0.00336 -0.00031
F11 -0.00089 -0.00079 -0.00030
F12 -0.00026 -0.00007 -0.00020
F13 -0.00032 0.00174 0.00226
F14 0.00006 -0.00071 0.00044
F15 0.00000 -0.00034 0.00109
F16 0.00005 -0.00047 0.00086
F17 0.00037 -0.00057 0.00101
F18 0.00110 -0.00435 -0.00026
F19 -0.00295 -0.00044 0.00147
F20 0.00093 -0.00099 -0.00031
F21 0.00169 0.00438 0.00078
F22 0.00069 0.00494 -0.00015
F23 0.00201 0.00404 -0.00029
F24 0.00052 -0.00026 0.00000
F25 -0.00086 0.00412 -0.00043
F26 0.00224 0.00185 -0.00170
F27 -0.00027 0.00065 -0.00144
F28 -0.00072 -0.00205 -0.00099
F29 0.00016 -0.00049 -0.00107
F30 -0.00133 0.00212 0.00122
F31 -0.00099 0.00302 -0.00110
F32 -0.00123 0.00129 0.00158
F33 -0.00127 -0.00211 0.00145
F34 0.00199 0.00273 -0.00026
F35 -0.00050 -0.00028 -0.00186
F36 -0.00011 0.00032 -0.00032
Mg1 -0.00620 0.00956 -0.00058
Mg2 -0.00006 -0.00058 0.00072
Mg3 0.00074 -0.00003 0.00478
Mg4 0.00220 -0.00028 -0.00800
K1 -0.00010 0.00054 -0.00095
K2 -0.00079 0.00200 -0.00065
K3 0.00147 0.00162 0.00132
K4 -0.00001 -0.00039 0.00078
K5 -0.00063 -0.00091 0.00142
K6 -0.01569 -0.03928 -0.00017
K7 -0.00166 -0.00164 -0.00100
K8 -0.00062 0.00326 -0.00039
K9 -0.00056 -0.00038 0.00068
K10 -0.00045 -0.00109 -0.00196
K11 0.00308 0.00438 0.00035
K12 -0.00040 -0.00145 0.00209
Zn1 -0.00143 0.00186 0.00194
Zn2 0.00697 -0.00847 -0.00024
Zn3 0.00152 -0.00102 0.00933
Sn1 0.00663 0.01423 0.00183
Sn2 0.00118 0.00406 -0.00033
Sn3 0.00259 0.00130 -0.00768
Sn4 0.00045 0.00072 -0.00250
Sn5 -0.00035 0.00019 -0.00060

K6 moved by -0.00445 -0.01433 0.00000; energy -95576.107988
F1 -0.00131 0.00242 -0.00111
F2 -0.00001 -0.00258 0.00178
F3 0.00041 0.00086 0.00093
F4 0.00061 -0.00125 0.00134
F5 0.00039 -0.00029 -0.00053
F6 -0.00105 -0.00030 -0.00194
F7 -0.00146 0.00217 0.00068
F8 -0.00039 -0.00032 0.00103
F9 0.00076 -0.00033 0.00291
F10 0.00076 0.00466 -0.00069
F11 -0.00097 0.00191 -0.00138
F12 0.00036 0.00139 -0.00046
F13 0.00334 -0.00245 -0.00033
F14 0.00097 0.00075 -0.00181
F15 0.00009 0.00040 0.00021
F16 -0.00110 0.00077 -0.00228
F17 -0.00050 0.00091 -0.00016
F18 -0.00163 0.00258 0.00140
F19 0.00266 0.00026 -0.00377
F20 0.00060 0.00065 -0.00005
F21 -0.00143 -0.00430 0.00041
F22 0.00052 -0.00514 -0.00030
F23 -0.00113 -0.00446 0.00071
F24 0.00039 -0.00056 -0.00046
F25 0.00021 -0.00420 0.00068
F26 -0.00157 -0.00427 -0.00016
F27 0.00092 -0.00139 0.00133
F28 0.00010 0.00082 0.00051
F29 -0.00045 -0.00068 0.00129
F30 0.00192 -0.00408 0.00108
F31 0.00160 -0.00337 0.00060
F32 0.00086 -0.00150 -0.00032
F33 0.00128 0.00199 -0.00116
F34 -0.00249 -0.00322 -0.00029
F35 0.00153 0.00269 0.00014
F36 -0.00039 -0.00083 0.00060
Mg1 0.00640 -0.01126 -0.00066
Mg2 -0.00023 0.00012 -0.00070
Mg3 -0.00231 0.00302 -0.00940
Mg4 -0.00195 -0.00059 0.00969
K1 -0.00017 -0.00047 -0.00010
K2 -0.00092 -0.00225 0.00042
K3 0.00161 -0.00202 0.00042
K4 0.00011 0.00039 -0.00011
K5 0.00098 0.00170 -0.00176
K6 0.01575 0.04008 -0.00016
K7 0.00037 0.00038 0.00270
K8 0.00169 -0.00269 0.00037
K9 -0.00054 0.00001 -0.00006
K10 0.00080 0.00052 0.00107
K11 -0.00319 -0.00518 0.00063
K12 0.00087 0.00090 -0.00098
Zn1 -0.00212 -0.00320 0.00068
Zn2 -0.00821 0.01271 -0.00035
Zn3 -0.00224 0.00067 -0.00837
Sn1 -0.00990 -0.00879 -0.00269
Sn2 0.00191 -0.00453 -0.00116
Sn3 -0.00324 0.00108 0.01123
Sn4 0.00089 -0.00234 0.00017
Sn5 -0.00075 0.00207 -0.00174

K6 moved by 0.00257 0.00397 0.01424; energy -95576.108026
F1 -0.00011 0.00006 0.00101
F2 0.00048 -0.00047 0.00235
F3 0.00042 0.00025 -0.00049
F4 -0.00050 -0.00069 -0.00198
F5 0.00106 0.00060 -0.00156
F6 -0.00044 0.00210 0.00393
F7 -0.00049 -0.00038 0.00065
F8 0.00055 -0.00164 -0.00316
F9 -0.00069 -0.00237 0.00048
F10 0.00037 -0.00073 0.00096
F11 -0.00090 0.00084 -0.00083
F12 0.00028 0.00125 -0.00148
F13 -0.00092 -0.00122 0.00555
F14 0.00126 0.00116 0.00104
F15 -0.00008 0.00020 -0.00012
F16 -0.00123 0.00178 -0.00276
F17 0.00053 0.00012 -0.00104
F18 0.00027 -0.00236 0.00073
F19 0.00085 0.00101 0.00251
F20 0.00111 -0.00034 -0.00130
F21 0.00064 0.00129 -0.00131
F22 0.00093 0.00094 0.00401
F23 0.00171 0.00225 -0.00096
F24 -0.00012 -0.00039 -0.00150
F25 0.00094 0.00083 0.00441
F26 -0.00012 -0.00013 0.00234
F27 -0.00105 0.00023 -0.00297
F28 -0.00042 -0.00159 -0.00046
F29 0.00080 -0.00261 -0.00275
F30 -0.00232 -0.00124 0.00489
F31 -0.00205 0.00047 0.00249
F32 0.00026 0.00007 -0.00140
F33 0.00027 0.00087 0.00015
F34 0.00028 0.00070 0.00362
F35 -0.00056 -0.00067 -0.00143
F36 -0.00021 -0.00061 -0.00128
Mg1 -0.00177 0.00175 -0.00669
Mg2 -0.00047 0.00020 0.00349
Mg3 0.00428 0.00799 0.00733
Mg4 -0.00397 -0.00761 0.00559
K1 -0.00016 -0.00034 0.00044
K2 -0.00080 -0.00015 -0.00001
K3 0.00146 0.00085 0.00122
K4 -0.00001 0.00015 0.00243
K5 -0.00223 0.00247 0.00192
K6 -0.00535 -0.01174 -0.03609
K7 0.00168 -0.00377 0.00263
K8 0.00032 0.00084 -0.00155
K9 -0.00044 0.00007 0.00281
K10 0.00187 -0.00258 0.00082
K11 0.00097 0.00121 -0.00203
K12 -0.00157 0.00097 0.00243
Zn1 -0.00143 0.00026 0.00200
Zn2 0.00348 -0.00072 -0.01102
Zn3 0.00404 0.00640 0.01055
Sn1 0.00235 0.00929 -0.00734
Sn2 0.00116 0.00098 -0.00009
Sn3 -0.00428 -0.00602 0.00346
Sn4 0.00076 -0.00183 0.00178
Sn5 -0.00068 0.00176 0.00329

K6 moved by -0.00257 -0.00397 -0.01424; energy -95576.108025
F1 -0.00012 0.00028 -0.00059
F2 -0.00062 -0.00021 -0.00303
F3 0.00043 0.00082 0.00178
F4 0.00136 -0.00026 0.00287
F5 -0.00065 -0.00018 0.00204
F6 -0.00005 -0.00204 -0.00372
F7 -0.00112 0.00126 -0.00060
F8 -0.00064 0.00096 0.00220
F9 0.00070 0.00057 0.00112
F10 0.00078 0.00202 -0.00198
F11 -0.00096 0.00028 -0.00086
F12 -0.00017 0.00008 0.00083
F13 0.00393 0.00041 -0.00364
F14 -0.00023 -0.00113 -0.00244
F15 0.00017 -0.00013 0.00142
F16 0.00018 -0.00145 0.00134
F17 -0.00066 0.00022 0.00190
F18 -0.00081 0.00060 0.00044
F19 -0.00113 -0.00144 -0.00476
F20 0.00043 0.00000 0.00093
F21 -0.00035 -0.00119 0.00281
F22 0.00034 -0.00119 -0.00446
F23 -0.00084 -0.00272 0.00110
F24 0.00102 -0.00044 0.00105
F25 -0.00147 -0.00086 -0.00424
F26 0.00063 -0.00235 -0.00411
F27 0.00171 -0.00098 0.00288
F28 -0.00020 0.00035 -0.00001
F29 -0.00109 0.00141 0.00295
F30 0.00296 -0.00071 -0.00249
F31 0.00262 -0.00084 -0.00309
F32 -0.00062 -0.00030 0.00266
F33 -0.00027 -0.00099 0.00017
F34 -0.00079 -0.00114 -0.00417
F35 0.00159 0.00310 -0.00031
F36 -0.00030 0.00009 0.00156
Mg1 0.00185 -0.00331 0.00548
Mg2 0.00019 -0.00067 -0.00345
Mg3 -0.00574 -0.00484 -0.01185
Mg4 0.00419 0.00661 -0.00398
K1 -0.00011 0.00041 -0.00149
K2 -0.00091 -0.00008 -0.00024
K3 0.00161 -0.00126 0.00055
K4 0.00011 -0.00015 -0.00178
K5 0.00254 -0.00164 -0.00226
K6 0.00559 0.01252 0.03591
K7 -0.00300 0.00258 -0.00094
K8 0.00076 -0.00030 0.00154
K9 -0.00066 -0.00045 -0.00217
K10 -0.00150 0.00197 -0.00171
K11 -0.00102 -0.00194 0.00304
K12 0.00207 -0.00154 -0.00133
Zn1 -0.00214 -0.00161 0.00065
Zn2 -0.00470 0.00496 0.01044
Zn3 -0.00485 -0.00693 -0.00968
Sn1 -0.00576 -0.00400 0.00635
Sn2 0.00193 -0.00144 -0.00144
Sn3 0.00364 0.00851 0.00023
Sn4 0.00058 0.00019 -0.00411
Sn5 -0.00043 0.00053 -0.00564

K7 moved by 0.01500 0.00000 0.00001; energy -95576.107923
F1 -0.00018 0.00017 0.00012
F2 -0.00034 0.00052 -0.00074
F3 0.00048 0.00017 0.00082
F4 0.00043 -0.00046 0.00063
F5 0.00020 0.00013 0.00034
F6 -0.00027 0.00018 -0.00005
F7 -0.00065 -0.00002 -0.00027
F8 -0.00030 0.00033 0.00001
F9 0.00002 -0.00090 0.00118
F10 0.00075 0.00090 -0.00042
F11 0.00085 0.00137 -0.00107
F12 0.00025 0.00082 -0.00030
F13 0.00092 -0.00081 0.00056
F14 0.00292 -0.00785 -0.00402
F15 -0.00075 -0.00046 0.00071
F16 -0.00076 0.00034 -0.00093
F17 0.00003 0.00021 0.00038
F18 -0.00077 -0.00064 0.00031
F19 -0.00434 -0.00090 -0.00124
F20 -0.00009 0.00001 0.00036
F21 0.00012 0.00001 0.00047
F22 0.00271 0.00010 -0.00125
F23 0.00462 -0.00535 -0.00008
F24 0.00289 0.00013 -0.00152
F25 0.00012 -0.00019 0.00028
F26 -0.00455 -0.00119 -0.00025
F27 0.00228 -0.00071 0.00020
F28 -0.00026 -0.00056 -0.00042
F29 0.00046 -0.00105 -0.00008
F30 -0.00009 -0.00097 0.00162
F31 0.00330 -0.00021 -0.00095
F32 0.00652 0.00616 0.00483
F33 0.00005 0.00001 0.00023
F34 -0.00065 -0.00081 -0.00012
F35 0.00059 0.00120 -0.00091
F36 -0.00044 -0.00045 0.00001
Mg1 0.00029 -0.00083 -0.00034
Mg2 0.00003 -0.00019 -0.00027
Mg3 -0.00063 0.00154 -0.00239
Mg4 0.00004 -0.00046 0.00082
K1 -0.00040 0.00065 -0.00140
K2 -0.00084 -0.00017 -0.00017
K3 0.00130 -0.00132 0.00107
K4 0.00092 -0.00064 -0.00117
K5 0.00009 0.00043 -0.00025
K6 0.00141 -0.00106 0.00255
K7 -0.05119 0.00400 -0.00037
K8 -0.00172 0.00103 0.00098
K9 -0.00061 -0.00016 0.00021
K10 0.00022 -0.00025 -0.00053
K11 -0.00012 -0.00032 0.00057
K12 0.00169 0.00145 0.00065
Zn1 -0.00105 0.00080 0.00114
Zn2 -0.00106 0.00524 -0.00483
Zn3 -0.00288 -0.00483 0.00050
Sn1 0.00195 0.00232 -0.00082
Sn2 0.00148 -0.00037 -0.00058
Sn3 0.03707 0.00197 0.00221
Sn4 0.00153 -0.00102 -0.00086
Sn5 -0.00360 0.00296 0.00442

K7 moved by -0.01500 0.00000 -0.00001; energy -95576.107940
F1 -0.00006 0.00017 0.00029
F2 0.00020 -0.00094 0.00024
F3 0.00037 0.00089 0.00046
F4 0.00044 -0.00048 0.00026
F5 0.00020 0.00028 0.00013
F6 -0.00022 -0.00008 0.00021
F7 -0.00098 0.00090 0.00034
F8 0.00022 -0.00102 -0.00097
F9 0.00000 -0.00088 0.00039
F10 0.00040 0.00039 -0.00059
F11 -0.00268 -0.00020 -0.00062
F12 -0.00015 0.00049 -0.00036
F13 0.00206 -0.00029 0.00111
F14 -0.00246 0.00836 0.00274
F15 0.00084 0.00052 0.00060
F16 -0.00028 -0.00003 -0.00049
F17 -0.00016 0.00014 0.00049
F18 0.00025 -0.00114 0.00084
F19 0.00409 0.00045 -0.00100
F20 0.00163 -0.00037 -0.00073
F21 0.00015 0.00007 0.00071
F22 -0.00144 -0.00035 0.00075
F23 -0.00330 0.00457 0.00045
F24 -0.00203 -0.00097 0.00114
F25 -0.00062 0.00017 -0.00014
F26 0.00499 -0.00130 -0.00151
F27 -0.00164 -0.00005 -0.00032
F28 -0.00036 -0.00067 -0.00005
F29 -0.00076 -0.00012 0.00029
F30 0.00060 -0.00105 0.00062
F31 -0.00260 -0.00010 0.00052
F32 -0.00760 -0.00673 -0.00400
F33 -0.00005 -0.00013 0.00008
F34 0.00012 0.00038 -0.00043
F35 0.00043 0.00121 -0.00082
F36 -0.00007 -0.00007 0.00027
Mg1 -0.00019 -0.00080 -0.00090
Mg2 -0.00032 -0.00027 0.00030
Mg3 -0.00094 0.00150 -0.00226
Mg4 0.00021 -0.00047 0.00082
K1 0.00012 -0.00059 0.00036
K2 -0.00087 -0.00007 -0.00007
K3 0.00178 0.00092 0.00069
K4 -0.00083 0.00063 0.00182
K5 0.00025 0.00038 -0.00009
K6 -0.00112 0.00185 -0.00273
K7 0.05054 -0.00507 0.00250
K8 0.00279 -0.00052 -0.00104
K9 -0.00049 -0.00021 0.00043
K10 0.00014 -0.00034 -0.00035
K11 0.00007 -0.00042 0.00041
K12 -0.00121 -0.00203 0.00044
Zn1 -0.00252 -0.00216 0.00150
Zn2 -0.00010 -0.00101 0.00425
Zn3 0.00209 0.00445 0.00051
Sn1 -0.00536 0.00299 -0.00004
Sn2 0.00161 -0.00010 -0.00093
Sn3 -0.03758 0.00059 0.00133
Sn4 -0.00019 -0.00059 -0.00150
Sn5 0.00258 -0.00068 -0.00676

K7 moved by 0.00445 0.01433 0.00000; energy -95576.108020
F1 -0.00028 -0.00041 0.00009
F2 0.00092 -0.00203 0.00050
F3 0.00069 -0.00169 0.00159
F4 0.00049 -0.00071 0.00031
F5 0.00014 -0.00032 0.00066
F6 -0.00020 -0.00055 0.00056
F7 -0.00051 -0.00235 -0.00104
F8 0.00072 -0.00187 -0.00128
F9 0.00002 -0.00049 -0.00032
F10 0.00115 -0.00067 -0.00094
F11 -0.00128 0.00428 -0.00155
F12 0.00012 -0.00023 0.00004
F13 0.00189 0.00030 -0.00003
F14 -0.00018 0.00530 0.00009
F15 0.00040 0.00098 0.00129
F16 -0.00025 -0.00051 0.00013
F17 -0.00044 0.00041 0.00137
F18 -0.00063 -0.00130 -0.00022
F19 -0.00339 0.00135 -0.00140
F20 -0.00058 -0.00060 0.00087
F21 0.00018 -0.00004 0.00083
F22 0.00154 0.00368 -0.00100
F23 0.00070 0.00559 -0.00011
F24 0.00153 0.00250 0.00004
F25 0.00005 -0.00032 0.00152
F26 -0.00317 0.00245 -0.00134
F27 -0.00049 -0.00157 -0.00443
F28 -0.00045 -0.00059 -0.00139
F29 0.00015 -0.00071 -0.00087
F30 -0.00015 0.00008 0.00165
F31 0.00095 0.00195 0.00024
F32 0.00383 0.00709 0.00411
F33 0.00000 -0.00034 0.00067
F34 -0.00120 -0.00155 0.00055
F35 -0.00051 -0.00222 -0.00094
F36 -0.00045 -0.00045 -0.00055
Mg1 -0.00026 0.00187 -0.00080
Mg2 -0.00045 0.00160 -0.00003
Mg3 -0.00087 0.00093 -0.00180
Mg4 -0.00010 0.00035 -0.00039
K1 0.00040 0.00103 -0.00364
K2 -0.00092 0.00003 -0.00006
K3 0.00008 0.00301 0.00072
K4 -0.00046 -0.00083 0.00153
K5 0.00019 -0.00004 -0.00006
K6 -0.00127 -0.00047 -0.00207
K7 -0.01134 -0.03661 -0.00292
K8 0.00055 0.00433 0.00752
K9 -0.00045 0.00120 0.00059
K10 0.00025 0.00014 -0.00105
K11 0.00006 0.00141 -0.00010
K12 0.00228 0.00280 0.00092
Zn1 0.00165 0.00667 0.00082
Zn2 0.00312 0.00188 -0.00870
Zn3 -0.00548 0.01003 0.00223
Sn1 -0.00082 0.00103 0.00264
Sn2 0.00182 -0.00020 0.00007
Sn3 0.00933 -0.01233 -0.00012
Sn4 0.00073 -0.00101 -0.00316
Sn5 0.00065 -0.00126 0.00778

K7 moved by -0.00445 -0.01433 0.00000; energy -95576.108044
F1 0.00004 0.00076 0.00031
F2 -0.00107 0.00160 -0.00100
F3 0.00016 0.00275 -0.00029
F4 0.00038 -0.00024 0.00059
F5 0.00026 0.00072 -0.00018
F6 -0.00029 0.00065 -0.00040
F7 -0.00110 0.00321 0.00109
F8 -0.00081 0.00117 0.00032
F9 -0.00001 -0.00130 0.00190
F10 0.00001 0.00197 -0.00007
F11 -0.00034 -0.00234 -0.00024
F12 -0.00001 0.00157 -0.00069
F13 0.00108 -0.00140 0.00170
F14 0.00112 -0.00522 -0.00145
F15 -0.00031 -0.00091 0.00001
F16 -0.00080 0.00083 -0.00155
F17 0.00031 -0.00007 -0.00052
F18 0.00009 -0.00046 0.00138
F19 0.00310 -0.00176 -0.00081
F20 0.00210 0.00027 -0.00122
F21 0.00009 0.00012 0.00035
F22 -0.00027 -0.00393 0.00049
F23 0.00027 -0.00608 0.00054
F24 -0.00066 -0.00334 -0.00040
F25 -0.00055 0.00030 -0.00139
F26 0.00364 -0.00499 -0.00038
F27 0.00114 0.00076 0.00434
F28 -0.00017 -0.00064 0.00090
F29 -0.00044 -0.00048 0.00109
F30 0.00066 -0.00211 0.00060
F31 -0.00030 -0.00276 -0.00046
F32 -0.00457 -0.00742 -0.00309
F33 0.00000 0.00023 -0.00037
F34 0.00068 0.00111 -0.00111
F35 0.00153 0.00464 -0.00079
F36 -0.00005 -0.00008 0.00084
Mg1 0.00035 -0.00349 -0.00042
Mg2 0.00016 -0.00205 0.00005
Mg3 -0.00070 0.00212 -0.00286
Mg4 0.00037 -0.00127 0.00203
K1 -0.00067 -0.00097 0.00256
K2 -0.00079 -0.00027 -0.00017
K3 0.00297 -0.00340 0.00104
K4 0.00055 0.00084 -0.00086
K5 0.00015 0.00086 -0.00028
K6 0.00158 0.00130 0.00186
K7 0.01015 0.03521 0.00456
K8 0.00052 -0.00374 -0.00741
K9 -0.00065 -0.00158 0.00004
K10 0.00010 -0.00072 0.00017
K11 -0.00011 -0.00217 0.00110
K12 -0.00185 -0.00338 0.00017
Zn1 -0.00518 -0.00797 0.00180
Zn2 -0.00438 0.00241 0.00818
Zn3 0.00486 -0.01052 -0.00125
Sn1 -0.00258 0.00424 -0.00357
Sn2 0.00127 -0.00028 -0.00157
Sn3 -0.00993 0.01471 0.00373
Sn4 0.00062 -0.00064 0.00082
Sn5 -0.00174 0.00363 -0.01015

K7 moved by 0.00257 0.00397 0.01424; energy -95576.107876
F1 -0.00074 0.00048 -0.00110
F2 0.00004 -0.00029 0.00097
F3 0.00057 -0.00006 0.00145
F4 0.00040 -0.00068 -0.00077
F5 0.00028 0.00025 -0.00075
F6 -0.00027 0.00042 -0.00058
F7 -0.00108 -0.00023 0.00084
F8 0.00029 -0.00110 -0.00007
F9 -0.00002 -0.00105 -0.00197
F10 0.00093 -0.00054 -0.00060
F11 -0.00091 0.00154 0.00227
F12 0.00045 0.00142 -0.00060
F13 0.00134 -0.00064 -0.00102
F14 0.00130 0.00251 0.00287
F15 0.00036 0.00035 0.00004
F16 -0.00099 0.00092 -0.00201
F17 0.00058 -0.00006 -0.00085
F18 0.00086 -0.00277 -0.00180
F19 -0.00486 -0.00024 0.00235
F20 -0.00030 0.00075 0.00133
F21 0.00007 0.00017 -0.00073
F22 0.00147 0.00130 0.01182
F23 0.00029 0.00110 0.00349
F24 -0.00436 -0.00157 0.01349
F25 -0.00068 0.00162 -0.00174
F26 0.00236 -0.00124 0.00293
F27 0.00035 -0.00424 -0.00039
F28 -0.00120 -0.00151 -0.00255
F29 0.00103 -0.00210 -0.00229
F30 0.00123 -0.00091 -0.00054
F31 -0.00020 0.00195 0.00415
F32 0.00455 0.00537 0.00641
F33 0.00017 0.00056 -0.00060
F34 0.00004 0.00064 -0.00008
F35 0.00038 0.00072 0.00012
F36 -0.00114 -0.00218 -0.00014
Mg1 0.00007 -0.00058 -0.00068
Mg2 -0.00006 0.00060 0.00059
Mg3 -0.00122 0.00185 0.00116
Mg4 0.00040 -0.00135 0.00304
K1 -0.00079 -0.00248 0.00073
K2 -0.00091 0.00008 0.00125
K3 0.00118 0.00047 -0.00049
K4 -0.00161 0.00133 0.00221
K5 0.00025 0.00073 0.00266
K6 0.00292 -0.00277 0.00160
K7 -0.00922 -0.01330 -0.05649
K8 0.00124 0.00885 0.00554
K9 -0.00058 0.00063 0.00077
K10 0.00009 -0.00076 0.00063
K11 -0.00003 -0.00059 0.00041
K12 0.00094 0.00092 -0.00141
Zn1 -0.00072 0.00052 -0.00079
Zn2 -0.00599 -0.00544 0.00246
Zn3 -0.00183 0.00310 -0.00505
Sn1 -0.00242 0.00469 0.00334
Sn2 0.00178 0.00034 0.00360
Sn3 0.00601 -0.00429 -0.01148
Sn4 0.00115 -0.00276 -0.00025
Sn5 0.00674 0.00957 0.01285

K7 moved by -0.00257 -0.00397 -0.01424; energy -95576.107856
F1 0.00050 -0.00014 0.00151
F2 -0.00018 -0.00014 -0.00145
F3 0.00028 0.00113 -0.00018
F4 0.00047 -0.00026 0.00165
F5 0.00012 0.00016 0.00122
F6 -0.00022 -0.00032 0.00075
F7 -0.00054 0.00110 -0.00076
F8 -0.00037 0.00041 -0.00091
F9 0.00003 -0.00073 0.00355
F10 0.00023 0.00182 -0.00039
F11 -0.00092 -0.00038 -0.00396
F12 -0.00035 -0.00009 -0.00006
F13 0.00163 -0.00046 0.00269
F14 -0.00027 -0.00250 -0.00426
F15 -0.00028 -0.00029 0.00126
F16 -0.00006 -0.00061 0.00059
F17 -0.00070 0.00039 0.00169
F18 -0.00139 0.00100 0.00296
F19 0.00459 -0.00018 -0.00450
F20 0.00186 -0.00110 -0.00173
F21 0.00020 -0.00009 0.00191
F22 -0.00034 -0.00165 -0.01114
F23 0.00057 -0.00151 -0.00306
F24 0.00549 0.00073 -0.01539
F25 0.00018 -0.00162 0.00187
F26 -0.00188 -0.00126 -0.00463
F27 0.00029 0.00351 0.00022
F28 0.00058 0.00027 0.00207
F29 -0.00134 0.00093 0.00251
F30 -0.00071 -0.00111 0.00278
F31 0.00089 -0.00224 -0.00456
F32 -0.00541 -0.00583 -0.00542
F33 -0.00017 -0.00067 0.00090
F34 -0.00057 -0.00108 -0.00045
F35 0.00065 0.00170 -0.00185
F36 0.00064 0.00169 0.00041
Mg1 0.00002 -0.00103 -0.00058
Mg2 -0.00024 -0.00107 -0.00054
Mg3 -0.00034 0.00118 -0.00582
Mg4 -0.00014 0.00042 -0.00139
K1 0.00053 0.00257 -0.00177
K2 -0.00080 -0.00032 -0.00149
K3 0.00190 -0.00088 0.00224
K4 0.00173 -0.00134 -0.00155
K5 0.00010 0.00008 -0.00298
K6 -0.00258 0.00354 -0.00181
K7 0.00847 0.01240 0.05876
K8 -0.00015 -0.00812 -0.00548
K9 -0.00052 -0.00101 -0.00013
K10 0.00026 0.00017 -0.00151
K11 -0.00002 -0.00016 0.00057
K12 -0.00047 -0.00147 0.00252
Zn1 -0.00285 -0.00190 0.00342
Zn2 0.00470 0.00960 -0.00309
Zn3 0.00111 -0.00346 0.00611
Sn1 -0.00100 0.00060 -0.00429
Sn2 0.00131 -0.00079 -0.00512
Sn3 -0.00673 0.00673 0.01511
Sn4 0.00018 0.00115 -0.00206
Sn5 -0.00799 -0.00743 -0.01542

K8 moved by 0.01500 0.00000 0.00001; energy -95576.107999
F1 0.00195 -0.00038 0.00008
F2 -0.00016 0.00078 -0.00080
F3 0.00087 0.00019 0.00105
F4 0.00037 -0.00049 0.00051
F5 0.00021 0.00015 0.00035
F6 -0.00033 0.00089 0.00064
F7 0.00219 0.00009 -0.00055
F8 -0.00003 -0.00015 -0.00067
F9 -0.00061 -0.00105 0.00140
F10 0.00674 -0.00420 -0.00097
F11 0.00149 0.00068 -0.00207
F12 0.00007 0.00051 -0.00046
F13 -0.00302 -0.00004 0.00055
F14 -0.00365 -0.00253 -0.00331
F15 -0.00007 0.00001 0.00093
F16 -0.00050 0.00016 -0.00055
F17 0.00075 -0.00029 0.00017
F18 0.00119 0.00287 -0.00007
F19 0.00545 -0.00640 -0.00519
F20 0.00014 -0.00011 0.00020
F21 0.00019 0.00035 0.00055
F22 0.00270 0.00212 -0.00064
F23 0.00047 -0.00016 0.00029
F24 0.00049 -0.00032 -0.00040
F25 -0.00015 -0.00026 0.00024
F26 -0.00090 -0.00123 -0.00123
F27 0.00022 -0.00032 -0.00017
F28 0.00176 -0.00031 -0.00111
F29 -0.00016 -0.00053 -0.00007
F30 -0.00025 -0.00145 0.00157
F31 0.00042 -0.00042 -0.00043
F32 -0.00079 0.00025 0.00057
F33 -0.00037 -0.00029 0.00021
F34 -0.00013 -0.00037 -0.00033
F35 -0.00029 0.00072 -0.00082
F36 -0.00016 -0.00014 0.00018
Mg1 -0.00339 -0.00499 -0.00070
Mg2 -0.00037 -0.00018 -0.00003
Mg3 0.00016 0.00114 -0.00185
Mg4 0.00031 -0.00056 0.00047
K1 -0.00015 0.00007 -0.00071
K2 0.00030 -0.00099 -0.00234
K3 0.00227 -0.00237 0.00446
K4 0.00008 -0.00007 0.00028
K5 -0.00051 0.00087 -0.00083
K6 0.00012 -0.00080 0.00001
K7 -0.00290 0.00013 0.00181
K8 -0.04259 0.00835 0.00883
K9 -0.00045 -0.00017 0.00029
K10 0.00011 -0.00017 -0.00052
K11 0.00153 0.00065 0.00051
K12 0.00012 -0.00016 0.00062
Zn1 -0.00102 0.00235 -0.00256
Zn2 -0.00008 0.00344 -0.00028
Zn3 0.00000 -0.00036 0.00087
Sn1 0.02533 0.00230 -0.00112
Sn2 -0.00076 0.00218 0.00574
Sn3 0.00565 0.00081 -0.00078
Sn4 0.00073 -0.00071 -0.00122
Sn5 -0.00058 0.00097 -0.00098

K8 moved by -0.01500 0.00000 -0.00001; energy -95576.107985
F1 -0.00216 0.00074 0.00035
F2 0.00001 -0.00120 0.00031
F3 -0.00002 0.00088 0.00023
F4 0.00049 -0.00045 0.00038
F5 0.00019 0.00026 0.00012
F6 -0.00016 -0.00079 -0.00047
F7 -0.00380 0.00081 0.00060
F8 -0.00005 -0.00054 -0.00030
F9 0.00062 -0.00073 0.00015
F10 -0.00604 0.00598 0.00003
F11 -0.00335 0.00044 0.00041
F12 0.00004 0.00081 -0.00020
F13 0.00605 -0.00105 0.00110
F14 0.00462 0.00256 0.00194
F15 0.00016 0.00005 0.00037
F16 -0.00055 0.00015 -0.00087
F17 -0.00087 0.00063 0.00069
F18 -0.00122 -0.00446 0.00141
F19 -0.00506 0.00544 0.00270
F20 0.00140 -0.00023 -0.00057
F21 0.00008 -0.00027 0.00063
F22 -0.00144 -0.00239 0.00020
F23 0.00041 -0.00025 0.00014
F24 0.00041 -0.00050 -0.00005
F25 -0.00035 0.00025 -0.00010
F26 0.00139 -0.00125 -0.00050
F27 0.00043 -0.00043 0.00006
F28 -0.00234 -0.00092 0.00053
F29 -0.00013 -0.00065 0.00028
F30 0.00076 -0.00055 0.00067
F31 0.00029 0.00012 -0.00001
F32 0.00041 -0.00046 0.00070
F33 0.00037 0.00018 0.00009
F34 -0.00039 -0.00005 -0.00022
F35 0.00132 0.00170 -0.00091
F36 -0.00035 -0.00037 0.00010
Mg1 0.00353 0.00332 -0.00054
Mg2 0.00008 -0.00028 0.00006
Mg3 -0.00173 0.00189 -0.00279
Mg4 -0.00005 -0.00036 0.00117
K1 -0.00012 0.00000 -0.00034
K2 -0.00200 0.00076 0.00212
K3 0.00083 0.00199 -0.00272
K4 0.00001 0.00006 0.00038
K5 0.00087 -0.00004 0.00049
K6 0.00019 0.00159 -0.00021
K7 0.00162 -0.00131 -0.00008
K8 0.04307 -0.00783 -0.00891
K9 -0.00064 -0.00021 0.00034
K10 0.00024 -0.00042 -0.00036
K11 -0.00159 -0.00139 0.00048
K12 0.00036 -0.00041 0.00048
Zn1 -0.00259 -0.00370 0.00520
Zn2 -0.00114 0.00080 -0.00031
Zn3 -0.00073 -0.00004 0.00013
Sn1 -0.02890 0.00279 0.00039
Sn2 0.00375 -0.00265 -0.00725
Sn3 -0.00633 0.00158 0.00435
Sn4 0.00062 -0.00091 -0.00112
Sn5 -0.00052 0.00131 -0.00137

K8 moved by 0.00445 0.01433 0.00000; energy -95576.108002
F1 -0.00220 -0.00047 -0.00496
F2 0.00098 -0.00242 0.00050
F3 0.00081 0.00001 0.00238
F4 0.00046 -0.00091 0.00111
F5 0.00012 -0.00030 0.00076
F6 0.00045 -0.00169 -0.00072
F7 -0.00137 0.00165 0.00221
F8 0.00002 -0.00098 0.00001
F9 -0.00001 -0.00022 0.00236
F10 -0.00086 0.00709 -0.00050
F11 0.00022 0.00454 -0.00168
F12 0.00035 0.00103 -0.00004
F13 0.00304 -0.00005 0.00245
F14 -0.00155 0.00130 -0.00258
F15 0.00003 0.00028 0.00011
F16 -0.00067 0.00010 -0.00096
F17 0.00048 -0.00011 -0.00118
F18 -0.00088 0.00605 0.00047
F19 -0.00217 0.00279 -0.00152
F20 0.00011 0.00073 0.00071
F21 0.00020 -0.00096 0.00117
F22 0.00115 0.00897 -0.00141
F23 0.00069 -0.00158 -0.00022
F24 0.00035 -0.00036 -0.00135
F25 0.00010 -0.00242 0.00112
F26 -0.00095 -0.00170 -0.00188
F27 0.00030 -0.00097 -0.00012
F28 0.00062 0.00208 0.00037
F29 -0.00027 -0.00032 0.00070
F30 -0.00055 -0.00152 0.00191
F31 0.00081 -0.00298 -0.00142
F32 -0.00008 -0.00098 -0.00062
F33 -0.00024 -0.00048 -0.00042
F34 -0.00102 -0.00349 -0.00048
F35 -0.00085 -0.00058 0.00006
F36 -0.00022 -0.00048 0.00057
Mg1 -0.00426 0.01151 0.00129
Mg2 -0.00042 0.00053 -0.00132
Mg3 -0.00101 0.00210 -0.00427
Mg4 -0.00016 0.00148 0.00071
K1 -0.00011 -0.00036 -0.00053
K2 -0.00168 -0.00096 0.00155
K3 -0.00054 -0.00093 -0.00175
K4 0.00005 0.00007 0.00040
K5 0.00054 0.00159 -0.00384
K6 -0.00132 0.00347 -0.00018
K7 -0.00058 0.00339 0.00840
K8 -0.00427 -0.04248 -0.00097
K9 -0.00047 0.00022 -0.00034
K10 0.00028 0.00112 -0.00019
K11 0.00138 0.00232 0.00098
K12 0.00036 0.00177 0.00009
Zn1 0.00209 -0.00097 -0.00700
Zn2 0.00312 0.00959 -0.00057
Zn3 -0.00069 0.00297 0.00030
Sn1 0.00631 -0.00502 -0.00346
Sn2 0.00381 -0.00353 0.00853
Sn3 0.00002 0.00199 0.00542
Sn4 0.00060 -0.00173 -0.00031
Sn5 -0.00040 0.00126 -0.00026

K8 moved by -0.00445 -0.01433 0.00000; energy -95576.107986
F1 0.00197 0.00093 0.00536
F2 -0.00112 0.00200 -0.00098
F3 0.00005 0.00105 -0.00109
F4 0.00040 -0.00004 -0.00022
F5 0.00028 0.00072 -0.00029
F6 -0.00094 0.00180 0.00088
F7 -0.00018 -0.00035 -0.00229
F8 -0.00010 0.00030 -0.00098
F9 0.00003 -0.00158 -0.00077
F10 0.00183 -0.00564 -0.00049
F11 -0.00208 -0.00341 0.00003
F12 -0.00024 0.00030 -0.00062
F13 -0.00006 -0.00109 -0.00076
F14 0.00255 -0.00131 0.00118
F15 0.00006 -0.00021 0.00119
F16 -0.00038 0.00022 -0.00047
F17 -0.00060 0.00046 0.00203
F18 0.00056 -0.00776 0.00079
F19 0.00190 -0.00323 -0.00073
F20 0.00143 -0.00107 -0.00108
F21 0.00007 0.00103 0.00001
F22 -0.00015 -0.01046 0.00113
F23 0.00018 0.00115 0.00066
F24 0.00055 -0.00046 0.00091
F25 -0.00060 0.00242 -0.00099
F26 0.00148 -0.00081 0.00016
F27 0.00036 0.00022 0.00002
F28 -0.00120 -0.00331 -0.00097
F29 -0.00002 -0.00086 -0.00048
F30 0.00109 -0.00052 0.00033
F31 -0.00011 0.00269 0.00099
F32 -0.00027 0.00075 0.00189
F33 0.00024 0.00038 0.00071
F34 0.00050 0.00305 -0.00006
F35 0.00187 0.00300 -0.00178
F36 -0.00028 -0.00004 -0.00029
Mg1 0.00425 -0.01300 -0.00250
Mg2 0.00013 -0.00099 0.00135
Mg3 -0.00057 0.00096 -0.00039
Mg4 0.00043 -0.00241 0.00095
K1 -0.00015 0.00043 -0.00051
K2 -0.00002 0.00070 -0.00180
K3 0.00363 0.00049 0.00352
K4 0.00005 -0.00007 0.00026
K5 -0.00020 -0.00076 0.00355
K6 0.00166 -0.00269 -0.00001
K7 -0.00071 -0.00465 -0.00685
K8 0.00567 0.04365 0.00097
K9 -0.00063 -0.00059 0.00097
K10 0.00007 -0.00171 -0.00068
K11 -0.00140 -0.00306 0.00001
K12 0.00012 -0.00233 0.00100
Zn1 -0.00564 -0.00043 0.00957
Zn2 -0.00440 -0.00541 -0.00001
Zn3 -0.00002 -0.00338 0.00068
Sn1 -0.00987 0.01037 0.00253
Sn2 -0.00074 0.00296 -0.01002
Sn3 -0.00073 0.00050 -0.00178
Sn4 0.00074 0.00010 -0.00202
Sn5 -0.00070 0.00102 -0.00210

K8 moved by 0.00257 0.00397 0.01424; energy -95576.107864
F1 -0.00121 -0.00303 -0.00051
F2 0.00005 -0.00042 0.00102
F3 0.00014 0.00199 -0.00096
F4 0.00039 -0.00014 -0.00035
F5 0.00029 0.00024 -0.00072
F6 0.00009 -0.00090 0.00041
F7 -0.00122 0.00250 0.00417
F8 -0.00005 0.00002 -0.00111
F9 0.00028 -0.00031 0.00181
F10 -0.00005 0.00210 0.00347
F11 -0.00089 0.00215 0.00908
F12 0.00000 0.00084 -0.00132
F13 -0.00147 0.00114 0.00163
F14 -0.00451 -0.00174 -0.00088
F15 -0.00063 -0.00067 -0.00114
F16 -0.00089 0.00029 -0.00220
F17 0.00190 -0.00179 -0.00369
F18 0.00029 0.00213 0.00272
F19 -0.00016 0.00221 0.00330
F20 0.00258 -0.00073 -0.00249
F21 0.00012 0.00044 0.00026
F22 0.00077 0.00213 0.00272
F23 0.00042 -0.00159 0.00018
F24 -0.00036 -0.00134 -0.00248
F25 -0.00006 -0.00052 0.00087
F26 0.00040 -0.00209 0.00073
F27 -0.00024 -0.00004 -0.00135
F28 -0.00528 -0.00127 0.01977
F29 0.00016 -0.00060 -0.00116
F30 -0.00037 -0.00024 0.00185
F31 0.00014 -0.00083 0.00062
F32 0.00079 -0.00161 -0.00224
F33 -0.00086 -0.00209 -0.00033
F34 -0.00044 -0.00107 0.00083
F35 0.00081 0.00216 -0.00060
F36 0.00005 0.00052 -0.00060
Mg1 -0.00133 0.00353 -0.00576
Mg2 -0.00005 -0.00101 0.00200
Mg3 -0.00012 0.00014 -0.00106
Mg4 0.00029 0.00038 0.00160
K1 -0.00019 0.00040 0.00201
K2 -0.00306 0.00168 0.00223
K3 0.00445 -0.00406 0.00282
K4 0.00002 0.00004 0.00162
K5 -0.00057 -0.00266 0.00138
K6 -0.00014 0.00073 -0.00156
K7 0.00012 0.00760 0.00636
K8 0.00359 -0.01464 -0.06007
K9 -0.00057 -0.00059 0.00128
K10 0.00013 0.00056 0.00011
K11 0.00045 0.00081 -0.00125
K12 0.00023 -0.00040 0.00046
Zn1 -0.00607 -0.00776 0.00385
Zn2 0.00012 0.00342 -0.00271
Zn3 -0.00031 0.00007 0.00045
Sn1 0.00206 -0.00168 -0.00962
Sn2 0.01062 0.00813 0.01388
Sn3 -0.00023 0.00548 0.00325
Sn4 -0.00005 0.00048 0.00391
Sn5 -0.00035 0.00152 0.00317

K8 moved by -0.00257 -0.00397 -0.01424; energy -95576.107864
F1 0.00098 0.00340 0.00099
F2 -0.00020 0.00001 -0.00153
F3 0.00070 -0.00094 0.00224
F4 0.00048 -0.00080 0.00125
F5 0.00011 0.00016 0.00120
F6 -0.00058 0.00100 -0.00023
F7 -0.00038 -0.00163 -0.00414
F8 -0.00003 -0.00072 0.00014
F9 -0.00026 -0.00147 -0.00020
F10 0.00122 -0.00082 -0.00447
F11 -0.00077 -0.00092 -0.01177
F12 0.00011 0.00048 0.00067
F13 0.00444 -0.00225 0.00009
F14 0.00553 0.00175 -0.00057
F15 0.00072 0.00074 0.00244
F16 -0.00015 0.00002 0.00078
F17 -0.00202 0.00212 0.00453
F18 -0.00063 -0.00380 -0.00145
F19 -0.00012 -0.00266 -0.00554
F20 -0.00104 0.00038 0.00212
F21 0.00014 -0.00037 0.00093
F22 0.00049 -0.00239 -0.00315
F23 0.00045 0.00118 0.00025
F24 0.00127 0.00053 0.00203
F25 -0.00044 0.00050 -0.00072
F26 0.00009 -0.00040 -0.00249
F27 0.00089 -0.00070 0.00123
F28 0.00447 0.00007 -0.01848
F29 -0.00046 -0.00057 0.00138
F30 0.00089 -0.00179 0.00041
F31 0.00057 0.00054 -0.00106
F32 -0.00115 0.00139 0.00350
F33 0.00086 0.00195 0.00064
F34 -0.00008 0.00063 -0.00137
F35 0.00022 0.00026 -0.00114
F36 -0.00055 -0.00102 0.00088
Mg1 0.00141 -0.00521 0.00447
Mg2 -0.00024 0.00055 -0.00197
Mg3 -0.00144 0.00290 -0.00362
Mg4 -0.00002 -0.00129 0.00003
K1 -0.00008 -0.00033 -0.00307
K2 0.00132 -0.00191 -0.00246
K3 -0.00140 0.00370 -0.00105
K4 0.00008 -0.00005 -0.00096
K5 0.00091 0.00345 -0.00172
K6 0.00045 0.00008 0.00136
K7 -0.00143 -0.00900 -0.00475
K8 -0.00291 0.01495 0.05913
K9 -0.00052 0.00022 -0.00065
K10 0.00022 -0.00113 -0.00100
K11 -0.00050 -0.00157 0.00222
K12 0.00025 -0.00016 0.00065
Zn1 0.00254 0.00647 -0.00118
Zn2 -0.00135 0.00085 0.00213
Zn3 -0.00041 -0.00048 0.00057
Sn1 -0.00542 0.00698 0.00863
Sn2 -0.00735 -0.00846 -0.01517
Sn3 -0.00048 -0.00306 0.00042
Sn4 0.00138 -0.00210 -0.00623
Sn5 -0.00075 0.00074 -0.00552

K9 moved by 0.01500 0.00000 0.00001; energy -95576.108047
F1 -0.00024 0.00029 0.00026
F2 -0.00043 -0.00010 -0.00119
F3 -0.00036 -0.00036 0.00274
F4 -0.00235 -0.00145 0.00265
F5 0.00116 0.00012 -0.00008
F6 0.00003 0.00004 -0.00005
F7 -0.00117 0.00057 0.00086
F8 0.00315 -0.00027 -0.00068
F9 -0.00014 -0.00157 0.00141
F10 0.00050 0.00066 -0.00068
F11 -0.00129 -0.00029 -0.00039
F12 -0.00127 0.00454 -0.00036
F13 0.00170 -0.00065 0.00097
F14 0.00046 0.00014 -0.00078
F15 0.00081 0.00012 0.00106
F16 0.00216 -0.00045 -0.00041
F17 -0.00016 0.00060 0.00065
F18 -0.00012 -0.00104 0.00048
F19 -0.00004 -0.00033 -0.00119
F20 0.00328 -0.00031 -0.00060
F21 0.00353 0.00064 0.00053
F22 0.00057 -0.00013 -0.00039
F23 0.00017 -0.00116 -0.00021
F24 0.00120 -0.00035 0.00017
F25 -0.00048 0.00005 -0.00090
F26 0.00013 -0.00114 -0.00084
F27 0.00291 -0.00116 0.00025
F28 -0.00037 -0.00049 -0.00033
F29 0.00256 -0.00074 -0.00044
F30 -0.00002 -0.00102 0.00196
F31 0.00070 -0.00020 -0.00038
F32 -0.00027 0.00031 0.00084
F33 -0.00017 -0.00091 -0.00038
F34 -0.00037 -0.00012 -0.00011
F35 0.00346 0.00201 -0.00088
F36 -0.00220 0.00411 0.00011
Mg1 0.00048 -0.00103 -0.00059
Mg2 0.02629 -0.00082 0.00005
Mg3 -0.00242 0.00454 -0.00774
Mg4 -0.00247 0.00227 0.00581
K1 0.00111 0.00243 -0.00058
K2 -0.00092 -0.00003 -0.00015
K3 0.00295 -0.00149 0.00285
K4 0.00126 0.00232 0.00027
K5 0.00122 -0.00068 0.00145
K6 0.00003 0.00043 0.00004
K7 -0.00071 -0.00049 0.00079
K8 0.00064 0.00033 -0.00007
K9 -0.03493 -0.00565 -0.00279
K10 0.00170 -0.00123 -0.00197
K11 -0.00019 -0.00039 0.00060
K12 0.00169 -0.00128 -0.00100
Zn1 -0.00332 0.00235 -0.00417
Zn2 -0.00022 0.00193 -0.00022
Zn3 -0.00326 0.00262 0.00549
Sn1 -0.00188 0.00290 -0.00076
Sn2 0.00184 -0.00024 -0.00065
Sn3 -0.00004 0.00128 0.00193
Sn4 -0.00233 -0.00606 -0.00136
Sn5 -0.00353 -0.00395 -0.00128

K9 moved by -0.01500 0.00000 -0.00001; energy -95576.108063
F1 0.00000 0.00006 0.00015
F2 0.00029 -0.00032 0.00070
F3 0.00089 0.00137 -0.00136
F4 0.00343 0.00054 -0.00180
F5 -0.00118 0.00018 0.00035
F6 -0.00052 0.00006 0.00021
F7 -0.00045 0.00030 -0.00080
F8 -0.00275 -0.00029 -0.00006
F9 0.00016 -0.00022 0.00018
F10 0.00066 0.00063 -0.00033
F11 -0.00057 0.00141 -0.00130
F12 0.00163 -0.00326 -0.00031
F13 0.00128 -0.00045 0.00069
F14 0.00057 -0.00011 -0.00060
F15 -0.00072 -0.00006 0.00025
F16 -0.00320 0.00078 -0.00098
F17 0.00004 -0.00026 0.00020
F18 -0.00041 -0.00072 0.00068
F19 -0.00027 -0.00012 -0.00104
F20 -0.00174 -0.00001 0.00021
F21 -0.00326 -0.00057 0.00064
F22 0.00070 -0.00011 -0.00006
F23 0.00071 0.00074 0.00065
F24 -0.00030 -0.00047 -0.00063
F25 -0.00003 -0.00006 0.00104
F26 0.00037 -0.00136 -0.00089
F27 -0.00225 0.00038 -0.00038
F28 -0.00025 -0.00074 -0.00014
F29 -0.00287 -0.00046 0.00068
F30 0.00054 -0.00100 0.00029
F31 0.00000 -0.00009 -0.00004
F32 -0.00011 -0.00053 0.00043
F33 0.00017 0.00081 0.00068
F34 -0.00015 -0.00031 -0.00043
F35 -0.00243 0.00040 -0.00083
F36 0.00148 -0.00459 0.00018
Mg1 -0.00039 -0.00059 -0.00064
Mg2 -0.02659 0.00036 -0.00003
Mg3 0.00076 -0.00150 0.00309
Mg4 0.00281 -0.00319 -0.00416
K1 -0.00136 -0.00239 -0.00047
K2 -0.00079 -0.00021 -0.00009
K3 0.00012 0.00108 -0.00107
K4 -0.00118 -0.00229 0.00039
K5 -0.00086 0.00150 -0.00180
K6 0.00029 0.00037 -0.00023
K7 -0.00059 -0.00074 0.00089
K8 0.00045 0.00022 0.00006
K9 0.03385 0.00532 0.00333
K10 -0.00136 0.00063 0.00106
K11 0.00014 -0.00036 0.00038
K12 -0.00121 0.00073 0.00212
Zn1 -0.00015 -0.00371 0.00682
Zn2 -0.00102 0.00230 -0.00038
Zn3 0.00247 -0.00302 -0.00450
Sn1 -0.00155 0.00239 -0.00016
Sn2 0.00126 -0.00024 -0.00087
Sn3 -0.00064 0.00116 0.00169
Sn4 0.00358 0.00445 -0.00098
Sn5 0.00251 0.00620 -0.00107

K9 moved by 0.00445 0.01433 0.00000; energy -95576.107851
F1 0.00029 -0.00041 0.00039
F2 -0.00041 0.00052 -0.00136
F3 -0.00060 0.00372 0.00185
F4 -0.00194 0.00270 0.00201
F5 -0.00015 0.00416 -0.00012
F6 -0.00003 0.00014 -0.00124
F7 -0.00114 0.00113 0.00087
F8 0.00103 0.00354 -0.00067
F9 -0.00050 -0.00197 0.00255
F10 0.00049 0.00053 -0.00042
F11 -0.00185 -0.00081 0.00032
F12 0.00059 0.00203 0.00001
F13 0.00118 -0.00084 0.00206
F14 0.00014 -0.00081 -0.00024
F15 -0.00072 -0.00308 0.00042
F16 0.00182 0.00344 0.00266
F17 0.00161 -0.00174 -0.00131
F18 -0.00015 -0.00118 0.00085
F19 0.00008 -0.00025 -0.00050
F20 0.00284 0.00401 -0.00220
F21 0.00186 0.00467 0.00048
F22 0.00064 -0.00021 -0.00019
F23 -0.00098 -0.00254 -0.00082
F24 -0.00035 -0.00350 -0.00057
F25 -0.00053 0.00068 -0.00108
F26 0.00063 -0.00184 -0.00062
F27 0.00148 0.00600 0.00346
F28 -0.00061 -0.00136 0.00005
F29 0.00328 0.00399 -0.00376
F30 0.00007 -0.00055 0.00186
F31 0.00078 -0.00020 -0.00169
F32 0.00161 -0.00212 -0.00124
F33 -0.00121 -0.00198 -0.00112
F34 -0.00014 0.00020 -0.00069
F35 0.00251 0.00586 -0.00074
F36 0.00049 0.00098 0.00045
Mg1 0.00016 -0.00128 -0.00007
Mg2 0.00843 -0.00988 -0.00019
Mg3 0.00171 0.00136 -0.01141
Mg4 0.00196 -0.00061 0.01020
K1 0.00231 0.00419 -0.00062
K2 -0.00088 0.00125 0.00040
K3 0.00097 -0.00122 -0.00042
K4 0.00250 0.00408 0.00025
K5 -0.00037 -0.00042 -0.00145
K6 0.00018 0.00020 0.00025
K7 -0.00064 0.00081 0.00126
K8 0.00059 0.00070 -0.00055
K9 -0.01596 -0.05925 -0.00189
K10 -0.00021 -0.00130 0.00090
K11 -0.00006 -0.00063 0.00079
K12 -0.00021 -0.00130 0.00190
Zn1 0.00098 -0.00137 -0.00697
Zn2 -0.00067 0.00175 0.00040
Zn3 0.00150 -0.00073 0.01008
Sn1 -0.00171 0.00347 -0.00213
Sn2 0.00128 0.00310 -0.00077
Sn3 -0.00064 0.00475 0.00154
Sn4 -0.00592 0.01363 -0.00112
Sn5 -0.00738 0.01580 -0.00053

K9 moved by -0.00445 -0.01433 0.00000; energy -95576.107862
F1 -0.00052 0.00075 0.00002
F2 0.00026 -0.00094 0.00087
F3 0.00136 -0.00271 -0.00050
F4 0.00287 -0.00358 -0.00115
F5 0.00041 -0.00382 0.00050
F6 -0.00046 -0.00005 0.00141
F7 -0.00048 -0.00026 -0.00081
F8 -0.00095 -0.00416 -0.00018
F9 0.00051 0.00018 -0.00096
F10 0.00066 0.00077 -0.00058
F11 0.00000 0.00192 -0.00202
F12 -0.00046 -0.00078 -0.00067
F13 0.00180 -0.00026 -0.00038
F14 0.00089 0.00083 -0.00115
F15 0.00080 0.00314 0.00088
F16 -0.00285 -0.00368 -0.00440
F17 -0.00174 0.00208 0.00217
F18 -0.00039 -0.00059 0.00032
F19 -0.00039 -0.00020 -0.00175
F20 -0.00133 -0.00494 0.00219
F21 -0.00159 -0.00459 0.00068
F22 0.00063 -0.00004 -0.00027
F23 0.00185 0.00213 0.00125
F24 0.00126 0.00267 0.00012
F25 0.00002 -0.00069 0.00120
F26 -0.00014 -0.00065 -0.00113
F27 -0.00087 -0.00610 -0.00321
F28 -0.00001 0.00013 -0.00052
F29 -0.00352 -0.00453 0.00358
F30 0.00045 -0.00146 0.00037
F31 -0.00007 -0.00009 0.00126
F32 -0.00197 0.00190 0.00249
F33 0.00122 0.00186 0.00143
F34 -0.00038 -0.00063 0.00014
F35 -0.00149 -0.00345 -0.00096
F36 -0.00102 -0.00142 -0.00017
Mg1 -0.00006 -0.00034 -0.00118
Mg2 -0.00872 0.00941 0.00022
Mg3 -0.00327 0.00161 0.00670
Mg4 -0.00170 -0.00025 -0.00861
K1 -0.00263 -0.00415 -0.00043
K2 -0.00082 -0.00149 -0.00065
K3 0.00210 0.00085 0.00217
K4 -0.00236 -0.00405 0.00041
K5 0.00072 0.00121 0.00113
K6 0.00014 0.00060 -0.00044
K7 -0.00066 -0.00203 0.00042
K8 0.00049 -0.00014 0.00054
K9 0.01487 0.05872 0.00249
K10 0.00055 0.00073 -0.00177
K11 0.00001 -0.00012 0.00019
K12 0.00069 0.00072 -0.00082
Zn1 -0.00455 0.00008 0.00966
Zn2 -0.00058 0.00247 -0.00099
Zn3 -0.00221 0.00026 -0.00902
Sn1 -0.00170 0.00182 0.00122
Sn2 0.00181 -0.00356 -0.00077
Sn3 -0.00004 -0.00231 0.00209
Sn4 0.00737 -0.01537 -0.00122
Sn5 0.00616 -0.01341 -0.00181

K9 moved by 0.00257 0.00397 0.01424; energy -95576.107942
F1 -0.00014 -0.00006 -0.00070
F2 -0.00112 -0.00031 -0.00294
F3 0.00096 0.00175 0.00437
F4 0.00189 0.00114 0.00377
F5 -0.00060 0.00112 0.00418
F6 0.00015 -0.00145 -0.00253
F7 0.00023 0.00051 -0.00183
F8 0.00120 0.00079 0.00352
F9 0.00014 -0.00004 0.00027
F10 0.00063 0.00093 -0.00190
F11 -0.00062 0.00164 -0.00073
F12 0.00006 0.00125 0.00370
F13 0.00226 0.00092 -0.00065
F14 0.00055 0.00037 -0.00117
F15 0.00020 -0.00118 0.00149
F16 0.00212 0.00083 0.00648
F17 0.00029 -0.00081 0.00140
F18 -0.00036 -0.00046 -0.00001
F19 -0.00046 -0.00023 -0.00208
F20 -0.00026 0.00050 0.00515
F21 0.00109 0.00147 -0.00020
F22 0.00059 -0.00009 -0.00145
F23 -0.00070 -0.00270 -0.00061
F24 0.00059 -0.00152 0.00060
F25 -0.00149 -0.00015 -0.00283
F26 0.00020 -0.00152 -0.00179
F27 0.00216 0.00287 0.00732
F28 -0.00036 -0.00034 -0.00039
F29 -0.00119 0.00053 0.00542
F30 0.00116 -0.00038 -0.00078
F31 0.00129 -0.00177 -0.00307
F32 0.00024 -0.00113 0.00153
F33 -0.00092 -0.00220 -0.00091
F34 -0.00027 -0.00076 -0.00190
F35 0.00166 0.00305 -0.00333
F36 -0.00015 0.00054 0.00405
Mg1 -0.00014 -0.00024 0.00294
Mg2 0.00518 -0.00317 -0.01067
Mg3 -0.00560 -0.00609 0.00198
Mg4 0.00490 0.00783 0.01217
K1 0.00074 0.00156 -0.00272
K2 -0.00095 0.00066 0.00041
K3 0.00337 -0.00283 0.00247
K4 0.00086 0.00135 -0.00174
K5 0.00174 -0.00208 0.00145
K6 0.00019 0.00071 0.00239
K7 -0.00076 0.00010 0.00133
K8 0.00054 -0.00024 0.00099
K9 -0.01078 -0.01832 -0.04518
K10 -0.00128 0.00129 0.00141
K11 0.00000 -0.00009 0.00296
K12 -0.00106 0.00130 0.00227
Zn1 -0.00682 -0.00711 0.00417
Zn2 -0.00080 0.00276 0.00337
Zn3 0.00395 0.00768 0.01133
Sn1 -0.00200 0.00139 0.00207
Sn2 0.00183 0.00068 -0.00020
Sn3 -0.00002 0.00224 0.00249
Sn4 -0.00155 0.00305 -0.00908
Sn5 -0.00253 0.00450 -0.00883

K9 moved by -0.00257 -0.00397 -0.01424; energy -95576.107939
F1 -0.00010 0.00041 0.00110
F2 0.00096 -0.00011 0.00244
F3 -0.00014 -0.00070 -0.00303
F4 -0.00100 -0.00208 -0.00293
F5 0.00075 -0.00082 -0.00392
F6 -0.00064 0.00157 0.00270
F7 -0.00184 0.00037 0.00189
F8 -0.00099 -0.00136 -0.00428
F9 -0.00013 -0.00174 0.00129
F10 0.00052 0.00037 0.00089
F11 -0.00124 -0.00052 -0.00094
F12 0.00005 0.00005 -0.00437
F13 0.00072 -0.00204 0.00232
F14 0.00048 -0.00035 -0.00021
F15 -0.00012 0.00124 -0.00019
F16 -0.00317 -0.00090 -0.00814
F17 -0.00041 0.00116 -0.00055
F18 -0.00018 -0.00130 0.00116
F19 0.00014 -0.00021 -0.00015
F20 0.00179 -0.00089 -0.00550
F21 -0.00083 -0.00142 0.00068
F22 0.00069 -0.00017 0.00100
F23 0.00156 0.00226 0.00106
F24 0.00031 0.00069 -0.00104
F25 0.00100 0.00014 0.00297
F26 0.00031 -0.00098 0.00006
F27 -0.00152 -0.00316 -0.00718
F28 -0.00026 -0.00090 -0.00009
F29 0.00089 -0.00168 -0.00521
F30 -0.00064 -0.00165 0.00302
F31 -0.00058 0.00147 0.00263
F32 -0.00061 0.00091 -0.00026
F33 0.00094 0.00211 0.00121
F34 -0.00025 0.00033 0.00135
F35 -0.00062 -0.00061 0.00172
F36 -0.00036 -0.00102 -0.00377
Mg1 0.00024 -0.00140 -0.00418
Mg2 -0.00547 0.00272 0.01072
Mg3 0.00409 0.00921 -0.00661
Mg4 -0.00473 -0.00890 -0.01071
K1 -0.00101 -0.00147 0.00168
K2 -0.00076 -0.00091 -0.00064
K3 -0.00027 0.00240 -0.00071
K4 -0.00077 -0.00137 0.00239
K5 -0.00141 0.00292 -0.00177
K6 0.00013 0.00010 -0.00260
K7 -0.00054 -0.00132 0.00034
K8 0.00054 0.00080 -0.00100
K9 0.00967 0.01791 0.04573
K10 0.00165 -0.00188 -0.00229
K11 -0.00006 -0.00067 -0.00196
K12 0.00152 -0.00185 -0.00118
Zn1 0.00321 0.00570 -0.00159
Zn2 -0.00046 0.00148 -0.00396
Zn3 -0.00458 -0.00794 -0.01018
Sn1 -0.00142 0.00391 -0.00298
Sn2 0.00126 -0.00116 -0.00130
Sn3 -0.00066 0.00021 0.00111
Sn4 0.00290 -0.00461 0.00680
Sn5 0.00143 -0.00229 0.00643

K10 moved by 0.01500 0.00000 0.00001; energy -95576.108048
F1 0.00267 -0.00030 0.00050
F2 -0.00036 -0.00016 -0.00113
F3 0.00030 0.00057 -0.00026
F4 0.00372 -0.00074 0.00093
F5 -0.00004 -0.00050 -0.00102
F6 -0.00028 -0.00027 -0.00051
F7 -0.00052 0.00039 -0.00009
F8 0.00020 -0.00035 -0.00057
F9 0.00020 -0.00082 0.00080
F10 0.00038 -0.00015 -0.00104
F11 -0.00098 0.00056 -0.00098
F12 0.00299 0.00104 -0.00051
F13 0.00160 0.00028 0.00044
F14 0.00055 -0.00005 -0.00057
F15 -0.00046 -0.00057 0.00087
F16 -0.00245 -0.00193 0.00293
F17 0.00226 0.00165 -0.00052
F18 -0.00036 -0.00057 0.00066
F19 -0.00016 -0.00009 -0.00105
F20 0.00036 -0.00006 0.00047
F21 -0.00231 0.00205 0.00081
F22 0.00036 -0.00102 0.00032
F23 0.00033 -0.00029 0.00012
F24 0.00047 -0.00030 -0.00033
F25 0.00061 -0.00063 0.00144
F26 0.00062 -0.00137 -0.00072
F27 0.00024 -0.00027 0.00006
F28 0.00058 -0.00061 0.00011
F29 -0.00040 0.00028 0.00059
F30 0.00326 -0.00140 0.00061
F31 0.00000 -0.00002 0.00064
F32 -0.00009 -0.00026 0.00052
F33 0.00062 0.00252 0.00044
F34 0.00306 0.00054 -0.00048
F35 0.00042 0.00131 -0.00065
F36 -0.00036 -0.00108 -0.00026
Mg1 -0.00206 0.00213 0.00468
Mg2 -0.00292 0.00234 0.00458
Mg3 -0.00254 -0.00499 -0.00266
Mg4 0.02704 -0.00041 0.00037
K1 0.00094 -0.00130 0.00153
K2 0.00064 0.00164 -0.00017
K3 0.00143 -0.00022 0.00092
K4 -0.00002 0.00003 0.00033
K5 0.00149 0.00277 -0.00025
K6 0.00183 -0.00076 0.00169
K7 -0.00061 -0.00055 0.00073
K8 0.00048 0.00041 -0.00007
K9 0.00099 -0.00105 -0.00124
K10 -0.03558 -0.00254 -0.00217
K11 0.00164 -0.00157 -0.00158
K12 0.00008 -0.00026 0.00063
Zn1 -0.00140 -0.00090 0.00139
Zn2 -0.00341 0.00489 -0.00511
Zn3 0.00012 -0.00036 0.00045
Sn1 -0.00191 0.00232 -0.00038
Sn2 -0.00200 -0.00420 -0.00088
Sn3 -0.00042 0.00142 0.00160
Sn4 -0.00068 0.00260 -0.00621
Sn5 -0.00019 0.00122 -0.00115

K10 moved by -0.01500 0.00000 -0.00001; energy -95576.108044
F1 -0.00290 0.00063 -0.00008
F2 0.00021 -0.00026 0.00065
F3 0.00056 0.00049 0.00154
F4 -0.00286 -0.00020 -0.00004
F5 0.00076 0.00098 0.00163
F6 -0.00062 0.00027 0.00050
F7 -0.00110 0.00048 0.00014
F8 -0.00028 -0.00033 -0.00039
F9 -0.00018 -0.00095 0.00077
F10 0.00076 0.00145 0.00004
F11 -0.00088 0.00056 -0.00071
F12 -0.00289 0.00027 -0.00014
F13 0.00136 -0.00140 0.00124
F14 0.00048 0.00008 -0.00081
F15 0.00054 0.00064 0.00042
F16 0.00125 0.00225 -0.00436
F17 -0.00236 -0.00128 0.00137
F18 -0.00017 -0.00119 0.00050
F19 -0.00016 -0.00035 -0.00118
F20 0.00117 -0.00028 -0.00084
F21 0.00231 -0.00188 0.00037
F22 0.00092 0.00076 -0.00076
F23 0.00054 -0.00013 0.00032
F24 0.00044 -0.00052 -0.00012
F25 -0.00072 0.00071 -0.00145
F26 -0.00012 -0.00112 -0.00102
F27 0.00041 -0.00047 -0.00017
F28 -0.00119 -0.00063 -0.00058
F29 0.00010 -0.00146 -0.00038
F30 -0.00274 -0.00063 0.00163
F31 0.00071 -0.00027 -0.00107
F32 -0.00027 0.00004 0.00074
F33 -0.00024 -0.00278 -0.00013
F34 -0.00358 -0.00097 -0.00007
F35 0.00061 0.00111 -0.00108
F36 -0.00013 0.00056 0.00054
Mg1 0.00223 -0.00376 -0.00592
Mg2 0.00255 -0.00280 -0.00457
Mg3 0.00106 0.00803 -0.00198
Mg4 -0.02672 -0.00051 0.00129
K1 -0.00123 0.00136 -0.00256
K2 -0.00233 -0.00192 -0.00007
K3 0.00165 -0.00018 0.00083
K4 0.00012 -0.00004 0.00033
K5 -0.00117 -0.00192 -0.00008
K6 -0.00150 0.00158 -0.00192
K7 -0.00069 -0.00068 0.00095
K8 0.00061 0.00015 0.00006
K9 -0.00207 0.00069 0.00190
K10 0.03559 0.00196 0.00147
K11 -0.00171 0.00080 0.00253
K12 0.00039 -0.00030 0.00047
Zn1 -0.00216 -0.00045 0.00125
Zn2 0.00208 -0.00067 0.00452
Zn3 -0.00084 -0.00004 0.00054
Sn1 -0.00150 0.00296 -0.00053
Sn2 0.00501 0.00376 -0.00064
Sn3 -0.00026 0.00101 0.00202
Sn4 0.00211 -0.00424 0.00388
Sn5 -0.00092 0.00106 -0.00119

K10 moved by 0.00445 0.01433 0.00000; energy -95576.107878
F1 0.00190 -0.00024 0.00085
F2 -0.00030 0.00052 -0.00119
F3 0.00012 0.00123 -0.00058
F4 0.00114 0.00171 -0.00065
F5 -0.00080 0.00385 -0.00083
F6 -0.00078 0.00407 -0.00030
F7 -0.00057 0.00055 -0.00127
F8 0.00030 -0.00033 -0.00200
F9 0.00029 -0.00419 0.00126
F10 -0.00025 -0.00054 -0.00171
F11 -0.00098 0.00044 -0.00075
F12 0.00154 0.00490 -0.00087
F13 0.00177 -0.00282 0.00162
F14 0.00042 -0.00026 0.00001
F15 -0.00022 -0.00083 0.00159
F16 -0.00215 0.00216 0.00146
F17 0.00283 0.01065 -0.00154
F18 0.00191 -0.00333 -0.00120
F19 -0.00004 -0.00032 -0.00022
F20 -0.00017 0.00102 0.00086
F21 0.00201 0.00299 0.00060
F22 -0.00015 -0.00163 0.00108
F23 0.00017 -0.00077 0.00036
F24 0.00021 -0.00117 0.00001
F25 -0.00050 0.00353 0.00101
F26 0.00105 -0.00218 0.00098
F27 0.00066 -0.00099 0.00014
F28 -0.00156 -0.00350 -0.00059
F29 0.00148 -0.00299 -0.00107
F30 0.00018 0.00266 0.00211
F31 -0.00007 0.00058 0.00079
F32 -0.00021 -0.00035 0.00110
F33 0.00033 0.00279 0.00029
F34 0.00167 0.00449 -0.00029
F35 0.00075 0.00187 -0.00123
F36 -0.00176 -0.00265 -0.00089
Mg1 0.00198 -0.00137 0.00812
Mg2 0.00176 -0.00054 0.00968
Mg3 -0.00791 0.01348 -0.00195
Mg4 0.00837 -0.01047 0.00051
K1 -0.00070 -0.00085 -0.00182
K2 0.00117 0.00295 0.00013
K3 0.00151 -0.00051 0.00114
K4 -0.00007 0.00173 0.00079
K5 0.00290 0.00500 -0.00044
K6 -0.00027 -0.00047 -0.00154
K7 -0.00059 -0.00018 0.00022
K8 0.00064 0.00170 0.00041
K9 -0.00098 -0.00120 0.00181
K10 -0.01242 -0.05660 0.00302
K11 -0.00058 -0.00169 0.00185
K12 0.00021 -0.00053 0.00074
Zn1 -0.00160 -0.00125 0.00192
Zn2 0.00127 0.00206 -0.00985
Zn3 -0.00028 -0.00062 0.00101
Sn1 -0.00324 0.00843 -0.00247
Sn2 -0.00415 0.01358 0.00012
Sn3 -0.00052 0.00248 0.00001
Sn4 0.00381 -0.00050 -0.01158
Sn5 -0.00056 0.00444 -0.00117

K10 moved by -0.00445 -0.01433 0.00000; energy -95576.107883
F1 -0.00214 0.00026 -0.00062
F2 0.00015 -0.00094 0.00069
F3 0.00073 -0.00017 0.00187
F4 -0.00028 -0.00227 0.00174
F5 0.00131 -0.00337 0.00139
F6 0.00015 -0.00404 0.00038
F7 -0.00105 0.00031 0.00133
F8 -0.00038 -0.00036 0.00102
F9 -0.00027 0.00239 0.00033
F10 0.00141 0.00183 0.00072
F11 -0.00088 0.00067 -0.00093
F12 -0.00145 -0.00359 0.00023
F13 0.00121 0.00172 0.00006
F14 0.00061 0.00029 -0.00139
F15 0.00031 0.00089 -0.00029
F16 0.00107 -0.00190 -0.00285
F17 -0.00312 -0.01135 0.00286
F18 -0.00246 0.00156 0.00237
F19 -0.00027 -0.00012 -0.00201
F20 0.00171 -0.00138 -0.00123
F21 -0.00177 -0.00285 0.00058
F22 0.00142 0.00139 -0.00153
F23 0.00070 0.00036 0.00007
F24 0.00069 0.00034 -0.00046
F25 0.00013 -0.00347 -0.00096
F26 -0.00055 -0.00030 -0.00272
F27 -0.00002 0.00025 -0.00026
F28 0.00094 0.00227 0.00012
F29 -0.00178 0.00181 0.00128
F30 0.00030 -0.00413 -0.00015
F31 0.00078 -0.00087 -0.00123
F32 -0.00016 0.00013 0.00016
F33 -0.00029 -0.00297 0.00001
F34 -0.00218 -0.00491 -0.00026
F35 0.00027 0.00055 -0.00050
F36 0.00125 0.00214 0.00116
Mg1 -0.00190 -0.00019 -0.00942
Mg2 -0.00205 0.00002 -0.00960
Mg3 0.00621 -0.01034 -0.00269
Mg4 -0.00812 0.00955 0.00113
K1 0.00042 0.00094 0.00075
K2 -0.00292 -0.00322 -0.00038
K3 0.00157 0.00012 0.00061
K4 0.00016 -0.00173 -0.00012
K5 -0.00250 -0.00415 0.00011
K6 0.00059 0.00125 0.00135
K7 -0.00071 -0.00105 0.00146
K8 0.00044 -0.00114 -0.00043
K9 -0.00011 0.00081 -0.00118
K10 0.01295 0.05638 -0.00412
K11 0.00052 0.00096 -0.00085
K12 0.00026 -0.00004 0.00036
Zn1 -0.00196 -0.00009 0.00071
Zn2 -0.00251 0.00210 0.00921
Zn3 -0.00045 0.00021 0.00000
Sn1 -0.00018 -0.00314 0.00154
Sn2 0.00736 -0.01419 -0.00164
Sn3 -0.00016 -0.00005 0.00361
Sn4 -0.00249 -0.00107 0.00934
Sn5 -0.00054 -0.00217 -0.00116

K10 moved by 0.00257 0.00397 0.01424; energy -95576.107971
F1 0.00239 -0.00282 0.00502
F2 -0.00122 -0.00028 -0.00304
F3 -0.00065 0.00039 -0.00216
F4 0.00156 -0.00075 0.00408
F5 -0.00166 0.00083 0.00335
F6 -0.00145 0.00084 0.00381
F7 -0.00019 -0.00110 -0.00273
F8 0.00058 -0.00171 -0.00329
F9 0.00012 -0.00184 0.00252
F10 -0.00002 -0.00096 -0.00155
F11 -0.00095 0.00058 -0.00207
F12 0.00254 0.00495 -0.00053
F13 0.00123 -0.00045 0.00167
F14 0.00041 0.00017 -0.00156
F15 0.00105 0.00126 0.00173
F16 0.00031 0.00199 0.00104
F17 -0.00100 0.00034 0.00396
F18 -0.00004 -0.00176 0.00145
F19 -0.00002 -0.00032 -0.00240
F20 0.00116 -0.00008 -0.00160
F21 0.00055 0.00110 0.00491
F22 0.00088 0.00090 -0.00028
F23 0.00071 0.00043 -0.00089
F24 0.00040 -0.00011 -0.00045
F25 0.00039 0.00118 0.00417
F26 -0.00079 0.00079 -0.00320
F27 0.00025 -0.00061 -0.00112
F28 -0.00031 -0.00161 0.00066
F29 0.00056 -0.00172 0.00043
F30 0.00005 -0.00029 0.00551
F31 0.00156 -0.00010 -0.00238
F32 -0.00001 0.00002 -0.00015
F33 -0.00008 0.00093 0.00444
F34 0.00138 0.00219 0.00030
F35 0.00045 0.00062 -0.00240
F36 -0.00131 -0.00242 -0.00086
Mg1 0.00500 0.00680 0.01005
Mg2 0.00428 0.00734 0.01176
Mg3 -0.00327 0.00506 -0.00873
Mg4 0.00526 -0.00346 -0.00984
K1 0.00155 -0.00261 0.00106
K2 -0.00003 0.00126 -0.00214
K3 0.00155 0.00005 0.00312
K4 -0.00008 0.00095 0.00076
K5 0.00098 0.00175 -0.00260
K6 0.00179 -0.00194 0.00120
K7 -0.00072 -0.00107 0.00191
K8 0.00049 0.00095 0.00060
K9 -0.00198 0.00124 0.00220
K10 -0.00820 -0.01217 -0.04266
K11 -0.00194 0.00129 0.00256
K12 0.00032 -0.00010 0.00306
Zn1 -0.00199 0.00006 0.00490
Zn2 -0.00503 -0.00567 0.00423
Zn3 -0.00073 0.00030 0.00438
Sn1 -0.00143 0.00242 -0.00084
Sn2 -0.00035 0.00389 -0.00781
Sn3 -0.00012 -0.00009 0.00487
Sn4 -0.00390 -0.00918 0.00154
Sn5 -0.00028 0.00228 -0.00053

K10 moved by -0.00257 -0.00397 -0.01424; energy -95576.107986
F1 -0.00265 0.00294 -0.00481
F2 0.00108 -0.00014 0.00255
F3 0.00149 0.00067 0.00343
F4 -0.00069 0.00008 -0.00298
F5 0.00224 -0.00033 -0.00269
F6 0.00076 -0.00083 -0.00382
F7 -0.00143 0.00198 0.00280
F8 -0.00065 0.00101 0.00231
F9 -0.00011 0.00005 -0.00094
F10 0.00118 0.00227 0.00054
F11 -0.00090 0.00054 0.00039
F12 -0.00242 -0.00357 0.00047
F13 0.00175 -0.00065 0.00000
F14 0.00063 -0.00015 0.00017
F15 -0.00096 -0.00119 -0.00041
F16 -0.00137 -0.00169 -0.00240
F17 0.00088 0.00004 -0.00313
F18 -0.00050 0.00000 -0.00030
F19 -0.00029 -0.00013 0.00016
F20 0.00037 -0.00026 0.00124
F21 -0.00029 -0.00101 -0.00372
F22 0.00040 -0.00114 -0.00018
F23 0.00016 -0.00085 0.00132
F24 0.00050 -0.00072 0.00000
F25 -0.00087 -0.00118 -0.00408
F26 0.00129 -0.00330 0.00146
F27 0.00040 -0.00014 0.00102
F28 -0.00032 0.00038 -0.00114
F29 -0.00086 0.00054 -0.00020
F30 0.00047 -0.00171 -0.00329
F31 -0.00086 -0.00020 0.00195
F32 -0.00036 -0.00024 0.00142
F33 0.00008 -0.00106 -0.00414
F34 -0.00193 -0.00266 -0.00161
F35 0.00058 0.00180 0.00067
F36 0.00079 0.00189 0.00115
Mg1 -0.00501 -0.00856 -0.01145
Mg2 -0.00449 -0.00765 -0.01154
Mg3 0.00170 -0.00208 0.00403
Mg4 -0.00500 0.00253 0.01146
K1 -0.00180 0.00266 -0.00212
K2 -0.00168 -0.00150 0.00192
K3 0.00153 -0.00045 -0.00135
K4 0.00018 -0.00095 -0.00010
K5 -0.00064 -0.00095 0.00226
K6 -0.00149 0.00275 -0.00139
K7 -0.00058 -0.00016 -0.00023
K8 0.00060 -0.00040 -0.00061
K9 0.00087 -0.00160 -0.00157
K10 0.00859 0.01140 0.04173
K11 0.00191 -0.00206 -0.00157
K12 0.00015 -0.00046 -0.00197
Zn1 -0.00156 -0.00142 -0.00226
Zn2 0.00383 0.00998 -0.00479
Zn3 0.00000 -0.00069 -0.00338
Sn1 -0.00199 0.00285 -0.00005
Sn2 0.00345 -0.00430 0.00635
Sn3 -0.00056 0.00253 -0.00124
Sn4 0.00519 0.00749 -0.00393
Sn5 -0.00082 0.00000 -0.00184

K11 moved by 0.01500 0.00000 0.00001; energy -95576.108035
F1 0.00156 -0.00137 0.00180
F2 -0.00015 -0.00132 0.00194
F3 0.00009 0.00067 -0.00017
F4 0.00034 -0.00039 0.00058
F5 0.00047 0.00018 0.00012
F6 -0.00120 -0.00082 -0.00166
F7 -0.00118 -0.00053 -0.00186
F8 -0.00041 -0.00027 0.00043
F9 0.00016 -0.00076 0.00062
F10 0.00026 0.00209 -0.00055
F11 -0.00146 -0.00043 -0.00134
F12 -0.00007 0.00072 -0.00012
F13 0.00178 -0.00078 0.00057
F14 0.00058 0.00054 -0.00055
F15 0.00006 0.00003 0.00029
F16 -0.00074 0.00031 -0.00155
F17 -0.00080 0.00032 0.00142
F18 0.00220 -0.00009 0.00033
F19 0.00010 -0.00043 -0.00089
F20 0.00106 -0.00016 -0.00033
F21 -0.00004 -0.00077 0.00009
F22 0.00095 -0.00006 -0.00022
F23 0.00012 -0.00123 0.00067
F24 0.00050 -0.00047 -0.00011
F25 0.00310 -0.00048 0.00056
F26 -0.00031 -0.00042 -0.00137
F27 0.00067 -0.00054 0.00013
F28 -0.00115 -0.00121 -0.00008
F29 -0.00009 -0.00079 0.00008
F30 -0.00023 -0.00006 0.00159
F31 0.00360 -0.00070 -0.00076
F32 -0.00023 0.00008 0.00069
F33 0.00317 0.00034 -0.00002
F34 -0.00121 0.00205 -0.00028
F35 0.00382 0.00207 -0.00086
F36 -0.00035 -0.00035 0.00006
Mg1 0.02698 -0.00062 -0.00081
Mg2 0.00027 -0.00037 -0.00005
Mg3 -0.00045 0.00168 -0.00232
Mg4 -0.00239 0.00214 0.00558
K1 -0.00024 0.00003 -0.00044
K2 0.00051 -0.00222 0.00301
K3 0.00314 -0.00139 -0.00133
K4 0.00005 0.00006 0.00023
K5 0.00006 0.00047 -0.00018
K6 0.00152 0.00327 -0.00010
K7 -0.00075 -0.00050 0.00082
K8 0.00210 0.00124 -0.00006
K9 -0.00071 -0.00017 0.00038
K10 0.00186 -0.00138 -0.00245
K11 -0.03702 -0.00298 0.00127
K12 0.00187 -0.00139 0.00243
Zn1 -0.00366 0.00131 0.00611
Zn2 -0.00258 -0.00404 -0.00037
Zn3 -0.00302 0.00256 -0.00442
Sn1 -0.00332 0.00178 0.00013
Sn2 0.00040 0.00423 -0.00644
Sn3 -0.00014 0.00105 0.00187
Sn4 0.00120 -0.00106 -0.00114
Sn5 -0.00069 0.00136 -0.00139

K11 moved by -0.01500 0.00000 -0.00001; energy -95576.108036
F1 -0.00219 0.00162 -0.00125
F2 0.00032 0.00095 -0.00254
F3 0.00076 0.00039 0.00146
F4 0.00052 -0.00056 0.00031
F5 -0.00007 0.00024 0.00036
F6 0.00101 0.00097 0.00193
F7 -0.00076 0.00134 0.00181
F8 0.00034 -0.00042 -0.00139
F9 -0.00014 -0.00103 0.00096
F10 0.00128 -0.00097 -0.00047
F11 -0.00040 0.00156 -0.00033
F12 0.00018 0.00061 -0.00054
F13 0.00120 -0.00033 0.00110
F14 0.00045 -0.00051 -0.00084
F15 0.00003 0.00003 0.00101
F16 -0.00030 0.00001 0.00013
F17 0.00067 0.00003 -0.00057
F18 -0.00272 -0.00165 0.00083
F19 -0.00041 -0.00002 -0.00135
F20 0.00047 -0.00019 -0.00005
F21 0.00031 0.00084 0.00108
F22 0.00033 -0.00017 -0.00023
F23 0.00076 0.00080 -0.00023
F24 0.00041 -0.00036 -0.00035
F25 -0.00361 0.00048 -0.00043
F26 0.00080 -0.00209 -0.00037
F27 -0.00002 -0.00020 -0.00025
F28 0.00052 -0.00002 -0.00040
F29 -0.00021 -0.00038 0.00014
F30 0.00074 -0.00197 0.00065
F31 -0.00290 0.00041 0.00033
F32 -0.00014 -0.00030 0.00058
F33 -0.00317 -0.00047 0.00034
F34 0.00037 -0.00238 -0.00027
F35 -0.00280 0.00034 -0.00085
F36 -0.00015 -0.00016 0.00022
Mg1 -0.02684 -0.00101 -0.00043
Mg2 -0.00056 -0.00009 0.00008
Mg3 -0.00112 0.00137 -0.00233
Mg4 0.00257 -0.00306 -0.00395
K1 -0.00003 0.00004 -0.00062
K2 -0.00224 0.00196 -0.00322
K3 -0.00008 0.00098 0.00306
K4 0.00004 -0.00006 0.00043
K5 0.00028 0.00034 -0.00016
K6 -0.00122 -0.00245 -0.00010
K7 -0.00055 -0.00073 0.00086
K8 -0.00101 -0.00071 0.00005
K9 -0.00039 -0.00020 0.00026
K10 -0.00149 0.00081 0.00160
K11 0.03689 0.00233 -0.00034
K12 -0.00138 0.00084 -0.00136
Zn1 0.00017 -0.00265 -0.00349
Zn2 0.00142 0.00827 -0.00022
Zn3 0.00221 -0.00296 0.00542
Sn1 -0.00013 0.00354 -0.00104
Sn2 0.00278 -0.00472 0.00494
Sn3 -0.00054 0.00139 0.00175
Sn4 0.00013 -0.00057 -0.00119
Sn5 -0.00041 0.00091 -0.00095

K11 moved by 0.00445 0.01433 0.00000; energy -95576.107953
F1 0.00060 0.00264 0.00119
F2 -0.00065 0.00309 0.00102
F3 0.00002 0.00132 -0.00046
F4 0.00044 -0.00085 0.00019
F5 0.00043 0.00034 -0.00122
F6 -0.00149 0.00375 -0.00099
F7 -0.00127 0.00343 -0.00132
F8 -0.00029 0.00028 0.00029
F9 0.00017 -0.00190 0.00155
F10 0.00114 0.00409 -0.00045
F11 -0.00135 -0.00054 -0.00174
F12 0.00014 0.00114 -0.00073
F13 0.00065 -0.00284 0.00155
F14 0.00015 -0.00121 -0.00148
F15 0.00015 0.00019 0.00104
F16 -0.00091 0.00101 -0.00176
F17 -0.00134 0.00171 0.00187
F18 0.00305 0.00527 0.00128
F19 -0.00039 -0.00207 -0.00232
F20 0.00102 -0.00024 -0.00087
F21 -0.00072 -0.00112 -0.00060
F22 0.00068 -0.00391 -0.00021
F23 -0.00087 -0.00219 0.00144
F24 0.00046 -0.00073 0.00033
F25 0.00104 0.00313 0.00061
F26 0.00132 -0.00371 0.00022
F27 0.00103 -0.00102 0.00169
F28 -0.00086 -0.00170 0.00030
F29 -0.00010 -0.00129 0.00022
F30 0.00132 -0.00390 0.00071
F31 0.00063 0.00327 0.00022
F32 0.00005 -0.00062 0.00157
F33 0.00154 0.00419 -0.00040
F34 0.00103 0.00302 -0.00028
F35 0.00252 0.00579 -0.00066
F36 -0.00056 -0.00094 0.00028
Mg1 0.00806 -0.01075 -0.00070
Mg2 0.00002 -0.00056 0.00069
Mg3 -0.00065 0.00389 -0.00223
Mg4 0.00196 -0.00135 0.00975
K1 -0.00020 -0.00029 -0.00034
K2 -0.00190 -0.00098 -0.00197
K3 0.00116 -0.00112 0.00225
K4 0.00008 0.00047 -0.00024
K5 0.00010 0.00235 0.00038
K6 0.00335 0.00519 -0.00010
K7 -0.00063 0.00119 0.00011
K8 0.00196 0.00295 0.00033
K9 -0.00061 -0.00044 0.00070
K10 -0.00045 -0.00160 0.00111
K11 -0.01337 -0.04569 0.00397
K12 -0.00034 -0.00128 -0.00095
Zn1 -0.00147 -0.00044 0.00759
Zn2 -0.00776 0.01315 -0.00035
Zn3 0.00151 -0.00119 -0.00833
Sn1 -0.00469 0.01267 -0.00093
Sn2 0.00522 0.00146 -0.01108
Sn3 -0.00029 0.00457 0.00193
Sn4 0.00095 -0.00163 -0.00120
Sn5 -0.00080 0.00259 -0.00284

K11 moved by -0.00445 -0.01433 0.00000; energy -95576.107963
F1 -0.00096 -0.00237 -0.00069
F2 0.00061 -0.00344 -0.00158
F3 0.00083 -0.00026 0.00174
F4 0.00043 -0.00009 0.00070
F5 -0.00002 0.00008 0.00170
F6 0.00110 -0.00359 0.00122
F7 -0.00046 -0.00262 0.00131
F8 0.00021 -0.00097 -0.00127
F9 -0.00015 0.00011 0.00001
F10 0.00007 -0.00286 -0.00055
F11 -0.00050 0.00166 0.00006
F12 -0.00004 0.00018 0.00008
F13 0.00233 0.00174 0.00012
F14 0.00088 0.00123 0.00010
F15 -0.00007 -0.00012 0.00026
F16 -0.00014 -0.00070 0.00034
F17 0.00123 -0.00138 -0.00102
F18 -0.00373 -0.00800 0.00014
F19 0.00007 0.00163 0.00010
F20 0.00051 -0.00012 0.00050
F21 0.00098 0.00120 0.00177
F22 0.00059 0.00366 -0.00024
F23 0.00175 0.00178 -0.00100
F24 0.00044 -0.00009 -0.00078
F25 -0.00155 -0.00267 -0.00019
F26 -0.00082 0.00122 -0.00195
F27 -0.00038 0.00028 -0.00180
F28 0.00024 0.00046 -0.00078
F29 -0.00020 0.00011 -0.00001
F30 -0.00080 0.00189 0.00152
F31 0.00005 -0.00315 -0.00090
F32 -0.00042 0.00041 -0.00030
F33 -0.00155 -0.00431 0.00071
F34 -0.00157 -0.00339 -0.00026
F35 -0.00151 -0.00336 -0.00106
F36 0.00005 0.00043 -0.00001
Mg1 -0.00799 0.00912 -0.00055
Mg2 -0.00032 0.00009 -0.00065
Mg3 -0.00091 -0.00085 -0.00241
Mg4 -0.00169 0.00037 -0.00806
K1 -0.00007 0.00037 -0.00072
K2 0.00019 0.00077 0.00171
K3 0.00191 0.00075 -0.00048
K4 0.00002 -0.00048 0.00091
K5 0.00025 -0.00153 -0.00070
K6 -0.00297 -0.00435 -0.00010
K7 -0.00067 -0.00242 0.00156
K8 -0.00091 -0.00240 -0.00035
K9 -0.00049 0.00006 -0.00006
K10 0.00081 0.00099 -0.00200
K11 0.01359 0.04503 -0.00337
K12 0.00082 0.00069 0.00206
Zn1 -0.00207 -0.00085 -0.00497
Zn2 0.00640 -0.00884 -0.00024
Zn3 -0.00223 0.00072 0.00930
Sn1 0.00131 -0.00745 0.00004
Sn2 -0.00217 -0.00189 0.00968
Sn3 -0.00039 -0.00214 0.00167
Sn4 0.00039 0.00002 -0.00114
Sn5 -0.00031 -0.00032 0.00050

K11 moved by 0.00257 0.00397 0.01424; energy -95576.107987
F1 -0.00020 0.00148 0.00311
F2 0.00096 0.00114 0.00342
F3 -0.00071 0.00071 -0.00220
F4 0.00043 -0.00084 -0.00071
F5 0.00053 -0.00105 -0.00242
F6 -0.00247 0.00068 0.00296
F7 -0.00230 0.00064 0.00255
F8 0.00084 -0.00010 -0.00244
F9 0.00004 -0.00059 0.00133
F10 0.00064 0.00148 0.00423
F11 -0.00156 -0.00144 -0.00162
F12 0.00006 0.00023 -0.00184
F13 0.00101 -0.00100 0.00153
F14 0.00028 -0.00090 -0.00043
F15 -0.00059 0.00003 -0.00067
F16 -0.00177 0.00054 -0.00359
F17 0.00063 0.00033 -0.00182
F18 -0.00014 -0.00007 0.00313
F19 0.00031 -0.00061 -0.00034
F20 0.00219 -0.00256 -0.00347
F21 -0.00066 -0.00155 -0.00046
F22 0.00061 -0.00103 0.00116
F23 0.00093 0.00117 0.00024
F24 0.00036 -0.00022 -0.00093
F25 0.00157 0.00027 0.00513
F26 0.00028 -0.00122 0.00006
F27 -0.00058 0.00137 -0.00231
F28 0.00074 0.00044 0.00069
F29 0.00006 -0.00072 -0.00087
F30 0.00069 -0.00212 0.00169
F31 -0.00015 0.00142 0.00434
F32 0.00013 0.00011 -0.00056
F33 0.00192 0.00348 0.00034
F34 0.00005 0.00097 0.00385
F35 0.00101 0.00270 0.00408
F36 0.00000 0.00040 -0.00101
Mg1 0.00473 -0.00361 -0.01113
Mg2 -0.00039 0.00020 0.00366
Mg3 -0.00056 0.00253 -0.00170
Mg4 0.00483 0.00647 0.01208
K1 -0.00017 0.00027 0.00176
K2 0.00150 -0.00344 0.00164
K3 -0.00019 0.00176 0.00276
K4 0.00000 -0.00046 0.00129
K5 0.00008 0.00138 0.00026
K6 0.00119 0.00182 -0.00261
K7 -0.00058 -0.00072 0.00072
K8 0.00109 0.00159 -0.00178
K9 -0.00048 0.00002 0.00279
K10 -0.00181 0.00120 0.00168
K11 -0.00630 -0.01000 -0.04229
K12 0.00193 -0.00282 0.00200
Zn1 0.00253 0.00623 0.01019
Zn2 -0.00276 0.00429 -0.00721
Zn3 -0.00466 -0.00771 0.00549
Sn1 -0.00188 0.00385 -0.00348
Sn2 -0.00276 -0.00790 0.00078
Sn3 -0.00055 0.00159 0.00170
Sn4 0.00043 0.00001 0.00361
Sn5 -0.00036 -0.00008 0.00163

K11 moved by -0.00257 -0.00397 -0.01424; energy -95576.107975
F1 -0.00005 -0.00115 -0.00266
F2 -0.00109 -0.00154 -0.00396
F3 0.00157 0.00035 0.00350
F4 0.00044 -0.00011 0.00161
F5 -0.00013 0.00145 0.00289
F6 0.00213 -0.00050 -0.00262
F7 0.00051 0.00016 -0.00266
F8 -0.00092 -0.00060 0.00147
F9 -0.00003 -0.00120 0.00026
F10 0.00054 -0.00019 -0.00523
F11 -0.00029 0.00258 -0.00006
F12 0.00004 0.00110 0.00118
F13 0.00196 -0.00012 0.00015
F14 0.00076 0.00093 -0.00097
F15 0.00068 0.00004 0.00197
F16 0.00071 -0.00022 0.00217
F17 -0.00077 0.00002 0.00269
F18 -0.00038 -0.00169 -0.00195
F19 -0.00063 0.00016 -0.00191
F20 -0.00066 0.00223 0.00312
F21 0.00091 0.00161 0.00164
F22 0.00067 0.00078 -0.00161
F23 -0.00005 -0.00159 0.00019
F24 0.00054 -0.00060 0.00048
F25 -0.00206 0.00006 -0.00474
F26 0.00021 -0.00127 -0.00181
F27 0.00123 -0.00212 0.00221
F28 -0.00135 -0.00167 -0.00115
F29 -0.00036 -0.00046 0.00108
F30 -0.00017 0.00009 0.00056
F31 0.00087 -0.00167 -0.00481
F32 -0.00050 -0.00033 0.00183
F33 -0.00190 -0.00354 0.00052
F34 -0.00057 -0.00139 -0.00440
F35 0.00002 -0.00033 -0.00663
F36 -0.00050 -0.00092 0.00130
Mg1 -0.00466 0.00197 0.00989
Mg2 0.00009 -0.00065 -0.00363
Mg3 -0.00100 0.00052 -0.00297
Mg4 -0.00447 -0.00726 -0.01027
K1 -0.00010 -0.00021 -0.00281
K2 -0.00318 0.00317 -0.00189
K3 0.00329 -0.00217 -0.00100
K4 0.00009 0.00045 -0.00063
K5 0.00027 -0.00056 -0.00060
K6 -0.00087 -0.00103 0.00239
K7 -0.00072 -0.00051 0.00097
K8 -0.00001 -0.00102 0.00178
K9 -0.00062 -0.00039 -0.00217
K10 0.00214 -0.00178 -0.00256
K11 0.00619 0.00883 0.04356
K12 -0.00147 0.00228 -0.00090
Zn1 -0.00617 -0.00766 -0.00767
Zn2 0.00151 -0.00012 0.00658
Zn3 0.00399 0.00739 -0.00448
Sn1 -0.00156 0.00149 0.00257
Sn2 0.00582 0.00737 -0.00238
Sn3 -0.00013 0.00084 0.00194
Sn4 0.00092 -0.00165 -0.00595
Sn5 -0.00074 0.00236 -0.00398

K12 moved by 0.01500 0.00000 0.00001; energy -95576.108058
F1 0.00020 0.00008 0.00031
F2 0.00065 0.00042 -0.00119
F3 0.00325 0.00006 0.00095
F4 0.00035 -0.00045 -0.00032
F5 0.00042 0.00019 0.00013
F6 -0.00049 0.00005 0.00088
F7 0.00229 -0.00027 -0.00029
F8 -0.00153 -0.00075 -0.00128
F9 -0.00002 -0.00088 0.00070
F10 0.00037 -0.00018 0.00008
F11 -0.00066 0.00056 -0.00082
F12 -0.00006 -0.00007 -0.00073
F13 0.00143 -0.00047 0.00097
F14 0.00122 0.00005 -0.00031
F15 0.00006 0.00013 0.00053
F16 -0.00062 0.00026 -0.00063
F17 0.00003 0.00001 0.00029
F18 -0.00036 -0.00067 0.00061
F19 -0.00014 -0.00006 -0.00102
F20 0.00041 0.00059 0.00037
F21 0.00002 0.00012 0.00077
F22 0.00033 -0.00100 -0.00068
F23 -0.00002 0.00148 0.00029
F24 -0.00007 -0.00096 0.00000
F25 -0.00061 0.00007 -0.00069
F26 0.00273 -0.00142 -0.00061
F27 -0.00089 -0.00153 0.00187
F28 -0.00026 -0.00067 -0.00011
F29 -0.00057 -0.00048 0.00078
F30 0.00058 -0.00110 0.00097
F31 0.00269 0.00084 0.00116
F32 0.00219 0.00175 -0.00042
F33 -0.00009 -0.00010 0.00002
F34 0.00299 0.00052 -0.00013
F35 -0.00215 0.00342 -0.00091
F36 0.00255 0.00017 0.00001
Mg1 -0.00210 0.00200 -0.00553
Mg2 -0.00247 0.00188 0.00396
Mg3 -0.00045 0.00137 -0.00231
Mg4 0.00052 -0.00060 0.00081
K1 -0.00020 0.00009 -0.00054
K2 -0.00082 -0.00007 -0.00021
K3 0.00283 0.00237 0.00086
K4 0.00114 -0.00126 0.00232
K5 0.00009 0.00040 -0.00010
K6 0.00176 -0.00075 -0.00197
K7 0.00080 0.00112 0.00084
K8 0.00042 0.00044 -0.00004
K9 0.00089 -0.00111 -0.00105
K10 0.00002 -0.00027 -0.00033
K11 0.00159 -0.00150 0.00231
K12 -0.03417 -0.00596 0.00045
Zn1 -0.00420 -0.00564 0.00074
Zn2 -0.00301 0.00484 0.00457
Zn3 0.02560 -0.00056 0.00027
Sn1 -0.00169 0.00254 -0.00072
Sn2 0.00146 -0.00006 -0.00092
Sn3 -0.00344 -0.00262 0.00207
Sn4 0.00098 -0.00070 -0.00110
Sn5 -0.00179 0.00436 -0.00634

K12 moved by -0.01500 0.00000 -0.00001; energy -95576.108050
F1 -0.00044 0.00027 0.00010
F2 -0.00121 -0.00096 0.00091
F3 -0.00240 0.00100 0.00035
F4 0.00051 -0.00050 0.00122
F5 -0.00002 0.00021 0.00034
F6 0.00000 0.00005 -0.00072
F7 -0.00391 0.00114 0.00034
F8 0.00119 -0.00001 0.00021
F9 0.00004 -0.00091 0.00088
F10 0.00078 0.00148 -0.00109
F11 -0.00120 0.00054 -0.00087
F12 0.00016 0.00141 0.00007
F13 0.00155 -0.00064 0.00070
F14 -0.00019 -0.00002 -0.00108
F15 0.00002 -0.00006 0.00077
F16 -0.00042 0.00006 -0.00079
F17 -0.00016 0.00033 0.00057
F18 -0.00018 -0.00110 0.00054
F19 -0.00017 -0.00038 -0.00122
F20 0.00113 -0.00093 -0.00073
F21 0.00025 -0.00004 0.00041
F22 0.00094 0.00074 0.00022
F23 0.00057 -0.00176 0.00015
F24 0.00098 0.00013 -0.00044
F25 0.00011 -0.00008 0.00082
F26 -0.00224 -0.00106 -0.00112
F27 0.00176 0.00081 -0.00203
F28 -0.00036 -0.00056 -0.00037
F29 0.00028 -0.00071 -0.00056
F30 -0.00006 -0.00092 0.00127
F31 -0.00149 -0.00099 -0.00135
F32 -0.00259 -0.00199 0.00168
F33 0.00009 -0.00001 0.00028
F34 -0.00351 -0.00094 -0.00041
F35 0.00333 -0.00101 -0.00082
F36 -0.00305 -0.00067 0.00025
Mg1 0.00227 -0.00363 0.00429
Mg2 0.00224 -0.00233 -0.00391
Mg3 -0.00111 0.00167 -0.00234
Mg4 -0.00026 -0.00032 0.00084
K1 -0.00007 -0.00002 -0.00052
K2 -0.00088 -0.00018 -0.00003
K3 0.00027 -0.00280 0.00090
K4 -0.00103 0.00126 -0.00168
K5 0.00025 0.00041 -0.00023
K6 -0.00143 0.00157 0.00179
K7 -0.00211 -0.00231 0.00084
K8 0.00066 0.00012 0.00003
K9 -0.00200 0.00073 0.00167
K10 0.00033 -0.00032 -0.00055
K11 -0.00166 0.00073 -0.00130
K12 0.03491 0.00530 0.00035
Zn1 0.00055 0.00432 0.00189
Zn2 0.00169 -0.00062 -0.00515
Zn3 -0.02638 0.00015 0.00072
Sn1 -0.00172 0.00274 -0.00020
Sn2 0.00163 -0.00041 -0.00060
Sn3 0.00283 0.00503 0.00156
Sn4 0.00036 -0.00093 -0.00124
Sn5 0.00060 -0.00208 0.00399

K12 moved by 0.00445 0.01433 0.00000; energy -95576.107886
F1 0.00058 -0.00056 0.00207
F2 -0.00080 0.00389 -0.00064
F3 0.00150 0.00286 0.00068
F4 0.00019 0.00022 -0.00063
F5 0.00043 0.00025 -0.00120
F6 -0.00044 0.00058 0.00094
F7 0.00050 0.00162 0.00017
F8 -0.00203 0.00296 -0.00129
F9 0.00000 -0.00084 0.00051
F10 -0.00036 -0.00088 0.00107
F11 -0.00122 -0.00341 -0.00093
F12 -0.00135 -0.00161 -0.00134
F13 0.00145 -0.00068 0.00067
F14 -0.00062 -0.00272 -0.00109
F15 -0.00024 -0.00073 0.00087
F16 -0.00013 -0.00047 -0.00057
F17 -0.00007 -0.00012 0.00078
F18 0.00041 -0.00209 0.00129
F19 0.00031 -0.00156 -0.00266
F20 0.00255 -0.00280 -0.00178
F21 0.00021 0.00052 0.00018
F22 -0.00001 -0.00111 -0.00124
F23 0.00099 0.00289 0.00037
F24 0.00013 -0.00121 0.00061
F25 -0.00057 0.00082 -0.00084
F26 0.00159 -0.00169 -0.00135
F27 -0.00113 0.00231 0.00090
F28 -0.00038 -0.00103 0.00022
F29 -0.00104 0.00071 0.00089
F30 0.00054 -0.00103 0.00009
F31 0.00114 0.00418 0.00066
F32 0.00390 0.01310 -0.00273
F33 -0.00021 -0.00056 0.00024
F34 0.00166 0.00440 0.00026
F35 0.00285 0.00343 -0.00095
F36 0.00122 0.00391 -0.00045
Mg1 0.00216 -0.00063 -0.01001
Mg2 0.00156 -0.00070 0.00856
Mg3 -0.00062 0.00083 -0.00177
Mg4 0.00020 -0.00080 0.00136
K1 -0.00024 0.00171 0.00001
K2 -0.00079 0.00038 -0.00062
K3 0.00437 0.00438 0.00086
K4 -0.00049 -0.00095 -0.00075
K5 0.00014 0.00010 0.00019
K6 -0.00029 -0.00084 0.00101
K7 0.00146 0.00248 0.00103
K8 0.00062 0.00234 -0.00072
K9 -0.00108 -0.00116 0.00187
K10 0.00015 -0.00054 -0.00016
K11 -0.00061 -0.00135 -0.00117
K12 -0.01547 -0.05469 0.00611
Zn1 -0.00818 0.01122 0.00280
Zn2 0.00107 0.00119 0.00784
Zn3 0.00806 -0.01075 0.00050
Sn1 -0.00203 0.00527 0.00099
Sn2 0.00130 0.00133 -0.00224
Sn3 -0.00605 0.01427 0.00225
Sn4 0.00063 0.00255 -0.00098
Sn5 0.00258 0.00087 -0.01111

K12 moved by -0.00445 -0.01433 0.00000; energy -95576.107895
F1 -0.00082 0.00090 -0.00166
F2 0.00051 -0.00438 0.00025
F3 -0.00064 -0.00217 0.00037
F4 0.00067 -0.00116 0.00152
F5 -0.00003 0.00015 0.00168
F6 -0.00006 -0.00048 -0.00077
F7 -0.00211 -0.00115 0.00010
F8 0.00186 -0.00372 0.00026
F9 0.00001 -0.00094 0.00106
F10 0.00152 0.00216 -0.00208
F11 -0.00064 0.00454 -0.00075
F12 0.00146 0.00293 0.00069
F13 0.00153 -0.00042 0.00100
F14 0.00166 0.00275 -0.00029
F15 0.00033 0.00080 0.00044
F16 -0.00091 0.00078 -0.00084
F17 -0.00006 0.00046 0.00009
F18 -0.00094 0.00032 -0.00014
F19 -0.00062 0.00111 0.00041
F20 -0.00102 0.00245 0.00142
F21 0.00005 -0.00044 0.00100
F22 0.00128 0.00087 0.00078
F23 -0.00016 -0.00324 0.00007
F24 0.00077 0.00040 -0.00105
F25 0.00007 -0.00082 0.00098
F26 -0.00110 -0.00055 -0.00027
F27 0.00182 -0.00300 -0.00105
F28 -0.00024 -0.00020 -0.00070
F29 0.00074 -0.00188 -0.00068
F30 -0.00002 -0.00098 0.00215
F31 -0.00027 -0.00441 -0.00099
F32 -0.00405 -0.01218 0.00347
F33 0.00021 0.00044 0.00007
F34 -0.00217 -0.00482 -0.00079
F35 -0.00182 -0.00108 -0.00078
F36 -0.00171 -0.00441 0.00071
Mg1 -0.00207 -0.00093 0.00882
Mg2 -0.00185 0.00029 -0.00857
Mg3 -0.00095 0.00220 -0.00288
Mg4 0.00007 -0.00012 0.00027
K1 -0.00003 -0.00164 -0.00107
K2 -0.00091 -0.00062 0.00038
K3 -0.00134 -0.00482 0.00090
K4 0.00059 0.00093 0.00142
K5 0.00020 0.00071 -0.00052
K6 0.00061 0.00162 -0.00122
K7 -0.00272 -0.00368 0.00066
K8 0.00046 -0.00178 0.00071
K9 -0.00002 0.00081 -0.00123
K10 0.00020 -0.00005 -0.00073
K11 0.00055 0.00062 0.00215
K12 0.01574 0.05356 -0.00462
Zn1 0.00474 -0.01267 -0.00017
Zn2 -0.00231 0.00296 -0.00838
Zn3 -0.00878 0.01036 0.00051
Sn1 -0.00139 0.00002 -0.00188
Sn2 0.00180 -0.00179 0.00072
Sn3 0.00526 -0.01172 0.00138
Sn4 0.00071 -0.00417 -0.00137
Sn5 -0.00366 0.00135 0.00868

K12 moved by 0.00257 0.00397 0.01424; energy -95576.108010
F1 -0.00088 0.00206 -0.00175
F2 0.00080 0.00062 0.00435
F3 0.00200 0.00034 0.00524
F4 -0.00048 -0.00075 -0.00210
F5 0.00056 -0.00101 -0.00230
F6 0.00053 0.00050 -0.00163
F7 -0.00144 0.00223 0.00456
F8 -0.00310 0.00024 0.00278
F9 -0.00009 -0.00078 -0.00102
F10 0.00071 0.00150 -0.00039
F11 -0.00098 -0.00039 0.00044
F12 -0.00087 -0.00128 -0.00128
F13 0.00166 -0.00090 -0.00001
F14 0.00058 -0.00086 0.00019
F15 -0.00003 0.00034 0.00043
F16 -0.00052 -0.00011 -0.00169
F17 0.00024 0.00023 -0.00047
F18 0.00040 -0.00111 -0.00057
F19 -0.00010 -0.00086 -0.00010
F20 0.00138 -0.00115 0.00013
F21 0.00016 -0.00039 -0.00110
F22 -0.00005 -0.00195 -0.00092
F23 0.00030 0.00056 0.00419
F24 0.00143 0.00078 0.00080
F25 -0.00148 0.00009 -0.00262
F26 0.00221 -0.00428 0.00320
F27 0.00136 0.00110 0.00213
F28 -0.00045 -0.00048 -0.00102
F29 0.00016 -0.00046 -0.00122
F30 0.00100 -0.00273 -0.00142
F31 0.00091 0.00160 0.00499
F32 -0.00108 -0.00017 0.00394
F33 0.00019 0.00050 -0.00099
F34 -0.00028 0.00002 0.00093
F35 0.00087 0.00220 0.00263
F36 0.00211 0.00371 -0.00161
Mg1 -0.00409 -0.00819 0.00384
Mg2 0.00382 0.00631 0.01009
Mg3 -0.00101 0.00197 0.00113
Mg4 -0.00002 -0.00014 0.00433
K1 -0.00025 0.00087 -0.00007
K2 -0.00086 -0.00049 0.00089
K3 0.00245 0.00125 -0.00143
K4 0.00178 -0.00253 0.00202
K5 0.00022 0.00072 0.00209
K6 -0.00158 0.00203 0.00165
K7 0.00016 0.00073 -0.00119
K8 0.00062 0.00040 -0.00019
K9 -0.00204 0.00127 0.00211
K10 0.00023 -0.00020 0.00211
K11 0.00177 -0.00281 0.00189
K12 -0.00717 -0.01035 -0.03886
Zn1 -0.00404 0.00259 -0.00539
Zn2 0.00451 0.01007 0.00962
Zn3 0.00461 -0.00315 -0.01098
Sn1 -0.00233 0.00441 0.00113
Sn2 0.00162 -0.00143 0.00215
Sn3 -0.00183 0.00456 -0.00522
Sn4 0.00091 0.00017 -0.00050
Sn5 -0.00520 -0.00700 0.00180

K12 moved by -0.00257 -0.00397 -0.01424; energy -95576.107994
F1 0.00064 -0.00170 0.00216
F2 -0.00098 -0.00105 -0.00480
F3 -0.00117 0.00043 -0.00418
F4 0.00135 -0.00019 0.00300
F5 -0.00016 0.00144 0.00279
F6 -0.00101 -0.00039 0.00180
F7 -0.00017 -0.00138 -0.00448
F8 0.00289 -0.00102 -0.00392
F9 0.00011 -0.00102 0.00261
F10 0.00044 -0.00021 -0.00061
F11 -0.00087 0.00151 -0.00213
F12 0.00099 0.00263 0.00062
F13 0.00131 -0.00021 0.00169
F14 0.00046 0.00089 -0.00156
F15 0.00012 -0.00027 0.00087
F16 -0.00053 0.00043 0.00026
F17 -0.00037 0.00011 0.00132
F18 -0.00093 -0.00066 0.00173
F19 -0.00021 0.00041 -0.00212
F20 0.00016 0.00080 -0.00051
F21 0.00010 0.00047 0.00228
F22 0.00131 0.00169 0.00048
F23 0.00056 -0.00096 -0.00375
F24 -0.00053 -0.00161 -0.00127
F25 0.00097 -0.00009 0.00275
F26 -0.00171 0.00197 -0.00478
F27 -0.00069 -0.00184 -0.00229
F28 -0.00017 -0.00075 0.00055
F29 -0.00045 -0.00073 0.00143
F30 -0.00047 0.00069 0.00366
F31 0.00007 -0.00179 -0.00522
F32 0.00070 -0.00010 -0.00266
F33 -0.00019 -0.00061 0.00129
F34 -0.00024 -0.00045 -0.00069
F35 0.00017 0.00020 -0.00436
F36 -0.00264 -0.00428 0.00158
Mg1 0.00413 0.00649 -0.00510
Mg2 -0.00419 -0.00689 -0.01022
Mg3 -0.00057 0.00108 -0.00579
Mg4 0.00029 -0.00079 -0.00269
K1 -0.00002 -0.00081 -0.00097
K2 -0.00084 0.00025 -0.00113
K3 0.00063 -0.00164 0.00321
K4 -0.00170 0.00256 -0.00135
K5 0.00013 0.00011 -0.00242
K6 0.00188 -0.00122 -0.00186
K7 -0.00146 -0.00196 0.00286
K8 0.00047 0.00016 0.00017
K9 0.00096 -0.00165 -0.00148
K10 0.00012 -0.00039 -0.00298
K11 -0.00180 0.00203 -0.00091
K12 0.00751 0.01003 0.04017
Zn1 0.00048 -0.00389 0.00808
Zn2 -0.00566 -0.00572 -0.01007
Zn3 -0.00532 0.00276 0.01200
Sn1 -0.00109 0.00089 -0.00207
Sn2 0.00148 0.00095 -0.00367
Sn3 0.00115 -0.00220 0.00879
Sn4 0.00043 -0.00180 -0.00182
Sn5 0.00415 0.00936 -0.00409

Zn1 moved by 0.01500 0.00000 0.00001; energy -95576.106819
F1 0.00081 -0.00028 0.00359
F2 -0.00614 0.00119 -0.00269
F3 0.03258 -0.02309 0.03619
F4 -0.00042 -0.00024 0.00030
F5 0.00134 -0.00007 -0.00237
F6 -0.00084 0.00037 0.00062
F7 0.02223 -0.01111 -0.02316
F8 -0.00670 0.00109 0.00182
F9 -0.00005 -0.00085 0.00099
F10 -0.00349 0.00074 0.00029
F11 0.04593 0.05757 -0.00170
F12 -0.00466 -0.00129 -0.00139
F13 0.00160 -0.00070 0.00111
F14 -0.00239 0.00093 -0.00125
F15 0.00101 0.00062 0.00105
F16 -0.00045 0.00017 0.00230
F17 -0.00146 0.00068 0.00391
F18 0.00054 -0.00050 0.00028
F19 0.00150 -0.00080 -0.00180
F20 0.02719 -0.00851 -0.01986
F21 0.00023 -0.00011 0.00110
F22 0.00016 -0.00152 -0.00009
F23 0.00013 -0.00011 0.00005
F24 0.00003 -0.00129 -0.00068
F25 -0.00005 -0.00026 -0.00030
F26 -0.00015 -0.00080 -0.00153
F27 0.00178 -0.00329 0.00248
F28 -0.00008 -0.00048 0.00103
F29 -0.00041 -0.00075 0.00081
F30 0.00015 -0.00090 0.00128
F31 0.00227 -0.00383 -0.00314
F32 -0.00038 0.00043 0.00026
F33 0.00032 -0.00009 -0.00012
F34 0.00046 0.00244 0.00074
F35 0.03511 0.02604 0.00600
F36 0.00074 0.00337 -0.00133
Mg1 0.00695 -0.00567 -0.00711
Mg2 0.00743 -0.00494 0.00825
Mg3 -0.00038 0.00161 -0.00292
Mg4 -0.00109 0.00007 0.00039
K1 -0.00312 0.00298 0.00412
K2 -0.00068 -0.00036 -0.00087
K3 0.02764 -0.00137 0.00133
K4 0.00036 -0.00016 0.00013
K5 0.00007 0.00041 -0.00028
K6 0.00046 0.00067 0.00015
K7 0.00009 0.00274 0.00090
K8 0.00135 0.00408 -0.00574
K9 -0.00215 0.00320 -0.00564
K10 0.00056 -0.00022 -0.00076
K11 -0.00196 0.00054 0.00517
K12 -0.00212 -0.00632 0.00027
Zn1 -0.19775 -0.03953 0.01153
Zn2 -0.00177 0.00238 0.00070
Zn3 0.00997 0.01260 -0.00009
Sn1 -0.00148 0.00214 0.00002
Sn2 0.00095 -0.00023 -0.00303
Sn3 -0.00073 -0.00141 0.00409
Sn4 0.01073 -0.00901 -0.01390
Sn5 -0.00176 0.00107 -0.00191

Zn1 moved by -0.01500 0.00000 -0.00001; energy -95576.106880
F1 -0.00105 0.00062 -0.00317
F2 0.00600 -0.00164 0.00219
F3 -0.03235 0.02556 -0.03706
F4 0.00128 -0.00071 0.00060
F5 -0.00094 0.00048 0.00284
F6 0.00035 -0.00027 -0.00046
F7 -0.02431 0.01284 0.02482
F8 0.00662 -0.00181 -0.00278
F9 0.00006 -0.00094 0.00058
F10 0.00463 0.00054 -0.00134
F11 -0.04880 -0.05989 0.00006
F12 0.00476 0.00263 0.00077
F13 0.00138 -0.00041 0.00056
F14 0.00343 -0.00084 -0.00013
F15 -0.00092 -0.00055 0.00025
F16 -0.00060 0.00015 -0.00372
F17 0.00133 -0.00033 -0.00306
F18 -0.00106 -0.00127 0.00088
F19 -0.00179 0.00034 -0.00043
F20 -0.02420 0.00683 0.01726
F21 0.00004 0.00019 0.00008
F22 0.00111 0.00128 -0.00036
F23 0.00074 -0.00031 0.00038
F24 0.00087 0.00046 0.00023
F25 -0.00045 0.00025 0.00043
F26 0.00065 -0.00170 -0.00020
F27 -0.00112 0.00254 -0.00258
F28 -0.00054 -0.00075 -0.00151
F29 0.00012 -0.00043 -0.00060
F30 0.00037 -0.00112 0.00097
F31 -0.00157 0.00354 0.00272
F32 0.00002 -0.00065 0.00101
F33 -0.00032 -0.00002 0.00042
F34 -0.00098 -0.00286 -0.00128
F35 -0.03185 -0.02057 -0.00721
F36 -0.00125 -0.00386 0.00160
Mg1 -0.00680 0.00405 0.00587
Mg2 -0.00767 0.00449 -0.00823
Mg3 -0.00119 0.00143 -0.00173
Mg4 0.00135 -0.00100 0.00126
K1 0.00289 -0.00289 -0.00514
K2 -0.00103 0.00012 0.00064
K3 -0.02465 0.00097 0.00045
K4 -0.00026 0.00016 0.00053
K5 0.00027 0.00041 -0.00005
K6 -0.00014 0.00013 -0.00035
K7 -0.00138 -0.00396 0.00078
K8 -0.00022 -0.00352 0.00573
K9 0.00102 -0.00356 0.00625
K10 -0.00021 -0.00037 -0.00013
K11 0.00187 -0.00129 -0.00418
K12 0.00263 0.00573 0.00082
Zn1 0.19261 0.03762 -0.00668
Zn2 0.00052 0.00185 -0.00130
Zn3 -0.01070 -0.01296 0.00110
Sn1 -0.00196 0.00314 -0.00092
Sn2 0.00214 -0.00023 0.00152
Sn3 0.00001 0.00382 -0.00048
Sn4 -0.00940 0.00735 0.01157
Sn5 0.00065 0.00121 -0.00044

Zn1 moved by 0.00445 0.01433 0.00000; energy -95576.106592
F1 -0.00051 0.00196 -0.00220
F2 -0.00296 -0.00119 -0.00349
F3 -0.01266 0.01971 -0.01797
F4 0.00054 -0.00076 0.00177
F5 0.00022 0.00164 0.00161
F6 -0.00030 0.00018 -0.00156
F7 -0.00527 0.01604 0.01054
F8 -0.00234 -0.00117 0.00290
F9 -0.00002 -0.00156 0.00232
F10 0.00008 0.00419 -0.00155
F11 0.05927 0.09882 -0.00381
F12 0.00135 0.00508 -0.00012
F13 0.00120 -0.00145 0.00213
F14 -0.00191 -0.00074 0.00029
F15 0.00015 -0.00113 -0.00077
F16 -0.00103 0.00220 -0.00297
F17 0.00074 -0.00011 -0.00208
F18 0.00006 0.00121 0.00119
F19 0.00353 -0.00308 0.00166
F20 -0.00185 0.01015 0.00519
F21 0.00000 -0.00019 0.00108
F22 -0.00004 -0.00307 0.00065
F23 -0.00174 -0.00730 0.00059
F24 -0.00126 -0.00423 -0.00208
F25 -0.00032 -0.00089 -0.00079
F26 0.00224 -0.00551 0.00181
F27 0.00199 -0.00690 0.00472
F28 -0.00016 -0.00024 0.00095
F29 0.00040 -0.00214 0.00075
F30 0.00042 -0.00238 0.00142
F31 0.00131 -0.00671 -0.00370
F32 0.00312 -0.00539 -0.00144
F33 0.00018 0.00083 -0.00160
F34 -0.00014 -0.00203 -0.00218
F35 0.04332 0.04970 0.00782
F36 -0.00092 -0.00395 0.00250
Mg1 -0.00118 -0.00222 0.00480
Mg2 -0.00263 -0.00129 -0.00625
Mg3 -0.00075 0.00309 -0.00390
Mg4 0.00051 -0.00167 0.00234
K1 0.00116 0.00015 0.00957
K2 -0.00080 -0.00076 0.00078
K3 0.01104 -0.01138 0.00018
K4 0.00014 0.00255 -0.00015
K5 0.00018 0.00137 -0.00100
K6 0.00040 0.00296 0.00020
K7 0.00097 0.00725 -0.00009
K8 0.00366 0.00026 -0.00903
K9 0.00188 -0.00083 -0.00799
K10 0.00007 -0.00079 0.00040
K11 0.00129 -0.00050 0.00865
K12 -0.00528 0.01140 0.00085
Zn1 -0.09534 -0.20856 -0.00299
Zn2 -0.00159 0.00750 0.00117
Zn3 0.01038 0.01910 -0.00096
Sn1 -0.00338 0.00258 -0.00551
Sn2 0.00137 -0.00173 0.00041
Sn3 -0.00550 0.01384 0.00148
Sn4 -0.00256 -0.00098 0.00532
Sn5 -0.00074 0.00911 -0.00221

Zn1 moved by -0.00445 -0.01433 0.00000; energy -95576.106598
F1 0.00029 -0.00163 0.00264
F2 0.00278 0.00079 0.00299
F3 0.01327 -0.01906 0.01914
F4 0.00032 -0.00017 -0.00088
F5 0.00018 -0.00123 -0.00117
F6 -0.00019 -0.00007 0.00172
F7 0.00346 -0.01533 -0.01038
F8 0.00222 0.00051 -0.00385
F9 0.00003 -0.00023 -0.00074
F10 0.00104 -0.00291 0.00056
F11 -0.06809 -0.10709 0.00243
F12 -0.00126 -0.00377 -0.00054
F13 0.00178 0.00035 -0.00047
F14 0.00294 0.00073 -0.00168
F15 -0.00008 0.00118 0.00208
F16 -0.00002 -0.00189 0.00153
F17 -0.00085 0.00044 0.00292
F18 -0.00059 -0.00299 -0.00002
F19 -0.00388 0.00265 -0.00392
F20 0.00349 -0.01028 -0.00557
F21 0.00027 0.00027 0.00010
F22 0.00132 0.00283 -0.00111
F23 0.00262 0.00689 -0.00015
F24 0.00218 0.00341 0.00165
F25 -0.00018 0.00089 0.00091
F26 -0.00174 0.00302 -0.00356
F27 -0.00135 0.00612 -0.00479
F28 -0.00046 -0.00100 -0.00143
F29 -0.00070 0.00096 -0.00053
F30 0.00011 0.00036 0.00081
F31 -0.00061 0.00639 0.00324
F32 -0.00351 0.00518 0.00273
F33 -0.00018 -0.00095 0.00190
F34 -0.00037 0.00163 0.00163
F35 -0.03746 -0.04296 -0.00875
F36 0.00042 0.00346 -0.00221
Mg1 0.00135 0.00053 -0.00611
Mg2 0.00239 0.00077 0.00634
Mg3 -0.00081 -0.00005 -0.00075
Mg4 -0.00024 0.00074 -0.00068
K1 -0.00143 -0.00003 -0.01070
K2 -0.00091 0.00052 -0.00101
K3 -0.00793 0.01101 0.00157
K4 -0.00004 -0.00256 0.00080
K5 0.00017 -0.00056 0.00067
K6 -0.00008 -0.00216 -0.00039
K7 -0.00229 -0.00850 0.00177
K8 -0.00259 0.00034 0.00908
K9 -0.00298 0.00041 0.00857
K10 0.00028 0.00020 -0.00127
K11 -0.00136 -0.00028 -0.00762
K12 0.00564 -0.01187 0.00025
Zn1 0.09429 0.21247 0.00450
Zn2 0.00033 -0.00328 -0.00173
Zn3 -0.01098 -0.01943 0.00196
Sn1 -0.00003 0.00274 0.00463
Sn2 0.00171 0.00129 -0.00193
Sn3 0.00487 -0.01141 0.00214
Sn4 0.00384 -0.00053 -0.00754
Sn5 -0.00038 -0.00682 -0.00019

Zn1 moved by 0.00257 0.00397 0.01424; energy -95576.106949
F1 -0.00153 0.00200 -0.00722
F2 0.00132 -0.00347 0.00087
F3 0.03457 -0.02643 0.05309
F4 -0.00015 0.00074 -0.00134
F5 0.00029 0.00084 -0.00515
F6 0.00024 -0.00115 -0.00346
F7 -0.01776 0.01846 0.04178
F8 -0.00516 0.00249 0.00484
F9 -0.00007 -0.00058 -0.00111
F10 0.00287 0.00299 -0.00330
F11 0.02446 0.03727 0.01017
F12 -0.00260 -0.00027 -0.00228
F13 0.00200 0.00014 -0.00045
F14 0.00057 0.00088 0.00187
F15 -0.00062 -0.00238 -0.00118
F16 0.00012 -0.00022 -0.00493
F17 0.00260 -0.00188 -0.00562
F18 -0.00140 0.00230 -0.00562
F19 -0.00059 0.00205 0.00238
F20 -0.01910 0.01236 0.03234
F21 0.00041 0.00036 -0.00164
F22 0.00065 -0.00010 -0.00025
F23 -0.00092 -0.00364 0.00173
F24 0.00004 -0.00266 -0.00026
F25 -0.00081 -0.00086 -0.00277
F26 0.00181 -0.00346 0.00224
F27 0.00170 -0.00225 0.00389
F28 -0.00080 -0.00035 -0.00209
F29 0.00044 -0.00016 -0.00093
F30 0.00061 -0.00107 -0.00067
F31 0.00055 -0.00403 -0.00058
F32 0.00055 -0.00186 0.00113
F33 -0.00030 -0.00085 -0.00343
F34 -0.00061 -0.00540 -0.00293
F35 0.01525 0.01478 0.01352
F36 0.00000 0.00412 -0.00064
Mg1 -0.00855 0.00568 0.01212
Mg2 0.00796 -0.00819 0.00815
Mg3 -0.00104 0.00049 0.00095
Mg4 -0.00006 0.00033 0.00801
K1 0.00328 0.00839 0.00952
K2 -0.00094 -0.00001 0.00319
K3 0.00484 -0.00425 -0.00895
K4 0.00030 0.00036 0.00019
K5 0.00024 -0.00021 0.00177
K6 0.00019 0.00178 0.00051
K7 -0.00029 0.00145 -0.00137
K8 -0.00222 -0.00650 0.00211
K9 -0.00522 -0.00667 0.00318
K10 0.00025 0.00016 0.00317
K11 0.00475 0.00455 0.00997
K12 -0.00203 0.00403 -0.00651
Zn1 -0.03570 -0.07054 -0.16631
Zn2 -0.00064 0.00590 0.00108
Zn3 0.00571 0.00976 -0.00675
Sn1 -0.00068 -0.00179 0.00096
Sn2 0.00102 -0.00013 0.00847
Sn3 -0.00148 0.00496 -0.00531
Sn4 -0.00659 0.00964 0.01153
Sn5 -0.00172 0.00210 -0.00209

Zn1 moved by -0.00257 -0.00397 -0.01424; energy -95576.106926
F1 0.00130 -0.00165 0.00761
F2 -0.00144 0.00304 -0.00131
F3 -0.03611 0.03004 -0.05413
F4 0.00102 -0.00169 0.00222
F5 0.00012 -0.00045 0.00563
F6 -0.00073 0.00124 0.00363
F7 0.01362 -0.01601 -0.03878
F8 0.00510 -0.00318 -0.00583
F9 0.00009 -0.00121 0.00269
F10 -0.00172 -0.00169 0.00230
F11 -0.02651 -0.03646 -0.01113
F12 0.00273 0.00159 0.00161
F13 0.00098 -0.00124 0.00213
F14 0.00044 -0.00087 -0.00324
F15 0.00068 0.00245 0.00247
F16 -0.00119 0.00055 0.00350
F17 -0.00271 0.00222 0.00644
F18 0.00084 -0.00402 0.00672
F19 0.00029 -0.00250 -0.00459
F20 0.02299 -0.01383 -0.03435
F21 -0.00015 -0.00029 0.00282
F22 0.00062 -0.00015 -0.00019
F23 0.00180 0.00323 -0.00129
F24 0.00086 0.00185 -0.00021
F25 0.00031 0.00083 0.00291
F26 -0.00131 0.00096 -0.00395
F27 -0.00106 0.00153 -0.00403
F28 0.00019 -0.00088 0.00161
F29 -0.00073 -0.00103 0.00114
F30 -0.00009 -0.00096 0.00292
F31 0.00014 0.00375 0.00019
F32 -0.00091 0.00163 0.00012
F33 0.00030 0.00075 0.00373
F34 0.00010 0.00495 0.00238
F35 -0.01337 -0.01159 -0.01552
F36 -0.00050 -0.00462 0.00090
Mg1 0.00860 -0.00728 -0.01335
Mg2 -0.00827 0.00778 -0.00808
Mg3 -0.00053 0.00256 -0.00559
Mg4 0.00034 -0.00125 -0.00637
K1 -0.00361 -0.00845 -0.01070
K2 -0.00076 -0.00024 -0.00342
K3 -0.00172 0.00385 0.01069
K4 -0.00020 -0.00037 0.00049
K5 0.00010 0.00103 -0.00209
K6 0.00013 -0.00098 -0.00072
K7 -0.00100 -0.00265 0.00305
K8 0.00328 0.00702 -0.00216
K9 0.00416 0.00635 -0.00252
K10 0.00010 -0.00074 -0.00405
K11 -0.00473 -0.00522 -0.00889
K12 0.00251 -0.00463 0.00757
Zn1 0.03405 0.06575 0.16956
Zn2 -0.00060 -0.00165 -0.00169
Zn3 -0.00647 -0.01025 0.00774
Sn1 -0.00272 0.00703 -0.00190
Sn2 0.00205 -0.00035 -0.00995
Sn3 0.00078 -0.00248 0.00892
Sn4 0.00795 -0.01127 -0.01380
Sn5 0.00061 0.00016 -0.00023

Zn2 moved by 0.01500 0.00000 0.00001; energy -95576.107027
F1 0.00087 -0.00251 0.00200
F2 -0.00582 0.00073 -0.00231
F3 0.00063 0.00041 0.00025
F4 0.00106 -0.00071 0.00319
F5 0.00106 0.00016 -0.00274
F6 -0.00587 0.00104 0.00149
F7 0.00030 -0.00217 -0.00190
F8 -0.00076 -0.00014 0.00004
F9 0.00025 0.00110 0.00245
F10 0.00041 0.00109 -0.00075
F11 -0.00154 -0.00006 -0.00057
F12 0.00039 0.00108 -0.00009
F13 -0.00254 0.00057 0.00044
F14 0.00249 0.00175 -0.00150
F15 -0.00002 0.00018 0.00027
F16 -0.00143 0.00072 -0.00133
F17 -0.00003 -0.00018 0.00039
F18 -0.00238 0.00109 0.00109
F19 -0.00344 0.00100 -0.00037
F20 0.00048 0.00069 0.00003
F21 -0.00530 -0.00150 0.00020
F22 0.04885 0.05229 -0.00039
F23 -0.00502 -0.00256 0.00056
F24 0.00033 -0.00056 0.00062
F25 0.01795 -0.00706 0.01145
F26 0.01202 0.00056 0.00184
F27 0.00144 -0.00130 0.00312
F28 -0.00052 -0.00190 -0.00069
F29 -0.00075 -0.00077 0.00056
F30 0.01814 -0.00332 -0.01213
F31 0.01346 -0.00432 -0.00761
F32 0.00195 -0.00062 -0.00234
F33 0.00082 0.00342 -0.00139
F34 0.02769 0.02709 -0.00002
F35 0.00158 0.00467 0.00005
F36 0.00007 -0.00054 -0.00026
Mg1 0.00787 0.00800 -0.00033
Mg2 -0.00136 0.00012 0.00002
Mg3 0.00633 -0.00169 -0.00939
Mg4 0.00804 -0.00540 0.00902
K1 -0.00012 -0.00025 -0.00023
K2 -0.00067 -0.00064 -0.00025
K3 0.00176 -0.00057 0.00097
K4 0.00035 0.00017 -0.00002
K5 -0.00221 0.00423 0.00591
K6 0.02685 0.00008 -0.00052
K7 -0.00115 0.00346 -0.00583
K8 0.00107 0.00405 -0.00038
K9 -0.00015 -0.00036 0.00012
K10 -0.00255 0.00254 -0.00541
K11 -0.00205 -0.00716 0.00049
K12 -0.00209 0.00222 0.00564
Zn1 -0.00293 -0.00132 0.00169
Zn2 -0.17089 -0.05497 0.00286
Zn3 0.00895 -0.00495 -0.00761
Sn1 0.00177 -0.00990 -0.00083
Sn2 0.00108 0.00006 -0.00172
Sn3 0.00640 -0.00795 0.01366
Sn4 0.00096 -0.00162 -0.00048
Sn5 -0.00208 0.00243 -0.00145

Zn2 moved by -0.01500 0.00000 -0.00001; energy -95576.107047
F1 -0.00111 0.00285 -0.00158
F2 0.00568 -0.00113 0.00184
F3 0.00022 0.00065 0.00103
F4 -0.00020 -0.00023 -0.00230
F5 -0.00066 0.00025 0.00321
F6 0.00537 -0.00090 -0.00134
F7 -0.00192 0.00304 0.00195
F8 0.00068 -0.00055 -0.00101
F9 -0.00024 -0.00289 -0.00087
F10 0.00074 0.00021 -0.00025
F11 -0.00031 0.00117 -0.00112
F12 -0.00029 0.00025 -0.00056
F13 0.00549 -0.00171 0.00123
F14 -0.00147 -0.00173 0.00011
F15 0.00011 -0.00012 0.00103
F16 0.00038 -0.00040 -0.00010
F17 -0.00009 0.00052 0.00047
F18 0.00185 -0.00285 0.00007
F19 0.00312 -0.00146 -0.00186
F20 0.00106 -0.00103 -0.00040
F21 0.00557 0.00158 0.00095
F22 -0.04595 -0.04885 -0.00009
F23 0.00591 0.00214 -0.00008
F24 0.00057 -0.00027 -0.00107
F25 -0.01766 0.00621 -0.00994
F26 -0.01247 -0.00226 -0.00482
F27 -0.00079 0.00056 -0.00324
F28 -0.00010 0.00067 0.00022
F29 0.00046 -0.00041 -0.00035
F30 -0.01843 0.00204 0.01582
F31 -0.01218 0.00335 0.00603
F32 -0.00232 0.00040 0.00362
F33 -0.00081 -0.00354 0.00169
F34 -0.02927 -0.02995 -0.00055
F35 -0.00056 -0.00227 -0.00178
F36 -0.00058 0.00003 0.00054
Mg1 -0.00773 -0.00965 -0.00091
Mg2 0.00107 -0.00058 0.00001
Mg3 -0.00788 0.00475 0.00476
Mg4 -0.00780 0.00445 -0.00735
K1 -0.00015 0.00032 -0.00082
K2 -0.00104 0.00040 0.00001
K3 0.00132 0.00017 0.00078
K4 -0.00026 -0.00018 0.00068
K5 0.00251 -0.00342 -0.00626
K6 -0.02648 0.00073 0.00032
K7 -0.00019 -0.00468 0.00752
K8 0.00001 -0.00350 0.00037
K9 -0.00095 -0.00001 0.00052
K10 0.00294 -0.00312 0.00451
K11 0.00195 0.00641 0.00049
K12 0.00261 -0.00279 -0.00453
Zn1 -0.00063 -0.00002 0.00095
Zn2 0.16944 0.05785 -0.00384
Zn3 -0.00971 0.00453 0.00859
Sn1 -0.00513 0.01523 -0.00007
Sn2 0.00201 -0.00052 0.00020
Sn3 -0.00708 0.01042 -0.01009
Sn4 0.00038 -0.00001 -0.00185
Sn5 0.00097 -0.00016 -0.00089

Zn2 moved by 0.00445 0.01433 0.00000; energy -95576.106641
F1 0.00170 -0.00768 0.00492
F2 -0.00375 -0.00099 -0.00399
F3 0.00031 -0.00026 -0.00026
F4 0.00044 0.00117 -0.00095
F5 0.00033 0.00139 0.00140
F6 -0.00348 -0.00125 0.00360
F7 -0.00030 -0.00619 -0.00344
F8 -0.00003 -0.00025 -0.00202
F9 0.00034 -0.00126 -0.00262
F10 -0.00019 -0.00518 -0.00019
F11 -0.00179 -0.00264 0.00000
F12 -0.00052 -0.00042 0.00031
F13 0.00105 -0.00021 -0.00137
F14 0.00245 -0.00140 0.00231
F15 -0.00005 -0.00056 0.00112
F16 0.00006 -0.00073 0.00102
F17 0.00023 -0.00138 0.00174
F18 0.00451 -0.00842 -0.00120
F19 -0.00095 -0.00003 0.00241
F20 0.00111 -0.00149 -0.00046
F21 0.00115 0.00363 0.00068
F22 0.06896 0.09257 -0.00069
F23 0.00190 0.00457 -0.00004
F24 0.00057 -0.00005 0.00103
F25 -0.00062 0.01330 -0.00328
F26 0.00042 0.00673 -0.00255
F27 -0.00031 0.00148 -0.00244
F28 -0.00228 -0.00426 -0.00202
F29 -0.00003 -0.00045 -0.00116
F30 -0.00051 0.00914 0.00515
F31 0.00128 0.01226 0.00245
F32 -0.00064 0.00220 0.00215
F33 -0.00035 -0.00320 0.00234
F34 0.03234 0.05151 0.00040
F35 0.00058 -0.00063 -0.00270
F36 -0.00003 0.00074 -0.00130
Mg1 0.01110 0.01756 -0.00084
Mg2 0.00011 -0.00119 0.00127
Mg3 -0.00215 -0.00097 0.00196
Mg4 -0.00158 -0.00136 -0.00470
K1 -0.00014 0.00101 -0.00134
K2 -0.00073 0.00280 -0.00046
K3 0.00166 0.00250 0.00110
K4 0.00000 -0.00060 0.00104
K5 0.00223 0.00011 0.00984
K6 0.00903 -0.01059 -0.00022
K7 0.00221 -0.00062 -0.00894
K8 0.00197 0.00852 -0.00104
K9 -0.00061 -0.00054 0.00102
K10 0.00203 -0.00028 -0.00999
K11 -0.00644 0.01039 0.00020
K12 0.00215 -0.00121 0.00997
Zn1 -0.00186 0.00444 0.00368
Zn2 -0.10623 -0.20293 -0.00226
Zn3 -0.00256 -0.00206 0.00690
Sn1 -0.01257 0.01396 0.00297
Sn2 0.00090 0.00815 -0.00133
Sn3 -0.00274 0.00038 -0.00595
Sn4 0.00077 0.00158 -0.00326
Sn5 -0.00042 -0.00076 -0.00034

Zn2 moved by -0.00445 -0.01433 0.00000; energy -95576.106598
F1 -0.00194 0.00808 -0.00455
F2 0.00366 0.00055 0.00354
F3 0.00054 0.00132 0.00156
F4 0.00043 -0.00211 0.00187
F5 0.00007 -0.00098 -0.00090
F6 0.00304 0.00133 -0.00347
F7 -0.00131 0.00711 0.00354
F8 -0.00005 -0.00045 0.00106
F9 -0.00032 -0.00049 0.00418
F10 0.00135 0.00648 -0.00082
F11 -0.00007 0.00377 -0.00167
F12 0.00062 0.00175 -0.00097
F13 0.00193 -0.00085 0.00302
F14 -0.00138 0.00144 -0.00367
F15 0.00014 0.00063 0.00018
F16 -0.00111 0.00104 -0.00244
F17 -0.00035 0.00171 -0.00091
F18 -0.00502 0.00664 0.00234
F19 0.00064 -0.00038 -0.00460
F20 0.00042 0.00115 0.00010
F21 -0.00088 -0.00355 0.00051
F22 -0.06090 -0.08494 0.00016
F23 -0.00101 -0.00497 0.00047
F24 0.00033 -0.00077 -0.00148
F25 0.00021 -0.01320 0.00346
F26 -0.00002 -0.00928 0.00073
F27 0.00095 -0.00222 0.00230
F28 0.00165 0.00303 0.00152
F29 -0.00027 -0.00072 0.00138
F30 0.00100 -0.01131 -0.00295
F31 -0.00044 -0.01249 -0.00299
F32 0.00028 -0.00242 -0.00092
F33 0.00034 0.00306 -0.00204
F34 -0.03744 -0.05773 -0.00099
F35 0.00042 0.00301 0.00098
F36 -0.00048 -0.00124 0.00159
Mg1 -0.01114 -0.01930 -0.00041
Mg2 -0.00040 0.00074 -0.00126
Mg3 0.00063 0.00394 -0.00667
Mg4 0.00179 0.00050 0.00629
K1 -0.00013 -0.00093 0.00029
K2 -0.00098 -0.00304 0.00023
K3 0.00141 -0.00289 0.00065
K4 0.00010 0.00060 -0.00037
K5 -0.00189 0.00066 -0.01010
K6 -0.00873 0.01139 0.00002
K7 -0.00349 -0.00065 0.01056
K8 -0.00086 -0.00793 0.00102
K9 -0.00049 0.00017 -0.00039
K10 -0.00167 -0.00026 0.00918
K11 0.00650 -0.01122 0.00078
K12 -0.00166 0.00069 -0.00894
Zn1 -0.00168 -0.00580 -0.00108
Zn2 0.10264 0.20528 0.00191
Zn3 0.00176 0.00173 -0.00585
Sn1 0.00905 -0.00875 -0.00385
Sn2 0.00221 -0.00863 -0.00013
Sn3 0.00208 0.00192 0.00964
Sn4 0.00057 -0.00321 0.00094
Sn5 -0.00069 0.00303 -0.00199

Zn2 moved by 0.00257 0.00397 0.01424; energy -95576.107264
F1 0.00055 -0.00136 0.00269
F2 0.00114 -0.00304 0.00208
F3 0.00004 -0.00027 -0.00200
F4 0.00058 -0.00083 -0.00535
F5 0.00027 0.00092 -0.00530
F6 -0.00407 0.00275 0.00389
F7 -0.00107 -0.00238 0.00067
F8 0.00050 -0.00169 -0.00394
F9 0.00057 -0.00498 0.00057
F10 -0.00006 -0.00151 0.00138
F11 -0.00117 0.00085 -0.00068
F12 0.00086 0.00219 -0.00264
F13 0.00219 -0.00452 0.00265
F14 0.00153 0.00354 0.00167
F15 -0.00028 0.00020 -0.00091
F16 -0.00190 0.00220 -0.00376
F17 0.00113 0.00040 -0.00235
F18 0.00195 -0.00393 0.00004
F19 -0.00043 0.00333 0.00447
F20 0.00144 -0.00056 -0.00229
F21 -0.00028 0.00065 -0.00250
F22 0.02288 0.02885 0.01064
F23 0.00204 0.00266 -0.00214
F24 -0.00024 -0.00035 -0.00225
F25 0.01229 -0.00504 0.02411
F26 0.00545 0.00326 0.00981
F27 -0.00108 0.00104 -0.00644
F28 -0.00110 -0.00284 -0.00068
F29 0.00159 -0.00323 -0.00384
F30 -0.01050 0.00379 0.02722
F31 -0.00336 0.00777 0.01877
F32 0.00014 0.00117 -0.00623
F33 0.00026 0.00458 -0.00100
F34 0.01180 0.01752 0.01084
F35 -0.00025 -0.00366 -0.00218
F36 -0.00068 -0.00122 -0.00318
Mg1 0.00402 0.00508 -0.00666
Mg2 -0.00038 0.00045 0.00750
Mg3 -0.00705 0.00834 0.00774
Mg4 0.00747 -0.00879 0.00961
K1 -0.00003 -0.00083 0.00156
K2 -0.00056 0.00017 0.00006
K3 0.00142 0.00091 0.00110
K4 -0.00008 0.00056 0.00353
K5 0.00537 0.00947 0.01047
K6 0.00513 -0.00267 -0.01093
K7 -0.00419 -0.00727 0.00308
K8 0.00099 0.00259 -0.00266
K9 -0.00045 0.00036 0.00396
K10 -0.00415 -0.00813 0.00403
K11 -0.00208 0.00200 -0.00645
K12 0.00512 0.00625 0.01072
Zn1 -0.00096 0.00182 0.00291
Zn2 -0.04154 -0.06219 -0.12279
Zn3 -0.00887 0.00652 0.01181
Sn1 -0.00727 0.01196 -0.01387
Sn2 0.00046 0.00078 -0.00003
Sn3 0.00566 -0.01297 0.01053
Sn4 0.00029 -0.00270 0.00437
Sn5 -0.00103 0.00204 0.00820

Zn2 moved by -0.00257 -0.00397 -0.01424; energy -95576.107259
F1 -0.00078 0.00167 -0.00225
F2 -0.00130 0.00262 -0.00261
F3 0.00081 0.00135 0.00328
F4 0.00030 -0.00012 0.00623
F5 0.00012 -0.00049 0.00577
F6 0.00356 -0.00265 -0.00370
F7 -0.00053 0.00325 -0.00065
F8 -0.00057 0.00100 0.00297
F9 -0.00055 0.00318 0.00104
F10 0.00121 0.00280 -0.00239
F11 -0.00069 0.00027 -0.00102
F12 -0.00076 -0.00085 0.00198
F13 0.00078 0.00340 -0.00095
F14 -0.00051 -0.00352 -0.00307
F15 0.00036 -0.00014 0.00222
F16 0.00085 -0.00188 0.00234
F17 -0.00126 -0.00006 0.00321
F18 -0.00249 0.00217 0.00113
F19 0.00014 -0.00378 -0.00673
F20 0.00009 0.00022 0.00191
F21 0.00054 -0.00056 0.00369
F22 -0.02131 -0.02873 -0.01169
F23 -0.00116 -0.00309 0.00257
F24 0.00114 -0.00048 0.00180
F25 -0.01140 0.00388 -0.02261
F26 -0.00598 -0.00497 -0.01238
F27 0.00172 -0.00178 0.00634
F28 0.00048 0.00160 0.00022
F29 -0.00189 0.00205 0.00405
F30 0.00936 -0.00499 -0.02347
F31 0.00560 -0.00903 -0.02078
F32 -0.00049 -0.00143 0.00753
F33 -0.00026 -0.00469 0.00131
F34 -0.01266 -0.01840 -0.01103
F35 0.00127 0.00609 0.00045
F36 0.00018 0.00070 0.00346
Mg1 -0.00387 -0.00662 0.00545
Mg2 0.00008 -0.00092 -0.00745
Mg3 0.00545 -0.00528 -0.01240
Mg4 -0.00717 0.00783 -0.00798
K1 -0.00023 0.00089 -0.00261
K2 -0.00114 -0.00041 -0.00032
K3 0.00166 -0.00132 0.00067
K4 0.00017 -0.00055 -0.00287
K5 -0.00493 -0.00851 -0.01068
K6 -0.00483 0.00347 0.01072
K7 0.00293 0.00610 -0.00136
K8 0.00009 -0.00207 0.00265
K9 -0.00064 -0.00074 -0.00332
K10 0.00446 0.00748 -0.00493
K11 0.00200 -0.00271 0.00746
K12 -0.00474 -0.00693 -0.00975
Zn1 -0.00260 -0.00319 -0.00026
Zn2 0.04006 0.06700 0.12198
Zn3 0.00819 -0.00694 -0.01081
Sn1 0.00389 -0.00671 0.01290
Sn2 0.00263 -0.00123 -0.00153
Sn3 -0.00639 0.01547 -0.00689
Sn4 0.00105 0.00107 -0.00670
Sn5 -0.00006 0.00026 -0.01057

Zn3 moved by 0.01500 0.00000 0.00001; energy -95576.107178
F1 -0.00107 0.00054 -0.00018
F2 0.02195 -0.00954 0.01689
F3 -0.00519 0.00184 -0.00106
F4 0.00073 -0.00073 0.00345
F5 -0.00053 0.00032 0.00076
F6 0.00046 -0.00011 -0.00268
F7 -0.00702 0.00197 0.00200
F8 0.02055 -0.00916 -0.01506
F9 0.00012 -0.00098 0.00097
F10 0.00113 0.00369 -0.00227
F11 -0.00164 0.00041 -0.00099
F12 0.00039 0.00357 0.00107
F13 0.00173 -0.00073 0.00041
F14 -0.00181 -0.00061 -0.00226
F15 0.00006 -0.00004 0.00109
F16 -0.00016 -0.00012 -0.00096
F17 -0.00040 0.00079 0.00092
F18 -0.00005 -0.00144 0.00054
F19 -0.00018 -0.00076 -0.00182
F20 0.00210 -0.00349 -0.00296
F21 0.00051 -0.00027 0.00020
F22 0.00154 0.00332 0.00129
F23 0.02885 0.02898 0.00053
F24 0.00192 0.00193 -0.00085
F25 0.00082 -0.00039 0.00293
F26 -0.00426 -0.00056 -0.00275
F27 0.01229 0.00000 0.00481
F28 -0.00043 -0.00039 -0.00065
F29 0.00098 -0.00084 -0.00259
F30 -0.00055 -0.00075 0.00165
F31 0.02023 -0.00651 -0.01121
F32 -0.00492 0.00228 0.00173
F33 0.00029 0.00010 0.00052
F34 -0.00650 -0.00284 -0.00043
F35 0.01324 0.00866 -0.00180
F36 -0.00560 -0.00216 0.00060
Mg1 0.00842 -0.00552 0.00744
Mg2 0.00835 -0.00405 -0.00752
Mg3 -0.00199 0.00220 -0.00250
Mg4 -0.00110 0.00009 0.00070
K1 0.00010 -0.00022 -0.00049
K2 -0.00093 -0.00037 0.00021
K3 -0.00034 -0.00673 0.00117
K4 -0.00142 0.00322 -0.00441
K5 0.00048 0.00046 -0.00046
K6 -0.00274 0.00327 0.00430
K7 -0.00311 -0.00526 0.00103
K8 0.00091 -0.00019 0.00011
K9 -0.00339 0.00265 0.00455
K10 0.00065 -0.00035 -0.00089
K11 -0.00263 0.00239 -0.00436
K12 0.02625 0.00047 0.00088
Zn1 0.00858 0.00728 0.00365
Zn2 0.00871 -0.00304 -0.00951
Zn3 -0.15101 -0.01418 0.00277
Sn1 -0.00172 0.00277 0.00042
Sn2 0.00179 -0.00097 -0.00021
Sn3 0.00888 0.00939 0.00306
Sn4 -0.00063 -0.00121 -0.00133
Sn5 0.00829 -0.00807 0.00917

Zn3 moved by -0.01500 0.00000 -0.00001; energy -95576.107190
F1 0.00083 -0.00019 0.00059
F2 -0.02121 0.00825 -0.01569
F3 0.00603 -0.00074 0.00236
F4 0.00014 -0.00021 -0.00257
F5 0.00093 0.00010 -0.00028
F6 -0.00095 0.00021 0.00285
F7 0.00539 -0.00106 -0.00195
F8 -0.01984 0.00759 0.01257
F9 -0.00011 -0.00081 0.00061
F10 0.00003 -0.00240 0.00127
F11 -0.00022 0.00072 -0.00069
F12 -0.00028 -0.00224 -0.00173
F13 0.00125 -0.00037 0.00127
F14 0.00286 0.00064 0.00089
F15 0.00003 0.00011 0.00021
F16 -0.00089 0.00044 -0.00046
F17 0.00027 -0.00045 -0.00007
F18 -0.00049 -0.00032 0.00062
F19 -0.00012 0.00032 -0.00041
F20 -0.00057 0.00314 0.00258
F21 -0.00025 0.00034 0.00098
F22 -0.00027 -0.00356 -0.00174
F23 -0.02708 -0.02694 -0.00004
F24 -0.00102 -0.00276 0.00039
F25 -0.00132 0.00038 -0.00279
F26 0.00477 -0.00197 0.00101
F27 -0.01231 -0.00013 -0.00619
F28 -0.00019 -0.00084 0.00017
F29 -0.00128 -0.00034 0.00280
F30 0.00107 -0.00128 0.00059
F31 -0.02067 0.00720 0.01250
F32 0.00456 -0.00256 -0.00044
F33 -0.00029 -0.00021 -0.00022
F34 0.00598 0.00239 -0.00014
F35 -0.01276 -0.00753 0.00018
F36 0.00509 0.00164 -0.00028
Mg1 -0.00835 0.00388 -0.00866
Mg2 -0.00868 0.00358 0.00753
Mg3 0.00042 0.00085 -0.00215
Mg4 0.00137 -0.00102 0.00094
K1 -0.00037 0.00028 -0.00057
K2 -0.00077 0.00013 -0.00045
K3 0.00337 0.00633 0.00058
K4 0.00148 -0.00322 0.00507
K5 -0.00014 0.00035 0.00013
K6 0.00303 -0.00247 -0.00452
K7 0.00185 0.00402 0.00065
K8 0.00018 0.00074 -0.00013
K9 0.00234 -0.00302 -0.00390
K10 -0.00030 -0.00024 0.00002
K11 0.00261 -0.00314 0.00535
K12 -0.02574 -0.00102 0.00023
Zn1 -0.01209 -0.00867 -0.00100
Zn2 -0.00994 0.00728 0.00894
Zn3 0.15005 0.01281 -0.00256
Sn1 -0.00170 0.00253 -0.00134
Sn2 0.00131 0.00050 -0.00130
Sn3 -0.00965 -0.00695 0.00054
Sn4 0.00197 -0.00042 -0.00099
Sn5 -0.00936 0.01037 -0.01156

Zn3 moved by 0.00445 0.01433 0.00000; energy -95576.107009
F1 0.00050 -0.00081 0.00231
F2 -0.00150 0.01262 -0.00445
F3 -0.00240 0.00050 -0.00321
F4 0.00041 0.00083 -0.00132
F5 0.00010 0.00028 -0.00127
F6 -0.00014 0.00124 0.00129
F7 -0.00552 0.00056 0.00462
F8 -0.00086 0.01367 0.00358
F9 0.00002 -0.00082 0.00089
F10 0.00101 -0.00155 0.00230
F11 -0.00161 -0.00480 -0.00095
F12 -0.00098 -0.00312 -0.00188
F13 0.00117 -0.00109 0.00040
F14 -0.00377 -0.00583 -0.00343
F15 -0.00090 -0.00174 0.00122
F16 0.00023 -0.00126 -0.00075
F17 -0.00012 -0.00011 0.00108
F18 0.00040 -0.00319 0.00190
F19 -0.00078 -0.00242 -0.00341
F20 0.00371 -0.00921 -0.00673
F21 0.00022 0.00082 -0.00074
F22 0.00133 -0.00112 -0.00230
F23 0.03923 0.06126 0.00173
F24 0.00262 -0.00180 0.00293
F25 -0.00042 0.00166 -0.00135
F26 -0.00221 -0.00273 -0.00327
F27 -0.00002 0.00910 -0.00278
F28 -0.00043 -0.00126 0.00019
F29 -0.00049 0.00110 0.00116
F30 0.00034 -0.00103 0.00004
F31 -0.00127 0.01253 0.00362
F32 -0.00077 -0.00020 0.00323
F33 -0.00035 -0.00073 0.00074
F34 0.00139 0.00382 -0.00016
F35 0.00977 0.02343 -0.00301
F36 0.00116 0.00362 -0.00030
Mg1 -0.00152 -0.00244 -0.00627
Mg2 -0.00180 -0.00150 0.00585
Mg3 -0.00059 0.00022 -0.00126
Mg4 0.00027 -0.00129 0.00178
K1 0.00000 0.00254 -0.00011
K2 -0.00085 0.00076 -0.00111
K3 -0.00458 0.01104 0.00076
K4 0.00198 -0.00052 -0.00701
K5 0.00012 -0.00002 0.00050
K6 0.00155 -0.00032 0.00796
K7 -0.00586 0.00971 0.00176
K8 0.00049 0.00336 -0.00056
K9 0.00130 -0.00065 0.00927
K10 0.00016 -0.00068 0.00005
K11 0.00184 -0.00130 -0.00849
K12 0.00760 -0.01051 0.00065
Zn1 0.01340 0.01709 0.00555
Zn2 -0.00235 0.00005 0.00465
Zn3 -0.05914 -0.16410 -0.00136
Sn1 -0.00146 0.00662 0.00133
Sn2 0.00153 0.00200 -0.00291
Sn3 0.01256 0.02122 0.00445
Sn4 -0.00023 0.00641 0.00008
Sn5 -0.00347 0.00012 -0.00786

Zn3 moved by -0.00445 -0.01433 0.00000; energy -95576.107035
F1 -0.00073 0.00115 -0.00190
F2 0.00136 -0.01288 0.00391
F3 0.00331 0.00054 0.00454
F4 0.00045 -0.00177 0.00219
F5 0.00030 0.00012 0.00176
F6 -0.00035 -0.00115 -0.00109
F7 0.00397 0.00029 -0.00460
F8 0.00087 -0.01424 -0.00461
F9 0.00000 -0.00096 0.00068
F10 0.00013 0.00282 -0.00332
F11 -0.00025 0.00592 -0.00074
F12 0.00108 0.00442 0.00123
F13 0.00181 -0.00001 0.00126
F14 0.00481 0.00587 0.00204
F15 0.00099 0.00182 0.00009
F16 -0.00128 0.00157 -0.00065
F17 -0.00001 0.00045 -0.00021
F18 -0.00094 0.00143 -0.00075
F19 0.00046 0.00197 0.00116
F20 -0.00218 0.00892 0.00641
F21 0.00005 -0.00074 0.00193
F22 -0.00004 0.00092 0.00184
F23 -0.03336 -0.05490 -0.00115
F24 -0.00168 0.00099 -0.00334
F25 -0.00008 -0.00167 0.00151
F26 0.00267 0.00025 0.00151
F27 0.00062 -0.00991 0.00265
F28 -0.00019 0.00003 -0.00067
F29 0.00019 -0.00228 -0.00097
F30 0.00018 -0.00098 0.00220
F31 0.00192 -0.01298 -0.00405
F32 0.00037 0.00002 -0.00194
F33 0.00035 0.00061 -0.00043
F34 -0.00191 -0.00426 -0.00037
F35 -0.01138 -0.02486 0.00167
F36 -0.00165 -0.00412 0.00056
Mg1 0.00155 0.00090 0.00498
Mg2 0.00143 0.00111 -0.00577
Mg3 -0.00098 0.00282 -0.00338
Mg4 -0.00001 0.00038 -0.00016
K1 -0.00027 -0.00247 -0.00096
K2 -0.00085 -0.00101 0.00087
K3 0.00777 -0.01152 0.00100
K4 -0.00188 0.00048 0.00761
K5 0.00023 0.00083 -0.00083
K6 -0.00124 0.00107 -0.00811
K7 0.00448 -0.01085 -0.00006
K8 0.00059 -0.00281 0.00056
K9 -0.00238 0.00033 -0.00871
K10 0.00019 0.00010 -0.00094
K11 -0.00188 0.00060 0.00954
K12 -0.00713 0.00995 0.00045
Zn1 -0.01714 -0.01860 -0.00294
Zn2 0.00117 0.00410 -0.00532
Zn3 0.05607 0.16082 0.00192
Sn1 -0.00195 -0.00134 -0.00222
Sn2 0.00156 -0.00247 0.00140
Sn3 -0.01319 -0.01874 -0.00085
Sn4 0.00159 -0.00806 -0.00245
Sn5 0.00241 0.00200 0.00559

Zn3 moved by 0.00257 0.00397 0.01424; energy -95576.107163
F1 -0.00160 0.00268 -0.00287
F2 0.01838 -0.00825 0.03175
F3 0.00241 -0.00254 0.00303
F4 0.00062 -0.00083 -0.00532
F5 0.00043 -0.00128 -0.00329
F6 -0.00016 0.00080 -0.00546
F7 -0.00531 0.00397 0.00460
F8 -0.01043 0.01164 0.02664
F9 0.00003 -0.00046 -0.00278
F10 0.00035 0.00524 -0.00181
F11 -0.00132 -0.00088 0.00081
F12 -0.00024 -0.00463 -0.00238
F13 0.00154 -0.00143 -0.00135
F14 -0.00025 -0.00163 -0.00026
F15 -0.00015 0.00087 0.00030
F16 -0.00064 -0.00086 -0.00290
F17 0.00038 0.00032 -0.00098
F18 0.00091 -0.00092 -0.00171
F19 -0.00103 -0.00124 0.00041
F20 0.00083 -0.00320 0.00006
F21 -0.00036 -0.00116 -0.00357
F22 0.00095 -0.00478 -0.00249
F23 0.01323 0.01922 0.01109
F24 0.00153 0.00398 0.00063
F25 -0.00053 -0.00002 -0.00573
F26 0.00214 -0.00572 0.00246
F27 0.00710 0.00287 0.01499
F28 -0.00068 -0.00045 -0.00198
F29 -0.00063 0.00051 -0.00491
F30 0.00106 -0.00281 -0.00242
F31 -0.01240 0.01018 0.02418
F32 -0.00432 0.00329 0.00586
F33 0.00074 0.00128 -0.00216
F34 -0.00058 0.00069 -0.00320
F35 0.00394 0.00705 0.00938
F36 0.00056 0.00207 -0.00240
Mg1 0.00807 -0.00984 0.00817
Mg2 -0.00749 0.00623 0.00974
Mg3 -0.00110 0.00228 0.00543
Mg4 0.00009 0.00027 0.00847
K1 -0.00026 0.00075 -0.00013
K2 -0.00080 -0.00113 0.00227
K3 -0.00026 0.00203 -0.00600
K4 -0.00324 -0.00657 0.00369
K5 0.00020 0.00122 0.00365
K6 0.00405 0.00816 0.00989
K7 -0.00230 0.00353 -0.00497
K8 0.00091 0.00080 -0.00020
K9 0.00440 0.00789 0.01078
K10 0.00017 0.00011 0.00340
K11 -0.00444 -0.00773 0.00543
K12 0.00438 -0.00299 -0.01086
Zn1 0.00285 0.00373 -0.00406
Zn2 -0.00798 0.00982 0.01051
Zn3 -0.02746 -0.04867 -0.14336
Sn1 -0.00225 0.00436 0.00243
Sn2 0.00132 -0.00251 0.00484
Sn3 0.00442 0.00782 -0.00473
Sn4 0.00114 0.00195 -0.00023
Sn5 0.00905 -0.01505 0.00919

Zn3 moved by -0.00257 -0.00397 -0.01424; energy -95576.107150
F1 0.00136 -0.00233 0.00328
F2 -0.01665 0.00642 -0.03037
F3 -0.00157 0.00361 -0.00179
F4 0.00023 -0.00011 0.00622
F5 -0.00002 0.00169 0.00376
F6 -0.00034 -0.00068 0.00562
F7 0.00366 -0.00309 -0.00451
F8 0.01228 -0.01348 -0.02939
F9 -0.00002 -0.00134 0.00437
F10 0.00080 -0.00394 0.00081
F11 -0.00054 0.00200 -0.00249
F12 0.00034 0.00598 0.00171
F13 0.00143 0.00030 0.00303
F14 0.00131 0.00166 -0.00110
F15 0.00023 -0.00081 0.00100
F16 -0.00041 0.00120 0.00146
F17 -0.00050 0.00002 0.00181
F18 -0.00145 -0.00084 0.00287
F19 0.00072 0.00079 -0.00262
F20 0.00072 0.00284 -0.00048
F21 0.00063 0.00124 0.00475
F22 0.00034 0.00453 0.00205
F23 -0.01204 -0.01916 -0.01107
F24 -0.00063 -0.00482 -0.00109
F25 0.00004 0.00001 0.00586
F26 -0.00164 0.00322 -0.00417
F27 -0.00793 -0.00254 -0.01668
F28 0.00006 -0.00079 0.00150
F29 0.00036 -0.00172 0.00514
F30 -0.00055 0.00078 0.00467
F31 0.01132 -0.00958 -0.02324
F32 0.00397 -0.00352 -0.00462
F33 -0.00073 -0.00139 0.00246
F34 0.00004 -0.00112 0.00267
F35 -0.00303 -0.00477 -0.01096
F36 -0.00106 -0.00259 0.00267
Mg1 -0.00793 0.00818 -0.00942
Mg2 0.00721 -0.00671 -0.00969
Mg3 -0.00046 0.00078 -0.01010
Mg4 0.00017 -0.00122 -0.00682
K1 -0.00001 -0.00069 -0.00091
K2 -0.00091 0.00088 -0.00251
K3 0.00331 -0.00238 0.00777
K4 0.00337 0.00662 -0.00302
K5 0.00014 -0.00039 -0.00398
K6 -0.00367 -0.00725 -0.00997
K7 0.00102 -0.00479 0.00662
K8 0.00018 -0.00023 0.00017
K9 -0.00558 -0.00839 -0.01029
K10 0.00018 -0.00070 -0.00428
K11 0.00434 0.00692 -0.00445
K12 -0.00392 0.00243 0.01196
Zn1 -0.00632 -0.00501 0.00675
Zn2 0.00671 -0.00559 -0.01114
Zn3 0.02603 0.04854 0.14483
Sn1 -0.00116 0.00095 -0.00338
Sn2 0.00176 0.00204 -0.00635
Sn3 -0.00518 -0.00547 0.00830
Sn4 0.00019 -0.00360 -0.00206
Sn5 -0.01021 0.01741 -0.01155

Sn1 moved by 0.01500 0.00000 0.00001; energy -95576.106901
F1 -0.00355 0.00203 -0.00063
F2 0.00027 -0.00164 0.00027
F3 0.00009 0.00084 0.00050
F4 0.00125 0.00084 -0.00112
F5 -0.00032 0.00064 0.00005
F6 0.00011 -0.00135 -0.00061
F7 -0.00281 0.00135 0.00011
F8 0.00008 -0.00047 -0.00049
F9 0.01254 0.00269 -0.01587
F10 -0.00253 -0.00820 0.00057
F11 -0.00298 0.00105 -0.00192
F12 0.00031 0.00153 -0.00036
F13 0.06663 0.01596 -0.02025
F14 0.00536 0.00342 0.01144
F15 0.00010 -0.00035 -0.00041
F16 -0.00070 0.00008 -0.00082
F17 -0.00340 0.00245 0.00172
F18 0.04437 -0.03595 0.00344
F19 0.05089 0.00287 0.00988
F20 0.00101 0.00014 -0.00011
F21 0.00033 -0.00378 0.00235
F22 -0.00884 0.00327 0.00087
F23 0.00055 -0.00055 -0.00014
F24 0.00048 -0.00071 0.00036
F25 -0.00232 0.00164 -0.00108
F26 0.00674 0.00143 0.00575
F27 0.00071 -0.00075 0.00063
F28 -0.00915 -0.00185 -0.00149
F29 0.00072 -0.00010 0.00328
F30 0.00815 0.01018 -0.00515
F31 -0.00088 0.00117 0.00095
F32 0.00212 -0.00196 0.00142
F33 0.00123 0.00161 0.00019
F34 0.00034 0.00174 0.00002
F35 0.00110 0.00172 -0.00091
F36 -0.00103 -0.00106 -0.00007
Mg1 0.00349 0.00154 -0.00001
Mg2 0.00040 -0.00081 0.00068
Mg3 -0.02128 0.00837 -0.01589
Mg4 0.00081 -0.00013 0.00148
K1 -0.00022 -0.00029 -0.00074
K2 -0.00137 0.00658 0.00473
K3 0.00193 0.00126 -0.00127
K4 -0.00033 0.00045 0.00198
K5 0.01003 -0.00161 0.00306
K6 0.00142 0.00865 0.00165
K7 0.00301 -0.00084 -0.00054
K8 0.02775 0.00043 -0.00106
K9 -0.00071 -0.00014 0.00003
K10 -0.00003 -0.00182 0.00032
K11 -0.00162 -0.00304 0.00135
K12 0.00025 -0.00061 -0.00002
Zn1 -0.00152 -0.00250 0.00286
Zn2 0.00272 -0.01034 -0.00334
Zn3 -0.00036 0.00005 -0.00016
Sn1 -0.18539 -0.00056 0.02056
Sn2 0.01493 -0.01115 -0.01598
Sn3 -0.02224 0.00632 0.01170
Sn4 0.00130 -0.00149 -0.00148
Sn5 0.00008 0.00176 -0.00267

Sn1 moved by -0.01500 0.00000 -0.00001; energy -95576.106917
F1 0.00327 -0.00168 0.00103
F2 -0.00041 0.00121 -0.00076
F3 0.00076 0.00021 0.00079
F4 -0.00037 -0.00181 0.00204
F5 0.00072 -0.00023 0.00043
F6 -0.00060 0.00145 0.00076
F7 0.00118 -0.00050 -0.00004
F8 -0.00016 -0.00023 -0.00047
F9 -0.01231 -0.00452 0.01763
F10 0.00375 0.00939 -0.00156
F11 0.00111 0.00005 0.00028
F12 -0.00020 -0.00020 -0.00029
F13 -0.06798 -0.01934 0.02472
F14 -0.00421 -0.00340 -0.01275
F15 -0.00001 0.00043 0.00173
F16 -0.00035 0.00024 -0.00060
F17 0.00326 -0.00210 -0.00087
F18 -0.04632 0.03661 -0.00196
F19 -0.05343 -0.00400 -0.01430
F20 0.00052 -0.00048 -0.00025
F21 -0.00008 0.00385 -0.00118
F22 0.01010 -0.00330 -0.00128
F23 0.00031 0.00013 0.00058
F24 0.00042 -0.00011 -0.00079
F25 0.00182 -0.00162 0.00119
F26 -0.00616 -0.00397 -0.00753
F27 -0.00006 0.00000 -0.00073
F28 0.00843 0.00052 0.00088
F29 -0.00105 -0.00108 -0.00305
F30 -0.00745 -0.01230 0.00738
F31 0.00159 -0.00143 -0.00136
F32 -0.00248 0.00175 -0.00015
F33 -0.00123 -0.00174 0.00012
F34 -0.00086 -0.00219 -0.00057
F35 -0.00007 0.00070 -0.00082
F36 0.00054 0.00055 0.00036
Mg1 -0.00338 -0.00312 -0.00121
Mg2 -0.00071 0.00037 -0.00067
Mg3 0.01995 -0.00519 0.01112
Mg4 -0.00054 -0.00080 0.00018
K1 -0.00005 0.00036 -0.00032
K2 -0.00043 -0.00685 -0.00496
K3 0.00112 -0.00165 0.00301
K4 0.00043 -0.00045 -0.00135
K5 -0.00968 0.00237 -0.00327
K6 -0.00103 -0.00790 -0.00185
K7 -0.00430 -0.00041 0.00215
K8 -0.02648 0.00033 0.00088
K9 -0.00038 -0.00023 0.00060
K10 0.00038 0.00125 -0.00120
K11 0.00157 0.00225 -0.00036
K12 0.00022 0.00006 0.00111
Zn1 -0.00200 0.00117 -0.00024
Zn2 -0.00417 0.01443 0.00277
Zn3 -0.00035 -0.00046 0.00113
Sn1 0.18904 0.00636 -0.02249
Sn2 -0.01168 0.01078 0.01452
Sn3 0.02163 -0.00389 -0.00800
Sn4 0.00003 -0.00014 -0.00086
Sn5 -0.00118 0.00051 0.00030

Sn1 moved by 0.00445 0.01433 0.00000; energy -95576.107326
F1 0.00131 -0.00369 -0.00177
F2 -0.00002 -0.00467 0.00087
F3 0.00069 -0.00021 0.00191
F4 0.00144 -0.00031 0.00414
F5 0.00008 -0.00123 0.00145
F6 -0.00041 -0.00566 -0.00081
F7 -0.00135 -0.00141 0.00263
F8 -0.00014 -0.00113 0.00027
F9 0.00545 0.01344 -0.00441
F10 -0.00685 -0.00536 0.00136
F11 -0.00169 0.00263 -0.00035
F12 0.00010 0.00006 0.00043
F13 0.04186 0.02989 -0.01607
F14 0.00331 0.00651 0.00429
F15 -0.00045 -0.00017 -0.00184
F16 -0.00053 -0.00158 -0.00070
F17 0.00322 -0.00398 -0.00386
F18 -0.01764 0.03751 -0.00871
F19 0.02707 0.01469 0.00668
F20 0.00084 0.00026 0.00049
F21 -0.00222 -0.00497 0.00422
F22 -0.00129 0.00427 -0.00172
F23 -0.00007 -0.00077 -0.00166
F24 0.00049 0.00014 -0.00163
F25 0.00135 -0.00428 0.00118
F26 0.00236 0.00095 -0.00809
F27 -0.00018 -0.00013 -0.00073
F28 -0.00138 0.00436 -0.00077
F29 -0.00127 0.00231 0.00442
F30 0.01013 -0.00172 0.00008
F31 0.00160 -0.00317 -0.00218
F32 0.00197 -0.00144 -0.00327
F33 0.00010 -0.00361 -0.00097
F34 -0.00118 -0.00739 -0.00104
F35 0.00016 -0.00113 0.00068
F36 0.00054 0.00132 0.00053
Mg1 0.00358 0.01107 -0.00146
Mg2 -0.00081 0.00089 -0.00255
Mg3 -0.00168 0.00549 -0.03520
Mg4 0.00098 0.00687 -0.00012
K1 -0.00001 0.00065 0.00022
K2 0.00407 0.00748 0.01080
K3 0.00248 0.00099 -0.00324
K4 0.00001 -0.00099 0.00118
K5 0.00143 -0.00237 -0.00335
K6 0.00671 0.01236 0.00329
K7 0.00011 -0.00217 0.00298
K8 0.00842 -0.00738 -0.00249
K9 -0.00035 0.00058 -0.00129
K10 -0.00019 0.00512 -0.00200
K11 -0.00137 0.00919 -0.00079
K12 0.00015 0.00228 0.00142
Zn1 -0.00218 -0.00117 -0.00261
Zn2 -0.01153 0.01353 0.00612
Zn3 -0.00025 0.00383 0.00088
Sn1 -0.05793 -0.12173 0.01006
Sn2 -0.01218 0.00201 0.01892
Sn3 -0.00704 -0.00493 0.02107
Sn4 0.00030 0.00023 0.00196
Sn5 -0.00013 -0.00213 0.00073

Sn1 moved by -0.00445 -0.01433 0.00000; energy -95576.107261
F1 -0.00161 0.00409 0.00213
F2 -0.00011 0.00422 -0.00132
F3 0.00016 0.00128 -0.00061
F4 -0.00057 -0.00066 -0.00326
F5 0.00032 0.00164 -0.00098
F6 -0.00008 0.00574 0.00094
F7 -0.00030 0.00230 -0.00254
F8 0.00006 0.00043 -0.00123
F9 -0.00540 -0.01519 0.00601
F10 0.00789 0.00669 -0.00237
F11 -0.00017 -0.00148 -0.00134
F12 0.00001 0.00128 -0.00109
F13 -0.04146 -0.03185 0.01939
F14 -0.00227 -0.00645 -0.00570
F15 0.00054 0.00025 0.00312
F16 -0.00053 0.00191 -0.00075
F17 -0.00336 0.00433 0.00470
F18 0.01523 -0.03728 0.01016
F19 -0.02802 -0.01511 -0.00966
F20 0.00069 -0.00059 -0.00085
F21 0.00250 0.00503 -0.00307
F22 0.00261 -0.00461 0.00126
F23 0.00094 0.00032 0.00212
F24 0.00041 -0.00096 0.00118
F25 -0.00186 0.00426 -0.00106
F26 -0.00190 -0.00368 0.00631
F27 0.00084 -0.00063 0.00064
F28 0.00075 -0.00556 0.00029
F29 0.00095 -0.00350 -0.00419
F30 -0.00972 -0.00090 0.00242
F31 -0.00090 0.00287 0.00177
F32 -0.00232 0.00119 0.00454
F33 -0.00008 0.00352 0.00125
F34 0.00065 0.00698 0.00050
F35 0.00088 0.00354 -0.00239
F36 -0.00104 -0.00185 -0.00024
Mg1 -0.00339 -0.01261 0.00023
Mg2 0.00051 -0.00133 0.00257
Mg3 0.00008 -0.00226 0.03086
Mg4 -0.00073 -0.00779 0.00181
K1 -0.00026 -0.00059 -0.00127
K2 -0.00572 -0.00764 -0.01081
K3 0.00060 -0.00141 0.00494
K4 0.00009 0.00100 -0.00055
K5 -0.00110 0.00325 0.00301
K6 -0.00653 -0.01168 -0.00354
K7 -0.00141 0.00097 -0.00129
K8 -0.00719 0.00784 0.00246
K9 -0.00075 -0.00095 0.00192
K10 0.00055 -0.00573 0.00115
K11 0.00126 -0.00989 0.00178
K12 0.00033 -0.00283 -0.00034
Zn1 -0.00137 -0.00023 0.00522
Zn2 0.01044 -0.00930 -0.00679
Zn3 -0.00048 -0.00421 0.00008
Sn1 0.05961 0.12638 -0.01277
Sn2 0.01531 -0.00261 -0.02043
Sn3 0.00633 0.00757 -0.01737
Sn4 0.00104 -0.00189 -0.00426
Sn5 -0.00096 0.00442 -0.00311

Sn1 moved by 0.00257 0.00397 0.01424; energy -95576.107384
F1 0.00204 -0.00303 0.00380
F2 0.00010 -0.00139 0.00114
F3 -0.00004 0.00183 -0.00169
F4 -0.00031 0.00496 -0.00417
F5 0.00005 0.00112 -0.00119
F6 -0.00057 -0.00130 0.00221
F7 -0.00122 0.00162 0.00229
F8 0.00038 -0.00036 -0.00329
F9 -0.00379 0.00330 0.00911
F10 -0.00013 0.00234 0.00491
F11 -0.00156 0.00423 -0.00337
F12 0.00101 0.00342 -0.00228
F13 -0.00286 0.00030 0.02357
F14 0.00163 -0.00127 -0.00337
F15 -0.00216 -0.00270 -0.00508
F16 -0.00197 0.00116 -0.00396
F17 0.00517 -0.00475 -0.00814
F18 -0.00836 0.01366 0.01392
F19 0.03202 0.00187 0.01173
F20 0.00195 0.00032 -0.00360
F21 0.00134 0.00335 0.00063
F22 -0.00018 -0.00105 0.00612
F23 -0.00195 -0.00526 -0.00173
F24 -0.00100 -0.00241 -0.00461
F25 -0.00011 -0.00042 0.00309
F26 0.00537 -0.00885 -0.00128
F27 -0.00052 0.00007 -0.00406
F28 -0.00282 -0.00160 0.00157
F29 0.00579 -0.00168 -0.00617
F30 -0.00255 0.00689 0.01256
F31 0.00078 -0.00205 0.00043
F32 0.00687 -0.00653 -0.00973
F33 -0.00095 -0.00369 0.00004
F34 -0.00033 -0.00201 0.00253
F35 0.00061 0.00213 -0.00110
F36 -0.00073 0.00028 -0.00238
Mg1 0.00004 0.00094 -0.00562
Mg2 0.00063 -0.00294 0.00543
Mg3 -0.01516 -0.02845 0.01312
Mg4 0.00031 -0.00036 0.00061
K1 0.00000 0.00024 0.00299
K2 0.00471 0.01344 0.00455
K3 0.00072 -0.00401 0.00226
K4 0.00015 0.00140 0.00900
K5 0.00537 -0.00481 -0.00028
K6 0.00302 0.00643 -0.00651
K7 -0.00047 0.00213 0.00431
K8 0.00438 -0.00458 -0.00895
K9 -0.00079 -0.00155 0.00286
K10 0.00013 -0.00094 -0.00067
K11 0.00002 0.00134 -0.00272
K12 -0.00003 0.00188 0.00197
Zn1 -0.00143 -0.00613 0.00319
Zn2 -0.00370 0.00769 -0.01300
Zn3 0.00050 0.00242 0.00291
Sn1 -0.01261 -0.02644 -0.12047
Sn2 -0.00870 0.01288 0.00429
Sn3 -0.00513 0.02236 0.04921
Sn4 0.00031 -0.00045 0.01066
Sn5 -0.00328 0.00503 0.01200

Sn1 moved by -0.00257 -0.00397 -0.01424; energy -95576.107373
F1 -0.00229 0.00339 -0.00333
F2 -0.00025 0.00100 -0.00167
F3 0.00088 -0.00077 0.00297
F4 0.00118 -0.00585 0.00506
F5 0.00034 -0.00070 0.00168
F6 0.00007 0.00141 -0.00203
F7 -0.00039 -0.00074 -0.00228
F8 -0.00046 -0.00032 0.00231
F9 0.00397 -0.00513 -0.00542
F10 0.00136 -0.00091 -0.00595
F11 -0.00029 -0.00314 0.00167
F12 -0.00092 -0.00211 0.00163
F13 0.00585 -0.00151 -0.02195
F14 -0.00055 0.00131 0.00175
F15 0.00225 0.00274 0.00639
F16 0.00093 -0.00086 0.00257
F17 -0.00531 0.00510 0.00904
F18 0.00759 -0.01532 -0.01280
F19 -0.03545 -0.00316 -0.01658
F20 -0.00040 -0.00069 0.00323
F21 -0.00108 -0.00330 0.00059
F22 0.00147 0.00076 -0.00663
F23 0.00286 0.00490 0.00216
F24 0.00191 0.00158 0.00418
F25 -0.00039 0.00040 -0.00295
F26 -0.00495 0.00635 -0.00056
F27 0.00117 -0.00080 0.00395
F28 0.00220 0.00040 -0.00196
F29 -0.00605 0.00053 0.00640
F30 0.00312 -0.00898 -0.01026
F31 -0.00008 0.00177 -0.00090
F32 -0.00729 0.00634 0.01104
F33 0.00095 0.00356 0.00029
F34 -0.00019 0.00159 -0.00310
F35 0.00041 0.00030 -0.00065
F36 0.00022 -0.00078 0.00266
Mg1 0.00003 -0.00263 0.00440
Mg2 -0.00091 0.00247 -0.00540
Mg3 0.01331 0.03113 -0.01789
Mg4 -0.00004 -0.00055 0.00099
K1 -0.00027 -0.00016 -0.00406
K2 -0.00633 -0.01347 -0.00479
K3 0.00236 0.00365 -0.00046
K4 -0.00006 -0.00141 -0.00830
K5 -0.00495 0.00559 -0.00012
K6 -0.00271 -0.00562 0.00640
K7 -0.00081 -0.00337 -0.00261
K8 -0.00335 0.00514 0.00905
K9 -0.00030 0.00117 -0.00223
K10 0.00022 0.00036 -0.00024
K11 -0.00007 -0.00216 0.00372
K12 0.00051 -0.00248 -0.00087
Zn1 -0.00214 0.00482 -0.00050
Zn2 0.00248 -0.00341 0.01257
Zn3 -0.00123 -0.00286 -0.00187
Sn1 0.01248 0.03298 0.12109
Sn2 0.01184 -0.01339 -0.00613
Sn3 0.00433 -0.02020 -0.04632
Sn4 0.00103 -0.00115 -0.01303
Sn5 0.00219 -0.00277 -0.01439

Sn2 moved by 0.01500 0.00000 0.00001; energy -95576.106838
F1 0.03081 -0.01528 0.02046
F2 -0.00079 0.00016 -0.00043
F3 0.00041 0.00061 0.00012
F4 0.00013 0.00037 0.00007
F5 0.00088 -0.00268 -0.00155
F6 -0.00584 0.00147 0.00128
F7 0.00054 0.00022 -0.00256
F8 -0.00006 -0.00007 -0.00061
F9 -0.00516 0.00124 0.00054
F10 -0.00536 0.00040 -0.00220
F11 -0.00066 0.00032 -0.00167
F12 0.00086 0.00196 0.00024
F13 0.00430 0.00276 0.00134
F14 0.00004 -0.00019 0.00097
F15 -0.00526 -0.00123 -0.00035
F16 -0.00558 0.00178 -0.00243
F17 0.03482 -0.02223 -0.00008
F18 -0.00287 0.00978 0.00752
F19 0.00084 0.00170 0.00183
F20 -0.00184 0.00201 0.00144
F21 -0.00015 0.00010 0.00037
F22 -0.00060 -0.00133 -0.00072
F23 0.00018 -0.00061 0.00022
F24 0.00379 0.00197 -0.00169
F25 0.00059 -0.00321 0.00190
F26 0.00040 -0.00064 0.00027
F27 0.00094 -0.00089 0.00060
F28 0.09019 0.04292 0.03088
F29 0.00300 0.00008 -0.00256
F30 -0.00036 0.00129 0.00066
F31 0.00045 -0.00041 0.00020
F32 -0.00059 -0.00024 0.00077
F33 -0.00615 -0.01373 -0.00206
F34 0.00062 0.00280 -0.00133
F35 0.00076 0.00146 -0.00024
F36 -0.00058 -0.00033 0.00026
Mg1 0.00711 -0.00672 0.00717
Mg2 -0.00101 -0.00048 0.00080
Mg3 -0.00087 -0.00300 -0.00125
Mg4 0.00889 0.00877 0.00143
K1 -0.00098 0.00239 0.00467
K2 0.03817 -0.00299 -0.00049
K3 0.00189 -0.00042 0.00063
K4 0.00153 -0.00085 0.00177
K5 0.00135 0.00656 -0.00092
K6 0.00021 0.00000 -0.00040
K7 -0.00071 -0.00031 0.00101
K8 -0.00169 0.00337 0.00901
K9 -0.00026 -0.00055 0.00067
K10 -0.00332 -0.00525 -0.00044
K11 -0.00124 0.00385 -0.00500
K12 0.00016 -0.00052 0.00070
Zn1 -0.00238 -0.00066 0.00089
Zn2 -0.00109 0.00156 -0.00122
Zn3 -0.00013 -0.00029 0.00024
Sn1 0.01156 -0.01590 -0.00860
Sn2 -0.19708 0.00254 -0.04155
Sn3 0.00014 0.00137 -0.00122
Sn4 0.01363 -0.00625 -0.01751
Sn5 -0.00661 0.00148 -0.00225

Sn2 moved by -0.01500 0.00000 -0.00001; energy -95576.106758
F1 -0.03153 0.01658 -0.02115
F2 0.00064 -0.00059 -0.00005
F3 0.00043 0.00044 0.00117
F4 0.00074 -0.00130 0.00081
F5 -0.00047 0.00307 0.00201
F6 0.00532 -0.00141 -0.00108
F7 -0.00216 0.00065 0.00260
F8 -0.00002 -0.00063 -0.00037
F9 0.00518 -0.00292 0.00108
F10 0.00649 0.00088 0.00126
F11 -0.00120 0.00080 -0.00001
F12 -0.00076 -0.00063 -0.00089
F13 -0.00127 -0.00389 0.00032
F14 0.00100 0.00023 -0.00233
F15 0.00528 0.00126 0.00154
F16 0.00449 -0.00147 0.00097
F17 -0.03648 0.02423 0.00222
F18 0.00265 -0.01159 -0.00657
F19 -0.00113 -0.00214 -0.00404
F20 0.00337 -0.00235 -0.00181
F21 0.00041 -0.00003 0.00080
F22 0.00187 0.00108 0.00028
F23 0.00069 0.00020 0.00022
F24 -0.00286 -0.00279 0.00122
F25 -0.00108 0.00319 -0.00175
F26 0.00009 -0.00185 -0.00199
F27 -0.00025 0.00012 -0.00067
F28 -0.09642 -0.04864 -0.03364
F29 -0.00327 -0.00126 0.00277
F30 0.00088 -0.00330 0.00160
F31 0.00025 0.00012 -0.00062
F32 0.00019 0.00006 0.00060
F33 0.00640 0.01360 0.00235
F34 -0.00113 -0.00320 0.00078
F35 0.00027 0.00095 -0.00149
F36 0.00003 -0.00026 0.00002
Mg1 -0.00691 0.00510 -0.00841
Mg2 0.00073 0.00004 -0.00075
Mg3 -0.00077 0.00600 -0.00340
Mg4 -0.00860 -0.00959 0.00022
K1 0.00067 -0.00232 -0.00571
K2 -0.03966 0.00288 0.00018
K3 0.00119 0.00002 0.00112
K4 -0.00143 0.00082 -0.00106
K5 -0.00098 -0.00576 0.00060
K6 0.00011 0.00080 0.00020
K7 -0.00059 -0.00093 0.00066
K8 0.00283 -0.00281 -0.00903
K9 -0.00084 0.00019 -0.00003
K10 0.00369 0.00462 -0.00045
K11 0.00113 -0.00460 0.00596
K12 0.00032 -0.00004 0.00039
Zn1 -0.00118 -0.00068 0.00176
Zn2 -0.00016 0.00265 0.00060
Zn3 -0.00061 -0.00010 0.00074
Sn1 -0.01504 0.02112 0.00752
Sn2 0.20699 -0.00121 0.04254
Sn3 -0.00081 0.00104 0.00480
Sn4 -0.01221 0.00467 0.01525
Sn5 0.00549 0.00089 -0.00026

Sn2 moved by 0.00445 0.01433 0.00000; energy -95576.107170
F1 -0.00558 0.03347 -0.01650
F2 0.00030 -0.00099 0.00182
F3 0.00044 -0.00055 0.00028
F4 0.00101 -0.00441 0.00108
F5 0.00032 -0.00636 -0.00259
F6 -0.00125 -0.00218 0.00296
F7 -0.00095 0.00231 0.00358
F8 0.00002 -0.00163 -0.00001
F9 -0.00097 -0.00150 0.00038
F10 0.00171 0.00659 0.00041
F11 -0.00042 0.00217 -0.00314
F12 0.00114 0.00003 -0.00266
F13 0.00867 -0.00624 -0.00313
F14 0.00048 0.00033 -0.00336
F15 0.00023 0.00446 -0.00004
F16 -0.00316 -0.00042 -0.00565
F17 -0.01054 0.02434 -0.00036
F18 0.00407 0.00958 -0.00359
F19 -0.00058 -0.00182 -0.00619
F20 0.00169 -0.00106 -0.00225
F21 -0.00052 -0.00618 0.00089
F22 -0.00056 -0.00464 -0.00181
F23 0.00062 -0.00049 0.00080
F24 0.00427 0.00396 0.00133
F25 0.00025 -0.00749 0.00343
F26 0.00003 -0.00278 -0.00119
F27 0.00236 -0.00312 0.00364
F28 0.06245 0.05023 0.02460
F29 0.00007 -0.00119 0.00314
F30 0.00173 -0.00636 0.00084
F31 0.00011 -0.00191 0.00113
F32 -0.00244 0.00123 0.00616
F33 -0.00764 0.00937 -0.00530
F34 -0.00065 -0.00486 0.00257
F35 0.00008 0.00037 0.00024
F36 -0.00198 -0.00477 0.00115
Mg1 -0.00672 0.00053 -0.01136
Mg2 -0.00037 0.00546 0.00110
Mg3 -0.00463 0.01278 -0.00504
Mg4 0.00962 0.01759 0.00171
K1 0.00159 -0.00017 0.00845
K2 0.01205 -0.01509 -0.00151
K3 0.00160 -0.00096 0.00163
K4 -0.00002 -0.00027 -0.00168
K5 0.00330 0.01238 -0.00165
K6 0.00016 0.00458 -0.00018
K7 -0.00080 -0.00044 0.00146
K8 0.00218 -0.00273 0.01170
K9 -0.00046 0.00303 0.00043
K10 -0.00473 0.01337 0.00017
K11 0.00391 0.00120 -0.00975
K12 0.00038 0.00116 -0.00105
Zn1 -0.00196 -0.00219 0.00174
Zn2 -0.00050 0.01027 -0.00194
Zn3 -0.00099 0.00222 -0.00242
Sn1 -0.00824 0.00287 0.01069
Sn2 -0.05328 -0.14278 -0.00896
Sn3 0.00029 0.00062 0.00488
Sn4 -0.00553 -0.00329 0.01420
Sn5 -0.00165 0.00239 -0.01563

Sn2 moved by -0.00445 -0.01433 0.00000; energy -95576.107148
F1 0.00453 -0.03242 0.01585
F2 -0.00046 0.00058 -0.00231
F3 0.00041 0.00161 0.00098
F4 -0.00015 0.00345 -0.00020
F5 0.00008 0.00672 0.00301
F6 0.00069 0.00231 -0.00274
F7 -0.00066 -0.00143 -0.00356
F8 -0.00009 0.00094 -0.00097
F9 0.00098 -0.00035 0.00122
F10 -0.00057 -0.00528 -0.00143
F11 -0.00144 -0.00105 0.00144
F12 -0.00101 0.00132 0.00198
F13 -0.00584 0.00511 0.00487
F14 0.00055 -0.00031 0.00197
F15 -0.00015 -0.00437 0.00135
F16 0.00203 0.00078 0.00417
F17 0.00987 -0.02377 0.00166
F18 -0.00450 -0.01152 0.00474
F19 0.00025 0.00135 0.00395
F20 -0.00017 0.00073 0.00188
F21 0.00077 0.00625 0.00029
F22 0.00185 0.00437 0.00138
F23 0.00025 0.00006 -0.00036
F24 -0.00341 -0.00482 -0.00179
F25 -0.00075 0.00742 -0.00324
F26 0.00048 0.00026 -0.00054
F27 -0.00171 0.00236 -0.00375
F28 -0.06880 -0.05465 -0.02715
F29 -0.00036 -0.00007 -0.00294
F30 -0.00122 0.00430 0.00143
F31 0.00059 0.00161 -0.00154
F32 0.00208 -0.00145 -0.00490
F33 0.00813 -0.00827 0.00551
F34 0.00015 0.00446 -0.00310
F35 0.00096 0.00206 -0.00197
F36 0.00147 0.00423 -0.00088
Mg1 0.00688 -0.00225 0.01016
Mg2 0.00006 -0.00590 -0.00101
Mg3 0.00314 -0.00974 0.00041
Mg4 -0.00916 -0.01830 -0.00005
K1 -0.00185 0.00021 -0.00939
K2 -0.01363 0.01474 0.00125
K3 0.00148 0.00055 0.00014
K4 0.00011 0.00029 0.00234
K5 -0.00302 -0.01160 0.00131
K6 0.00017 -0.00378 -0.00005
K7 -0.00050 -0.00078 0.00022
K8 -0.00108 0.00336 -0.01172
K9 -0.00063 -0.00341 0.00022
K10 0.00496 -0.01383 -0.00106
K11 -0.00395 -0.00200 0.01061
K12 0.00009 -0.00172 0.00215
Zn1 -0.00160 0.00083 0.00094
Zn2 -0.00078 -0.00601 0.00130
Zn3 0.00027 -0.00263 0.00342
Sn1 0.00482 0.00273 -0.01164
Sn2 0.06288 0.14340 0.01025
Sn3 -0.00098 0.00185 -0.00125
Sn4 0.00696 0.00155 -0.01661
Sn5 0.00054 -0.00003 0.01336

Sn2 moved by 0.00257 0.00397 0.01424; energy -95576.107054
F1 0.02004 -0.01428 0.04086
F2 -0.00095 0.00149 -0.00287
F3 -0.00009 0.00055 -0.00259
F4 0.00069 -0.00149 0.00261
F5 0.00021 -0.00302 0.00075
F6 -0.00440 0.00226 0.00531
F7 -0.00017 0.00142 -0.00688
F8 0.00030 -0.00041 -0.00246
F9 -0.00264 0.00086 0.00748
F10 -0.00146 0.00277 -0.00277
F11 -0.00052 -0.00004 -0.00594
F12 -0.00023 -0.00248 -0.00184
F13 0.00417 -0.00584 0.00436
F14 -0.00090 -0.00136 -0.00604
F15 -0.00052 0.00134 -0.00042
F16 0.00112 -0.00339 -0.00064
F17 -0.00305 0.01071 0.00078
F18 0.00864 -0.00795 0.03524
F19 0.00061 -0.00471 -0.01077
F20 0.00465 -0.00427 -0.00582
F21 -0.00031 -0.00222 0.00335
F22 0.00031 -0.00425 -0.00148
F23 0.00080 0.00104 -0.00159
F24 0.00112 0.00176 -0.00161
F25 0.00070 -0.00261 0.00400
F26 -0.00109 -0.00124 -0.00574
F27 -0.00188 0.00252 -0.00424
F28 0.05838 0.03640 0.03793
F29 -0.00263 0.00291 0.00401
F30 0.00081 -0.00501 0.00392
F31 0.00107 -0.00010 -0.00260
F32 0.00263 -0.00173 -0.00584
F33 -0.00832 -0.00951 0.00844
F34 0.00015 0.00388 -0.00126
F35 0.00087 0.00158 -0.00364
F36 0.00244 0.00497 -0.00076
Mg1 0.00883 -0.01121 0.00713
Mg2 -0.00069 0.00141 0.00106
Mg3 -0.00097 0.00373 -0.01123
Mg4 0.00468 0.00796 -0.00565
K1 0.00351 0.00538 0.00892
K2 0.00760 -0.00606 -0.01273
K3 0.00210 0.00013 0.00542
K4 0.00085 -0.00210 0.00082
K5 0.00101 0.00544 -0.00486
K6 0.00041 0.00185 0.00040
K7 -0.00053 0.00022 0.00515
K8 0.00687 0.00696 0.01532
K9 -0.00039 0.00064 0.00091
K10 -0.00159 0.00391 -0.00760
K11 -0.00444 -0.00817 0.00218
K12 0.00012 -0.00133 0.00346
Zn1 -0.00404 0.00076 0.01047
Zn2 -0.00155 0.00399 0.00019
Zn3 0.00001 -0.00184 0.00582
Sn1 -0.01672 0.02498 0.00308
Sn2 -0.07046 -0.03717 -0.15262
Sn3 -0.00177 0.00348 0.01441
Sn4 -0.01153 0.00695 0.02064
Sn5 -0.00188 -0.01043 0.00769

Sn2 moved by -0.00257 -0.00397 -0.01424; energy -95576.107052
F1 -0.02154 0.01643 -0.04201
F2 0.00080 -0.00192 0.00236
F3 0.00094 0.00051 0.00389
F4 0.00018 0.00055 -0.00170
F5 0.00018 0.00344 -0.00024
F6 0.00390 -0.00214 -0.00516
F7 -0.00144 -0.00058 0.00693
F8 -0.00038 -0.00028 0.00149
F9 0.00268 -0.00268 -0.00591
F10 0.00262 -0.00151 0.00173
F11 -0.00134 0.00115 0.00427
F12 0.00034 0.00380 0.00120
F13 -0.00121 0.00470 -0.00278
F14 0.00194 0.00138 0.00466
F15 0.00058 -0.00128 0.00175
F16 -0.00217 0.00371 -0.00074
F17 0.00198 -0.00950 0.00074
F18 -0.00831 0.00589 -0.03639
F19 -0.00096 0.00428 0.00853
F20 -0.00313 0.00393 0.00546
F21 0.00057 0.00231 -0.00217
F22 0.00097 0.00403 0.00101
F23 0.00007 -0.00145 0.00203
F24 -0.00017 -0.00254 0.00120
F25 -0.00120 0.00262 -0.00388
F26 0.00158 -0.00125 0.00399
F27 0.00252 -0.00325 0.00413
F28 -0.06158 -0.03930 -0.03857
F29 0.00230 -0.00406 -0.00374
F30 -0.00030 0.00300 -0.00170
F31 -0.00036 -0.00019 0.00215
F32 -0.00300 0.00151 0.00710
F33 0.00836 0.00945 -0.00798
F34 -0.00067 -0.00428 0.00069
F35 0.00015 0.00083 0.00191
F36 -0.00292 -0.00544 0.00104
Mg1 -0.00872 0.00961 -0.00828
Mg2 0.00039 -0.00187 -0.00105
Mg3 -0.00061 -0.00064 0.00658
Mg4 -0.00442 -0.00892 0.00728
K1 -0.00370 -0.00518 -0.00986
K2 -0.00930 0.00580 0.01249
K3 0.00097 -0.00052 -0.00366
K4 -0.00074 0.00208 -0.00017
K5 -0.00066 -0.00460 0.00454
K6 -0.00009 -0.00106 -0.00059
K7 -0.00077 -0.00146 -0.00346
K8 -0.00594 -0.00651 -0.01553
K9 -0.00070 -0.00101 -0.00029
K10 0.00195 -0.00456 0.00669
K11 0.00440 0.00746 -0.00114
K12 0.00036 0.00076 -0.00235
Zn1 0.00050 -0.00209 -0.00785
Zn2 0.00029 0.00021 -0.00076
Zn3 -0.00072 0.00143 -0.00480
Sn1 0.01348 -0.01985 -0.00391
Sn2 0.07735 0.03612 0.15437
Sn3 0.00109 -0.00105 -0.01080
Sn4 0.01287 -0.00856 -0.02307
Sn5 0.00073 0.01257 -0.01006

Sn3 moved by 0.01500 0.00000 0.00001; energy -95576.106975
F1 0.00008 0.00012 0.00053
F2 0.00133 -0.00328 0.00205
F3 0.00006 0.00147 0.00022
F4 0.00045 -0.00040 -0.00003
F5 0.00019 0.00050 0.00008
F6 -0.00011 -0.00024 0.00036
F7 -0.00152 0.00151 0.00060
F8 0.00107 -0.00325 -0.00262
F9 -0.00009 -0.00095 0.00006
F10 0.00008 -0.00029 -0.00151
F11 -0.00666 0.00403 -0.00183
F12 -0.00008 0.00110 -0.00022
F13 0.00398 -0.00015 0.00399
F14 0.07786 0.04005 0.02913
F15 0.00316 0.00236 -0.00071
F16 -0.00008 -0.00025 -0.00014
F17 -0.00013 -0.00041 -0.00040
F18 0.00149 -0.00060 0.00305
F19 0.02004 0.00173 0.00020
F20 0.00405 0.00084 -0.00269
F21 0.00019 0.00010 0.00097
F22 -0.00345 -0.00081 -0.00131
F23 -0.00521 -0.01309 -0.00219
F24 -0.00476 -0.00174 -0.00133
F25 -0.00093 0.00022 -0.00006
F26 0.02479 -0.01317 0.01274
F27 -0.00529 0.00204 -0.00242
F28 -0.00033 -0.00069 0.00074
F29 -0.00297 0.00187 0.00144
F30 0.00093 -0.00122 -0.00082
F31 -0.00509 0.00130 0.00178
F32 0.03653 -0.02479 0.00286
F33 -0.00027 -0.00045 -0.00001
F34 0.00036 0.00196 -0.00098
F35 0.00044 0.00095 -0.00076
F36 0.00061 0.00114 0.00066
Mg1 -0.00066 -0.00056 -0.00139
Mg2 -0.00111 -0.00065 0.00082
Mg3 -0.00127 0.00169 -0.00294
Mg4 0.00031 -0.00050 0.00076
K1 0.00128 -0.00081 0.00109
K2 -0.00097 -0.00003 0.00006
K3 0.00289 0.00523 -0.00039
K4 -0.00082 0.00251 0.00531
K5 0.00036 0.00027 -0.00060
K6 -0.00078 0.00375 -0.00502
K7 0.03658 -0.00217 0.00128
K8 0.00653 -0.00117 -0.00052
K9 -0.00024 -0.00061 0.00071
K10 0.00009 -0.00046 -0.00015
K11 0.00018 -0.00039 0.00024
K12 -0.00291 -0.00521 0.00093
Zn1 -0.00211 -0.00596 0.00167
Zn2 0.00605 -0.00250 0.00612
Zn3 0.00889 0.01036 0.00092
Sn1 -0.02367 0.00243 -0.00148
Sn2 0.00202 0.00029 -0.00248
Sn3 -0.17891 0.00262 -0.02704
Sn4 -0.00499 -0.00044 -0.00218
Sn5 0.01252 -0.00521 -0.01752

Sn3 moved by -0.01500 0.00000 -0.00001; energy -95576.107012
F1 -0.00032 0.00023 -0.00013
F2 -0.00149 0.00287 -0.00256
F3 0.00079 -0.00042 0.00109
F4 0.00041 -0.00053 0.00092
F5 0.00021 -0.00009 0.00040
F6 -0.00038 0.00035 -0.00021
F7 -0.00009 -0.00065 -0.00056
F8 -0.00116 0.00258 0.00167
F9 0.00011 -0.00084 0.00154
F10 0.00109 0.00159 0.00050
F11 0.00479 -0.00305 0.00015
F12 0.00023 0.00032 -0.00043
F13 -0.00101 -0.00097 -0.00230
F14 -0.07272 -0.03632 -0.02832
F15 -0.00309 -0.00230 0.00205
F16 -0.00102 0.00060 -0.00132
F17 0.00004 0.00071 0.00115
F18 -0.00203 -0.00115 -0.00188
F19 -0.02071 -0.00197 -0.00180
F20 -0.00256 -0.00119 0.00232
F21 0.00007 -0.00002 0.00021
F22 0.00477 0.00059 0.00079
F23 0.00587 0.01265 0.00265
F24 0.00572 0.00095 0.00099
F25 0.00043 -0.00023 0.00019
F26 -0.02399 0.01005 -0.01367
F27 0.00597 -0.00278 0.00234
F28 -0.00029 -0.00055 -0.00122
F29 0.00267 -0.00304 -0.00120
F30 -0.00041 -0.00080 0.00309
F31 0.00583 -0.00156 -0.00226
F32 -0.03523 0.02282 -0.00267
F33 0.00027 0.00034 0.00031
F34 -0.00089 -0.00243 0.00044
F35 0.00059 0.00148 -0.00096
F36 -0.00111 -0.00164 -0.00037
Mg1 0.00076 -0.00106 0.00017
Mg2 0.00080 0.00017 -0.00081
Mg3 -0.00029 0.00135 -0.00173
Mg4 -0.00004 -0.00043 0.00089
K1 -0.00155 0.00091 -0.00220
K2 -0.00073 -0.00021 -0.00030
K3 0.00016 -0.00561 0.00214
K4 0.00096 -0.00251 -0.00467
K5 -0.00001 0.00055 0.00027
K6 0.00115 -0.00295 0.00485
K7 -0.03808 0.00083 0.00050
K8 -0.00544 0.00176 0.00056
K9 -0.00085 0.00022 -0.00009
K10 0.00025 -0.00013 -0.00073
K11 -0.00023 -0.00037 0.00075
K12 0.00336 0.00467 0.00019
Zn1 -0.00137 0.00467 0.00096
Zn2 -0.00743 0.00674 -0.00672
Zn3 -0.00964 -0.01086 0.00008
Sn1 0.02019 0.00280 0.00041
Sn2 0.00106 -0.00074 0.00098
Sn3 0.17296 -0.00148 0.02811
Sn4 0.00636 -0.00126 0.00000
Sn5 -0.01367 0.00742 0.01504

Sn3 moved by 0.00445 0.01433 0.00000; energy -95576.107235
F1 -0.00041 -0.00101 0.00044
F2 0.00064 -0.00696 0.00311
F3 0.00144 -0.00358 0.00181
F4 0.00037 -0.00128 -0.00029
F5 0.00028 -0.00102 0.00079
F6 -0.00044 -0.00161 0.00156
F7 -0.00032 -0.00387 -0.00098
F8 0.00079 -0.00693 -0.00378
F9 -0.00007 0.00034 -0.00525
F10 0.00006 -0.00320 -0.00223
F11 -0.00184 -0.00125 0.00025
F12 -0.00136 -0.00299 0.00069
F13 0.00478 0.00271 -0.00265
F14 0.05774 0.04991 0.02412
F15 0.00367 0.00426 0.00217
F16 0.00112 -0.00207 0.00264
F17 -0.00215 0.00130 0.00501
F18 0.00048 -0.00264 -0.00178
F19 0.00007 0.01046 -0.00233
F20 0.00130 -0.00003 0.00293
F21 0.00012 -0.00023 0.00136
F22 0.00210 0.00607 0.00075
F23 -0.00716 0.00507 -0.00592
F24 0.00073 0.00376 -0.00115
F25 0.00004 -0.00062 0.00212
F26 -0.00022 0.02611 -0.01033
F27 -0.00217 -0.00105 -0.00506
F28 -0.00075 -0.00047 -0.00197
F29 0.00087 -0.00177 -0.00215
F30 -0.00055 0.00312 0.00380
F31 -0.00128 -0.00172 0.00299
F32 -0.01107 0.02184 -0.00279
F33 0.00019 -0.00044 0.00099
F34 -0.00064 -0.00416 0.00242
F35 -0.00113 -0.00577 -0.00090
F36 0.00067 -0.00110 -0.00216
Mg1 0.00013 0.00606 -0.00230
Mg2 -0.00052 0.00513 0.00112
Mg3 -0.00092 -0.00062 -0.00043
Mg4 -0.00052 0.00147 -0.00196
K1 -0.00048 -0.00046 -0.00262
K2 -0.00090 0.00025 0.00024
K3 0.00431 0.01119 -0.00058
K4 0.00191 0.00051 0.00990
K5 0.00033 -0.00053 0.00055
K6 0.00332 0.00046 -0.00917
K7 0.01102 -0.01473 -0.00087
K8 0.00196 0.00068 0.00395
K9 -0.00040 0.00320 0.00045
K10 0.00035 0.00086 -0.00204
K11 -0.00013 0.00302 -0.00011
K12 -0.00429 0.01232 0.00079
Zn1 -0.00442 0.01114 0.00190
Zn2 -0.00744 0.00275 -0.01168
Zn3 0.01008 0.02037 0.00101
Sn1 -0.00341 -0.00524 0.02184
Sn2 0.00185 -0.00076 0.00115
Sn3 -0.05328 -0.13565 -0.01610
Sn4 0.00177 -0.00043 -0.01768
Sn5 -0.00622 -0.00017 0.01405

Sn3 moved by -0.00445 -0.01433 0.00000; energy -95576.107217
F1 0.00016 0.00137 -0.00004
F2 -0.00080 0.00660 -0.00366
F3 -0.00059 0.00466 -0.00051
F4 0.00050 0.00034 0.00121
F5 0.00012 0.00144 -0.00030
F6 -0.00004 0.00172 -0.00141
F7 -0.00130 0.00477 0.00101
F8 -0.00087 0.00629 0.00286
F9 0.00009 -0.00214 0.00688
F10 0.00109 0.00453 0.00120
F11 -0.00004 0.00245 -0.00196
F12 0.00148 0.00437 -0.00133
F13 -0.00180 -0.00384 0.00437
F14 -0.05167 -0.04658 -0.02314
F15 -0.00355 -0.00417 -0.00083
F16 -0.00219 0.00240 -0.00405
F17 0.00203 -0.00096 -0.00418
F18 -0.00103 0.00092 0.00296
F19 -0.00025 -0.01093 0.00003
F20 0.00023 -0.00019 -0.00328
F21 0.00014 0.00030 -0.00017
F22 -0.00081 -0.00633 -0.00120
F23 0.00753 -0.00666 0.00654
F24 0.00018 -0.00462 0.00069
F25 -0.00054 0.00060 -0.00199
F26 0.00133 -0.02920 0.00955
F27 0.00290 0.00026 0.00502
F28 0.00014 -0.00075 0.00151
F29 -0.00115 0.00057 0.00238
F30 0.00106 -0.00516 -0.00152
F31 0.00207 0.00140 -0.00349
F32 0.01114 -0.02222 0.00373
F33 -0.00019 0.00034 -0.00069
F34 0.00010 0.00369 -0.00299
F35 0.00217 0.00820 -0.00084
F36 -0.00119 0.00056 0.00247
Mg1 -0.00002 -0.00771 0.00112
Mg2 0.00024 -0.00561 -0.00114
Mg3 -0.00065 0.00368 -0.00426
Mg4 0.00078 -0.00240 0.00360
K1 0.00020 0.00051 0.00157
K2 -0.00081 -0.00051 -0.00048
K3 -0.00118 -0.01156 0.00235
K4 -0.00183 -0.00050 -0.00939
K5 0.00002 0.00136 -0.00089
K6 -0.00301 0.00039 0.00908
K7 -0.01243 0.01361 0.00257
K8 -0.00085 -0.00017 -0.00397
K9 -0.00070 -0.00358 0.00016
K10 0.00000 -0.00145 0.00116
K11 0.00007 -0.00379 0.00112
K12 0.00488 -0.01301 0.00032
Zn1 0.00080 -0.01252 0.00077
Zn2 0.00611 0.00158 0.01106
Zn3 -0.01102 -0.02104 -0.00001
Sn1 -0.00014 0.01039 -0.02296
Sn2 0.00125 0.00026 -0.00268
Sn3 0.04710 0.13675 0.01684
Sn4 -0.00035 -0.00127 0.01520
Sn5 0.00505 0.00255 -0.01637

Sn3 moved by 0.00257 0.00397 0.01424; energy -95576.106856
F1 -0.00104 0.00058 -0.00300
F2 0.00133 -0.00267 0.00432
F3 0.00080 -0.00052 0.00265
F4 0.00008 -0.00017 -0.00331
F5 0.00045 0.00041 -0.00201
F6 -0.00001 0.00047 -0.00171
F7 -0.00139 -0.00077 0.00222
F8 0.00030 -0.00344 -0.00046
F9 -0.00014 -0.00045 -0.01210
F10 -0.00057 -0.00403 -0.00089
F11 -0.00375 0.00070 0.00513
F12 0.00296 0.00654 -0.00151
F13 0.00465 0.00124 -0.00707
F14 0.05638 0.03978 0.04008
F15 0.00082 0.00183 -0.00065
F16 -0.00301 0.00330 -0.00534
F17 0.00410 -0.00240 -0.00783
F18 0.00557 -0.00891 -0.00749
F19 -0.02310 0.01218 0.05171
F20 -0.00164 0.00432 0.00403
F21 0.00056 0.00122 -0.00258
F22 -0.00098 0.00242 -0.00151
F23 -0.00893 -0.01222 0.00907
F24 -0.00065 0.00033 -0.00162
F25 -0.00108 0.00191 -0.00241
F26 0.01432 -0.01345 0.03674
F27 0.00222 -0.00429 0.00013
F28 -0.00240 -0.00249 -0.00481
F29 0.00395 -0.00489 -0.00578
F30 0.00031 0.00158 -0.00425
F31 -0.00479 0.00300 0.00686
F32 0.00308 0.00337 -0.00345
F33 0.00006 0.00054 -0.00175
F34 0.00031 0.00439 -0.00077
F35 0.00030 -0.00024 0.00145
F36 -0.00067 -0.00340 -0.00151
Mg1 -0.00015 0.00014 -0.00121
Mg2 -0.00068 0.00092 0.00175
Mg3 -0.00238 -0.00009 0.00793
Mg4 0.00067 -0.00238 0.00613
K1 0.00097 -0.00237 0.00061
K2 -0.00041 0.00159 0.00453
K3 0.00227 0.00472 -0.00386
K4 0.00388 0.00650 0.01092
K5 0.00083 0.00031 0.00479
K6 -0.00399 -0.00718 0.00160
K7 0.00636 -0.00672 -0.01241
K8 -0.00098 0.00460 0.00167
K9 -0.00037 0.00041 0.00116
K10 0.00002 -0.00171 0.00271
K11 0.00002 0.00068 0.00013
K12 -0.00107 0.00317 -0.00649
Zn1 -0.00035 0.00109 -0.00572
Zn2 0.00935 -0.00939 0.00688
Zn3 0.00460 0.00877 -0.00667
Sn1 0.00524 0.01677 0.04750
Sn2 -0.00120 0.00361 0.01165
Sn3 -0.05726 -0.04504 -0.18502
Sn4 -0.00224 -0.01431 0.01102
Sn5 -0.01151 0.01015 0.01939

Sn3 moved by -0.00257 -0.00397 -0.01424; energy -95576.106826
F1 0.00081 -0.00025 0.00342
F2 -0.00147 0.00222 -0.00478
F3 0.00004 0.00159 -0.00139
F4 0.00079 -0.00076 0.00419
F5 -0.00005 -0.00001 0.00248
F6 -0.00049 -0.00037 0.00189
F7 -0.00023 0.00164 -0.00214
F8 -0.00036 0.00273 -0.00056
F9 0.00016 -0.00132 0.01361
F10 0.00171 0.00529 -0.00009
F11 0.00186 0.00046 -0.00682
F12 -0.00288 -0.00527 0.00085
F13 -0.00164 -0.00233 0.00873
F14 -0.05255 -0.03766 -0.04088
F15 -0.00079 -0.00182 0.00189
F16 0.00197 -0.00301 0.00393
F17 -0.00423 0.00275 0.00870
F18 -0.00605 0.00709 0.00864
F19 0.02080 -0.01149 -0.05046
F20 0.00322 -0.00469 -0.00451
F21 -0.00029 -0.00113 0.00376
F22 0.00226 -0.00262 0.00110
F23 0.00974 0.01170 -0.00881
F24 0.00160 -0.00115 0.00114
F25 0.00058 -0.00192 0.00257
F26 -0.01263 0.00916 -0.03655
F27 -0.00157 0.00354 -0.00030
F28 0.00177 0.00126 0.00433
F29 -0.00424 0.00371 0.00598
F30 0.00019 -0.00355 0.00653
F31 0.00550 -0.00330 -0.00727
F32 -0.00286 -0.00417 0.00421
F33 -0.00006 -0.00066 0.00206
F34 -0.00085 -0.00487 0.00026
F35 0.00072 0.00265 -0.00318
F36 0.00016 0.00291 0.00176
Mg1 0.00025 -0.00173 -0.00007
Mg2 0.00040 -0.00138 -0.00168
Mg3 0.00080 0.00309 -0.01257
Mg4 -0.00042 0.00147 -0.00451
K1 -0.00126 0.00247 -0.00164
K2 -0.00129 -0.00181 -0.00478
K3 0.00080 -0.00514 0.00561
K4 -0.00387 -0.00668 -0.01039
K5 -0.00048 0.00049 -0.00512
K6 0.00430 0.00793 -0.00185
K7 -0.00764 0.00549 0.01407
K8 0.00204 -0.00403 -0.00172
K9 -0.00073 -0.00078 -0.00051
K10 0.00034 0.00113 -0.00360
K11 -0.00008 -0.00142 0.00084
K12 0.00154 -0.00367 0.00761
Zn1 -0.00319 -0.00251 0.00836
Zn2 -0.01064 0.01359 -0.00758
Zn3 -0.00530 -0.00911 0.00769
Sn1 -0.00860 -0.01131 -0.04785
Sn2 0.00428 -0.00407 -0.01316
Sn3 0.05405 0.04661 0.18308
Sn4 0.00365 0.01290 -0.01333
Sn5 0.01039 -0.00790 -0.02159

Sn4 moved by 0.01500 0.00000 0.00001; energy -95576.106999
F1 -0.00036 -0.00005 0.00419
F2 0.00017 -0.00029 -0.00055
F3 -0.00530 0.00163 -0.00202
F4 0.00118 -0.00394 0.00240
F5 -0.00639 0.00168 0.00163
F6 0.00112 -0.00010 -0.00260
F7 -0.00162 0.00088 0.00096
F8 0.00130 -0.00345 -0.00278
F9 -0.00090 -0.00177 -0.00017
F10 0.00092 0.00049 -0.00119
F11 -0.00535 -0.00067 -0.00002
F12 -0.00186 -0.00729 -0.00344
F13 0.00131 0.00004 0.00101
F14 0.00345 0.00165 -0.00128
F15 0.07204 0.03771 0.03162
F16 0.03095 -0.01345 0.01636
F17 0.00348 0.00904 -0.00578
F18 -0.00157 -0.00030 0.00358
F19 -0.00032 -0.00064 -0.00073
F20 0.02465 -0.01471 -0.00424
F21 0.00101 0.00316 -0.00085
F22 0.00060 0.00004 -0.00013
F23 0.00027 -0.00025 0.00050
F24 -0.00291 -0.00065 -0.00013
F25 -0.00118 0.00028 -0.00019
F26 0.00054 -0.00176 -0.00012
F27 -0.00052 0.00060 -0.00100
F28 0.00096 0.00047 0.00043
F29 -0.00152 0.00077 0.00044
F30 0.00039 -0.00136 0.00158
F31 0.00021 0.00017 -0.00004
F32 0.00236 -0.00108 -0.00169
F33 -0.00602 -0.00170 -0.00167
F34 -0.00019 -0.00045 0.00028
F35 0.00203 0.00507 0.00049
F36 0.00026 0.00099 -0.00035
Mg1 -0.00142 -0.00024 -0.00136
Mg2 0.00909 0.01083 0.00065
Mg3 -0.00185 0.00141 -0.00296
Mg4 0.00834 -0.00637 0.01046
K1 0.03818 -0.00326 -0.00043
K2 -0.00394 0.00232 0.00813
K3 -0.00021 0.00191 0.00622
K4 0.00123 0.00582 -0.00055
K5 0.00036 0.00013 -0.00035
K6 0.00007 0.00020 0.00007
K7 0.00021 -0.00083 0.00127
K8 0.00060 0.00018 -0.00074
K9 -0.00348 -0.00624 0.00018
K10 -0.00124 0.00343 -0.00602
K11 0.00051 -0.00025 0.00010
K12 0.00054 -0.00041 0.00079
Zn1 0.00830 -0.00713 -0.00632
Zn2 -0.00034 0.00213 -0.00076
Zn3 -0.00166 -0.00075 0.00140
Sn1 -0.00108 0.00205 -0.00079
Sn2 0.01444 -0.01077 -0.01300
Sn3 -0.00603 0.00411 -0.00113
Sn4 -0.17505 -0.00511 -0.03053
Sn5 0.00123 -0.00393 0.00077

Sn4 moved by -0.01500 0.00000 -0.00001; energy -95576.106956
F1 0.00013 0.00039 -0.00379
F2 -0.00031 -0.00014 0.00006
F3 0.00612 -0.00060 0.00327
F4 -0.00031 0.00298 -0.00150
F5 0.00677 -0.00129 -0.00112
F6 -0.00161 0.00020 0.00275
F7 0.00001 -0.00001 -0.00092
F8 -0.00137 0.00274 0.00179
F9 0.00091 -0.00002 0.00176
F10 0.00024 0.00081 0.00019
F11 0.00345 0.00176 -0.00172
F12 0.00237 0.00895 0.00275
F13 0.00167 -0.00115 0.00067
F14 -0.00240 -0.00163 -0.00013
F15 -0.07567 -0.04131 -0.03231
F16 -0.03291 0.01501 -0.01927
F17 -0.00331 -0.00885 0.00601
F18 0.00102 -0.00145 -0.00241
F19 0.00000 0.00024 -0.00142
F20 -0.02395 0.01529 0.00479
F21 -0.00075 -0.00306 0.00203
F22 0.00068 -0.00029 -0.00032
F23 0.00056 -0.00024 -0.00007
F24 0.00387 -0.00008 -0.00031
F25 0.00068 -0.00029 0.00033
F26 0.00001 -0.00077 -0.00156
F27 0.00116 -0.00133 0.00088
F28 -0.00156 -0.00170 -0.00091
F29 0.00122 -0.00194 -0.00022
F30 0.00013 -0.00067 0.00067
F31 0.00050 -0.00046 -0.00039
F32 -0.00271 0.00088 0.00293
F33 0.00602 0.00158 0.00202
F34 -0.00033 0.00001 -0.00082
F35 -0.00100 -0.00263 -0.00221
F36 -0.00076 -0.00150 0.00062
Mg1 0.00151 -0.00138 0.00013
Mg2 -0.00938 -0.01121 -0.00062
Mg3 0.00028 0.00162 -0.00171
Mg4 -0.00800 0.00545 -0.00882
K1 -0.03836 0.00344 -0.00065
K2 0.00228 -0.00256 -0.00838
K3 0.00324 -0.00231 -0.00446
K4 -0.00112 -0.00585 0.00122
K5 -0.00001 0.00069 0.00001
K6 0.00025 0.00061 -0.00027
K7 -0.00150 -0.00042 0.00045
K8 0.00049 0.00037 0.00073
K9 0.00242 0.00584 0.00045
K10 0.00155 -0.00402 0.00513
K11 -0.00056 -0.00051 0.00088
K12 -0.00007 -0.00014 0.00032
Zn1 -0.01181 0.00581 0.00900
Zn2 -0.00092 0.00210 0.00015
Zn3 0.00094 0.00035 -0.00038
Sn1 -0.00235 0.00322 -0.00015
Sn2 -0.01140 0.01032 0.01147
Sn3 0.00531 -0.00162 0.00462
Sn4 0.18109 0.00463 0.03153
Sn5 -0.00241 0.00614 -0.00313

Sn4 moved by 0.00445 0.01433 0.00000; energy -95576.107146
F1 -0.00127 0.00316 -0.00255
F2 -0.00016 -0.00132 -0.00098
F3 -0.00268 -0.00184 -0.00342
F4 0.00075 -0.00845 0.00386
F5 -0.00184 -0.00232 0.00385
F6 -0.00022 0.00204 0.00267
F7 -0.00040 0.00027 -0.00224
F8 0.00077 -0.00824 -0.00440
F9 -0.00071 -0.00425 -0.00092
F10 0.00081 0.00191 -0.00311
F11 0.00028 0.00562 -0.00255
F12 -0.00041 0.02300 -0.00984
F13 0.00116 -0.00221 0.00134
F14 0.00416 0.00438 0.00090
F15 0.05035 0.04400 0.02561
F16 -0.00445 0.03080 -0.01232
F17 0.00551 0.01040 -0.00232
F18 0.00033 -0.00082 -0.00183
F19 -0.00144 0.00120 0.00383
F20 -0.00546 0.01905 0.00195
F21 0.00021 -0.00392 0.00355
F22 0.00065 -0.00115 0.00050
F23 -0.00121 -0.00488 0.00112
F24 -0.00212 0.00008 0.00155
F25 0.00012 -0.00072 0.00229
F26 0.00204 -0.00399 0.00264
F27 0.00296 -0.00644 0.00358
F28 0.00012 -0.00149 -0.00206
F29 0.00405 -0.00798 -0.00290
F30 0.00006 -0.00326 0.00295
F31 0.00043 -0.00154 0.00016
F32 0.00019 0.00061 0.00111
F33 0.00161 0.00657 0.00136
F34 -0.00054 -0.00090 0.00056
F35 0.00002 -0.00224 -0.00311
F36 -0.00350 -0.01008 0.00099
Mg1 0.00044 -0.00235 0.00080
Mg2 0.01137 0.02226 0.00042
Mg3 -0.00142 0.00911 -0.00407
Mg4 -0.00494 -0.00046 -0.00984
K1 0.01293 -0.01573 -0.00136
K2 -0.00010 -0.00322 0.01086
K3 0.00399 0.00040 0.01210
K4 0.00233 0.01075 -0.00122
K5 0.00027 0.00403 -0.00057
K6 0.00033 0.00181 -0.00151
K7 -0.00060 -0.00079 -0.00093
K8 0.00066 -0.00069 0.00132
K9 -0.00651 0.01414 0.00056
K10 0.00303 0.00005 -0.01092
K11 -0.00010 -0.00110 0.00147
K12 0.00044 0.00301 0.00067
Zn1 -0.00657 -0.00044 0.01035
Zn2 -0.00131 0.00475 -0.00292
Zn3 -0.00114 0.00699 0.00161
Sn1 -0.00217 0.00375 -0.00044
Sn2 0.00010 -0.00407 0.00465
Sn3 -0.00164 0.00240 -0.01283
Sn4 -0.05439 -0.14517 -0.00621
Sn5 -0.00516 0.01558 -0.00423

Sn4 moved by -0.00445 -0.01433 0.00000; energy -95576.107154
F1 0.00105 -0.00280 0.00290
F2 0.00001 0.00091 0.00047
F3 0.00344 0.00293 0.00464
F4 0.00012 0.00745 -0.00292
F5 0.00216 0.00276 -0.00333
F6 -0.00027 -0.00192 -0.00254
F7 -0.00122 0.00062 0.00228
F8 -0.00084 0.00749 0.00336
F9 0.00073 0.00244 0.00252
F10 0.00035 -0.00062 0.00209
F11 -0.00216 -0.00451 0.00088
F12 0.00180 -0.01928 0.00879
F13 0.00181 0.00109 0.00034
F14 -0.00318 -0.00440 -0.00230
F15 -0.05528 -0.04742 -0.02658
F16 0.00276 -0.03004 0.01016
F17 -0.00565 -0.01015 0.00340
F18 -0.00085 -0.00095 0.00296
F19 0.00113 -0.00165 -0.00608
F20 0.00663 -0.01922 -0.00196
F21 0.00008 0.00403 -0.00235
F22 0.00062 0.00089 -0.00095
F23 0.00208 0.00443 -0.00070
F24 0.00299 -0.00098 -0.00202
F25 -0.00063 0.00073 -0.00215
F26 -0.00153 0.00148 -0.00438
F27 -0.00231 0.00569 -0.00371
F28 -0.00076 0.00022 0.00158
F29 -0.00437 0.00681 0.00314
F30 0.00046 0.00123 -0.00069
F31 0.00028 0.00125 -0.00061
F32 -0.00054 -0.00091 0.00016
F33 -0.00162 -0.00668 -0.00107
F34 0.00002 0.00048 -0.00111
F35 0.00103 0.00471 0.00137
F36 0.00299 0.00957 -0.00071
Mg1 -0.00034 0.00071 -0.00201
Mg2 -0.01147 -0.02249 -0.00038
Mg3 -0.00017 -0.00604 -0.00064
Mg4 0.00527 -0.00056 0.01153
K1 -0.01308 0.01573 0.00029
K2 -0.00159 0.00304 -0.01110
K3 -0.00091 -0.00082 -0.01020
K4 -0.00227 -0.01077 0.00187
K5 0.00008 -0.00321 0.00022
K6 -0.00001 -0.00101 0.00131
K7 -0.00070 -0.00042 0.00262
K8 0.00043 0.00126 -0.00133
K9 0.00529 -0.01440 0.00006
K10 -0.00268 -0.00069 0.00994
K11 0.00005 0.00033 -0.00047
K12 0.00004 -0.00357 0.00045
Zn1 0.00309 -0.00099 -0.00773
Zn2 0.00006 -0.00052 0.00233
Zn3 0.00039 -0.00739 -0.00055
Sn1 -0.00126 0.00157 -0.00048
Sn2 0.00287 0.00379 -0.00602
Sn3 0.00093 0.00010 0.01657
Sn4 0.06050 0.14397 0.00650
Sn5 0.00413 -0.01325 0.00192

Sn4 moved by 0.00257 0.00397 0.01424; energy -95576.106868
F1 0.00027 0.00076 -0.00680
F2 -0.00093 -0.00046 -0.00409
F3 0.00250 -0.00358 0.00316
F4 0.00094 -0.00244 0.00399
F5 -0.00443 0.00311 0.00510
F6 -0.00037 0.00185 -0.00608
F7 0.00049 -0.00138 -0.00522
F8 -0.00009 -0.00389 0.00026
F9 -0.00013 -0.00406 -0.00242
F10 0.00057 -0.00011 -0.00644
F11 0.00233 0.00351 -0.00386
F12 -0.00738 -0.00709 0.01192
F13 0.00242 -0.00110 -0.00155
F14 0.00179 0.00324 -0.00311
F15 0.05291 0.03728 0.04431
F16 0.01765 -0.00943 0.03750
F17 -0.00079 -0.00285 0.05474
F18 0.00259 -0.00364 -0.00680
F19 -0.00128 -0.00222 -0.00907
F20 0.00532 0.00255 -0.00022
F21 0.00036 0.00404 -0.00015
F22 0.00063 -0.00003 -0.00238
F23 0.00313 0.00471 -0.00017
F24 -0.00088 0.00191 0.00422
F25 -0.00112 0.00187 -0.00257
F26 -0.00242 0.00171 -0.00635
F27 0.00219 -0.00306 0.00389
F28 -0.00138 -0.00504 -0.00321
F29 -0.00053 -0.00182 0.00168
F30 0.00076 -0.00052 -0.00065
F31 0.00121 -0.00075 -0.00272
F32 -0.00478 0.00454 0.00741
F33 -0.00200 0.00099 -0.00220
F34 0.00022 0.00094 -0.00323
F35 -0.00143 -0.00650 -0.00424
F36 -0.00155 -0.00398 0.00219
Mg1 -0.00009 -0.00098 0.00945
Mg2 0.00468 0.00789 -0.00704
Mg3 -0.00170 0.00208 -0.00317
Mg4 0.00807 -0.01073 0.00899
K1 0.00744 -0.00571 -0.01390
K2 0.00455 0.00660 0.01531
K3 0.00713 0.00732 0.01281
K4 0.00087 0.00465 -0.00380
K5 0.00042 0.00132 -0.00012
K6 0.00004 -0.00051 0.00286
K7 -0.00025 -0.00276 0.00181
K8 0.00053 0.00087 0.00514
K9 -0.00262 0.00330 -0.00758
K10 -0.00394 -0.00874 0.00227
K11 0.00002 -0.00059 0.00552
K12 0.00039 0.00079 0.00119
Zn1 -0.01433 0.00899 0.01516
Zn2 -0.00014 0.00055 0.00500
Zn3 -0.00086 0.00304 0.00144
Sn1 -0.00209 0.00607 0.01056
Sn2 -0.01317 0.01783 0.01867
Sn3 -0.00228 -0.01433 0.01431
Sn4 -0.05920 -0.03833 -0.17951
Sn5 -0.00030 0.00234 -0.01258

Sn4 moved by -0.00257 -0.00397 -0.01424; energy -95576.106877
F1 -0.00054 -0.00040 0.00718
F2 0.00079 0.00003 0.00361
F3 -0.00163 0.00464 -0.00182
F4 -0.00008 0.00152 -0.00312
F5 0.00483 -0.00268 -0.00465
F6 -0.00010 -0.00178 0.00624
F7 -0.00212 0.00224 0.00529
F8 0.00000 0.00322 -0.00118
F9 0.00015 0.00229 0.00396
F10 0.00058 0.00139 0.00544
F11 -0.00421 -0.00241 0.00220
F12 0.00756 0.00853 -0.01240
F13 0.00057 0.00000 0.00320
F14 -0.00071 -0.00315 0.00177
F15 -0.05542 -0.03925 -0.04352
F16 -0.02002 0.01126 -0.04037
F17 0.00262 0.00255 -0.05787
F18 -0.00312 0.00187 0.00794
F19 0.00097 0.00176 0.00680
F20 -0.00445 -0.00220 0.00062
F21 -0.00009 -0.00395 0.00129
F22 0.00064 -0.00021 0.00192
F23 -0.00222 -0.00507 0.00061
F24 0.00179 -0.00275 -0.00464
F25 0.00061 -0.00188 0.00268
F26 0.00291 -0.00418 0.00460
F27 -0.00152 0.00230 -0.00394
F28 0.00073 0.00382 0.00272
F29 0.00028 0.00062 -0.00151
F30 -0.00024 -0.00149 0.00287
F31 -0.00051 0.00046 0.00230
F32 0.00437 -0.00471 -0.00609
F33 0.00202 -0.00113 0.00248
F34 -0.00074 -0.00138 0.00268
F35 0.00248 0.00891 0.00253
F36 0.00102 0.00344 -0.00189
Mg1 0.00020 -0.00063 -0.01070
Mg2 -0.00500 -0.00843 0.00704
Mg3 0.00011 0.00094 -0.00143
Mg4 -0.00780 0.00985 -0.00725
K1 -0.00770 0.00578 0.01283
K2 -0.00638 -0.00694 -0.01577
K3 -0.00395 -0.00752 -0.01088
K4 -0.00078 -0.00465 0.00446
K5 -0.00007 -0.00051 -0.00018
K6 0.00028 0.00131 -0.00305
K7 -0.00104 0.00151 -0.00014
K8 0.00056 -0.00031 -0.00514
K9 0.00154 -0.00373 0.00817
K10 0.00431 0.00821 -0.00311
K11 -0.00008 -0.00015 -0.00453
K12 0.00009 -0.00136 -0.00012
Zn1 0.01074 -0.01030 -0.01253
Zn2 -0.00110 0.00366 -0.00557
Zn3 0.00012 -0.00345 -0.00048
Sn1 -0.00135 -0.00080 -0.01142
Sn2 0.01640 -0.01840 -0.02021
Sn3 0.00152 0.01655 -0.01068
Sn4 0.06304 0.03705 0.18221
Sn5 -0.00085 0.00006 0.01016

Sn5 moved by 0.01500 0.00000 0.00001; energy -95576.106932
F1 0.00005 -0.00006 0.00057
F2 -0.00098 0.00008 -0.00054
F3 0.00137 -0.00314 0.00307
F4 -0.00602 0.00068 -0.00163
F5 0.00141 -0.00293 -0.00172
F6 -0.00033 0.00036 0.00013
F7 -0.00054 0.00003 0.00027
F8 -0.00662 0.00115 0.00146
F9 -0.00358 -0.00166 0.00287
F10 0.00050 0.00078 -0.00053
F11 -0.00192 -0.00067 -0.00155
F12 0.00035 0.00172 -0.00068
F13 0.00067 -0.00117 0.00401
F14 0.00135 0.00086 0.00009
F15 -0.00327 -0.00038 0.00074
F16 -0.00144 0.00111 -0.00157
F17 0.00185 0.00024 -0.00157
F18 -0.00036 -0.00116 0.00037
F19 -0.00051 0.00049 0.00245
F20 -0.00052 0.00137 0.00031
F21 0.00083 0.00316 0.00211
F22 0.00100 -0.00023 -0.00105
F23 -0.00518 -0.00220 -0.00144
F24 0.07628 0.03878 0.03199
F25 -0.00003 -0.00011 -0.00034
F26 -0.00026 -0.00133 0.00301
F27 0.02666 -0.01088 0.01223
F28 0.00216 0.00106 -0.00168
F29 0.03495 -0.02374 -0.01065
F30 -0.00051 -0.00072 0.00184
F31 0.00215 -0.00073 -0.00316
F32 0.00196 0.00926 -0.00198
F33 -0.00004 -0.00003 0.00048
F34 -0.00013 -0.00032 0.00015
F35 0.00169 0.00416 -0.00189
F36 -0.00163 -0.00622 -0.00339
Mg1 0.00036 -0.00087 -0.00080
Mg2 0.00951 0.01132 0.00056
Mg3 0.00810 -0.00439 -0.01148
Mg4 -0.00107 -0.00090 0.00146
K1 0.00101 0.00585 -0.00146
K2 0.00014 -0.00046 0.00020
K3 0.00178 -0.00048 0.00068
K4 0.03885 -0.00366 0.00062
K5 -0.00187 0.00248 0.00483
K6 0.00062 0.00047 -0.00033
K7 -0.00376 0.00160 0.00855
K8 0.00051 0.00045 0.00017
K9 -0.00358 -0.00632 0.00049
K10 0.00054 -0.00043 -0.00019
K11 -0.00017 -0.00059 0.00078
K12 -0.00094 0.00335 -0.00516
Zn1 -0.00298 -0.00048 0.00027
Zn2 -0.00215 0.00272 -0.00071
Zn3 0.00841 -0.00602 0.01067
Sn1 -0.00109 0.00290 -0.00353
Sn2 -0.00448 0.00045 -0.00117
Sn3 0.01278 -0.00876 -0.00929
Sn4 0.00253 -0.00621 0.00031
Sn5 -0.18443 0.00038 -0.02865

Sn5 moved by -0.01500 0.00000 -0.00001; energy -95576.106972
F1 -0.00034 0.00045 -0.00020
F2 0.00084 -0.00049 0.00004
F3 -0.00053 0.00421 -0.00180
F4 0.00690 -0.00159 0.00255
F5 -0.00102 0.00336 0.00221
F6 -0.00016 -0.00025 0.00003
F7 -0.00109 0.00084 -0.00022
F8 0.00659 -0.00182 -0.00247
F9 0.00362 -0.00013 -0.00121
F10 0.00065 0.00051 -0.00048
F11 0.00006 0.00179 -0.00013
F12 -0.00024 -0.00040 0.00003
F13 0.00232 0.00006 -0.00234
F14 -0.00034 -0.00083 -0.00148
F15 0.00330 0.00035 0.00055
F16 0.00039 -0.00080 0.00016
F17 -0.00200 0.00010 0.00245
F18 -0.00014 -0.00065 0.00071
F19 0.00021 -0.00095 -0.00469
F20 0.00205 -0.00172 -0.00069
F21 -0.00056 -0.00308 -0.00092
F22 0.00028 -0.00001 0.00060
F23 0.00607 0.00180 0.00183
F24 -0.07159 -0.03601 -0.03046
F25 -0.00047 0.00010 0.00048
F26 0.00074 -0.00116 -0.00473
F27 -0.02531 0.00911 -0.01112
F28 -0.00281 -0.00230 0.00123
F29 -0.03410 0.02120 0.00967
F30 0.00102 -0.00130 0.00042
F31 -0.00145 0.00044 0.00276
F32 -0.00259 -0.00936 0.00371
F33 0.00008 -0.00003 -0.00016
F34 -0.00039 -0.00011 -0.00069
F35 -0.00067 -0.00177 0.00016
F36 0.00066 0.00524 0.00372
Mg1 -0.00026 -0.00076 -0.00043
Mg2 -0.00981 -0.01186 -0.00052
Mg3 -0.00970 0.00740 0.00677
Mg4 0.00133 -0.00004 0.00017
K1 -0.00129 -0.00576 0.00041
K2 -0.00185 0.00023 -0.00048
K3 0.00130 0.00009 0.00108
K4 -0.03884 0.00355 0.00007
K5 0.00226 -0.00166 -0.00517
K6 -0.00030 0.00033 0.00013
K7 0.00242 -0.00283 -0.00687
K8 0.00058 0.00011 -0.00018
K9 0.00246 0.00597 0.00015
K10 -0.00019 -0.00017 -0.00070
K11 0.00011 -0.00017 0.00021
K12 0.00146 -0.00391 0.00628
Zn1 -0.00057 -0.00086 0.00239
Zn2 0.00090 0.00150 0.00011
Zn3 -0.00924 0.00561 -0.00968
Sn1 -0.00236 0.00242 0.00258
Sn2 0.00762 -0.00100 -0.00020
Sn3 -0.01340 0.01117 0.01294
Sn4 -0.00111 0.00465 -0.00263
Sn5 0.17849 0.00120 0.02370

Sn5 moved by 0.00445 0.01433 0.00000; energy -95576.107116
F1 0.00163 -0.00245 0.00334
F2 0.00009 -0.00076 0.00170
F3 0.00117 -0.00753 0.00501
F4 -0.00237 -0.00298 -0.00358
F5 0.00046 -0.00747 -0.00291
F6 -0.00018 -0.00144 0.00058
F7 -0.00104 -0.00123 0.00143
F8 -0.00190 -0.00274 0.00316
F9 0.00046 0.00326 -0.00213
F10 0.00067 -0.00020 0.00040
F11 -0.00189 -0.00359 -0.00229
F12 -0.00303 -0.00894 0.00053
F13 0.00268 0.00185 -0.00229
F14 0.00075 -0.00138 -0.00288
F15 -0.00282 0.00012 0.00202
F16 0.00197 -0.00565 0.00264
F17 -0.00012 0.00155 0.00075
F18 -0.00242 0.00049 0.00499
F19 -0.00035 -0.00074 -0.00448
F20 0.00475 -0.00696 -0.00373
F21 0.00035 -0.00291 -0.00209
F22 0.00082 0.00128 -0.00265
F23 0.00273 0.00761 0.00096
F24 0.05344 0.04353 0.02511
F25 -0.00048 -0.00101 -0.00080
F26 -0.00078 0.00158 -0.00402
F27 -0.00018 0.02734 -0.00770
F28 0.00284 0.00270 0.00113
F29 -0.01149 0.02530 0.00634
F30 0.00048 -0.00033 -0.00137
F31 -0.00026 0.00208 0.00304
F32 0.00640 0.00984 -0.00430
F33 -0.00118 -0.00418 0.00096
F34 -0.00041 -0.00059 0.00062
F35 -0.00041 -0.00333 0.00144
F36 0.00057 0.02513 -0.00910
Mg1 -0.00055 0.00141 -0.00326
Mg2 0.01128 0.02192 0.00045
Mg3 -0.00478 0.00122 0.00765
Mg4 -0.00048 0.00605 0.00185
K1 0.00214 0.01090 -0.00202
K2 -0.00078 0.00001 -0.00204
K3 0.00159 0.00346 0.00046
K4 0.01299 -0.01621 -0.00070
K5 0.00247 0.00016 0.01060
K6 -0.00001 -0.00042 0.00073
K7 0.00015 -0.00297 0.01220
K8 0.00037 0.00049 0.00042
K9 -0.00623 0.01405 0.00018
K10 0.00035 0.00295 -0.00016
K11 0.00015 0.00095 -0.00108
K12 0.00297 -0.00037 -0.00956
Zn1 -0.00219 0.00736 -0.00021
Zn2 0.00016 0.00002 0.00087
Zn3 -0.00659 -0.00009 -0.01176
Sn1 -0.00093 -0.00076 0.00341
Sn2 0.00004 0.00106 -0.01287
Sn3 -0.00243 -0.00132 0.00847
Sn4 -0.00364 0.01347 -0.00315
Sn5 -0.05698 -0.15057 -0.01073

Sn5 moved by -0.00445 -0.01433 0.00000; energy -95576.107094
F1 -0.00188 0.00281 -0.00293
F2 -0.00023 0.00033 -0.00219
F3 -0.00033 0.00865 -0.00378
F4 0.00332 0.00202 0.00452
F5 -0.00006 0.00793 0.00343
F6 -0.00031 0.00154 -0.00041
F7 -0.00058 0.00211 -0.00139
F8 0.00191 0.00201 -0.00419
F9 -0.00044 -0.00505 0.00370
F10 0.00049 0.00150 -0.00141
F11 0.00003 0.00474 0.00059
F12 0.00315 0.01027 -0.00119
F13 0.00030 -0.00296 0.00394
F14 0.00031 0.00143 0.00150
F15 0.00294 0.00002 -0.00070
F16 -0.00302 0.00597 -0.00405
F17 -0.00003 -0.00112 0.00008
F18 0.00188 -0.00225 -0.00382
F19 0.00004 0.00030 0.00227
F20 -0.00320 0.00662 0.00332
F21 -0.00010 0.00295 0.00329
F22 0.00045 -0.00152 0.00221
F23 -0.00183 -0.00801 -0.00051
F24 -0.04768 -0.04104 -0.02339
F25 -0.00002 0.00100 0.00096
F26 0.00127 -0.00408 0.00234
F27 0.00148 -0.02865 0.00843
F28 -0.00341 -0.00389 -0.00160
F29 0.01170 -0.02671 -0.00654
F30 0.00004 -0.00170 0.00363
F31 0.00095 -0.00238 -0.00343
F32 -0.00676 -0.00995 0.00535
F33 0.00119 0.00408 -0.00064
F34 -0.00011 0.00015 -0.00116
F35 0.00141 0.00570 -0.00318
F36 -0.00261 -0.02833 0.00978
Mg1 0.00064 -0.00304 0.00202
Mg2 -0.01177 -0.02260 -0.00042
Mg3 0.00316 0.00190 -0.01227
Mg4 0.00076 -0.00699 -0.00026
K1 -0.00237 -0.01081 0.00097
K2 -0.00092 -0.00027 0.00179
K3 0.00148 -0.00387 0.00132
K4 -0.01301 0.01627 0.00137
K5 -0.00212 0.00069 -0.01105
K6 0.00033 0.00123 -0.00095
K7 -0.00147 0.00168 -0.01051
K8 0.00072 0.00005 -0.00043
K9 0.00526 -0.01453 0.00047
K10 -0.00001 -0.00354 -0.00074
K11 -0.00020 -0.00170 0.00206
K12 -0.00249 -0.00013 0.01075
Zn1 -0.00135 -0.00873 0.00290
Zn2 -0.00141 0.00422 -0.00150
Zn3 0.00578 -0.00022 0.01270
Sn1 -0.00250 0.00603 -0.00433
Sn2 0.00305 -0.00161 0.01129
Sn3 0.00187 0.00357 -0.00498
Sn4 0.00491 -0.01513 0.00081
Sn5 0.05141 0.15303 0.00577

Sn5 moved by 0.00257 0.00397 0.01424; energy -95576.106862
F1 -0.00255 0.00344 -0.00396
F2 -0.00068 0.00143 -0.00268
F3 0.00113 -0.00185 0.00476
F4 0.00241 -0.00446 0.00136
F5 0.00011 -0.00358 0.00072
F6 0.00002 -0.00009 -0.00190
F7 -0.00035 0.00078 -0.00194
F8 -0.00507 0.00242 0.00530
F9 0.00156 0.00109 -0.00591
F10 0.00060 0.00111 -0.00261
F11 -0.00136 -0.00320 -0.00157
F12 -0.00100 -0.00274 0.00161
F13 0.00425 0.00027 -0.00625
F14 0.00003 -0.00401 -0.00482
F15 -0.00176 0.00275 0.00475
F16 0.00097 -0.00213 0.00249
F17 -0.00394 0.00456 0.00666
F18 0.00189 -0.00248 -0.00443
F19 -0.00154 -0.00287 -0.01087
F20 -0.00023 -0.00128 0.00212
F21 -0.00001 -0.00545 -0.00251
F22 0.00062 -0.00112 -0.00561
F23 -0.00161 0.00051 -0.00166
F24 0.05562 0.03728 0.04259
F25 -0.00116 -0.00028 -0.00353
F26 0.00064 -0.00149 -0.00821
F27 0.01521 -0.00867 0.03353
F28 0.00061 0.00200 -0.00107
F29 -0.00094 0.00647 0.00724
F30 0.00139 -0.00235 -0.00340
F31 0.00088 0.00086 -0.00643
F32 0.00009 -0.00280 0.05867
F33 0.00218 0.00393 0.00009
F34 0.00014 0.00079 -0.00298
F35 0.00132 0.00485 -0.00166
F36 -0.00817 -0.00814 0.01177
Mg1 0.00055 -0.00262 0.00423
Mg2 0.00503 0.00883 -0.00674
Mg3 -0.01114 0.00906 0.01244
Mg4 -0.00021 0.00232 0.00195
K1 0.00064 0.00458 -0.00454
K2 -0.00025 -0.00200 0.00068
K3 0.00167 0.00040 0.00077
K4 0.00738 -0.00618 -0.01236
K5 0.00566 0.00721 0.01246
K6 0.00020 0.00073 0.00441
K7 0.00466 0.00627 0.01593
K8 0.00067 0.00122 0.00419
K9 -0.00251 0.00391 -0.00749
K10 0.00027 0.00058 0.00033
K11 -0.00020 -0.00162 0.00336
K12 -0.00403 -0.00833 0.00336
Zn1 -0.00269 0.00079 0.00018
Zn2 -0.00082 0.00248 0.00918
Zn3 0.00853 -0.01046 0.00927
Sn1 -0.00285 0.00408 0.01313
Sn2 -0.00033 -0.01382 0.00883
Sn3 -0.01531 0.01963 0.02042
Sn4 0.00153 -0.00104 -0.01224
Sn5 -0.05780 -0.04153 -0.18183

Sn5 moved by -0.00257 -0.00397 -0.01424; energy -95576.106915
F1 0.00233 -0.00312 0.00438
F2 0.00054 -0.00184 0.00220
F3 -0.00028 0.00288 -0.00345
F4 -0.00156 0.00352 -0.00052
F5 0.00030 0.00398 -0.00029
F6 -0.00051 0.00019 0.00206
F7 -0.00128 0.00010 0.00202
F8 0.00500 -0.00313 -0.00625
F9 -0.00153 -0.00287 0.00746
F10 0.00055 0.00017 0.00162
F11 -0.00052 0.00428 -0.00009
F12 0.00113 0.00409 -0.00229
F13 -0.00129 -0.00136 0.00793
F14 0.00103 0.00402 0.00345
F15 0.00184 -0.00267 -0.00347
F16 -0.00204 0.00246 -0.00397
F17 0.00385 -0.00427 -0.00586
F18 -0.00243 0.00072 0.00561
F19 0.00122 0.00242 0.00865
F20 0.00172 0.00096 -0.00244
F21 0.00026 0.00554 0.00367
F22 0.00066 0.00088 0.00515
F23 0.00248 -0.00089 0.00212
F24 -0.05224 -0.03620 -0.04257
F25 0.00065 0.00028 0.00366
F26 -0.00011 -0.00102 0.00650
F27 -0.01340 0.00649 -0.03222
F28 -0.00128 -0.00327 0.00054
F29 0.00158 -0.00856 -0.00787
F30 -0.00086 0.00034 0.00563
F31 -0.00020 -0.00111 0.00602
F32 -0.00220 0.00322 -0.05343
F33 -0.00220 -0.00409 0.00020
F34 -0.00065 -0.00122 0.00244
F35 -0.00031 -0.00245 -0.00003
F36 0.00760 0.00755 -0.01166
Mg1 -0.00047 0.00100 -0.00549
Mg2 -0.00529 -0.00922 0.00680
Mg3 0.00960 -0.00606 -0.01705
Mg4 0.00049 -0.00325 -0.00026
K1 -0.00091 -0.00451 0.00349
K2 -0.00147 0.00178 -0.00090
K3 0.00140 -0.00078 0.00097
K4 -0.00731 0.00618 0.01303
K5 -0.00542 -0.00658 -0.01298
K6 0.00012 0.00006 -0.00461
K7 -0.00584 -0.00738 -0.01403
K8 0.00041 -0.00064 -0.00422
K9 0.00140 -0.00423 0.00815
K10 0.00007 -0.00117 -0.00119
K11 0.00015 0.00087 -0.00239
K12 0.00448 0.00770 -0.00229
Zn1 -0.00085 -0.00212 0.00241
Zn2 -0.00044 0.00172 -0.00976
Zn3 -0.00928 0.01001 -0.00838
Sn1 -0.00056 0.00121 -0.01406
Sn2 0.00349 0.01352 -0.01035
Sn3 0.01447 -0.01707 -0.01678
Sn4 -0.00014 -0.00072 0.00997
Sn5 0.05402 0.04369 0.17463
```

The force constants are Φ(iα, jβ) = −ΔF(jβ)/Δu(iα), with the forces at rest taken off. In the first cell the force on F1 changes by -0.07582 eV/Å along its shift, so its spring that way is 0.07582/0.015 = 5.054 eV/Å² from this one sense. The two senses are averaged, and symmetry supplies the other atoms.

An exact Φ is symmetric, and each row sums to zero over the atoms, since moving the whole crystal costs nothing. The raw one is asymmetric by 0.00035 eV/Å² in root mean square and 0.01 at most, and its sums miss zero by up to 0.021. Both faults were taken out. That repair, weighted by the masses and applied to a mode's eigenvector, measures the mode's noise, which is taken as no less than the root-mean-square asymmetry divided by the mode's mean mass, weighted by the squared displacements. For the lowest mode its size is 2.98e-05 eV/Å²/amu, which is worth 521.47 × √2.98e-05 = 2.8 cm⁻¹. A mode whose frequency is under its own noise can't be told from zero.

Each site's own block of Φ gives the springs that hold it when all other atoms stand still, and the frequencies at which it would rattle alone:

| Site | Atoms | Principal springs (eV/Å²) | Lone frequencies (cm⁻¹) |
| --- | --- | --- | --- |
| F1 | 1 | 3.20 3.84 11.31 | 214 234 402 |
| F2 | 1 | 2.63 3.28 11.17 | 194 217 400 |
| F3 | 1 | 2.29 2.53 17.20 | 181 190 496 |
| F4 | 1 | 2.60 3.06 17.26 | 193 209 497 |
| F5 | 1 | 2.95 3.42 9.45 | 206 221 368 |
| F6 | 1 | 3.09 3.64 8.86 | 210 228 356 |
| F7 | 1 | 2.46 3.14 10.60 | 187 212 390 |
| F8 | 1 | 2.84 3.09 8.82 | 202 210 355 |
| F9 | 1 | 2.45 3.37 7.58 | 187 220 329 |
| F10 | 1 | 2.93 3.23 8.72 | 205 215 353 |
| F11 | 1 | 1.88 2.86 11.25 | 164 202 401 |
| F12 | 1 | 2.15 2.60 8.64 | 175 193 352 |
| F13 | 1 | 3.22 8.09 9.52 | 215 340 369 |
| F14 | 1 | 1.91 2.66 9.04 | 165 195 360 |
| F15 | 1 | 2.57 3.31 9.15 | 192 218 362 |
| F16 | 1 | 3.12 3.90 9.63 | 211 236 371 |
| F17 | 1 | 1.95 4.00 8.89 | 167 239 357 |
| F18 | 1 | 2.07 3.40 8.06 | 172 220 340 |
| F19 | 1 | 1.78 5.54 7.56 | 159 282 329 |
| F20 | 1 | 1.91 2.59 9.09 | 165 193 361 |
| F21 | 1 | 2.86 3.21 13.39 | 202 214 438 |
| F22 | 1 | 2.32 3.09 10.79 | 182 210 393 |
| F23 | 1 | 1.86 2.65 8.31 | 163 195 345 |
| F24 | 1 | 2.75 2.97 8.92 | 198 206 357 |
| F25 | 1 | 2.87 3.29 10.36 | 203 217 385 |
| F26 | 1 | 3.07 3.44 8.79 | 209 222 355 |
| F27 | 1 | 2.88 3.98 8.86 | 203 239 356 |
| F28 | 1 | 3.08 3.70 10.19 | 210 230 382 |
| F29 | 1 | 2.26 3.14 11.08 | 180 212 398 |
| F30 | 1 | 2.85 3.26 9.90 | 202 216 376 |
| F31 | 1 | 2.51 3.01 8.92 | 189 208 357 |
| F32 | 1 | 2.20 4.33 8.18 | 178 249 342 |
| F33 | 1 | 2.22 3.05 8.31 | 178 209 345 |
| F34 | 1 | 2.70 3.05 12.39 | 196 209 421 |
| F35 | 1 | 2.14 3.18 10.17 | 175 213 381 |
| F36 | 1 | 1.94 2.79 9.14 | 167 200 362 |
| Mg1 | 1 | 9.07 11.19 14.63 | 319 354 405 |
| Mg2 | 1 | 8.11 12.98 16.74 | 301 381 433 |
| Mg3 | 1 | 11.39 12.73 16.82 | 357 377 434 |
| Mg4 | 1 | 9.43 10.13 14.39 | 325 337 401 |
| K1 | 1 | 1.82 2.50 3.40 | 113 132 154 |
| K2 | 1 | 2.64 3.68 4.33 | 135 160 174 |
| K3 | 1 | 2.18 2.59 3.10 | 123 134 147 |
| K4 | 1 | 1.71 2.76 3.76 | 109 138 162 |
| K5 | 1 | 1.92 2.37 2.94 | 116 128 143 |
| K6 | 1 | 2.34 2.66 2.99 | 127 136 144 |
| K7 | 1 | 2.46 3.49 4.01 | 131 156 167 |
| K8 | 1 | 2.39 3.29 4.58 | 129 151 179 |
| K9 | 1 | 2.18 3.15 4.10 | 123 148 169 |
| K10 | 1 | 2.32 2.98 3.99 | 127 144 167 |
| K11 | 1 | 2.42 2.88 3.37 | 130 141 153 |
| K12 | 1 | 2.19 2.76 3.89 | 124 139 164 |
| Zn1 | 1 | 10.42 12.21 16.07 | 208 225 259 |
| Zn2 | 1 | 8.13 8.80 16.08 | 184 191 259 |
| Zn3 | 1 | 9.42 10.19 11.59 | 198 206 220 |
| Sn1 | 1 | 8.18 8.73 13.01 | 137 141 173 |
| Sn2 | 1 | 8.68 10.03 15.11 | 141 152 186 |
| Sn3 | 1 | 9.28 10.46 13.98 | 146 155 179 |
| Sn4 | 1 | 9.65 10.39 14.21 | 149 154 180 |
| Sn5 | 1 | 10.41 10.59 13.88 | 154 156 178 |

### The modes

Dividing Φ by the square roots of the two masses gives the dynamical matrix, whose eigenvalues are the squared frequencies. Three are the crystal's rigid translations, which leaves 177 optical modes. The matrix was first split by the point group's representations, so that each mode has a label however close two frequencies lie. By symmetry the optical modes are 177A, allowed in both Raman and infrared spectra.

For the highest mode the eigenvalue is 1.2616 eV/Å²/amu, and 521.47 × √1.2616 = 585.7 cm⁻¹. These are transverse frequencies, without the field of a long polar wave. The number of atoms that take part is the inverse of the sum of the squares of their shares of the kinetic energy.

| Mode | cm⁻¹ | THz | Symmetry | Allowed in | Atoms taking part | Kinetic energy and motion |
| --- | --- | --- | --- | --- | --- | --- |
| 1 | 39.4 | 1.18 | A | Raman and infrared | 11.5 | F 46%, Sn 35%, K 19% |
| 2 | 49.3 | 1.48 | A | Raman and infrared | 10.9 | Sn 47%, F 32%, K 19% |
| 3 | 54.5 | 1.64 | A | Raman and infrared | 11.1 | Sn 49%, F 31%, K 17% |
| 4 | 58.6 | 1.76 | A | Raman and infrared | 12.1 | Sn 49%, F 27%, K 22% |
| 5 | 62.1 | 1.86 | A | Raman and infrared | 22.4 | F 42%, Sn 35%, K 21% |
| 6 | 64.1 | 1.92 | A | Raman and infrared | 16.6 | Sn 48%, F 29%, K 18% |
| 7 | 68.1 | 2.04 | A | Raman and infrared | 16.4 | Sn 44%, F 31%, K 18% |
| 8 | 69.3 | 2.08 | A | Raman and infrared | 17.7 | Sn 36%, F 34%, K 24% |
| 9 | 69.7 | 2.09 | A | Raman and infrared | 13.7 | Sn 43%, F 34%, K 18% |
| 10 | 73.0 | 2.19 | A | Raman and infrared | 16.6 | Sn 49%, F 26%, K 18% |
| 11 | 76.8 | 2.30 | A | Raman and infrared | 22.4 | F 54%, Sn 24%, K 17% |
| 12 | 79.1 | 2.37 | A | Raman and infrared | 20.1 | Sn 32%, F 31%, K 30% |
| 13 | 81.7 | 2.45 | A | Raman and infrared | 25.9 | F 34%, K 33%, Sn 26% |
| 14 | 84.1 | 2.52 | A | Raman and infrared | 19.5 | K 34%, F 33%, Sn 23% |
| 15 | 86.9 | 2.60 | A | Raman and infrared | 18.3 | F 40%, K 38% |
| 16 | 89.1 | 2.67 | A | Raman and infrared | 13.7 | K 58%, F 24% |
| 17 | 89.8 | 2.69 | A | Raman and infrared | 20.9 | K 44%, F 40% |
| 18 | 90.5 | 2.71 | A | Raman and infrared | 27.2 | K 44%, F 38% |
| 19 | 93.0 | 2.79 | A | Raman and infrared | 24.6 | F 41%, K 36%, Sn 18% |
| 20 | 95.7 | 2.87 | A | Raman and infrared | 26.5 | F 47%, K 40% |
| 21 | 96.5 | 2.89 | A | Raman and infrared | 22.0 | F 45%, K 34% |
| 22 | 99.0 | 2.97 | A | Raman and infrared | 28.0 | K 42%, F 36%, Sn 15% |
| 23 | 100.6 | 3.02 | A | Raman and infrared | 30.4 | F 40%, K 39%, Sn 16% |
| 24 | 101.5 | 3.04 | A | Raman and infrared | 16.6 | K 52%, F 29% |
| 25 | 102.9 | 3.09 | A | Raman and infrared | 16.4 | K 56%, F 30% |
| 26 | 105.4 | 3.16 | A | Raman and infrared | 28.9 | F 40%, K 38% |
| 27 | 107.1 | 3.21 | A | Raman and infrared | 21.4 | K 41%, F 32%, Sn 15% |
| 28 | 108.3 | 3.25 | A | Raman and infrared | 21.9 | K 45%, F 35% |
| 29 | 109.2 | 3.27 | A | Raman and infrared | 17.0 | K 58%, F 27% |
| 30 | 111.6 | 3.35 | A | Raman and infrared | 21.3 | K 50%, F 35% |
| 31 | 112.9 | 3.39 | A | Raman and infrared | 20.2 | K 52%, F 33% |
| 32 | 113.6 | 3.41 | A | Raman and infrared | 19.7 | K 50%, F 28% |
| 33 | 114.0 | 3.42 | A | Raman and infrared | 24.0 | K 49%, F 30% |
| 34 | 116.8 | 3.50 | A | Raman and infrared | 29.5 | F 48%, K 31%, Sn 15% |
| 35 | 118.1 | 3.54 | A | Raman and infrared | 21.9 | K 52%, F 28% |
| 36 | 118.6 | 3.56 | A | Raman and infrared | 23.2 | K 54%, F 31% |
| 37 | 120.1 | 3.60 | A | Raman and infrared | 17.4 | K 61%, F 25% |
| 38 | 121.3 | 3.64 | A | Raman and infrared | 21.4 | K 51%, F 31% |
| 39 | 122.1 | 3.66 | A | Raman and infrared | 28.1 | F 42%, K 42% |
| 40 | 123.1 | 3.69 | A | Raman and infrared | 22.8 | K 48%, F 39% |
| 41 | 124.0 | 3.72 | A | Raman and infrared | 13.6 | K 67%, F 22% |
| 42 | 126.1 | 3.78 | A | Raman and infrared | 23.0 | K 45%, F 36% |
| 43 | 127.3 | 3.82 | A | Raman and infrared | 28.3 | F 42%, K 42% |
| 44 | 129.2 | 3.87 | A | Raman and infrared | 16.6 | K 55%, F 36% |
| 45 | 129.7 | 3.89 | A | Raman and infrared | 26.4 | F 41%, K 40% |
| 46 | 130.7 | 3.92 | A | Raman and infrared | 23.1 | K 50%, F 29% |
| 47 | 132.2 | 3.96 | A | Raman and infrared | 23.4 | K 45%, F 41% |
| 48 | 133.0 | 3.99 | A | Raman and infrared | 18.7 | K 52%, F 33% |
| 49 | 134.6 | 4.03 | A | Raman and infrared | 20.3 | K 46%, F 42% |
| 50 | 135.3 | 4.06 | A | Raman and infrared | 28.2 | F 54%, K 34% |
| 51 | 136.1 | 4.08 | A | Raman and infrared | 22.5 | K 47%, F 39% |
| 52 | 137.2 | 4.11 | A | Raman and infrared | 13.1 | K 47%, F 42% |
| 53 | 138.7 | 4.16 | A | Raman and infrared | 28.2 | F 46%, K 44% |
| 54 | 139.5 | 4.18 | A | Raman and infrared | 28.9 | K 42%, F 41% |
| 55 | 140.3 | 4.21 | A | Raman and infrared | 9.2 | K 63%, F 28% |
| 56 | 143.1 | 4.29 | A | Raman and infrared | 17.2 | F 42%, K 41% |
| 57 | 143.9 | 4.31 | A | Raman and infrared | 31.7 | F 51%, K 34% |
| 58 | 146.5 | 4.39 | A | Raman and infrared | 33.5 | F 62%, K 26% |
| 59 | 146.8 | 4.40 | A | Raman and infrared | 27.3 | K 49%, F 38% |
| 60 | 149.3 | 4.48 | A | Raman and infrared | 29.7 | F 55%, K 37% |
| 61 | 150.1 | 4.50 | A | Raman and infrared | 31.7 | F 59%, K 31% |
| 62 | 150.7 | 4.52 | A | Raman and infrared | 31.9 | F 55%, K 32% |
| 63 | 151.5 | 4.54 | A | Raman and infrared | 31.7 | F 51%, K 32% |
| 64 | 152.1 | 4.56 | A | Raman and infrared | 21.3 | F 58%, K 31% |
| 65 | 153.1 | 4.59 | A | Raman and infrared | 27.4 | F 56%, K 31% |
| 66 | 154.5 | 4.63 | A | Raman and infrared | 30.3 | F 56%, K 34% |
| 67 | 156.3 | 4.68 | A | Raman and infrared | 23.7 | F 47%, K 45% |
| 68 | 158.7 | 4.76 | A | Raman and infrared | 26.7 | F 54%, K 39% |
| 69 | 159.1 | 4.77 | A | Raman and infrared | 28.6 | F 63%, K 31% |
| 70 | 160.7 | 4.82 | A | Raman and infrared | 32.2 | F 68%, K 22% |
| 71 | 162.3 | 4.87 | A | Raman and infrared | 28.4 | F 49%, K 35% |
| 72 | 162.8 | 4.88 | A | Raman and infrared | 25.3 | F 63%, K 29% |
| 73 | 164.2 | 4.92 | A | Raman and infrared | 26.3 | F 60%, K 22% |
| 74 | 166.9 | 5.00 | A | Raman and infrared | 31.6 | F 53%, K 30% |
| 75 | 168.5 | 5.05 | A | Raman and infrared | 34.9 | F 64%, K 17% |
| 76 | 170.6 | 5.11 | A | Raman and infrared | 26.0 | F 64%, K 18% |
| 77 | 171.1 | 5.13 | A | Raman and infrared | 22.3 | F 55%, K 31% |
| 78 | 174.3 | 5.22 | A | Raman and infrared | 27.3 | F 64%, K 24% |
| 79 | 175.7 | 5.27 | A | Raman and infrared | 25.0 | F 67%, K 18% |
| 80 | 176.0 | 5.28 | A | Raman and infrared | 22.9 | F 65%, K 16% |
| 81 | 178.4 | 5.35 | A | Raman and infrared | 35.0 | F 65%, K 18% |
| 82 | 180.9 | 5.42 | A | Raman and infrared | 30.1 | F 53%, K 25% |
| 83 | 182.0 | 5.46 | A | Raman and infrared | 22.4 | F 60%, K 28% |
| 84 | 182.7 | 5.48 | A | Raman and infrared | 26.2 | F 64%, K 21% |
| 85 | 183.9 | 5.51 | A | Raman and infrared | 29.0 | F 62%, K 25% |
| 86 | 185.9 | 5.57 | A | Raman and infrared | 36.9 | F 61%, K 27% |
| 87 | 187.7 | 5.63 | A | Raman and infrared | 27.7 | F 64%, K 26% |
| 88 | 189.0 | 5.67 | A | Raman and infrared | 31.1 | F 62%, K 19% |
| 89 | 192.4 | 5.77 | A | Raman and infrared | 34.8 | F 69%, K 20% |
| 90 | 194.0 | 5.82 | A | Raman and infrared | 16.3 | F 47%, K 32% |
| 91 | 195.2 | 5.85 | A | Raman and infrared | 29.3 | F 64%, K 19% |
| 92 | 196.5 | 5.89 | A | Raman and infrared | 28.7 | F 68%, Zn 16% |
| 93 | 197.2 | 5.91 | A | Raman and infrared | 28.0 | F 72% |
| 94 | 197.5 | 5.92 | A | Raman and infrared | 21.2 | F 82% |
| 95 | 200.7 | 6.02 | A | Raman and infrared | 22.5 | F 71%, Zn 18% |
| 96 | 201.5 | 6.04 | A | Raman and infrared | 27.5 | F 71% |
| 97 | 205.8 | 6.17 | A | Raman and infrared | 19.9 | F 83% |
| 98 | 206.4 | 6.19 | A | Raman and infrared | 26.8 | F 75% |
| 99 | 208.6 | 6.25 | A | Raman and infrared | 26.8 | F 80% |
| 100 | 210.2 | 6.30 | A | Raman and infrared | 29.3 | F 71% |
| 101 | 211.6 | 6.34 | A | Raman and infrared | 24.3 | F 75%, K 16% |
| 102 | 213.1 | 6.39 | A | Raman and infrared | 21.0 | F 75% |
| 103 | 215.0 | 6.45 | A | Raman and infrared | 25.0 | F 79% |
| 104 | 218.7 | 6.56 | A | Raman and infrared | 26.1 | F 70% |
| 105 | 219.2 | 6.57 | A | Raman and infrared | 31.2 | F 78% |
| 106 | 220.7 | 6.62 | A | Raman and infrared | 29.9 | F 79% |
| 107 | 222.4 | 6.67 | A | Raman and infrared | 22.4 | F 77% |
| 108 | 225.7 | 6.77 | A | Raman and infrared | 26.0 | F 76% |
| 109 | 227.2 | 6.81 | A | Raman and infrared | 27.2 | F 81% |
| 110 | 229.6 | 6.88 | A | Raman and infrared | 30.3 | F 80% |
| 111 | 232.0 | 6.96 | A | Raman and infrared | 24.5 | F 78% |
| 112 | 235.8 | 7.07 | A | Raman and infrared | 14.7 | F 86% |
| 113 | 238.0 | 7.13 | A | Raman and infrared | 24.8 | F 76% |
| 114 | 238.7 | 7.16 | A | Raman and infrared | 14.5 | F 72% |
| 115 | 244.0 | 7.32 | A | Raman and infrared | 24.2 | F 86% |
| 116 | 244.4 | 7.33 | A | Raman and infrared | 27.4 | F 80% |
| 117 | 247.9 | 7.43 | A | Raman and infrared | 26.0 | F 82% |
| 118 | 251.3 | 7.53 | A | Raman and infrared | 18.8 | F 79% |
| 119 | 254.4 | 7.63 | A | Raman and infrared | 25.2 | F 90% |
| 120 | 256.6 | 7.69 | A | Raman and infrared | 22.0 | F 83% |
| 121 | 260.3 | 7.80 | A | Raman and infrared | 27.8 | F 80% |
| 122 | 263.2 | 7.89 | A | Raman and infrared | 28.7 | F 88% |
| 123 | 268.5 | 8.05 | A | Raman and infrared | 22.3 | F 87% |
| 124 | 270.2 | 8.10 | A | Raman and infrared | 26.0 | F 87% |
| 125 | 277.1 | 8.31 | A | Raman and infrared | 27.6 | F 85% |
| 126 | 278.2 | 8.34 | A | Raman and infrared | 21.5 | F 76%, Mg 17% |
| 127 | 281.1 | 8.43 | A | Raman and infrared | 28.0 | F 82% |
| 128 | 285.7 | 8.56 | A | Raman and infrared | 28.5 | F 85% |
| 129 | 288.0 | 8.63 | A | Raman and infrared | 20.9 | F 81% |
| 130 | 290.9 | 8.72 | A | Raman and infrared | 16.9 | F 80% |
| 131 | 296.1 | 8.88 | A | Raman and infrared | 21.3 | F 89% |
| 132 | 297.9 | 8.93 | A | Raman and infrared | 22.8 | F 88% |
| 133 | 303.3 | 9.09 | A | Raman and infrared | 18.1 | F 83% |
| 134 | 304.9 | 9.14 | A | Raman and infrared | 17.1 | F 75% |
| 135 | 310.3 | 9.30 | A | Raman and infrared | 19.6 | F 84% |
| 136 | 313.9 | 9.41 | A | Raman and infrared | 18.3 | F 78%, Mg 19% |
| 137 | 317.7 | 9.52 | A | Raman and infrared | 16.2 | F 78%, Mg 15% |
| 138 | 320.4 | 9.61 | A | Raman and infrared | 22.7 | F 86% |
| 139 | 324.5 | 9.73 | A | Raman and infrared | 20.1 | F 85% |
| 140 | 327.8 | 9.83 | A | Raman and infrared | 20.6 | F 80% |
| 141 | 329.7 | 9.88 | A | Raman and infrared | 24.8 | F 82% |
| 142 | 333.2 | 9.99 | A | Raman and infrared | 17.0 | F 64%, Mg 27% |
| 143 | 336.5 | 10.09 | A | Raman and infrared | 15.5 | F 78%, Mg 16% |
| 144 | 339.2 | 10.17 | A | Raman and infrared | 23.8 | F 83% |
| 145 | 345.9 | 10.37 | A | Raman and infrared | 27.0 | F 74%, Mg 20% |
| 146 | 351.3 | 10.53 | A | Raman and infrared | 14.8 | F 83% |
| 147 | 353.3 | 10.59 | A | Raman and infrared | 9.9 | F 82% |
| 148 | 356.8 | 10.70 | A | Raman and infrared | 12.1 | F 57%, Mg 35% |
| 149 | 357.2 | 10.71 | A | Raman and infrared | 12.2 | F 73%, Mg 20% |
| 150 | 363.6 | 10.90 | A | Raman and infrared | 15.1 | F 83% |
| 151 | 366.7 | 10.99 | A | Raman and infrared | 11.9 | F 53%, Mg 42% |
| 152 | 369.2 | 11.07 | A | Raman and infrared | 18.6 | F 76%, Mg 17% |
| 153 | 371.7 | 11.14 | A | Raman and infrared | 14.6 | F 84%; stretches Zn–F |
| 154 | 378.7 | 11.35 | A | Raman and infrared | 14.9 | F 75%, Mg 20%; stretches Mg–F |
| 155 | 387.4 | 11.61 | A | Raman and infrared | 19.9 | F 82%; stretches Zn–F |
| 156 | 388.2 | 11.64 | A | Raman and infrared | 15.9 | F 81% |
| 157 | 394.3 | 11.82 | A | Raman and infrared | 10.5 | F 78%; stretches Mg–F |
| 158 | 396.9 | 11.90 | A | Raman and infrared | 17.5 | F 80% |
| 159 | 403.3 | 12.09 | A | Raman and infrared | 15.2 | F 76%, Mg 19%; stretches Mg–F |
| 160 | 405.3 | 12.15 | A | Raman and infrared | 16.8 | F 75%, Mg 21%; stretches Mg–F and Zn–F |
| 161 | 416.1 | 12.48 | A | Raman and infrared | 19.1 | F 76%, Mg 16%; stretches Mg–F and Zn–F |
| 162 | 421.9 | 12.65 | A | Raman and infrared | 16.5 | F 69%, Mg 24%; stretches Mg–F |
| 163 | 430.7 | 12.91 | A | Raman and infrared | 17.8 | F 70%, Mg 20%; stretches Zn–F and Mg–F |
| 164 | 432.7 | 12.97 | A | Raman and infrared | 12.0 | F 59%, Mg 35%; stretches Mg–F |
| 165 | 439.7 | 13.18 | A | Raman and infrared | 15.5 | F 69%, Mg 19% |
| 166 | 450.8 | 13.52 | A | Raman and infrared | 12.0 | F 79%; stretches Mg–F and Zn–F |
| 167 | 457.6 | 13.72 | A | Raman and infrared | 14.3 | F 75%, Mg 19%; stretches Mg–F and Zn–F |
| 168 | 463.8 | 13.90 | A | Raman and infrared | 18.5 | F 64%, Mg 32%; stretches Mg–F |
| 169 | 470.3 | 14.10 | A | Raman and infrared | 19.2 | F 73%, Mg 18%; stretches Mg–F and Zn–F |
| 170 | 473.0 | 14.18 | A | Raman and infrared | 19.0 | F 70%, Mg 26%; stretches Mg–F |
| 171 | 485.0 | 14.54 | A | Raman and infrared | 13.8 | F 74%, Mg 21%; stretches Mg–F |
| 172 | 488.0 | 14.63 | A | Raman and infrared | 7.3 | F 85%; stretches Zn–F and Mg–F |
| 173 | 491.9 | 14.75 | A | Raman and infrared | 16.2 | F 69%, Mg 27%; stretches Mg–F |
| 174 | 509.8 | 15.28 | A | Raman and infrared | 8.0 | F 68%, Mg 31%; stretches Mg–F |
| 175 | 511.9 | 15.35 | A | Raman and infrared | 5.4 | F 69%, Mg 30%; stretches Mg–F |
| 176 | 557.1 | 16.70 | A | Raman and infrared | 3.4 | F 77%, Mg 20%; stretches Mg–F and Zn–F |
| 177 | 585.7 | 17.56 | A | Raman and infrared | 3.2 | F 66%, Mg 34%; stretches Mg–F |

The eigenvectors of the lowest and highest modes follow, weighted by mass and of unit length, with one partner of any degenerate set:

| Atom | 39 cm⁻¹ (A) | 49 cm⁻¹ (A) | 55 cm⁻¹ (A) | 557 cm⁻¹ (A) | 586 cm⁻¹ (A) |
| --- | --- | --- | --- | --- | --- |
| F1 | 0.004 0.033 0.032 | 0.064 -0.047 -0.002 | 0.009 -0.016 -0.081 | 0.001 0.005 0.006 | 0.002 -0.005 0.010 |
| F2 | 0.018 0.012 -0.015 | -0.008 -0.034 -0.001 | 0.039 0.031 -0.023 | -0.006 0.007 -0.010 | 0.002 0.002 0.013 |
| F3 | -0.007 0.042 0.053 | -0.047 0.011 0.007 | 0.044 -0.024 -0.021 | -0.383 0.309 -0.517 | -0.173 0.135 -0.231 |
| F4 | 0.091 -0.057 -0.055 | -0.061 -0.036 0.007 | 0.064 -0.016 -0.022 | 0.187 -0.134 0.221 | -0.409 0.288 -0.497 |
| F5 | 0.048 -0.072 0.050 | -0.028 -0.012 -0.021 | 0.030 0.032 -0.012 | -0.066 0.048 0.067 | 0.028 -0.012 -0.030 |
| F6 | 0.025 0.032 -0.007 | 0.021 -0.035 -0.006 | -0.019 -0.022 -0.008 | -0.009 0.014 0.024 | 0.001 0.005 0.002 |
| F7 | 0.013 0.006 0.014 | 0.050 0.009 0.010 | 0.033 0.023 -0.039 | -0.054 0.043 0.091 | -0.028 0.019 0.059 |
| F8 | 0.017 0.085 -0.024 | -0.040 0.018 -0.011 | 0.037 0.017 -0.021 | 0.069 -0.041 -0.089 | -0.011 0.012 0.018 |
| F9 | 0.077 -0.021 0.000 | 0.048 -0.023 0.013 | -0.019 -0.004 0.039 | -0.006 -0.021 0.022 | -0.010 -0.036 0.015 |
| F10 | 0.009 0.020 0.022 | 0.085 -0.050 -0.014 | 0.001 0.015 -0.061 | 0.007 0.014 0.004 | -0.002 -0.007 0.009 |
| F11 | 0.004 -0.009 0.032 | -0.019 -0.003 0.025 | 0.085 -0.017 -0.003 | -0.063 -0.119 0.009 | -0.031 -0.068 0.016 |
| F12 | 0.015 0.019 0.064 | -0.028 -0.018 0.026 | 0.039 -0.011 -0.036 | 0.061 0.109 -0.012 | -0.014 -0.037 0.004 |
| F13 | -0.015 0.056 0.106 | 0.105 -0.003 -0.061 | -0.014 0.011 0.098 | 0.077 -0.053 0.102 | -0.064 0.014 -0.040 |
| F14 | -0.178 0.058 0.017 | -0.046 0.018 -0.096 | 0.054 0.033 -0.001 | -0.006 -0.009 -0.010 | 0.000 -0.004 0.011 |
| F15 | 0.061 -0.005 0.020 | -0.074 0.009 -0.044 | -0.017 -0.023 0.000 | -0.002 -0.004 -0.001 | -0.005 -0.010 -0.008 |
| F16 | 0.093 -0.024 -0.032 | -0.016 0.012 -0.028 | -0.063 0.014 0.049 | -0.005 0.017 -0.008 | -0.002 0.004 -0.011 |
| F17 | 0.161 -0.033 0.086 | 0.007 0.033 0.006 | -0.237 0.018 -0.168 | -0.008 0.013 0.010 | 0.011 -0.009 -0.017 |
| F18 | -0.073 -0.012 -0.151 | 0.240 0.027 0.193 | 0.050 -0.020 0.122 | -0.002 0.014 0.015 | 0.008 -0.021 0.002 |
| F19 | -0.096 -0.217 0.096 | 0.137 0.180 0.019 | 0.044 -0.057 0.110 | 0.011 -0.009 -0.034 | 0.001 0.002 0.035 |
| F20 | -0.035 0.012 -0.031 | -0.070 -0.001 -0.054 | 0.089 -0.016 0.036 | 0.089 -0.060 -0.085 | 0.045 -0.036 -0.035 |
| F21 | 0.010 0.019 0.031 | -0.011 0.001 -0.051 | 0.037 -0.035 0.005 | -0.007 -0.022 0.016 | 0.064 0.081 0.001 |
| F22 | -0.036 0.009 0.010 | 0.051 -0.020 -0.034 | 0.031 -0.005 -0.007 | -0.007 -0.013 0.002 | 0.005 0.005 0.009 |
| F23 | -0.064 0.061 0.058 | -0.081 -0.002 0.048 | -0.003 0.036 -0.007 | 0.001 -0.003 -0.006 | 0.002 0.007 0.003 |
| F24 | 0.006 -0.009 0.019 | -0.103 0.012 -0.007 | -0.009 0.004 -0.015 | 0.000 -0.007 -0.003 | -0.003 -0.007 -0.005 |
| F25 | -0.001 0.020 0.033 | 0.019 -0.026 -0.033 | 0.006 0.009 0.000 | 0.008 -0.007 0.026 | -0.003 0.010 -0.005 |
| F26 | 0.059 -0.023 -0.112 | -0.006 0.037 -0.009 | 0.085 -0.005 -0.065 | -0.001 -0.003 -0.005 | 0.005 -0.003 0.018 |
| F27 | -0.068 0.038 0.081 | -0.068 0.010 -0.014 | -0.019 0.044 0.051 | -0.001 -0.001 -0.011 | -0.004 0.010 -0.008 |
| F28 | 0.041 0.014 -0.010 | 0.105 -0.021 0.052 | -0.149 0.004 -0.098 | 0.002 0.004 0.012 | -0.006 -0.013 -0.005 |
| F29 | 0.152 -0.033 0.103 | -0.046 0.004 -0.049 | 0.059 -0.064 0.082 | -0.007 -0.003 0.023 | 0.064 -0.049 -0.065 |
| F30 | -0.049 0.006 -0.050 | 0.065 -0.004 0.010 | -0.004 0.048 -0.025 | -0.004 -0.006 0.025 | -0.024 0.012 0.048 |
| F31 | -0.002 -0.014 0.027 | -0.054 -0.035 -0.020 | 0.022 -0.016 0.011 | 0.007 -0.005 -0.011 | -0.007 0.011 0.016 |
| F32 | -0.241 0.022 -0.207 | -0.140 -0.005 -0.056 | -0.123 0.048 -0.142 | 0.009 -0.010 -0.015 | 0.004 0.000 -0.005 |
| F33 | 0.061 -0.014 -0.019 | 0.009 -0.017 -0.024 | -0.054 0.019 0.037 | 0.006 0.021 0.007 | 0.005 0.005 -0.003 |
| F34 | 0.009 0.005 -0.001 | -0.014 0.007 0.003 | -0.003 0.021 0.010 | -0.001 -0.001 0.005 | 0.005 0.015 0.007 |
| F35 | 0.027 -0.009 -0.002 | 0.004 -0.023 -0.031 | 0.049 0.015 -0.021 | 0.084 0.087 0.012 | 0.040 0.039 0.014 |
| F36 | 0.061 -0.019 -0.075 | -0.049 -0.014 -0.030 | 0.041 -0.002 0.002 | -0.073 -0.124 -0.002 | 0.028 0.029 0.005 |
| Mg1 | 0.017 0.016 -0.001 | 0.041 -0.023 0.000 | 0.003 0.007 -0.031 | 0.014 -0.034 -0.030 | 0.007 -0.010 -0.031 |
| Mg2 | 0.045 -0.003 0.004 | -0.047 -0.014 -0.007 | 0.048 -0.008 -0.015 | 0.138 -0.085 0.194 | 0.250 -0.177 0.343 |
| Mg3 | 0.055 -0.005 0.025 | 0.001 -0.005 -0.017 | 0.007 -0.034 0.055 | -0.158 0.169 -0.285 | 0.162 -0.147 0.267 |
| Mg4 | 0.040 0.002 0.010 | 0.002 -0.015 -0.024 | -0.006 -0.011 0.005 | 0.018 -0.030 -0.050 | -0.036 -0.045 0.024 |
| K1 | 0.041 -0.036 -0.017 | -0.094 -0.005 0.005 | 0.047 0.008 0.030 | 0.006 -0.008 0.010 | -0.001 0.012 0.006 |
| K2 | 0.137 0.038 0.050 | 0.102 -0.026 -0.040 | -0.271 -0.013 -0.070 | 0.000 -0.003 -0.006 | 0.000 0.006 0.002 |
| K3 | 0.013 0.030 0.016 | 0.001 -0.017 0.007 | 0.077 0.009 -0.065 | -0.002 -0.006 0.013 | 0.004 0.006 -0.008 |
| K4 | 0.109 0.031 0.056 | -0.124 0.017 0.030 | 0.060 0.011 0.139 | -0.005 0.023 0.004 | 0.002 0.001 0.008 |
| K5 | 0.024 0.005 -0.007 | 0.064 -0.032 -0.007 | 0.039 -0.030 -0.004 | 0.012 0.013 -0.021 | -0.004 -0.001 0.005 |
| K6 | -0.006 0.041 0.010 | 0.043 -0.007 -0.031 | 0.047 0.026 -0.015 | 0.001 0.008 0.001 | -0.002 -0.008 -0.012 |
| K7 | -0.351 -0.068 -0.024 | -0.178 -0.022 -0.044 | -0.096 -0.102 -0.057 | 0.001 0.008 0.005 | 0.001 0.003 -0.005 |
| K8 | -0.054 -0.024 -0.015 | 0.278 0.040 0.112 | 0.005 -0.007 -0.102 | 0.004 0.003 -0.006 | 0.000 0.008 -0.011 |
| K9 | 0.036 -0.004 0.036 | -0.050 0.016 -0.032 | 0.047 -0.024 0.060 | -0.010 -0.008 0.017 | -0.008 -0.008 0.014 |
| K10 | 0.039 -0.030 0.025 | 0.005 -0.005 -0.025 | 0.024 0.012 -0.047 | -0.003 -0.016 -0.019 | 0.004 -0.008 0.005 |
| K11 | 0.030 0.015 0.006 | 0.052 -0.037 -0.017 | 0.010 -0.031 -0.006 | -0.002 -0.007 -0.009 | -0.002 -0.002 -0.008 |
| K12 | 0.016 0.057 -0.018 | -0.088 0.020 -0.012 | 0.050 0.065 -0.043 | 0.006 -0.005 0.013 | 0.000 -0.012 -0.007 |
| Zn1 | 0.007 0.001 0.028 | -0.038 -0.001 -0.041 | 0.111 0.011 -0.018 | 0.082 -0.051 0.116 | 0.026 -0.006 0.025 |
| Zn2 | -0.020 -0.007 0.012 | 0.030 -0.015 -0.033 | 0.049 0.000 -0.027 | 0.002 0.009 -0.007 | 0.004 -0.013 -0.016 |
| Zn3 | -0.007 0.026 0.015 | -0.077 -0.031 -0.010 | 0.066 0.029 -0.008 | -0.023 -0.008 0.030 | -0.001 -0.017 -0.007 |
| Sn1 | -0.106 -0.019 -0.011 | 0.462 -0.020 0.097 | 0.112 -0.086 0.353 | -0.012 -0.005 0.005 | 0.010 0.018 -0.026 |
| Sn2 | 0.183 -0.037 -0.138 | 0.214 0.062 0.221 | -0.447 -0.064 0.004 | 0.002 -0.010 -0.011 | 0.000 0.012 0.003 |
| Sn3 | -0.454 0.017 0.025 | -0.224 0.115 0.014 | -0.032 0.249 0.154 | -0.002 0.011 0.013 | -0.001 0.002 -0.011 |
| Sn4 | 0.113 0.029 0.113 | -0.164 -0.023 -0.043 | 0.018 -0.075 -0.165 | -0.013 -0.009 0.014 | -0.001 0.011 0.011 |
| Sn5 | 0.110 -0.040 -0.183 | -0.230 -0.023 -0.065 | 0.049 -0.025 -0.121 | 0.007 0.019 0.002 | -0.008 0.003 0.013 |

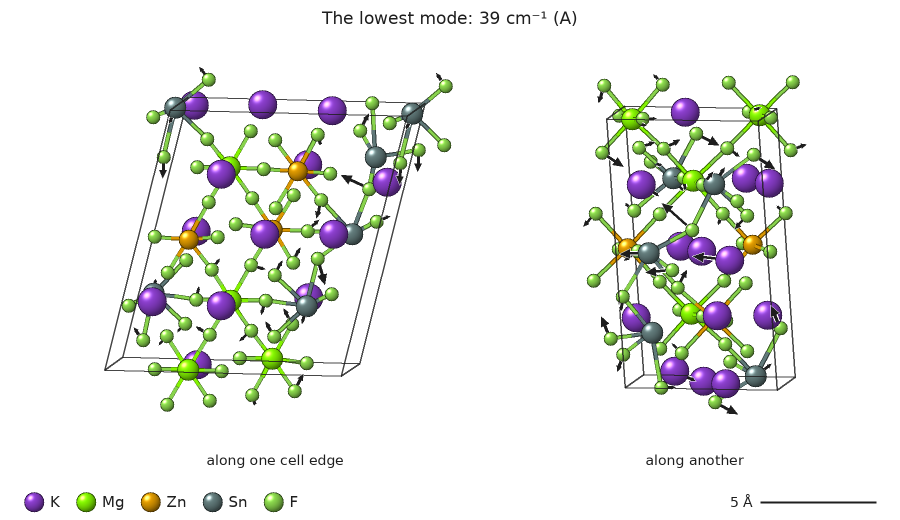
The lowest mode of polymorph S57 of K12Mg4Zn3Sn5F36, at 39 cm⁻¹ (A). Its kinetic energy and motion: F 46%, Sn 35%, K 19%. The arrows give the atoms' displacements, much enlarged and seen along two edges of the cell. Those under 15% of the largest are left out.

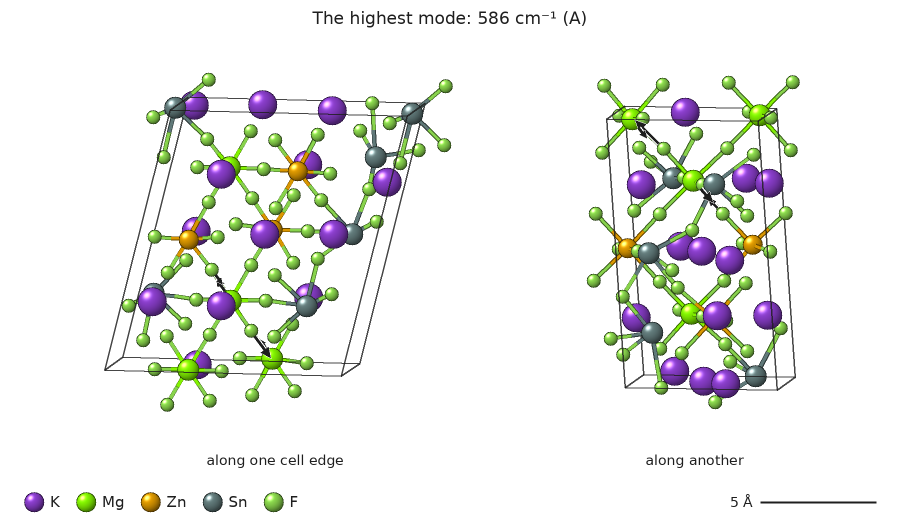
The highest mode of polymorph S57 of K12Mg4Zn3Sn5F36, at 586 cm⁻¹ (A). Its kinetic energy and motion: F 66%, Mg 34%; stretches Mg–F. The arrows give the atoms' displacements, much enlarged and seen along two edges of the cell. Those under 15% of the largest are left out.

### Convergence and error bars

To test the settings, a mode was frozen in, by 0.03 Å for the atom that moves most, in both senses. The table has its normal coordinate Q in Å √amu, and the returned forces projected on it, in eV/(Å √amu). The frequency is 521.47 times the root of (F₋ − F₊)/2Q.

| Mode | k-mesh | Cutoff (eV) | Q | F₊ | F₋ | cm⁻¹ |
| --- | --- | --- | --- | --- | --- | --- |
| 147 cm⁻¹ (A) | 4×3×2 | 500 | 0.57052 | -0.045055 | 0.045514 | 146.92 |
| 147 cm⁻¹ (A) | 5×4×3 | 500 | 0.57052 | -0.045055 | 0.045513 | 146.92 |
| 147 cm⁻¹ (A) | 4×3×2 | 650 | 0.57052 | -0.045055 | 0.045775 | 147.13 |
| 586 cm⁻¹ (A) | 4×3×2 | 500 | 0.18553 | -0.235904 | 0.235879 | 587.99 |
| 586 cm⁻¹ (A) | 5×4×3 | 500 | 0.18553 | -0.235903 | 0.235880 | 587.99 |
| 586 cm⁻¹ (A) | 4×3×2 | 650 | 0.18553 | -0.235652 | 0.235801 | 587.79 |

So the mode at 147 cm⁻¹ (A) moves by 0.00 for the finer mesh, 0.21 for the higher cutoff, 0.10 for freezing the mode in place of single atoms and 0.06 for the noise in the force constants, which add in quadrature to ±0.3 cm⁻¹.

So the mode at 586 cm⁻¹ (A) moves by 0.00 for the finer mesh, 0.21 for the higher cutoff, 2.28 for freezing the mode in place of single atoms and 0.05 for the noise in the force constants, which add in quadrature to ±2.3 cm⁻¹.

The error bars are numerical, and rounded up. They leave out the functional's own error, which is usually the larger, and all effects of temperature.

### Against the learned potential

The search for structures calculated the same modes in its learned interatomic potential, which is neither PET-MAD nor PET-OMat, and returned the frequencies in the last column.

| Place | DFT (cm⁻¹) | Potential (cm⁻¹) |
| --- | --- | --- |
| 1 | 39 | 37 |
| 2 | 49 | 45 |
| 3 | 55 | 53 |
| 4 | 59 | 58 |
| 5 | 62 | 60 |
| 6 | 64 | 63 |
| 7 | 68 | 66 |
| 8 | 69 | 67 |
| 9 | 70 | 68 |
| 10 | 73 | 73 |
| 11 | 77 | 75 |
| 12 | 79 | 77 |
| 13 | 82 | 79 |
| 14 | 84 | 81 |
| 15 | 87 | 82 |
| 16 | 89 | 84 |
| 17 | 90 | 87 |
| 18 | 90 | 88 |
| 19 | 93 | 90 |
| 20 | 96 | 93 |
| 21 | 97 | 94 |
| 22 | 99 | 95 |
| 23 | 101 | 97 |
| 24 | 101 | 99 |
| 25 | 103 | 100 |
| 26 | 105 | 102 |
| 27 | 107 | 104 |
| 28 | 108 | 104 |
| 29 | 109 | 105 |
| 30 | 112 | 107 |
| 31 | 113 | 109 |
| 32 | 114 | 111 |
| 33 | 114 | 111 |
| 34 | 117 | 113 |
| 35 | 118 | 115 |
| 36 | 119 | 116 |
| 37 | 120 | 116 |
| 38 | 121 | 118 |
| 39 | 122 | 120 |
| 40 | 123 | 120 |
| 41 | 124 | 121 |
| 42 | 126 | 123 |
| 43 | 127 | 125 |
| 44 | 129 | 126 |
| 45 | 130 | 127 |
| 46 | 131 | 128 |
| 47 | 132 | 129 |
| 48 | 133 | 130 |
| 49 | 135 | 132 |
| 50 | 135 | 132 |
| 51 | 136 | 133 |
| 52 | 137 | 134 |
| 53 | 139 | 135 |
| 54 | 139 | 137 |
| 55 | 140 | 139 |
| 56 | 143 | 141 |
| 57 | 144 | 142 |
| 58 | 147 | 143 |
| 59 | 147 | 145 |
| 60 | 149 | 147 |
| 61 | 150 | 148 |
| 62 | 151 | 149 |
| 63 | 152 | 150 |
| 64 | 152 | 150 |
| 65 | 153 | 152 |
| 66 | 155 | 154 |
| 67 | 156 | 155 |
| 68 | 159 | 156 |
| 69 | 159 | 157 |
| 70 | 161 | 160 |
| 71 | 162 | 161 |
| 72 | 163 | 162 |
| 73 | 164 | 164 |
| 74 | 167 | 166 |
| 75 | 168 | 168 |
| 76 | 171 | 170 |
| 77 | 171 | 170 |
| 78 | 174 | 173 |
| 79 | 176 | 175 |
| 80 | 176 | 176 |
| 81 | 178 | 178 |
| 82 | 181 | 180 |
| 83 | 182 | 181 |
| 84 | 183 | 182 |
| 85 | 184 | 183 |
| 86 | 186 | 186 |
| 87 | 188 | 187 |
| 88 | 189 | 189 |
| 89 | 192 | 192 |
| 90 | 194 | 194 |
| 91 | 195 | 195 |
| 92 | 196 | 196 |
| 93 | 197 | 197 |
| 94 | 198 | 198 |
| 95 | 201 | 201 |
| 96 | 201 | 203 |
| 97 | 206 | 206 |
| 98 | 206 | 207 |
| 99 | 209 | 208 |
| 100 | 210 | 210 |
| 101 | 212 | 211 |
| 102 | 213 | 214 |
| 103 | 215 | 217 |
| 104 | 219 | 218 |
| 105 | 219 | 221 |
| 106 | 221 | 222 |
| 107 | 222 | 223 |
| 108 | 226 | 226 |
| 109 | 227 | 229 |
| 110 | 230 | 230 |
| 111 | 232 | 234 |
| 112 | 236 | 238 |
| 113 | 238 | 238 |
| 114 | 239 | 240 |
| 115 | 244 | 246 |
| 116 | 244 | 246 |
| 117 | 248 | 250 |
| 118 | 251 | 254 |
| 119 | 254 | 258 |
| 120 | 257 | 259 |
| 121 | 260 | 264 |
| 122 | 263 | 266 |
| 123 | 268 | 270 |
| 124 | 270 | 273 |
| 125 | 277 | 281 |
| 126 | 278 | 282 |
| 127 | 281 | 285 |
| 128 | 286 | 289 |
| 129 | 288 | 291 |
| 130 | 291 | 295 |
| 131 | 296 | 300 |
| 132 | 298 | 303 |
| 133 | 303 | 307 |
| 134 | 305 | 311 |
| 135 | 310 | 313 |
| 136 | 314 | 315 |
| 137 | 318 | 319 |
| 138 | 320 | 324 |
| 139 | 324 | 326 |
| 140 | 328 | 330 |
| 141 | 330 | 332 |
| 142 | 333 | 336 |
| 143 | 336 | 340 |
| 144 | 339 | 341 |
| 145 | 346 | 351 |
| 146 | 351 | 354 |
| 147 | 353 | 357 |
| 148 | 357 | 360 |
| 149 | 357 | 362 |
| 150 | 364 | 367 |
| 151 | 367 | 368 |
| 152 | 369 | 374 |
| 153 | 372 | 375 |
| 154 | 379 | 379 |
| 155 | 387 | 390 |
| 156 | 388 | 394 |
| 157 | 394 | 395 |
| 158 | 397 | 402 |
| 159 | 403 | 405 |
| 160 | 405 | 407 |
| 161 | 416 | 416 |
| 162 | 422 | 424 |
| 163 | 431 | 431 |
| 164 | 433 | 439 |
| 165 | 440 | 445 |
| 166 | 451 | 454 |
| 167 | 458 | 462 |
| 168 | 464 | 468 |
| 169 | 470 | 477 |
| 170 | 473 | 479 |
| 171 | 485 | 489 |
| 172 | 488 | 493 |
| 173 | 492 | 497 |
| 174 | 510 | 510 |
| 175 | 512 | 514 |
| 176 | 557 | 564 |
| 177 | 586 | 586 |

Paired in order of frequency, the learned potential's 177 optical modes differ from DFT's by 3 cm⁻¹ in root mean square, and by 7 at most. Above 100 cm⁻¹ the potential is 0.0% higher at the median. Its lowest is 37 cm⁻¹ and its highest 586. Each method is on its own relaxed cell.

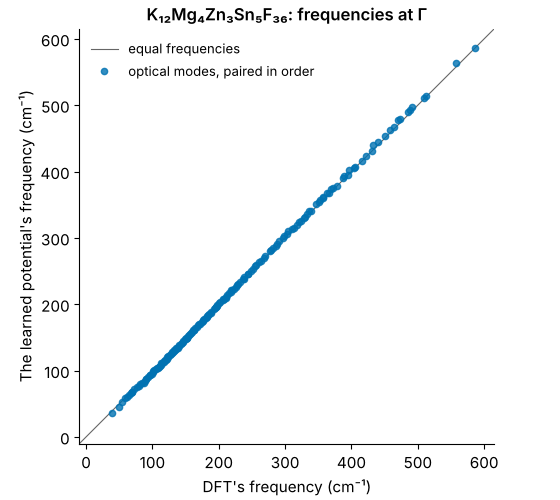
The optical frequencies at Γ of polymorph S57 of K12Mg4Zn3Sn5F36, in the learned potential against DFT, paired in order of frequency and not by symmetry. An imaginary frequency is drawn as negative.

```
Our DFT code, r²SCAN+rVV10, a relaxation of the cell and the atoms: 60 atoms (P1 at rest), 4×3×2 k-points, 500 eV, 36 s on one NVIDIA GB200 GPU
Our DFT code, r²SCAN+rVV10, the forces and stress at rest: 60 atoms (P1 at rest), 4×3×2 k-points, 500 eV, 6 s on one NVIDIA GB200 GPU
Our DFT code, r²SCAN+rVV10, the forces of a displaced cell: 60 atoms (P1 at rest), 4×3×2 k-points, 500 eV, 5 s (median of 360 runs) on one NVIDIA GB200 GPU
Our DFT code, r²SCAN+rVV10, the forces of a frozen mode: 60 atoms (P1 at rest), 4×3×2 k-points, 500 eV, 5 s (median of 4 runs) on one NVIDIA GB200 GPU
Our DFT code, r²SCAN+rVV10, the forces of a frozen mode: 60 atoms (P1 at rest), 5×4×3 k-points, 500 eV, 9 s (median of 4 runs) on one NVIDIA GB200 GPU
Our DFT code, r²SCAN+rVV10, the forces of a frozen mode: 60 atoms (P1 at rest), 4×3×2 k-points, 650 eV, 7 s (median of 4 runs) on one NVIDIA GB200 GPU
```

### Limits

Only Γ was calculated, so these modes say nothing of distortions that enlarge the cell. They are harmonic, at 0 K.

## Permittivity and Born charges: polymorph S57 of K12Mg4Zn3Sn5F36

### The electrons' response

A steady field polarises the electrons while the nuclei stay where they are. Density-functional perturbation theory gives that response, local fields included, here in r²SCAN in our DFT code, starting from a mesh of 3×2×2 k-points. The cell is the one that was relaxed for the vibrations, in r²SCAN+rVV10, and the axes are its Cartesian ones. The gap in this run is 4.07 eV.

It printed the following, with the sites numbered from 0 in the order F1, F2, F3, F4, F5, F6, F7, F8, F9, F10, F11, F12, F13, F14, F15, F16, F17, F18, F19, F20, F21, F22, F23, F24, F25, F26, F27, F28, F29, F30, F31, F32, F33, F34, F35, F36, Mg1, Mg2, Mg3, Mg4, K1, K2, K3, K4, K5, K6, K7, K8, K9, K10, K11, K12, Zn1, Zn2, Zn3, Sn1, Sn2, Sn3, Sn4, Sn5.

```
  ε∞ (high-frequency dielectric tensor):
        2.421475     0.009655    -0.091106
        0.009655     2.463832    -0.000224
       -0.091106    -0.000224     2.522570
  Born effective charges Z* (e; rows j = field, columns β = displacement):
    site 0:
        -1.02204    0.23727   -0.21927
         0.40218   -1.21936    0.47875
        -0.48602    0.53393   -1.50429
    site 1:
        -1.12974    0.08482   -0.20457
         0.14995   -1.14114    0.24219
        -0.22480    0.18784   -1.25508
    site 2:
        -1.13011    0.14083   -0.27152
         0.16619   -1.16974    0.21024
        -0.17751    0.16413   -1.14603
    site 3:
        -1.07916    0.07580   -0.14088
         0.10168   -1.15319    0.10939
        -0.11517    0.13508   -1.15551
    site 4:
        -1.12092    0.02676    0.09017
         0.06971   -1.17687   -0.09133
         0.11484   -0.04208   -1.12057
    site 5:
        -1.11863    0.05693    0.15117
         0.05029   -1.10948   -0.00248
         0.11975   -0.02155   -1.18455
    site 6:
        -1.09262    0.10376    0.26955
         0.08320   -1.06724   -0.12871
         0.28431   -0.18105   -1.30971
    site 7:
        -1.16281    0.07311    0.21351
         0.14585   -1.19490   -0.19884
         0.19052   -0.09214   -1.13595
    site 8:
        -0.97181    0.04901   -0.12768
         0.01185   -0.91363   -0.10985
        -0.01575    0.06220   -1.85376
    site 9:
        -1.11320   -0.15172    0.05626
        -0.12622   -1.31679    0.05348
         0.05882    0.04695   -1.09991
    site 10:
        -1.16853   -0.09178    0.04336
        -0.10393   -1.20176   -0.04779
         0.09761    0.01836   -0.96433
    site 11:
        -1.14236   -0.58984    0.06232
        -0.62409   -2.00700    0.13491
         0.11529    0.24516   -0.81570
    site 12:
        -1.32276   -0.22131    0.40600
        -0.22609   -0.96523    0.13121
         0.36514    0.14609   -1.17271
    site 13:
        -1.29525   -0.40263   -0.23575
        -0.51447   -0.98073   -0.25821
        -0.24529   -0.23437   -1.44780
    site 14:
        -1.47492   -0.36929   -0.40882
        -0.41024   -1.01105   -0.21988
        -0.33760   -0.19289   -1.03391
    site 15:
        -1.11712    0.31445   -0.40588
         0.44086   -1.25251    0.51200
        -0.42292    0.41004   -1.33594
    site 16:
        -1.31407    0.58233    0.92032
         0.49830   -1.03793   -0.36145
         0.90663   -0.57486   -2.04277
    site 17:
        -1.27221    0.68204    0.69101
         0.70873   -1.33484   -0.34083
         0.60648   -0.51515   -1.67211
    site 18:
        -1.21426    0.10387    0.15883
        -0.06866   -0.60158   -0.42855
        -0.36054   -0.65451   -2.43006
    site 19:
        -1.33485    0.54793    0.55818
         0.66076   -1.45532   -0.58195
         0.53027   -0.41108   -1.20345
    site 20:
        -1.06272   -0.15981    0.01974
        -0.19918   -1.31681    0.02229
         0.01277    0.04458   -1.01106
    site 21:
        -1.20151   -0.04458    0.07250
        -0.04937   -1.19115   -0.02128
         0.02933   -0.06938   -1.01549
    site 22:
        -1.30337   -0.75987    0.02683
        -0.55831   -1.78583    0.04662
         0.09076    0.18614   -0.81583
    site 23:
        -1.53569   -0.38304   -0.41352
        -0.39946   -1.00578   -0.22588
        -0.30748   -0.18277   -0.96068
    site 24:
        -1.10988    0.09987   -0.19261
         0.17764   -1.14855    0.24697
        -0.25308    0.21321   -1.26984
    site 25:
        -0.97440    0.28745   -0.27124
         0.37674   -1.25383    0.36607
        -0.50981    0.38380   -1.72365
    site 26:
        -1.15246    0.37127   -0.48956
         0.44257   -1.25758    0.54913
        -0.47191    0.47096   -1.40064
    site 27:
        -1.50715   -0.39781   -0.35133
        -0.50073   -0.97325   -0.22781
        -0.38304   -0.22260   -1.03877
    site 28:
        -1.29160    0.53818    0.42442
         0.59919   -1.36427   -0.40930
         0.51810   -0.41695   -1.19981
    site 29:
        -1.01141    0.23102    0.20207
         0.19027   -1.42198    0.09024
         0.23310   -0.00112   -1.22319
    site 30:
        -1.19397    0.17462    0.35813
         0.16277   -1.07417   -0.15920
         0.34044   -0.20011   -1.31969
    site 31:
        -1.28101    0.57421    0.80345
         0.50494   -1.02220   -0.33881
         0.77369   -0.51382   -1.90391
    site 32:
        -1.22259   -0.53795   -0.00601
        -0.42658   -1.68789    0.03488
         0.06743    0.16639   -0.86341
    site 33:
        -1.09083   -0.24981    0.01860
        -0.30689   -1.42789    0.05334
         0.03094    0.12207   -0.98404
    site 34:
        -1.13365   -0.32664    0.03844
        -0.46488   -1.56406   -0.01936
        -0.02824   -0.07383   -0.88926
    site 35:
        -1.16163   -0.60230    0.04766
        -0.61615   -1.95735    0.12689
         0.08530    0.20515   -0.79042
    site 36:
         2.12657   -0.00246   -0.00994
        -0.03896    2.23968   -0.15011
         0.06705   -0.14319    2.27905
    site 37:
         2.17836    0.15384    0.04949
         0.14796    2.51443    0.03360
        -0.04060   -0.07382    2.00255
    site 38:
         1.87591   -0.04284   -0.23100
        -0.07444    2.09756   -0.00637
        -0.21736   -0.11117    2.21255
    site 39:
         2.14387    0.04600    0.09671
        -0.01050    2.30390   -0.16624
         0.07921   -0.14901    2.18388
    site 40:
         1.32304    0.00097    0.05927
         0.00365    1.15107    0.03844
         0.01368    0.03223    1.08864
    site 41:
         1.27818   -0.03212    0.05292
         0.00356    1.05344    0.06512
         0.02294    0.08088    1.21563
    site 42:
         1.16997    0.02818    0.03422
         0.02198    1.31561    0.03447
         0.04062    0.01425    1.16722
    site 43:
         1.32470    0.02186    0.05006
         0.00852    1.13439    0.02451
         0.00572    0.04254    1.12912
    site 44:
         1.21923    0.04927    0.05697
         0.03360    1.25488    0.04568
         0.07159    0.04309    1.22671
    site 45:
         1.23800    0.06729   -0.05299
         0.05971    1.21575   -0.02240
        -0.02889   -0.01301    1.20853
    site 46:
         1.31245   -0.01887    0.00593
        -0.00012    1.03493    0.01426
        -0.00863    0.03550    1.21703
    site 47:
         1.27680   -0.03476   -0.02872
        -0.01094    1.09457    0.04197
        -0.00082    0.06859    1.27313
    site 48:
         1.10210   -0.02948    0.02643
        -0.03396    1.48172   -0.00567
         0.01593   -0.02463    1.09101
    site 49:
         1.12088    0.01840   -0.03766
         0.00762    1.36743   -0.11806
        -0.02662   -0.12644    1.21875
    site 50:
         1.15994    0.01379   -0.05747
         0.01123    1.27730   -0.12071
        -0.03343   -0.12707    1.26745
    site 51:
         1.15664    0.02683   -0.02498
         0.01600    1.32163   -0.05823
        -0.01705   -0.05417    1.16061
    site 52:
         2.14342    0.03506   -0.29354
         0.04658    2.34189    0.31230
        -0.29535    0.21559    2.04610
    site 53:
         2.22058   -0.11671   -0.07218
        -0.18459    2.36780   -0.04137
         0.05859   -0.03673    2.29093
    site 54:
         2.35727    0.10968    0.02772
         0.01464    2.52962   -0.12430
         0.02522   -0.07782    2.28557
    site 55:
         2.59406   -0.38725   -0.17490
        -0.20420    2.51011    0.20137
        -0.02062    0.42777    3.45098
    site 56:
         2.79201   -0.04881   -0.44379
        -0.08421    2.71724    0.24565
        -0.30763    0.26467    3.04138
    site 57:
         2.51875   -0.00416   -0.24109
         0.02567    2.60370    0.19674
        -0.20917    0.35559    3.37097
    site 58:
         2.58165    0.04964   -0.41004
        -0.04681    2.94788    0.18193
        -0.23239    0.08756    3.00332
    site 59:
         2.61688    0.02951   -0.27532
        -0.06038    2.88637    0.14032
        -0.19435    0.12698    2.86273
  Z* charge neutrality: 7.514e-2 e pre-enforcement
  solved inside a basis spanned on kpoints, on 6×4×4 k-points, taken by the longest dipole's decay: ε∞ is read to err by 7.0e-3, Z* by 9.7e-2 e
```

From the change between its meshes, our DFT code puts the error of ε∞ at 0.007 and that of the charges at 0.097 e.

The principal values of the electronic permittivity ε∞ are 2.367, 2.464 and 2.576, with a mean of 2.469. Their square roots, 1.539, 1.570 and 1.605, are the refractive indices well below the gap and above the vibrations.

### Born charges

A Born charge Z*(αβ) is the dipole along α that appears for each Å that the atom moves along β, which is also the force along β in a field along α. The charges have to sum to zero over the cell. Our DFT code's raw ones missed that by 0.075 e, which it took off itself. The printed tensors come to the following in e, for one atom of each site:

| Site | Atoms | Mean | Principal values of the symmetric part |
| --- | --- | --- | --- |
| F1 | 1 | -1.249 | -2.10 -0.86 -0.78 |
| F2 | 1 | -1.175 | -1.56 -1.02 -0.95 |
| F3 | 1 | -1.149 | -1.53 -1.01 -0.91 |
| F4 | 1 | -1.129 | -1.36 -1.04 -0.98 |
| F5 | 1 | -1.139 | -1.28 -1.12 -1.02 |
| F6 | 1 | -1.138 | -1.30 -1.11 -1.00 |
| F7 | 1 | -1.157 | -1.56 -1.00 -0.90 |
| F8 | 1 | -1.165 | -1.47 -1.08 -0.94 |
| F9 | 1 | -1.246 | -1.86 -0.98 -0.90 |
| F10 | 1 | -1.177 | -1.40 -1.10 -1.03 |
| F11 | 1 | -1.112 | -1.29 -1.11 -0.93 |
| F12 | 1 | -1.322 | -2.35 -0.83 -0.79 |
| F13 | 1 | -1.154 | -1.73 -0.90 -0.83 |
| F14 | 1 | -1.241 | -1.89 -1.19 -0.65 |
| F15 | 1 | -1.173 | -1.91 -0.83 -0.79 |
| F16 | 1 | -1.235 | -2.08 -0.83 -0.79 |
| F17 | 1 | -1.465 | -2.92 -0.92 -0.56 |
| F18 | 1 | -1.426 | -2.62 -1.10 -0.57 |
| F19 | 1 | -1.415 | -2.58 -1.21 -0.45 |
| F20 | 1 | -1.331 | -2.44 -0.84 -0.72 |
| F21 | 1 | -1.130 | -1.41 -1.01 -0.97 |
| F22 | 1 | -1.136 | -1.24 -1.18 -0.99 |
| F23 | 1 | -1.302 | -2.26 -0.85 -0.80 |
| F24 | 1 | -1.167 | -1.92 -0.80 -0.78 |
| F25 | 1 | -1.176 | -1.59 -0.99 -0.95 |
| F26 | 1 | -1.317 | -2.15 -1.07 -0.73 |
| F27 | 1 | -1.270 | -2.22 -0.82 -0.78 |
| F28 | 1 | -1.173 | -1.96 -0.84 -0.72 |
| F29 | 1 | -1.285 | -2.26 -0.86 -0.73 |
| F30 | 1 | -1.219 | -1.52 -1.33 -0.81 |
| F31 | 1 | -1.196 | -1.71 -0.98 -0.90 |
| F32 | 1 | -1.402 | -2.70 -0.95 -0.56 |
| F33 | 1 | -1.258 | -2.00 -0.93 -0.84 |
| F34 | 1 | -1.168 | -1.60 -0.98 -0.92 |
| F35 | 1 | -1.196 | -1.80 -0.92 -0.86 |
| F36 | 1 | -1.303 | -2.31 -0.84 -0.76 |
| Mg1 | 1 | 2.215 | 2.11 2.12 2.41 |
| Mg2 | 1 | 2.232 | 2.00 2.12 2.57 |
| Mg3 | 1 | 2.062 | 1.75 2.11 2.33 |
| Mg4 | 1 | 2.211 | 2.02 2.19 2.42 |
| K1 | 1 | 1.188 | 1.07 1.17 1.33 |
| K2 | 1 | 1.182 | 1.02 1.23 1.30 |
| K3 | 1 | 1.218 | 1.13 1.20 1.33 |
| K4 | 1 | 1.196 | 1.10 1.16 1.33 |
| K5 | 1 | 1.234 | 1.16 1.21 1.33 |
| K6 | 1 | 1.221 | 1.16 1.19 1.31 |
| K7 | 1 | 1.188 | 1.03 1.22 1.31 |
| K8 | 1 | 1.215 | 1.08 1.26 1.30 |
| K9 | 1 | 1.225 | 1.07 1.12 1.49 |
| K10 | 1 | 1.236 | 1.11 1.16 1.44 |
| K11 | 1 | 1.235 | 1.13 1.17 1.40 |
| K12 | 1 | 1.213 | 1.13 1.16 1.34 |
| Zn1 | 1 | 2.177 | 1.71 2.28 2.54 |
| Zn2 | 1 | 2.293 | 2.12 2.29 2.47 |
| Zn3 | 1 | 2.391 | 2.23 2.36 2.58 |
| Sn1 | 1 | 2.852 | 2.23 2.75 3.58 |
| Sn2 | 1 | 2.850 | 2.47 2.68 3.40 |
| Sn3 | 1 | 2.831 | 2.41 2.57 3.51 |
| Sn4 | 1 | 2.844 | 2.40 2.91 3.23 |
| Sn5 | 1 | 2.789 | 2.47 2.82 3.08 |

The mean Born charges are -1.23 on F (nominally -1), +2.18 on Mg (nominally +2), +1.21 on K (nominally +1), +2.29 on Zn (nominally +2) and +2.83 on Sn (nominally +2). A Born charge differs from the ion's own charge because electrons shift along the bonds as their lengths change. The nominal charges are only those assumed for the formula, and needn't be the ions' own.

### The lattice's part

In a slow field the ions move too, along the modes that were calculated for the vibrations at Γ. A mode with the mass-weighted eigenvector e has the dipole p(α) = Σ Z*(αβ) e(β)/√m, summed over the atoms, and adds 4π(e²/4πε₀) p(α) p(β)/(V ω²) to the permittivity, where e²/4πε₀ = 14.400 eV Å.

For the mode that adds most, at 147 cm⁻¹ (A), |p|² is 0.25434 e²/amu, ω² is 0.07927 eV/Å²/amu and V is 872.12 Å³. So it adds 4π × 14.400 × 0.25434/(872.12 × 0.07927) = 0.666 to the trace, or 0.222 to the mean. All the real modes that carry a dipole follow.

| cm⁻¹ | Symmetry | Dipole p (e/√amu) | Δε xx | yy | zz | yz | xz | xy | Mean |
| --- | --- | --- | --- | --- | --- | --- | --- | --- | --- |
| 39.4 | A | -0.0595 -0.0113 0.0096 | 0.128 | 0.005 | 0.003 | -0.004 | -0.021 | 0.024 | 0.045 |
| 49.3 | A | 0.0310 0.0304 0.0534 | 0.022 | 0.021 | 0.066 | 0.038 | 0.038 | 0.022 | 0.037 |
| 54.5 | A | -0.0432 -0.0596 0.0912 | 0.035 | 0.067 | 0.158 | -0.103 | -0.075 | 0.049 | 0.087 |
| 58.6 | A | -0.0049 -0.1002 -0.0098 | 0.000 | 0.165 | 0.002 | 0.016 | 0.001 | 0.008 | 0.056 |
| 62.1 | A | -0.0619 -0.0702 -0.0214 | 0.056 | 0.072 | 0.007 | 0.022 | 0.019 | 0.064 | 0.045 |
| 64.1 | A | -0.0366 0.0631 0.0776 | 0.018 | 0.055 | 0.083 | 0.067 | -0.039 | -0.032 | 0.052 |
| 68.1 | A | -0.0476 -0.0949 0.0029 | 0.028 | 0.110 | 0.000 | -0.003 | -0.002 | 0.055 | 0.046 |
| 69.3 | A | -0.1401 -0.0649 0.1067 | 0.230 | 0.049 | 0.134 | -0.081 | -0.175 | 0.107 | 0.138 |
| 69.7 | A | 0.1093 0.0817 0.0886 | 0.139 | 0.078 | 0.091 | 0.084 | 0.112 | 0.104 | 0.102 |
| 73.0 | A | -0.0300 -0.0077 0.0169 | 0.010 | 0.001 | 0.003 | -0.001 | -0.005 | 0.002 | 0.004 |
| 76.8 | A | 0.0298 -0.0549 -0.0309 | 0.009 | 0.029 | 0.009 | 0.016 | -0.009 | -0.016 | 0.016 |
| 79.1 | A | 0.0363 -0.0159 -0.0593 | 0.012 | 0.002 | 0.032 | 0.009 | -0.019 | -0.005 | 0.015 |
| 81.7 | A | 0.0247 0.0364 -0.0290 | 0.005 | 0.011 | 0.007 | -0.009 | -0.006 | 0.008 | 0.008 |
| 84.1 | A | -0.0339 0.0848 0.0736 | 0.009 | 0.057 | 0.043 | 0.050 | -0.020 | -0.023 | 0.037 |
| 86.9 | A | -0.0130 -0.0247 0.0249 | 0.001 | 0.005 | 0.005 | -0.005 | -0.002 | 0.002 | 0.003 |
| 89.1 | A | 0.0363 0.0975 -0.0584 | 0.009 | 0.068 | 0.024 | -0.040 | -0.015 | 0.025 | 0.034 |
| 89.8 | A | -0.0113 0.1237 0.1574 | 0.001 | 0.107 | 0.173 | 0.136 | -0.012 | -0.010 | 0.094 |
| 90.5 | A | 0.0337 -0.0185 0.0207 | 0.008 | 0.002 | 0.003 | -0.003 | 0.005 | -0.004 | 0.004 |
| 93.0 | A | -0.0099 -0.0013 0.2274 | 0.001 | 0.000 | 0.338 | -0.002 | -0.015 | 0.000 | 0.113 |
| 95.7 | A | 0.0332 0.0441 0.0203 | 0.007 | 0.012 | 0.003 | 0.006 | 0.004 | 0.009 | 0.007 |
| 96.5 | A | 0.0123 0.1737 -0.2239 | 0.001 | 0.183 | 0.304 | -0.236 | -0.017 | 0.013 | 0.162 |
| 99.0 | A | -0.0115 0.0368 -0.0604 | 0.001 | 0.008 | 0.021 | -0.013 | 0.004 | -0.002 | 0.010 |
| 100.6 | A | -0.0595 0.0298 0.1354 | 0.020 | 0.005 | 0.102 | 0.022 | -0.045 | -0.010 | 0.042 |
| 101.5 | A | -0.0245 0.0996 -0.0108 | 0.003 | 0.054 | 0.001 | -0.006 | 0.001 | -0.013 | 0.019 |
| 102.9 | A | 0.0240 0.0651 0.0132 | 0.003 | 0.023 | 0.001 | 0.005 | 0.002 | 0.008 | 0.009 |
| 105.4 | A | 0.0548 0.0914 0.0278 | 0.015 | 0.042 | 0.004 | 0.013 | 0.008 | 0.025 | 0.021 |
| 107.1 | A | 0.0433 -0.0208 -0.0229 | 0.009 | 0.002 | 0.003 | 0.002 | -0.005 | -0.004 | 0.005 |
| 108.3 | A | -0.0756 0.0347 -0.0066 | 0.027 | 0.006 | 0.000 | -0.001 | 0.002 | -0.013 | 0.011 |
| 109.2 | A | -0.0272 0.0221 -0.0208 | 0.004 | 0.002 | 0.002 | -0.002 | 0.003 | -0.003 | 0.003 |
| 111.6 | A | 0.0340 -0.0322 0.0714 | 0.005 | 0.005 | 0.023 | -0.010 | 0.011 | -0.005 | 0.011 |
| 112.9 | A | -0.0026 0.0114 -0.0220 | 0.000 | 0.001 | 0.002 | -0.001 | 0.000 | 0.000 | 0.001 |
| 113.6 | A | 0.0263 0.0662 0.1497 | 0.003 | 0.019 | 0.098 | 0.043 | 0.017 | 0.008 | 0.040 |
| 114.0 | A | -0.0465 0.0888 0.0377 | 0.009 | 0.034 | 0.006 | 0.015 | -0.008 | -0.018 | 0.017 |
| 116.8 | A | -0.0132 0.1281 -0.0269 | 0.001 | 0.068 | 0.003 | -0.014 | 0.001 | -0.007 | 0.024 |
| 118.1 | A | -0.0821 -0.0307 0.0825 | 0.027 | 0.004 | 0.028 | -0.010 | -0.027 | 0.010 | 0.020 |
| 118.6 | A | 0.0240 -0.0692 -0.2214 | 0.002 | 0.019 | 0.196 | 0.061 | -0.021 | -0.007 | 0.073 |
| 120.1 | A | -0.1081 0.0756 0.1074 | 0.046 | 0.022 | 0.045 | 0.032 | -0.045 | -0.032 | 0.038 |
| 121.3 | A | -0.2340 -0.1918 -0.1551 | 0.210 | 0.141 | 0.092 | 0.114 | 0.139 | 0.172 | 0.148 |
| 122.1 | A | 0.1206 -0.1155 -0.0641 | 0.055 | 0.051 | 0.016 | 0.028 | -0.029 | -0.053 | 0.040 |
| 123.1 | A | 0.1795 0.0355 -0.2434 | 0.120 | 0.005 | 0.221 | -0.032 | -0.163 | 0.024 | 0.115 |
| 124.0 | A | 0.0458 0.0195 -0.2574 | 0.008 | 0.001 | 0.243 | -0.018 | -0.043 | 0.003 | 0.084 |
| 126.1 | A | -0.2364 0.0087 0.0902 | 0.198 | 0.000 | 0.029 | 0.003 | -0.076 | -0.007 | 0.076 |
| 127.3 | A | 0.0941 0.0847 -0.0997 | 0.031 | 0.025 | 0.035 | -0.029 | -0.033 | 0.028 | 0.030 |
| 129.2 | A | -0.2080 0.0599 0.0155 | 0.146 | 0.012 | 0.001 | 0.003 | -0.011 | -0.042 | 0.053 |
| 129.7 | A | -0.0141 0.0812 0.0299 | 0.001 | 0.022 | 0.003 | 0.008 | -0.001 | -0.004 | 0.009 |
| 130.7 | A | 0.0190 -0.0181 -0.1014 | 0.001 | 0.001 | 0.034 | 0.006 | -0.006 | -0.001 | 0.012 |
| 132.2 | A | 0.0530 0.0265 0.0598 | 0.009 | 0.002 | 0.012 | 0.005 | 0.010 | 0.005 | 0.008 |
| 133.0 | A | 0.0785 0.0767 -0.0030 | 0.020 | 0.019 | 0.000 | -0.001 | -0.001 | 0.019 | 0.013 |
| 134.6 | A | 0.0083 -0.1780 -0.3027 | 0.000 | 0.099 | 0.285 | 0.168 | -0.008 | -0.005 | 0.128 |
| 135.3 | A | -0.2666 0.0485 0.2107 | 0.219 | 0.007 | 0.137 | 0.031 | -0.173 | -0.040 | 0.121 |
| 136.1 | A | -0.1710 0.1994 0.0923 | 0.089 | 0.121 | 0.026 | 0.056 | -0.048 | -0.104 | 0.079 |
| 137.2 | A | 0.3115 0.0879 -0.0526 | 0.291 | 0.023 | 0.008 | -0.014 | -0.049 | 0.082 | 0.107 |
| 138.7 | A | -0.0924 -0.0908 -0.0367 | 0.025 | 0.024 | 0.004 | 0.010 | 0.010 | 0.025 | 0.018 |
| 139.5 | A | -0.2649 -0.0563 -0.3449 | 0.204 | 0.009 | 0.345 | 0.056 | 0.265 | 0.043 | 0.186 |
| 140.3 | A | -0.1708 -0.0883 0.1020 | 0.084 | 0.022 | 0.030 | -0.026 | -0.050 | 0.043 | 0.045 |
| 143.1 | A | -0.0273 -0.0468 -0.1738 | 0.002 | 0.006 | 0.083 | 0.022 | 0.013 | 0.004 | 0.030 |
| 143.9 | A | 0.0189 -0.2293 -0.0014 | 0.001 | 0.143 | 0.000 | 0.001 | 0.000 | -0.012 | 0.048 |
| 146.5 | A | 0.0481 -0.1802 -0.2601 | 0.006 | 0.085 | 0.178 | 0.123 | -0.033 | -0.023 | 0.090 |
| 146.8 | A | -0.3808 -0.2448 -0.2223 | 0.379 | 0.157 | 0.129 | 0.142 | 0.222 | 0.244 | 0.222 |
| 149.3 | A | 0.0046 -0.0498 -0.2141 | 0.000 | 0.006 | 0.116 | 0.027 | -0.002 | -0.001 | 0.041 |
| 150.1 | A | -0.1563 0.2305 -0.0244 | 0.061 | 0.133 | 0.001 | -0.014 | 0.010 | -0.090 | 0.065 |
| 150.7 | A | 0.1012 -0.1811 0.0583 | 0.025 | 0.081 | 0.008 | -0.026 | 0.015 | -0.046 | 0.038 |
| 151.5 | A | 0.0195 -0.0520 0.1040 | 0.001 | 0.007 | 0.027 | -0.013 | 0.005 | -0.002 | 0.011 |
| 152.1 | A | -0.1494 -0.0873 0.2072 | 0.054 | 0.019 | 0.105 | -0.044 | -0.076 | 0.032 | 0.059 |
| 153.1 | A | -0.0191 -0.0230 -0.3461 | 0.001 | 0.001 | 0.288 | 0.019 | 0.016 | 0.001 | 0.097 |
| 154.5 | A | -0.1319 0.0689 0.0240 | 0.041 | 0.011 | 0.001 | 0.004 | -0.007 | -0.021 | 0.018 |
| 156.3 | A | 0.0200 -0.1125 -0.0817 | 0.001 | 0.029 | 0.015 | 0.021 | -0.004 | -0.005 | 0.015 |
| 158.7 | A | 0.1686 0.0633 -0.0278 | 0.064 | 0.009 | 0.002 | -0.004 | -0.011 | 0.024 | 0.025 |
| 159.1 | A | -0.1116 -0.1502 -0.0961 | 0.028 | 0.050 | 0.021 | 0.032 | 0.024 | 0.037 | 0.033 |
| 160.7 | A | -0.0348 0.2121 -0.0434 | 0.003 | 0.098 | 0.004 | -0.020 | 0.003 | -0.016 | 0.035 |
| 162.3 | A | 0.0332 -0.0369 -0.2735 | 0.002 | 0.003 | 0.160 | 0.022 | -0.019 | -0.003 | 0.055 |
| 162.8 | A | 0.0024 -0.0325 -0.1591 | 0.000 | 0.002 | 0.054 | 0.011 | -0.001 | 0.000 | 0.019 |
| 164.2 | A | -0.1521 0.4039 0.2266 | 0.048 | 0.341 | 0.107 | 0.192 | -0.072 | -0.128 | 0.166 |
| 166.9 | A | 0.0231 0.1243 -0.1238 | 0.001 | 0.031 | 0.031 | -0.031 | -0.006 | 0.006 | 0.021 |
| 168.5 | A | -0.2091 -0.1579 0.0826 | 0.087 | 0.050 | 0.014 | -0.026 | -0.034 | 0.066 | 0.050 |
| 170.6 | A | -0.2514 -0.0542 0.0700 | 0.123 | 0.006 | 0.010 | -0.007 | -0.034 | 0.026 | 0.046 |
| 171.1 | A | 0.1164 -0.2828 0.0915 | 0.026 | 0.154 | 0.016 | -0.050 | 0.021 | -0.063 | 0.065 |
| 174.3 | A | -0.2958 0.2732 0.3975 | 0.163 | 0.139 | 0.294 | 0.202 | -0.218 | -0.150 | 0.198 |
| 175.7 | A | 0.0045 0.0843 -0.0231 | 0.000 | 0.013 | 0.001 | -0.004 | 0.000 | 0.001 | 0.005 |
| 176.0 | A | 0.2619 -0.1713 -0.1850 | 0.125 | 0.053 | 0.062 | 0.058 | -0.088 | -0.082 | 0.080 |
| 178.4 | A | -0.0331 0.0138 0.1607 | 0.002 | 0.000 | 0.046 | 0.004 | -0.009 | -0.001 | 0.016 |
| 180.9 | A | -0.1974 0.3682 0.0356 | 0.067 | 0.234 | 0.002 | 0.023 | -0.012 | -0.125 | 0.101 |
| 182.0 | A | -0.0172 0.1963 0.0264 | 0.001 | 0.066 | 0.001 | 0.009 | -0.001 | -0.006 | 0.022 |
| 182.7 | A | -0.0737 0.1678 0.1946 | 0.009 | 0.048 | 0.064 | 0.055 | -0.024 | -0.021 | 0.040 |
| 183.9 | A | -0.0903 0.0658 -0.1940 | 0.014 | 0.007 | 0.063 | -0.021 | 0.029 | -0.010 | 0.028 |
| 185.9 | A | -0.0090 0.2143 -0.0931 | 0.000 | 0.075 | 0.014 | -0.033 | 0.001 | -0.003 | 0.030 |
| 187.7 | A | -0.0037 -0.0634 -0.1818 | 0.000 | 0.006 | 0.053 | 0.018 | 0.001 | 0.000 | 0.020 |
| 189.0 | A | -0.0355 -0.0153 0.0521 | 0.002 | 0.000 | 0.004 | -0.001 | -0.003 | 0.001 | 0.002 |
| 192.4 | A | -0.0115 -0.1095 0.2432 | 0.000 | 0.018 | 0.090 | -0.041 | -0.004 | 0.002 | 0.036 |
| 194.0 | A | -0.1712 0.0115 -0.0302 | 0.044 | 0.000 | 0.001 | -0.001 | 0.008 | -0.003 | 0.015 |
| 195.2 | A | -0.0019 0.1437 -0.2244 | 0.000 | 0.031 | 0.075 | -0.048 | 0.001 | 0.000 | 0.035 |
| 196.5 | A | -0.0317 0.3651 -0.2012 | 0.001 | 0.195 | 0.059 | -0.107 | 0.009 | -0.017 | 0.085 |
| 197.2 | A | 0.1940 -0.1240 0.2144 | 0.055 | 0.022 | 0.067 | -0.039 | 0.060 | -0.035 | 0.048 |
| 197.5 | A | 0.2321 0.0695 0.0066 | 0.078 | 0.007 | 0.000 | 0.001 | 0.002 | 0.023 | 0.028 |
| 200.7 | A | 0.3379 -0.2174 0.0086 | 0.160 | 0.066 | 0.000 | -0.003 | 0.004 | -0.103 | 0.075 |
| 201.5 | A | -0.0493 -0.0192 0.0561 | 0.003 | 0.001 | 0.004 | -0.001 | -0.004 | 0.001 | 0.003 |
| 205.8 | A | -0.3040 0.3586 0.1228 | 0.123 | 0.171 | 0.020 | 0.059 | -0.050 | -0.145 | 0.105 |
| 206.4 | A | -0.4122 0.2117 0.1257 | 0.225 | 0.059 | 0.021 | 0.035 | -0.069 | -0.116 | 0.102 |
| 208.6 | A | -0.2022 -0.2159 0.2383 | 0.053 | 0.060 | 0.074 | -0.067 | -0.062 | 0.057 | 0.062 |
| 210.2 | A | -0.2389 0.2529 -0.4723 | 0.073 | 0.082 | 0.285 | -0.153 | 0.144 | -0.077 | 0.146 |
| 211.6 | A | 0.0038 0.1051 -0.1059 | 0.000 | 0.014 | 0.014 | -0.014 | -0.001 | 0.001 | 0.009 |
| 213.1 | A | -0.0006 0.1674 0.2542 | 0.000 | 0.035 | 0.080 | 0.053 | 0.000 | 0.000 | 0.038 |
| 215.0 | A | -0.0527 -0.1153 0.3631 | 0.003 | 0.016 | 0.161 | -0.051 | -0.023 | 0.007 | 0.060 |
| 218.7 | A | -0.1130 0.1659 -0.3017 | 0.015 | 0.032 | 0.107 | -0.059 | 0.040 | -0.022 | 0.052 |
| 219.2 | A | -0.0767 0.0537 -0.0494 | 0.007 | 0.003 | 0.003 | -0.003 | 0.004 | -0.005 | 0.004 |
| 220.7 | A | 0.3542 -0.1916 -0.5269 | 0.145 | 0.043 | 0.322 | 0.117 | -0.216 | -0.079 | 0.170 |
| 222.4 | A | 0.2271 -0.0920 -0.1423 | 0.059 | 0.010 | 0.023 | 0.015 | -0.037 | -0.024 | 0.031 |
| 225.7 | A | -0.1378 0.1650 0.2008 | 0.021 | 0.030 | 0.045 | 0.037 | -0.031 | -0.025 | 0.032 |
| 227.2 | A | -0.0720 -0.1653 -0.0654 | 0.006 | 0.030 | 0.005 | 0.012 | 0.005 | 0.013 | 0.013 |
| 229.6 | A | 0.1553 -0.1829 0.2315 | 0.026 | 0.036 | 0.057 | -0.045 | 0.038 | -0.030 | 0.040 |
| 232.0 | A | 0.2051 0.2365 -0.2133 | 0.044 | 0.059 | 0.048 | -0.053 | -0.046 | 0.051 | 0.050 |
| 235.8 | A | -0.2023 0.0204 0.0239 | 0.042 | 0.000 | 0.001 | 0.000 | -0.005 | -0.004 | 0.014 |
| 238.0 | A | -0.1340 -0.0100 0.1157 | 0.018 | 0.000 | 0.013 | -0.001 | -0.015 | 0.001 | 0.010 |
| 238.7 | A | -0.0301 0.2161 0.2778 | 0.001 | 0.046 | 0.076 | 0.059 | -0.008 | -0.006 | 0.041 |
| 244.0 | A | 0.0159 -0.0460 0.1918 | 0.000 | 0.002 | 0.035 | -0.008 | 0.003 | -0.001 | 0.012 |
| 244.4 | A | 0.0018 -0.1649 -0.3538 | 0.000 | 0.026 | 0.118 | 0.055 | -0.001 | 0.000 | 0.048 |
| 247.9 | A | 0.0996 -0.1475 0.1894 | 0.009 | 0.020 | 0.033 | -0.026 | 0.017 | -0.013 | 0.021 |
| 251.3 | A | 0.2396 0.1098 0.0159 | 0.051 | 0.011 | 0.000 | 0.002 | 0.003 | 0.024 | 0.021 |
| 254.4 | A | -0.2133 0.0107 0.2590 | 0.040 | 0.000 | 0.058 | 0.002 | -0.048 | -0.002 | 0.033 |
| 256.6 | A | 0.1723 0.1727 -0.2600 | 0.025 | 0.026 | 0.058 | -0.038 | -0.038 | 0.026 | 0.036 |
| 260.3 | A | 0.1394 -0.2114 -0.2214 | 0.016 | 0.037 | 0.041 | 0.039 | -0.026 | -0.025 | 0.031 |
| 263.2 | A | -0.1981 -0.2303 -0.0266 | 0.032 | 0.043 | 0.001 | 0.005 | 0.004 | 0.037 | 0.025 |
| 268.5 | A | 0.0645 -0.1350 -0.1291 | 0.003 | 0.014 | 0.013 | 0.014 | -0.007 | -0.007 | 0.010 |
| 270.2 | A | -0.2251 -0.0085 -0.1856 | 0.039 | 0.000 | 0.027 | 0.001 | 0.032 | 0.001 | 0.022 |
| 277.1 | A | 0.1325 -0.3046 -0.3611 | 0.013 | 0.068 | 0.096 | 0.081 | -0.035 | -0.030 | 0.059 |
| 278.2 | A | 0.2478 -0.2303 0.2427 | 0.045 | 0.039 | 0.043 | -0.041 | 0.044 | -0.042 | 0.042 |
| 281.1 | A | 0.1182 -0.3009 -0.0959 | 0.010 | 0.065 | 0.007 | 0.021 | -0.008 | -0.025 | 0.027 |
| 285.7 | A | 0.0861 -0.0958 -0.0852 | 0.005 | 0.006 | 0.005 | 0.006 | -0.005 | -0.006 | 0.005 |
| 288.0 | A | 0.0302 0.2365 -0.1943 | 0.001 | 0.038 | 0.026 | -0.031 | -0.004 | 0.005 | 0.021 |
| 290.9 | A | 0.0996 0.1880 -0.0732 | 0.007 | 0.024 | 0.004 | -0.009 | -0.005 | 0.012 | 0.011 |
| 296.1 | A | -0.0823 -0.1075 -0.1609 | 0.004 | 0.007 | 0.017 | 0.011 | 0.009 | 0.006 | 0.009 |
| 297.9 | A | 0.0612 0.1260 -0.1324 | 0.002 | 0.010 | 0.011 | -0.011 | -0.005 | 0.005 | 0.008 |
| 303.3 | A | -0.1048 0.1088 0.0939 | 0.007 | 0.007 | 0.005 | 0.006 | -0.006 | -0.007 | 0.006 |
| 304.9 | A | 0.0877 0.1315 -0.0540 | 0.005 | 0.010 | 0.002 | -0.004 | -0.003 | 0.007 | 0.006 |
| 310.3 | A | 0.0565 -0.0719 0.1140 | 0.002 | 0.003 | 0.008 | -0.005 | 0.004 | -0.002 | 0.004 |
| 313.9 | A | 0.0859 -0.0995 -0.1435 | 0.004 | 0.006 | 0.012 | 0.008 | -0.007 | -0.005 | 0.007 |
| 317.7 | A | 0.0392 -0.1088 0.0227 | 0.001 | 0.007 | 0.000 | -0.001 | 0.000 | -0.002 | 0.003 |
| 320.4 | A | -0.2289 -0.1596 -0.0838 | 0.029 | 0.014 | 0.004 | 0.007 | 0.011 | 0.020 | 0.016 |
| 324.5 | A | -0.0516 0.1834 -0.0313 | 0.001 | 0.018 | 0.001 | -0.003 | 0.001 | -0.005 | 0.007 |
| 327.8 | A | 0.0952 0.0495 0.1676 | 0.005 | 0.001 | 0.015 | 0.004 | 0.008 | 0.002 | 0.007 |
| 329.7 | A | -0.2795 -0.2394 0.0757 | 0.041 | 0.030 | 0.003 | -0.009 | -0.011 | 0.035 | 0.024 |
| 333.2 | A | 0.0304 0.0830 0.2080 | 0.000 | 0.004 | 0.022 | 0.009 | 0.003 | 0.001 | 0.009 |
| 336.5 | A | 0.2232 -0.0622 -0.0239 | 0.025 | 0.002 | 0.000 | 0.001 | -0.003 | -0.007 | 0.009 |
| 339.2 | A | -0.1967 0.0218 -0.0918 | 0.019 | 0.000 | 0.004 | -0.001 | 0.009 | -0.002 | 0.008 |
| 345.9 | A | -0.0786 -0.0147 0.2963 | 0.003 | 0.000 | 0.041 | -0.002 | -0.011 | 0.001 | 0.015 |
| 351.3 | A | -0.2914 -0.3808 0.0473 | 0.039 | 0.066 | 0.001 | -0.008 | -0.006 | 0.051 | 0.035 |
| 353.3 | A | -0.1046 -0.2622 0.0656 | 0.005 | 0.031 | 0.002 | -0.008 | -0.003 | 0.012 | 0.013 |
| 356.8 | A | 0.1918 0.2347 -0.1524 | 0.016 | 0.024 | 0.010 | -0.016 | -0.013 | 0.020 | 0.017 |
| 357.2 | A | -0.3040 0.0492 0.0367 | 0.041 | 0.001 | 0.001 | 0.001 | -0.005 | -0.007 | 0.014 |
| 363.6 | A | 0.0572 -0.2892 0.0652 | 0.001 | 0.036 | 0.002 | -0.008 | 0.002 | -0.007 | 0.013 |
| 366.7 | A | 0.1242 0.1575 0.0364 | 0.006 | 0.010 | 0.001 | 0.002 | 0.002 | 0.008 | 0.006 |
| 369.2 | A | -0.1529 -0.3335 -0.2003 | 0.010 | 0.046 | 0.017 | 0.028 | 0.013 | 0.021 | 0.024 |
| 371.7 | A | -0.4001 -0.0658 0.2637 | 0.065 | 0.002 | 0.028 | -0.007 | -0.043 | 0.011 | 0.032 |
| 378.7 | A | -0.0394 -0.5187 0.0293 | 0.001 | 0.106 | 0.000 | -0.006 | 0.000 | 0.008 | 0.036 |
| 387.4 | A | 0.2229 -0.1879 -0.4299 | 0.019 | 0.013 | 0.069 | 0.030 | -0.036 | -0.016 | 0.034 |
| 388.2 | A | 0.0932 0.2119 -0.2467 | 0.003 | 0.017 | 0.023 | -0.020 | -0.009 | 0.007 | 0.014 |
| 394.3 | A | 0.3200 0.4802 0.5044 | 0.037 | 0.084 | 0.092 | 0.088 | 0.059 | 0.056 | 0.071 |
| 396.9 | A | 0.5405 0.1939 -0.0633 | 0.105 | 0.013 | 0.001 | -0.004 | -0.012 | 0.038 | 0.040 |
| 403.3 | A | 0.0317 -0.0344 0.5599 | 0.000 | 0.000 | 0.109 | -0.007 | 0.006 | 0.000 | 0.037 |
| 405.3 | A | 0.3389 -0.1730 0.1229 | 0.039 | 0.010 | 0.005 | -0.007 | 0.014 | -0.020 | 0.018 |
| 416.1 | A | 0.4692 -0.3580 0.0068 | 0.072 | 0.042 | 0.000 | -0.001 | 0.001 | -0.055 | 0.038 |
| 421.9 | A | 0.2286 -0.1454 0.2896 | 0.017 | 0.007 | 0.027 | -0.013 | 0.021 | -0.011 | 0.017 |
| 430.7 | A | 0.4607 0.3019 -0.2152 | 0.065 | 0.028 | 0.014 | -0.020 | -0.030 | 0.042 | 0.035 |
| 432.7 | A | 0.1562 -0.1820 0.2429 | 0.007 | 0.010 | 0.018 | -0.013 | 0.011 | -0.009 | 0.012 |
| 439.7 | A | 0.1382 -0.1518 0.1714 | 0.006 | 0.007 | 0.009 | -0.008 | 0.007 | -0.006 | 0.007 |
| 450.8 | A | -0.3924 0.3409 -0.1608 | 0.043 | 0.032 | 0.007 | -0.015 | 0.018 | -0.037 | 0.027 |
| 457.6 | A | 0.1439 0.1006 0.0079 | 0.006 | 0.003 | 0.000 | 0.000 | 0.000 | 0.004 | 0.003 |
| 463.8 | A | -0.2557 -0.6935 0.0233 | 0.017 | 0.126 | 0.000 | -0.004 | -0.002 | 0.047 | 0.048 |
| 470.3 | A | 0.0306 0.0194 0.1350 | 0.000 | 0.000 | 0.005 | 0.001 | 0.001 | 0.000 | 0.002 |
| 473.0 | A | -0.0031 0.2840 0.1335 | 0.000 | 0.020 | 0.004 | 0.010 | 0.000 | 0.000 | 0.008 |
| 485.0 | A | -0.1290 -0.1098 -0.1559 | 0.004 | 0.003 | 0.006 | 0.004 | 0.005 | 0.003 | 0.004 |
| 488.0 | A | 0.0689 -0.1116 0.1462 | 0.001 | 0.003 | 0.005 | -0.004 | 0.002 | -0.002 | 0.003 |
| 491.9 | A | 0.0646 0.0690 0.0313 | 0.001 | 0.001 | 0.000 | 0.001 | 0.000 | 0.001 | 0.001 |
| 509.8 | A | -0.0314 -0.0903 0.0990 | 0.000 | 0.002 | 0.002 | -0.002 | -0.001 | 0.001 | 0.001 |
| 511.9 | A | -0.4220 -0.4603 0.0382 | 0.038 | 0.046 | 0.000 | -0.004 | -0.003 | 0.042 | 0.028 |
| 557.1 | A | 0.0863 -0.0350 0.0288 | 0.001 | 0.000 | 0.000 | 0.000 | 0.000 | -0.001 | 0.001 |
| 585.7 | A | 0.2832 -0.2980 0.4599 | 0.013 | 0.015 | 0.035 | -0.023 | 0.021 | -0.014 | 0.021 |

With ε∞, the static permittivity is:

```
 8.699  -0.177  -1.316
-0.177   8.936   0.902
-1.316   0.902  10.891
```

Its principal values are 8.01, 8.73 and 11.79, with a mean of 9.51, of which the lattice gives 74%. It is the value at fixed cell shape, harmonic and at 0 K.

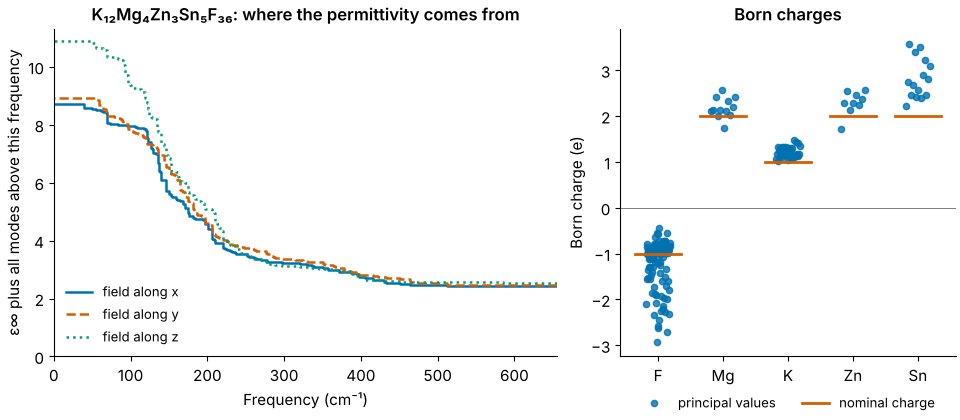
Left: the diagonal entries of the permittivity of polymorph S57 of K12Mg4Zn3Sn5F36, as ε∞ plus what each real polar mode adds, summed from the highest mode down, so that they reach the static values at zero frequency. Right: the three principal values of the Born charge of each site, by element.

### Longitudinal modes

A long longitudinal wave of polarisation carries its own field, which stiffens it. For a wave along the unit vector q, the dynamical matrix gains 4π(e²/4πε₀) (q·p)(q·p)′/(V q·ε∞·q) between any two polar modes. The table has the polar modes' frequencies in cm⁻¹, in order, without that field and for waves along each axis. A row needn't be one mode throughout, since the field mixes them.

| No field | q along x | q along y | q along z |
| --- | --- | --- | --- |
| 39.4 | 39.7 | 39.4 | 39.4 |
| 49.3 | 49.4 | 49.3 | 49.4 |
| 54.5 | 54.6 | 54.7 | 54.9 |
| 58.6 | 58.6 | 59.1 | 58.6 |
| 62.1 | 62.2 | 62.3 | 62.1 |
| 64.1 | 64.1 | 64.2 | 64.3 |
| 68.1 | 68.1 | 68.4 | 68.1 |
| 69.3 | 69.5 | 69.4 | 69.5 |
| 69.7 | 70.9 | 70.2 | 70.2 |
| 73.0 | 73.1 | 73.0 | 73.0 |
| 76.8 | 76.8 | 76.9 | 76.8 |
| 79.1 | 79.1 | 79.1 | 79.1 |
| 81.7 | 81.7 | 81.8 | 81.7 |
| 84.1 | 84.1 | 84.3 | 84.2 |
| 86.9 | 86.9 | 86.9 | 86.9 |
| 89.1 | 89.2 | 89.3 | 89.2 |
| 89.8 | 89.8 | 90.3 | 90.2 |
| 90.5 | 90.5 | 90.5 | 90.5 |
| 93.0 | 93.0 | 93.0 | 93.9 |
| 95.7 | 95.8 | 95.8 | 95.8 |
| 96.5 | 96.5 | 97.4 | 97.8 |
| 99.0 | 99.0 | 99.0 | 99.1 |
| 100.6 | 100.7 | 100.6 | 101.2 |
| 101.5 | 101.5 | 101.7 | 101.5 |
| 102.9 | 102.9 | 103.1 | 102.9 |
| 105.4 | 105.4 | 105.6 | 105.4 |
| 107.1 | 107.2 | 107.2 | 107.1 |
| 108.3 | 108.4 | 108.3 | 108.3 |
| 109.2 | 109.2 | 109.2 | 109.2 |
| 111.6 | 111.7 | 111.7 | 111.7 |
| 112.9 | 112.9 | 113.0 | 113.0 |
| 113.6 | 113.6 | 113.7 | 113.9 |
| 114.0 | 114.1 | 114.2 | 114.1 |
| 116.8 | 116.8 | 117.1 | 116.8 |
| 118.1 | 118.1 | 118.1 | 118.1 |
| 118.6 | 118.7 | 118.7 | 119.2 |
| 120.1 | 120.2 | 120.2 | 120.2 |
| 121.3 | 121.7 | 121.7 | 121.5 |
| 122.1 | 122.3 | 122.7 | 122.1 |
| 123.1 | 123.6 | 123.2 | 123.5 |
| 124.0 | 124.1 | 124.1 | 125.5 |
| 126.1 | 126.8 | 126.1 | 126.4 |
| 127.3 | 127.5 | 127.5 | 127.6 |
| 129.2 | 129.7 | 129.2 | 129.2 |
| 129.7 | 130.0 | 129.8 | 129.7 |
| 130.7 | 130.7 | 130.7 | 130.9 |
| 132.2 | 132.2 | 132.2 | 132.2 |
| 133.0 | 133.1 | 133.1 | 133.0 |
| 134.6 | 134.6 | 134.9 | 135.0 |
| 135.3 | 135.7 | 135.3 | 135.9 |
| 136.1 | 136.4 | 136.7 | 136.6 |
| 137.2 | 138.3 | 137.5 | 137.3 |
| 138.7 | 138.8 | 138.9 | 138.7 |
| 139.5 | 140.1 | 139.5 | 140.2 |
| 140.3 | 142.6 | 140.4 | 141.5 |
| 143.1 | 143.1 | 143.1 | 143.7 |
| 143.9 | 143.9 | 144.5 | 143.9 |
| 146.5 | 146.5 | 146.6 | 146.7 |
| 146.8 | 149.3 | 147.9 | 148.0 |
| 149.3 | 149.3 | 149.3 | 150.0 |
| 150.1 | 150.5 | 150.4 | 150.2 |
| 150.7 | 151.4 | 151.4 | 150.7 |
| 151.5 | 151.6 | 151.8 | 151.6 |
| 152.1 | 153.1 | 152.8 | 152.4 |
| 153.1 | 153.6 | 153.1 | 154.5 |
| 154.5 | 155.8 | 154.6 | 156.0 |
| 156.3 | 156.3 | 156.5 | 157.2 |
| 158.7 | 158.9 | 158.7 | 158.7 |
| 159.1 | 160.3 | 159.3 | 159.3 |
| 160.7 | 160.8 | 161.2 | 160.7 |
| 162.3 | 162.3 | 162.3 | 162.6 |
| 162.8 | 162.8 | 162.8 | 163.5 |
| 164.2 | 164.8 | 166.2 | 166.1 |
| 166.9 | 166.9 | 167.4 | 167.6 |
| 168.5 | 169.0 | 169.0 | 168.8 |
| 170.6 | 171.0 | 170.6 | 170.6 |
| 171.1 | 172.0 | 172.3 | 171.3 |
| 174.3 | 175.2 | 175.2 | 175.6 |
| 175.7 | 175.7 | 175.7 | 175.7 |
| 176.0 | 178.3 | 177.2 | 177.6 |
| 178.4 | 179.2 | 178.4 | 179.9 |
| 180.9 | 182.0 | 181.7 | 181.0 |
| 182.0 | 182.4 | 182.5 | 182.0 |
| 182.7 | 183.3 | 183.8 | 183.2 |
| 183.9 | 184.9 | 184.9 | 185.1 |
| 185.9 | 185.9 | 187.6 | 186.3 |
| 187.7 | 187.7 | 188.9 | 188.6 |
| 189.0 | 189.0 | 189.1 | 189.1 |
| 192.4 | 192.4 | 192.6 | 193.2 |
| 194.0 | 194.4 | 194.0 | 194.0 |
| 195.2 | 195.2 | 195.3 | 195.7 |
| 196.5 | 196.5 | 197.1 | 196.8 |
| 197.2 | 197.3 | 197.5 | 197.5 |
| 197.5 | 198.4 | 199.2 | 199.3 |
| 200.7 | 201.5 | 201.5 | 200.7 |
| 201.5 | 202.3 | 202.1 | 201.6 |
| 205.8 | 206.0 | 206.2 | 205.9 |
| 206.4 | 208.2 | 207.9 | 206.5 |
| 208.6 | 209.7 | 209.5 | 208.9 |
| 210.2 | 211.6 | 211.4 | 211.4 |
| 211.6 | 213.1 | 212.6 | 212.1 |
| 213.1 | 214.8 | 214.7 | 213.8 |
| 215.0 | 215.9 | 217.2 | 216.8 |
| 218.7 | 218.8 | 219.1 | 219.2 |
| 219.2 | 219.3 | 219.8 | 219.3 |
| 220.7 | 221.9 | 222.1 | 222.3 |
| 222.4 | 225.3 | 223.9 | 225.2 |
| 225.7 | 227.1 | 226.5 | 227.2 |
| 227.2 | 228.6 | 228.4 | 228.6 |
| 229.6 | 230.9 | 230.8 | 231.4 |
| 232.0 | 234.5 | 235.7 | 235.7 |
| 235.8 | 237.5 | 236.3 | 236.1 |
| 238.0 | 238.7 | 238.0 | 238.1 |
| 238.7 | 243.7 | 242.0 | 241.4 |
| 244.0 | 244.2 | 244.0 | 244.1 |
| 244.4 | 244.4 | 246.2 | 247.4 |
| 247.9 | 248.3 | 249.6 | 251.3 |
| 251.3 | 252.8 | 252.2 | 252.1 |
| 254.4 | 255.7 | 254.4 | 255.7 |
| 256.6 | 258.9 | 257.5 | 259.4 |
| 260.3 | 261.5 | 261.4 | 263.2 |
| 263.2 | 266.3 | 265.8 | 266.9 |
| 268.5 | 268.6 | 269.3 | 269.2 |
| 270.2 | 273.3 | 270.2 | 272.7 |
| 277.1 | 277.3 | 277.7 | 277.8 |
| 278.2 | 280.6 | 279.6 | 281.0 |
| 281.1 | 284.7 | 284.7 | 285.3 |
| 285.7 | 287.4 | 286.2 | 286.9 |
| 288.0 | 288.3 | 289.9 | 290.8 |
| 290.9 | 292.1 | 294.6 | 294.6 |
| 296.1 | 296.6 | 296.9 | 297.4 |
| 297.9 | 298.2 | 300.0 | 302.6 |
| 303.3 | 303.8 | 303.8 | 304.7 |
| 304.9 | 305.4 | 306.5 | 308.1 |
| 310.3 | 310.4 | 310.6 | 311.9 |
| 313.9 | 314.1 | 314.3 | 317.1 |
| 317.7 | 317.7 | 318.0 | 317.9 |
| 320.4 | 321.8 | 321.2 | 321.3 |
| 324.5 | 324.5 | 325.4 | 324.5 |
| 327.8 | 327.9 | 327.8 | 328.9 |
| 329.7 | 331.6 | 331.5 | 330.1 |
| 333.2 | 333.3 | 333.6 | 335.7 |
| 336.5 | 337.5 | 336.6 | 336.6 |
| 339.2 | 340.8 | 339.2 | 339.7 |
| 345.9 | 346.0 | 345.9 | 349.7 |
| 351.3 | 352.5 | 352.4 | 351.5 |
| 353.3 | 353.7 | 355.0 | 353.6 |
| 356.8 | 356.9 | 357.2 | 357.2 |
| 357.2 | 360.6 | 358.6 | 358.0 |
| 363.6 | 363.7 | 364.9 | 363.8 |
| 366.7 | 367.0 | 367.1 | 366.7 |
| 369.2 | 369.4 | 371.3 | 369.8 |
| 371.7 | 376.3 | 372.1 | 373.8 |
| 378.7 | 378.7 | 384.0 | 378.7 |
| 387.4 | 387.9 | 387.7 | 388.0 |
| 388.2 | 388.5 | 389.7 | 390.3 |
| 394.3 | 394.9 | 396.6 | 396.9 |
| 396.9 | 402.2 | 403.1 | 398.8 |
| 403.3 | 403.3 | 403.7 | 405.3 |
| 405.3 | 409.5 | 408.5 | 416.1 |
| 416.1 | 420.4 | 420.3 | 418.2 |
| 421.9 | 425.1 | 423.8 | 427.7 |
| 430.7 | 432.5 | 432.1 | 431.8 |
| 432.7 | 438.9 | 436.1 | 438.5 |
| 439.7 | 444.1 | 440.8 | 448.5 |
| 450.8 | 456.7 | 453.2 | 457.6 |
| 457.6 | 461.0 | 457.7 | 460.8 |
| 463.8 | 470.3 | 470.3 | 463.9 |
| 470.3 | 473.0 | 471.6 | 471.4 |
| 473.0 | 477.6 | 484.1 | 476.1 |
| 485.0 | 486.6 | 487.2 | 486.3 |
| 488.0 | 488.9 | 491.3 | 491.3 |
| 491.9 | 492.4 | 495.3 | 492.5 |
| 509.8 | 509.8 | 509.8 | 510.4 |
| 511.9 | 524.2 | 531.5 | 512.1 |
| 557.1 | 557.5 | 557.2 | 557.1 |
| 585.7 | 589.0 | 589.8 | 593.1 |

The Lyddane–Sachs–Teller relation checks the bookkeeping: the product of the squared frequencies with the field, over that without it, has to equal ε(0)/ε∞ along q. Along x the product is 3.593, and 8.699/2.421 = 3.593. Along y the product is 3.627, and 8.936/2.464 = 3.627. Along z the product is 4.318, and 10.891/2.523 = 4.318.

Over all directions the highest polar vibration reaches 599 cm⁻¹, against 586 without the field.

### Error bars

The mean of ε∞ is 2.47 ± 0.01. Worked out again, it changes by 0.007 with ε∞ raised by the program's estimate of its error.

The mean static permittivity is 9.51 ± 0.41. Worked out again, it changes by 0.028 with every frequency raised by 0.16%, as the tests moved the first frozen mode, with its noise added in quadrature; by 0.401 with the Born charges raised by the program's estimate of their error; by 0.007 with ε∞ raised by the program's estimate of its error. In quadrature those give 0.402.

The error bars are numerical, and rounded up. They leave out the functional's own error, which is usually the larger, and all effects of temperature.

```
Our DFT code, r²SCAN, ε∞ and the Born charges: 60 atoms (P1 at rest), 3×2×2 k-points, 500 eV, 176 s on one NVIDIA GB200 GPU
```

### Limits

The static value is harmonic, at 0 K and fixed cell shape, and leaves out any conduction by ions or electrons.

## Raman spectrum: polymorph S57 of K12Mg4Zn3Sn5F36

### The Raman tensors

A vibration scatters light if it changes the polarisability. The modes are from r²SCAN+rVV10. Third-order perturbation theory in r²SCAN, in our DFT code, gives how a shift of each atom changes the cell's polarisability. It bounds its own error by the change between its k-meshes and by a sum rule.

It returned these slopes of the polarisability in Å², for a shift of each atom along each axis, and 0.609 Å² as the bound on any one's error. They were then made to sum to zero over the atoms, and averaged over the symmetry.

| Atom | Shift | xx | yy | zz | yz | xz | xy |
| --- | --- | --- | --- | --- | --- | --- | --- |
| F1 | x | -0.4223 | -0.3987 | -0.8178 | 0.0459 | 0.1451 | 0.1605 |
| F1 | y | 0.4816 | 1.1358 | 1.0972 | -0.4071 | -0.3615 | -0.1959 |
| F1 | z | -0.4716 | -0.6306 | -1.3927 | 0.2611 | 0.2860 | 0.1022 |
| F2 | x | 0.4754 | 0.3999 | -0.0078 | 0.1570 | -0.1484 | 0.0918 |
| F2 | y | -0.0550 | -0.3792 | 0.1700 | 0.1154 | 0.1873 | -0.0211 |
| F2 | z | 0.1428 | 0.4959 | 0.2836 | 0.0815 | -0.1709 | 0.2412 |
| F3 | x | -0.4680 | -0.4098 | -0.1124 | -0.1622 | 0.1397 | 0.1056 |
| F3 | y | 0.2199 | 0.7045 | 0.2170 | -0.0877 | -0.1868 | -0.1805 |
| F3 | z | -0.1934 | -0.5014 | -0.5562 | 0.0023 | 0.1490 | -0.0660 |
| F4 | x | -0.0050 | 0.0866 | 0.0006 | -0.0791 | -0.0346 | 0.0685 |
| F4 | y | -0.0818 | -0.0619 | -0.0115 | -0.0103 | -0.0123 | -0.0405 |
| F4 | z | 0.0046 | -0.0143 | -0.0183 | -0.0351 | -0.0444 | 0.0908 |
| F5 | x | -0.0167 | -0.0719 | -0.0573 | -0.0046 | 0.0652 | -0.0543 |
| F5 | y | 0.0600 | 0.0651 | 0.0921 | -0.0066 | -0.0613 | -0.0419 |
| F5 | z | -0.0057 | 0.0088 | 0.0527 | 0.0164 | -0.0448 | 0.0543 |
| F6 | x | 0.0437 | -0.0209 | -0.0183 | 0.0054 | 0.0240 | -0.0292 |
| F6 | y | 0.0813 | 0.0613 | 0.1587 | 0.0200 | 0.0018 | -0.0523 |
| F6 | z | -0.0162 | -0.0217 | 0.1352 | 0.0045 | -0.0101 | 0.0234 |
| F7 | x | -0.4829 | -0.4737 | -0.2037 | 0.1281 | 0.0665 | -0.2006 |
| F7 | y | 0.0756 | 0.6684 | 0.1958 | 0.1355 | 0.1652 | 0.0196 |
| F7 | z | 0.1676 | 0.4837 | 0.6993 | -0.0219 | 0.0717 | 0.2299 |
| F8 | x | 0.5404 | 0.4827 | 0.2420 | -0.2153 | 0.0128 | 0.0489 |
| F8 | y | -0.1467 | -0.5541 | -0.0633 | -0.0301 | -0.1682 | 0.0659 |
| F8 | z | -0.2381 | -0.6328 | -0.5837 | 0.1293 | -0.0778 | -0.2213 |
| F9 | x | 0.6107 | 0.3971 | 0.7145 | 0.0805 | 0.1340 | -0.1991 |
| F9 | y | -0.1230 | 0.3683 | 0.2371 | -0.0220 | 0.2666 | 0.3592 |
| F9 | z | 0.0706 | 0.3802 | 2.1491 | 0.2714 | -0.3783 | -0.1297 |
| F10 | x | -0.5567 | -0.7236 | -0.2295 | 0.1515 | 0.0489 | -0.3751 |
| F10 | y | -0.4295 | -0.8860 | -0.2212 | 0.1015 | 0.1732 | -0.4159 |
| F10 | z | -0.1425 | -0.0418 | -0.1541 | -0.1175 | -0.0481 | -0.0088 |
| F11 | x | -1.1234 | -0.9276 | -0.6336 | -0.1299 | 0.3057 | -0.0229 |
| F11 | y | -0.5768 | -1.7904 | -0.9693 | -0.0848 | 0.2967 | -0.0860 |
| F11 | z | 0.0074 | -0.1904 | -0.2467 | -0.3551 | -0.1986 | -0.0417 |
| F12 | x | -0.2894 | -0.2704 | -0.2017 | -0.1084 | 0.0414 | -0.3476 |
| F12 | y | -0.5765 | 0.0089 | -0.3022 | -0.3590 | -0.0164 | -0.1476 |
| F12 | z | 0.1545 | -0.1528 | 0.4036 | 0.1394 | -0.1807 | -0.0883 |
| F13 | x | -2.1238 | -1.1781 | -1.7357 | 0.0785 | 0.8158 | -0.3500 |
| F13 | y | -0.4700 | -0.4984 | -0.7414 | -0.1033 | 0.3625 | -0.3145 |
| F13 | z | 0.3179 | 0.2466 | 0.8316 | -0.0973 | -0.3666 | 0.0827 |
| F14 | x | 1.3289 | 0.4641 | 1.1761 | 0.5308 | 0.7566 | 0.5253 |
| F14 | y | 0.7822 | 0.8646 | 1.1403 | 0.2795 | 0.4045 | 0.4580 |
| F14 | z | 0.8104 | 0.2448 | 1.9562 | -0.0653 | -0.2815 | 0.5277 |
| F15 | x | -1.7562 | -0.7142 | -0.3803 | -0.6715 | -0.6921 | -0.0690 |
| F15 | y | -0.3596 | -0.2225 | -0.4352 | 0.0350 | -0.6628 | -0.7194 |
| F15 | z | -0.5572 | -0.0571 | -1.7803 | 0.3146 | -0.1472 | -0.5341 |
| F16 | x | -0.7043 | -0.8239 | -0.7838 | 0.1205 | 0.0979 | 0.3369 |
| F16 | y | 0.4328 | 1.4090 | 0.7575 | -0.3093 | -0.1774 | -0.4863 |
| F16 | z | -0.5397 | -1.1413 | -0.8949 | 0.2262 | -0.0872 | 0.4324 |
| F17 | x | -0.2587 | -0.3043 | 0.8734 | -0.0100 | -0.1359 | 0.1080 |
| F17 | y | 0.5242 | 1.5861 | 0.4206 | -0.2448 | -0.4229 | -0.4733 |
| F17 | z | 0.5477 | -0.4090 | -0.9246 | 0.5482 | -0.0614 | -0.2290 |
| F18 | x | -0.8852 | -0.4515 | -0.8324 | -0.3834 | 0.4367 | 0.5933 |
| F18 | y | 0.7544 | 1.1254 | 1.2792 | 0.3408 | -0.4349 | -0.7235 |
| F18 | z | 0.3970 | -0.2923 | -1.1159 | 0.5015 | 0.0543 | -0.0580 |
| F19 | x | -1.5806 | -0.3273 | -1.8449 | -0.3300 | -0.4116 | 0.0208 |
| F19 | y | -0.0896 | 0.0711 | 0.3346 | -0.5634 | -0.2561 | 0.0025 |
| F19 | z | -0.6923 | -0.4476 | 0.0845 | -0.2424 | -0.1888 | -0.3026 |
| F20 | x | 0.6868 | 0.6458 | 1.0853 | 0.2104 | -0.3282 | 0.0678 |
| F20 | y | -0.3183 | 0.1817 | 0.1131 | -0.9151 | -0.1980 | 0.2658 |
| F20 | z | -0.4903 | -0.4821 | -0.9510 | 0.1900 | 0.2592 | -0.6382 |
| F21 | x | 0.0496 | 0.0209 | 0.0285 | 0.0306 | -0.0306 | -0.0290 |
| F21 | y | 0.0438 | 0.0300 | 0.0087 | 0.0901 | -0.0732 | -0.0848 |
| F21 | z | -0.0465 | 0.0127 | 0.0858 | 0.0315 | -0.0178 | 0.0240 |
| F22 | x | 1.0339 | 0.5252 | 0.5867 | -0.0140 | -0.0314 | 0.0684 |
| F22 | y | 0.5838 | 1.2034 | 0.6957 | 0.0832 | -0.1579 | -0.0100 |
| F22 | z | 0.1343 | 0.0779 | 0.1572 | 0.2314 | 0.1865 | -0.0879 |
| F23 | x | 0.9544 | 0.8929 | 0.4133 | 0.0648 | -0.0797 | 0.4106 |
| F23 | y | 1.3365 | 1.4783 | 0.6137 | 0.2330 | -0.1326 | 0.6654 |
| F23 | z | -0.0657 | -0.1986 | -0.4864 | 0.2551 | 0.2017 | -0.1445 |
| F24 | x | 1.8650 | 0.4907 | 0.0327 | 0.6868 | 0.7780 | 0.1195 |
| F24 | y | 0.3129 | 0.0002 | 0.1204 | -0.0665 | 0.8444 | 0.7771 |
| F24 | z | 0.5570 | -0.1160 | 1.4268 | -0.0219 | 0.1280 | 0.5401 |
| F25 | x | 0.2722 | 0.1217 | -0.0848 | 0.1838 | -0.1017 | 0.0653 |
| F25 | y | -0.0145 | -0.3192 | 0.0348 | 0.0735 | 0.1361 | -0.0600 |
| F25 | z | 0.0901 | 0.2629 | 0.2559 | 0.0273 | -0.2088 | 0.2096 |
| F26 | x | 0.1113 | 0.4602 | 1.0857 | -0.6245 | 0.2622 | -0.2378 |
| F26 | y | -0.2907 | -0.9815 | -1.2597 | 0.5666 | -0.2408 | 0.2220 |
| F26 | z | 0.3607 | 0.4650 | 1.3986 | -0.4279 | -0.0671 | -0.2638 |
| F27 | x | 0.2884 | 0.2169 | 0.5189 | -0.2233 | 0.1867 | -0.3927 |
| F27 | y | -0.1740 | -0.8448 | -0.4574 | 0.2897 | -0.0120 | 0.3511 |
| F27 | z | 0.2020 | 0.3422 | 0.6426 | -0.5006 | 0.4639 | -0.4656 |
| F28 | x | -1.9282 | -0.6703 | -0.6776 | -0.3979 | -0.7442 | -0.6252 |
| F28 | y | -0.9526 | -1.2066 | -0.6163 | -0.2718 | -0.3855 | -0.5736 |
| F28 | z | -0.8072 | -0.1574 | -1.9016 | 0.1567 | -0.0222 | -0.6851 |
| F29 | x | -0.0024 | 0.0987 | -1.0048 | -0.0368 | 0.3218 | -0.3271 |
| F29 | y | -0.2246 | -0.7563 | -0.1505 | 0.4685 | 0.2270 | 0.2195 |
| F29 | z | 0.0399 | 0.0197 | 0.6836 | 0.0150 | -0.6058 | 0.3644 |
| F30 | x | -0.2403 | -0.2666 | 0.0175 | 0.2466 | -0.0603 | -0.0686 |
| F30 | y | 0.0491 | -0.0640 | -0.2987 | 0.1332 | 0.2742 | -0.2333 |
| F30 | z | 0.1787 | 0.4169 | 0.6029 | -0.3195 | 0.0718 | 0.2039 |
| F31 | x | -0.2278 | -0.1680 | -0.0514 | -0.0205 | -0.0005 | 0.0000 |
| F31 | y | 0.1332 | 0.0892 | 0.0689 | 0.0791 | -0.0839 | -0.0339 |
| F31 | z | 0.2415 | 0.2359 | 0.0826 | -0.0382 | -0.0119 | -0.0658 |
| F32 | x | -0.0574 | 0.0256 | -1.0780 | -0.0086 | 0.3111 | -0.1231 |
| F32 | y | -0.1830 | -1.2849 | -0.0537 | 0.3766 | 0.2174 | 0.4279 |
| F32 | z | -0.4041 | 0.3670 | 0.8113 | -0.2656 | -0.0301 | 0.2113 |
| F33 | x | -0.5426 | -0.7542 | -0.2715 | 0.0157 | 0.0803 | -0.3897 |
| F33 | y | -0.7857 | -0.4157 | -0.4358 | -0.2306 | 0.1635 | -0.4116 |
| F33 | z | 0.0347 | -0.1393 | 0.3540 | -0.0045 | -0.1182 | 0.0126 |
| F34 | x | -0.4123 | 0.0259 | -0.3263 | 0.0160 | 0.0010 | 0.0585 |
| F34 | y | -0.1985 | -0.3496 | -0.4037 | 0.0955 | -0.0386 | 0.2591 |
| F34 | z | 0.0291 | 0.1349 | 0.1184 | -0.2960 | -0.1069 | -0.0217 |
| F35 | x | 0.4270 | 0.4827 | 0.2038 | 0.1849 | -0.2051 | 0.0219 |
| F35 | y | 0.3271 | 0.7802 | 0.2774 | 0.2645 | -0.3359 | 0.1886 |
| F35 | z | 0.0547 | -0.0917 | 0.1462 | 0.0329 | 0.0710 | -0.1090 |
| F36 | x | 0.2524 | 0.2774 | 0.2183 | 0.2099 | -0.0712 | 0.3021 |
| F36 | y | 0.6376 | 0.0880 | 0.5705 | 0.3295 | -0.1327 | 0.0877 |
| F36 | z | -0.1592 | 0.0922 | -0.5374 | -0.0537 | 0.1674 | 0.2069 |
| Mg1 | x | 0.0466 | 0.2203 | -0.1591 | 0.0310 | -0.0360 | 0.2642 |
| Mg1 | y | 0.0518 | 0.1585 | 0.0114 | -0.0919 | -0.0713 | 0.0043 |
| Mg1 | z | 0.1874 | -0.0601 | -0.1180 | 0.2361 | -0.2616 | 0.0426 |
| Mg2 | x | -0.0106 | 0.0401 | -0.0139 | 0.1139 | -0.1275 | 0.0061 |
| Mg2 | y | -0.0550 | -0.0649 | -0.0949 | -0.0509 | 0.1526 | 0.0690 |
| Mg2 | z | -0.1089 | -0.0028 | 0.0237 | -0.0260 | 0.0062 | 0.0151 |
| Mg3 | x | 0.2793 | -0.1798 | -0.2999 | 0.1437 | -0.1848 | -0.1390 |
| Mg3 | y | -0.1727 | 0.2860 | -0.3252 | -0.1688 | -0.0721 | -0.0283 |
| Mg3 | z | 0.0078 | -0.3659 | -0.3497 | -0.2637 | 0.1963 | 0.2065 |
| Mg4 | x | 0.2520 | 0.5855 | 0.0539 | 0.0015 | -0.1399 | 0.4296 |
| Mg4 | y | 0.1688 | 0.5781 | -0.0522 | -0.1795 | 0.0487 | 0.5037 |
| Mg4 | z | 0.0305 | 0.0120 | -0.1317 | 0.1465 | -0.0330 | 0.0073 |
| K1 | x | 0.0071 | -0.0225 | 0.1202 | -0.2101 | 0.0254 | -0.2198 |
| K1 | y | -0.3783 | -0.0875 | -0.0703 | -0.0119 | 0.0334 | 0.0313 |
| K1 | z | 0.2405 | 0.0187 | -0.0331 | -0.1138 | 0.1887 | 0.0038 |
| K2 | x | -0.1975 | -0.0301 | 0.2028 | -0.1720 | 0.1164 | -0.1828 |
| K2 | y | -0.3798 | -0.1907 | -0.0040 | -0.2998 | -0.1235 | -0.1424 |
| K2 | z | 0.0860 | -0.2273 | -0.1082 | -0.0352 | 0.2396 | -0.2036 |
| K3 | x | 0.3116 | -0.3741 | -0.2052 | -0.0272 | -0.0365 | 0.0477 |
| K3 | y | -0.0181 | -0.0424 | -0.0467 | 0.0147 | -0.0793 | -0.3588 |
| K3 | z | 0.0070 | 0.0460 | 0.4345 | -0.2069 | -0.2225 | -0.1069 |
| K4 | x | -0.0173 | 0.0582 | -0.2062 | 0.2427 | 0.0690 | 0.1791 |
| K4 | y | 0.3456 | 0.1066 | 0.0422 | 0.0825 | -0.0453 | -0.0120 |
| K4 | z | -0.2674 | -0.0710 | -0.0447 | 0.0423 | -0.1116 | -0.0946 |
| K5 | x | -0.3055 | 0.2685 | 0.1471 | 0.0910 | -0.1945 | 0.1109 |
| K5 | y | 0.1443 | 0.0175 | 0.0834 | 0.1258 | 0.1233 | 0.2164 |
| K5 | z | -0.1948 | 0.0288 | -0.1315 | 0.1279 | 0.0580 | 0.1098 |
| K6 | x | -0.2066 | 0.1879 | 0.0087 | 0.0496 | -0.0963 | 0.1374 |
| K6 | y | 0.0660 | 0.0086 | -0.1385 | 0.0121 | 0.0243 | 0.2533 |
| K6 | z | -0.0173 | 0.1437 | -0.0648 | 0.0836 | 0.1121 | 0.0634 |
| K7 | x | 0.4353 | -0.0722 | -0.0587 | 0.1032 | -0.1443 | 0.1095 |
| K7 | y | 0.4865 | 0.1997 | 0.0207 | 0.0722 | -0.0969 | 0.0245 |
| K7 | z | -0.0366 | 0.1184 | 0.1951 | -0.1659 | -0.3802 | 0.1264 |
| K8 | x | -0.2934 | 0.0087 | -0.0431 | -0.0370 | 0.0927 | -0.2814 |
| K8 | y | -0.3399 | 0.0010 | 0.4204 | -0.0283 | 0.0994 | -0.0745 |
| K8 | z | -0.1061 | -0.1785 | 0.0635 | 0.2978 | 0.2649 | 0.0666 |
| K9 | x | -0.0114 | 0.0255 | 0.0138 | -0.0203 | 0.0383 | -0.0162 |
| K9 | y | -0.0579 | -0.0792 | -0.0373 | 0.0793 | 0.0093 | 0.0508 |
| K9 | z | 0.0464 | 0.0288 | 0.0595 | -0.0052 | 0.0172 | -0.0265 |
| K10 | x | 0.0037 | -0.1099 | -0.0071 | 0.0535 | -0.0173 | -0.0815 |
| K10 | y | 0.1066 | -0.1839 | 0.1979 | 0.1030 | 0.0198 | -0.0240 |
| K10 | z | -0.0830 | -0.0446 | -0.1326 | -0.0053 | 0.0557 | -0.0256 |
| K11 | x | 0.1388 | -0.1454 | -0.0559 | 0.0774 | -0.0158 | -0.1358 |
| K11 | y | -0.0684 | -0.0867 | -0.2067 | 0.1860 | -0.0046 | -0.1851 |
| K11 | z | -0.0776 | 0.0384 | -0.1964 | -0.0495 | -0.1717 | 0.0858 |
| K12 | x | -0.0652 | 0.1471 | 0.0476 | -0.0710 | 0.0375 | 0.0704 |
| K12 | y | -0.1902 | -0.1290 | -0.3115 | -0.1934 | 0.0456 | 0.1381 |
| K12 | z | 0.1186 | 0.0495 | 0.1316 | 0.0474 | 0.0292 | -0.0122 |
| Zn1 | x | 0.4844 | 0.9304 | 0.7603 | -0.1767 | 0.0298 | 0.0721 |
| Zn1 | y | -0.1878 | -0.8304 | -0.3634 | 0.2096 | 0.0029 | 0.1024 |
| Zn1 | z | 0.6757 | 1.1112 | 1.6238 | 0.1025 | -0.2570 | -0.0844 |
| Zn2 | x | -0.1876 | -0.3321 | 0.0150 | -0.1523 | 0.1477 | 0.0015 |
| Zn2 | y | -0.0819 | 0.0437 | -0.0498 | 0.1266 | 0.0159 | -0.2096 |
| Zn2 | z | -0.2236 | -0.3909 | 0.0192 | 0.2811 | 0.0007 | 0.0831 |
| Zn3 | x | -0.3860 | -0.7247 | -0.2416 | 0.0992 | 0.0920 | -0.3671 |
| Zn3 | y | -0.3776 | -1.0538 | -0.3020 | 0.0599 | 0.1273 | -0.4099 |
| Zn3 | z | -0.0815 | 0.0999 | 0.0585 | -0.1452 | -0.0429 | 0.1297 |
| Sn1 | x | 4.6191 | 2.0900 | 3.0875 | 0.2146 | -0.5909 | 0.4295 |
| Sn1 | y | 0.6832 | -0.1725 | 0.4059 | -0.1054 | -0.0617 | 1.8007 |
| Sn1 | z | 0.5445 | -0.1934 | -2.6693 | 0.2612 | 1.3493 | 0.0115 |
| Sn2 | x | 4.0064 | 1.1875 | -1.5241 | 2.0219 | 0.9237 | 0.1405 |
| Sn2 | y | -0.0766 | -0.3174 | -4.1605 | 1.3762 | 2.4966 | 1.0797 |
| Sn2 | z | 1.3359 | 2.0182 | 4.9554 | -3.4478 | -1.2948 | 1.9303 |
| Sn3 | x | -3.8623 | -0.8169 | 2.1487 | -2.0636 | -1.5745 | -0.0734 |
| Sn3 | y | -0.7327 | 0.2913 | 3.2551 | -2.1818 | -1.7356 | -1.5516 |
| Sn3 | z | -2.1744 | -2.1522 | -5.6536 | 3.2544 | 1.7758 | -1.8450 |
| Sn4 | x | 2.0042 | 1.1498 | -3.2659 | 2.7088 | 1.6118 | -0.1780 |
| Sn4 | y | -0.6747 | -4.1782 | -3.1808 | 1.0895 | 2.9319 | 2.5250 |
| Sn4 | z | 1.0791 | 1.3132 | 5.9181 | -3.1273 | -1.5258 | 2.7064 |
| Sn5 | x | -1.9011 | -1.2518 | 3.6311 | -2.7493 | -1.9816 | 0.3440 |
| Sn5 | y | 0.9531 | 4.4214 | 2.7233 | -0.6242 | -3.0093 | -2.8662 |
| Sn5 | z | -0.7012 | 0.0910 | -5.6674 | 2.1373 | 1.3722 | -2.5861 |

Summing over the atoms with a mode's eigenvector, over the roots of the masses, gives its Raman tensor, in Å²/√amu. A degenerate mode has one for each partner.

| cm⁻¹ | Symmetry | xx | yy | zz | yz | xz | xy |
| --- | --- | --- | --- | --- | --- | --- | --- |
| 39.4 | A | 0.105 | -0.096 | -0.021 | 0.099 | 0.025 | 0.008 |
| 49.3 | A | 0.105 | 0.034 | -0.142 | -0.001 | 0.027 | 0.010 |
| 54.5 | A | -0.041 | -0.001 | 0.088 | -0.061 | -0.006 | -0.046 |
| 58.6 | A | 0.098 | 0.133 | 0.068 | 0.002 | -0.050 | -0.106 |
| 62.1 | A | -0.003 | 0.020 | -0.276 | 0.075 | 0.074 | 0.060 |
| 64.1 | A | -0.038 | 0.026 | -0.097 | -0.097 | 0.081 | 0.127 |
| 68.1 | A | -0.031 | 0.046 | -0.218 | 0.208 | 0.124 | -0.131 |
| 69.3 | A | -0.054 | -0.081 | 0.202 | -0.160 | -0.069 | 0.150 |
| 69.7 | A | -0.032 | -0.037 | -0.398 | 0.075 | 0.151 | -0.021 |
| 73.0 | A | 0.026 | 0.082 | -0.259 | 0.247 | 0.120 | -0.161 |
| 76.8 | A | -0.058 | -0.064 | -0.059 | -0.027 | -0.011 | 0.014 |
| 79.1 | A | -0.012 | 0.018 | 0.094 | 0.017 | -0.071 | -0.069 |
| 81.7 | A | -0.005 | -0.042 | 0.082 | -0.011 | 0.010 | 0.022 |
| 84.1 | A | -0.085 | -0.069 | -0.026 | -0.066 | 0.035 | 0.022 |
| 86.9 | A | 0.079 | 0.171 | 0.149 | -0.018 | -0.093 | 0.011 |
| 89.1 | A | 0.044 | -0.030 | -0.073 | 0.125 | 0.085 | -0.016 |
| 89.8 | A | 0.005 | 0.040 | 0.104 | -0.040 | -0.030 | 0.033 |
| 90.5 | A | -0.024 | -0.033 | 0.013 | -0.028 | -0.007 | 0.029 |
| 93.0 | A | -0.045 | 0.054 | 0.099 | -0.079 | -0.086 | -0.068 |
| 95.7 | A | 0.018 | -0.039 | -0.096 | 0.056 | 0.081 | 0.022 |
| 96.5 | A | -0.013 | 0.005 | 0.169 | -0.040 | -0.084 | -0.030 |
| 99.0 | A | -0.096 | -0.071 | -0.027 | 0.066 | 0.059 | 0.036 |
| 100.6 | A | 0.018 | 0.021 | 0.060 | -0.046 | -0.049 | -0.017 |
| 101.5 | A | -0.065 | 0.038 | 0.015 | -0.020 | -0.017 | 0.075 |
| 102.9 | A | 0.020 | 0.187 | 0.266 | -0.109 | -0.082 | -0.015 |
| 105.4 | A | 0.032 | 0.114 | 0.060 | -0.042 | -0.101 | -0.126 |
| 107.1 | A | 0.066 | 0.000 | -0.051 | 0.038 | 0.021 | -0.094 |
| 108.3 | A | -0.022 | 0.023 | 0.244 | -0.164 | -0.073 | 0.068 |
| 109.2 | A | 0.003 | 0.049 | -0.028 | -0.027 | -0.007 | 0.005 |
| 111.6 | A | -0.008 | 0.006 | -0.253 | 0.098 | 0.061 | -0.096 |
| 112.9 | A | -0.037 | -0.015 | 0.123 | -0.090 | -0.061 | 0.019 |
| 113.6 | A | -0.083 | -0.031 | -0.025 | 0.030 | -0.007 | -0.017 |
| 114.0 | A | -0.006 | -0.045 | -0.066 | -0.013 | 0.080 | 0.061 |
| 116.8 | A | 0.073 | 0.085 | -0.028 | 0.040 | 0.029 | -0.057 |
| 118.1 | A | -0.041 | -0.106 | -0.038 | 0.016 | 0.067 | -0.010 |
| 118.6 | A | -0.007 | 0.011 | 0.227 | -0.059 | -0.062 | -0.030 |
| 120.1 | A | -0.003 | 0.009 | -0.044 | 0.018 | 0.007 | -0.005 |
| 121.3 | A | 0.026 | 0.069 | -0.007 | 0.059 | -0.008 | -0.101 |
| 122.1 | A | 0.034 | -0.016 | -0.202 | 0.124 | 0.023 | -0.112 |
| 123.1 | A | -0.062 | 0.037 | 0.349 | -0.046 | -0.123 | -0.011 |
| 124.0 | A | -0.089 | -0.048 | 0.003 | 0.037 | 0.004 | -0.003 |
| 126.1 | A | 0.038 | -0.009 | 0.203 | 0.048 | -0.055 | -0.050 |
| 127.3 | A | -0.063 | -0.142 | -0.037 | -0.023 | 0.068 | 0.069 |
| 129.2 | A | 0.008 | -0.069 | -0.103 | 0.037 | 0.055 | 0.070 |
| 129.7 | A | 0.074 | 0.167 | 0.199 | -0.046 | -0.092 | 0.003 |
| 130.7 | A | 0.076 | -0.048 | -0.104 | 0.048 | 0.044 | -0.016 |
| 132.2 | A | -0.047 | -0.047 | -0.209 | 0.008 | 0.041 | 0.000 |
| 133.0 | A | 0.044 | 0.017 | 0.041 | 0.003 | -0.008 | -0.010 |
| 134.6 | A | 0.062 | -0.062 | 0.036 | 0.018 | -0.041 | 0.019 |
| 135.3 | A | 0.019 | 0.044 | -0.025 | 0.031 | 0.017 | -0.057 |
| 136.1 | A | 0.028 | 0.024 | 0.060 | -0.057 | -0.017 | 0.079 |
| 137.2 | A | 0.119 | 0.072 | 0.054 | 0.048 | -0.018 | -0.004 |
| 138.7 | A | -0.008 | -0.049 | -0.053 | 0.030 | -0.003 | 0.041 |
| 139.5 | A | 0.020 | 0.018 | 0.076 | -0.023 | -0.053 | 0.041 |
| 140.3 | A | -0.105 | -0.020 | 0.041 | -0.085 | 0.040 | -0.063 |
| 143.1 | A | 0.018 | -0.018 | -0.021 | 0.064 | 0.035 | -0.047 |
| 143.9 | A | 0.045 | 0.032 | 0.310 | -0.136 | -0.106 | 0.108 |
| 146.5 | A | 0.030 | 0.066 | 0.193 | -0.023 | -0.038 | 0.017 |
| 146.8 | A | 0.025 | 0.063 | -0.086 | 0.015 | 0.022 | -0.009 |
| 149.3 | A | -0.047 | 0.003 | 0.204 | -0.064 | -0.115 | 0.019 |
| 150.1 | A | 0.006 | 0.008 | 0.230 | -0.053 | -0.046 | -0.012 |
| 150.7 | A | 0.078 | 0.050 | 0.050 | -0.007 | -0.049 | 0.034 |
| 151.5 | A | 0.127 | 0.070 | 0.164 | -0.045 | -0.016 | 0.068 |
| 152.1 | A | 0.010 | -0.034 | -0.215 | 0.114 | 0.039 | -0.068 |
| 153.1 | A | 0.033 | -0.012 | 0.210 | -0.083 | -0.076 | 0.043 |
| 154.5 | A | -0.109 | -0.038 | 0.058 | -0.060 | -0.053 | 0.024 |
| 156.3 | A | -0.092 | -0.068 | -0.124 | 0.053 | 0.054 | -0.041 |
| 158.7 | A | -0.067 | 0.037 | 0.040 | -0.002 | -0.063 | -0.004 |
| 159.1 | A | 0.015 | 0.015 | 0.040 | 0.000 | -0.052 | -0.012 |
| 160.7 | A | -0.057 | -0.083 | 0.009 | -0.037 | 0.010 | -0.058 |
| 162.3 | A | 0.051 | 0.116 | 0.221 | -0.050 | -0.115 | 0.053 |
| 162.8 | A | -0.077 | 0.105 | 0.156 | -0.067 | -0.076 | 0.003 |
| 164.2 | A | 0.096 | 0.028 | -0.077 | 0.065 | 0.031 | 0.026 |
| 166.9 | A | -0.048 | -0.076 | 0.094 | -0.017 | -0.028 | 0.094 |
| 168.5 | A | -0.098 | -0.062 | 0.072 | -0.097 | 0.011 | 0.101 |
| 170.6 | A | -0.015 | -0.073 | 0.082 | -0.061 | -0.005 | 0.081 |
| 171.1 | A | 0.036 | 0.028 | -0.271 | 0.132 | 0.033 | -0.140 |
| 174.3 | A | -0.077 | 0.031 | 0.059 | -0.081 | 0.050 | 0.065 |
| 175.7 | A | 0.107 | -0.040 | 0.210 | -0.035 | -0.075 | 0.027 |
| 176.0 | A | -0.042 | 0.034 | 0.152 | 0.018 | -0.031 | -0.036 |
| 178.4 | A | -0.010 | -0.040 | 0.009 | -0.035 | -0.002 | 0.063 |
| 180.9 | A | -0.068 | 0.071 | 0.057 | -0.056 | -0.023 | -0.054 |
| 182.0 | A | 0.033 | -0.077 | -0.110 | -0.004 | -0.010 | 0.074 |
| 182.7 | A | -0.073 | -0.131 | -0.053 | 0.028 | 0.037 | 0.023 |
| 183.9 | A | 0.211 | 0.021 | 0.036 | 0.079 | -0.004 | -0.045 |
| 185.9 | A | 0.033 | 0.016 | -0.047 | 0.057 | 0.024 | 0.038 |
| 187.7 | A | -0.147 | 0.047 | -0.221 | 0.046 | 0.047 | -0.069 |
| 189.0 | A | -0.073 | -0.047 | -0.123 | -0.025 | 0.083 | 0.049 |
| 192.4 | A | -0.096 | -0.093 | -0.084 | 0.022 | 0.046 | 0.121 |
| 194.0 | A | -0.205 | -0.083 | -0.059 | 0.006 | 0.032 | 0.019 |
| 195.2 | A | 0.098 | 0.084 | -0.040 | 0.065 | -0.027 | -0.049 |
| 196.5 | A | -0.049 | -0.021 | -0.047 | -0.011 | -0.033 | 0.011 |
| 197.2 | A | 0.034 | 0.076 | 0.121 | -0.052 | -0.013 | -0.004 |
| 197.5 | A | 0.110 | -0.032 | -0.063 | 0.078 | 0.029 | -0.040 |
| 200.7 | A | 0.116 | 0.011 | 0.050 | -0.052 | -0.001 | 0.061 |
| 201.5 | A | -0.018 | 0.097 | -0.035 | -0.038 | -0.081 | -0.014 |
| 205.8 | A | -0.046 | 0.056 | -0.160 | 0.139 | 0.066 | -0.135 |
| 206.4 | A | -0.048 | -0.161 | -0.147 | 0.035 | 0.100 | -0.048 |
| 208.6 | A | 0.031 | -0.012 | -0.049 | 0.017 | 0.020 | -0.064 |
| 210.2 | A | 0.110 | 0.006 | -0.127 | 0.030 | 0.026 | -0.017 |
| 211.6 | A | 0.016 | -0.043 | -0.027 | 0.088 | 0.056 | -0.026 |
| 213.1 | A | 0.083 | 0.039 | 0.247 | -0.038 | -0.018 | 0.047 |
| 215.0 | A | -0.160 | 0.026 | -0.032 | 0.007 | 0.027 | -0.026 |
| 218.7 | A | -0.291 | -0.234 | -0.302 | 0.029 | 0.137 | 0.016 |
| 219.2 | A | 0.180 | 0.137 | -0.244 | 0.050 | -0.018 | -0.109 |
| 220.7 | A | -0.052 | -0.049 | -0.220 | 0.084 | -0.007 | -0.069 |
| 222.4 | A | -0.115 | -0.116 | -0.133 | -0.054 | 0.000 | 0.024 |
| 225.7 | A | 0.145 | 0.130 | 0.086 | -0.085 | -0.057 | -0.023 |
| 227.2 | A | 0.036 | 0.051 | 0.257 | -0.083 | -0.023 | 0.081 |
| 229.6 | A | 0.093 | -0.028 | -0.069 | 0.053 | -0.006 | -0.013 |
| 232.0 | A | -0.010 | -0.080 | 0.131 | 0.007 | 0.058 | 0.029 |
| 235.8 | A | 0.078 | 0.030 | -0.025 | -0.064 | -0.008 | -0.022 |
| 238.0 | A | 0.045 | 0.102 | -0.095 | 0.040 | 0.037 | -0.084 |
| 238.7 | A | 0.020 | 0.082 | 0.151 | 0.049 | -0.044 | 0.037 |
| 244.0 | A | -0.031 | -0.011 | -0.190 | 0.103 | 0.029 | -0.106 |
| 244.4 | A | 0.025 | -0.031 | 0.020 | 0.032 | 0.027 | 0.011 |
| 247.9 | A | 0.092 | 0.110 | 0.261 | -0.054 | -0.010 | 0.054 |
| 251.3 | A | 0.076 | -0.001 | -0.012 | 0.004 | 0.031 | -0.039 |
| 254.4 | A | 0.023 | 0.102 | 0.198 | -0.081 | -0.045 | 0.017 |
| 256.6 | A | -0.151 | -0.059 | -0.180 | -0.047 | 0.022 | -0.117 |
| 260.3 | A | 0.030 | -0.085 | 0.014 | 0.009 | 0.038 | 0.026 |
| 263.2 | A | -0.011 | 0.018 | 0.130 | 0.046 | -0.020 | -0.038 |
| 268.5 | A | 0.024 | 0.006 | 0.056 | 0.016 | 0.117 | 0.003 |
| 270.2 | A | -0.098 | -0.066 | 0.123 | -0.125 | -0.094 | 0.003 |
| 277.1 | A | 0.065 | 0.091 | 0.150 | -0.002 | -0.152 | -0.095 |
| 278.2 | A | 0.080 | -0.001 | -0.038 | 0.016 | -0.009 | 0.053 |
| 281.1 | A | -0.083 | 0.146 | 0.111 | -0.140 | -0.124 | -0.012 |
| 285.7 | A | -0.082 | 0.165 | -0.041 | -0.090 | -0.056 | -0.017 |
| 288.0 | A | -0.079 | -0.089 | 0.034 | -0.020 | -0.058 | 0.085 |
| 290.9 | A | 0.003 | 0.080 | 0.034 | -0.113 | 0.011 | -0.032 |
| 296.1 | A | 0.133 | 0.064 | 0.080 | 0.059 | 0.140 | 0.028 |
| 297.9 | A | 0.089 | 0.185 | 0.227 | -0.082 | -0.087 | 0.049 |
| 303.3 | A | 0.211 | 0.319 | 0.056 | 0.037 | 0.032 | -0.025 |
| 304.9 | A | -0.027 | -0.220 | -0.065 | 0.108 | -0.032 | 0.052 |
| 310.3 | A | -0.027 | -0.398 | -0.032 | 0.061 | 0.133 | -0.048 |
| 313.9 | A | 0.066 | 0.149 | 0.039 | 0.036 | 0.045 | 0.031 |
| 317.7 | A | -0.019 | -0.025 | -0.191 | 0.066 | 0.085 | -0.102 |
| 320.4 | A | 0.067 | 0.154 | 0.035 | 0.017 | 0.009 | -0.093 |
| 324.5 | A | 0.171 | 0.091 | 0.563 | -0.116 | 0.073 | 0.084 |
| 327.8 | A | -0.014 | -0.075 | -0.207 | 0.095 | -0.019 | 0.034 |
| 329.7 | A | 0.255 | 0.235 | -0.014 | 0.047 | 0.002 | 0.088 |
| 333.2 | A | -0.138 | -0.204 | -0.369 | 0.106 | 0.045 | -0.012 |
| 336.5 | A | 0.211 | 0.212 | 0.083 | -0.028 | -0.020 | 0.049 |
| 339.2 | A | -0.338 | -0.250 | -0.349 | -0.070 | -0.061 | -0.173 |
| 345.9 | A | -0.329 | -0.189 | 0.018 | -0.133 | -0.099 | 0.022 |
| 351.3 | A | 0.232 | 0.229 | 0.444 | -0.026 | -0.058 | 0.128 |
| 353.3 | A | -0.146 | 0.056 | 0.008 | -0.074 | -0.063 | -0.274 |
| 356.8 | A | -0.090 | -0.021 | 0.025 | -0.110 | -0.044 | -0.123 |
| 357.2 | A | -0.067 | -0.152 | -0.179 | -0.043 | 0.056 | -0.006 |
| 363.6 | A | 0.346 | -0.196 | -0.137 | 0.354 | 0.330 | 0.226 |
| 366.7 | A | -0.180 | -0.243 | -0.295 | 0.023 | 0.092 | 0.059 |
| 369.2 | A | 0.173 | -0.073 | -0.022 | 0.087 | 0.160 | 0.134 |
| 371.7 | A | -0.178 | -0.078 | -0.282 | 0.106 | 0.114 | 0.040 |
| 378.7 | A | -0.061 | 0.116 | 0.197 | -0.026 | -0.140 | -0.186 |
| 387.4 | A | -0.224 | -0.082 | -0.099 | -0.068 | -0.012 | -0.046 |
| 388.2 | A | 0.830 | 0.599 | 0.764 | 0.100 | 0.002 | 0.087 |
| 394.3 | A | 0.290 | 0.171 | 0.053 | 0.057 | 0.083 | 0.098 |
| 396.9 | A | 0.167 | 0.156 | 0.248 | 0.025 | -0.166 | -0.057 |
| 403.3 | A | -0.086 | -0.032 | 0.067 | -0.034 | -0.201 | -0.158 |
| 405.3 | A | 0.019 | 0.208 | 0.041 | -0.084 | -0.098 | 0.040 |
| 416.1 | A | 0.227 | 0.209 | 0.162 | 0.038 | 0.058 | 0.109 |
| 421.9 | A | -0.020 | -0.033 | 0.042 | 0.027 | 0.115 | 0.018 |
| 430.7 | A | -0.025 | -0.075 | 0.153 | -0.058 | 0.022 | -0.115 |
| 432.7 | A | 0.018 | -0.027 | -0.196 | 0.049 | -0.091 | -0.050 |
| 439.7 | A | 0.215 | 0.239 | 0.205 | -0.043 | 0.079 | 0.121 |
| 450.8 | A | 0.109 | 0.301 | 0.179 | -0.046 | 0.067 | 0.018 |
| 457.6 | A | 0.073 | 0.134 | 0.117 | 0.059 | -0.036 | 0.066 |
| 463.8 | A | 0.230 | 0.197 | 0.355 | -0.023 | -0.046 | -0.043 |
| 470.3 | A | -0.178 | -0.045 | 0.078 | -0.192 | 0.068 | -0.100 |
| 473.0 | A | 0.133 | 0.174 | 0.017 | -0.140 | 0.120 | 0.052 |
| 485.0 | A | -0.277 | -0.278 | -0.354 | 0.072 | -0.026 | -0.065 |
| 488.0 | A | -0.117 | -0.186 | -0.092 | 0.007 | 0.029 | -0.034 |
| 491.9 | A | 0.021 | 0.109 | 0.154 | -0.131 | 0.027 | -0.183 |
| 509.8 | A | -0.066 | -0.053 | 0.034 | -0.055 | 0.011 | -0.011 |
| 511.9 | A | -0.118 | -0.167 | -0.029 | -0.033 | 0.067 | -0.105 |
| 557.1 | A | 0.103 | 0.373 | 0.239 | -0.002 | -0.109 | -0.026 |
| 585.7 | A | 0.132 | 0.119 | 0.114 | 0.021 | -0.027 | -0.007 |

### The lines of a powder

A powder sees only a tensor's mean a and its anisotropy γ, summed in squares over any partners. The activity, here for each primitive cell, is 45a² + 7γ², and the depolarisation ratio is 3γ²/(45a² + 4γ²), which is 0.75 unless the mode keeps the whole symmetry. For the strongest line, at 68 cm⁻¹ (A), a² = 0.0046 and γ² = 0.2825 Å⁴/amu, so 45a² + 7γ² = 2.18. A line's area is the activity times (ν₀ − ν)⁴ (n + 1)/ν, where ν₀ is the laser's 18,797 cm⁻¹ and n is the mode's occupation, here 2.591 at 300 K. These modes include polar ones. Light that is sent straight back makes a wave along its own path, whose field mixes those modes and moves some of their scattering to other frequencies. So the waves were found for 300 directions, and each one's scattering was shared among the modes that it is made of, with a weight of 1/(1 + (Δ/15 cm⁻¹)⁴) for its distance Δ from each. That usually lowers a polar line's activity, and mixing can raise it. The depolarisation ratios are those of the plain tensors. For this line the activity that is seen becomes 2.77. As the share of the light that is sent straight back, this line's is 12.0 × 10⁻⁹ per cm and steradian.

| cm⁻¹ | Symmetry | a² | γ² | Activity (Å⁴/amu) | Activity seen | Depolarisation | Area (strongest = 100) | Kinetic energy and motion |
| --- | --- | --- | --- | --- | --- | --- | --- | --- |
| 39.4 | A | 0 | 0.0627 | 0.440 | 0.444 | 0.75 | 45.1 | F 46%, Sn 35%, K 19% |
| 49.3 | A | 0 | 0.0511 | 0.358 | 0.358 | 0.75 | 23.7 | Sn 47%, F 32%, K 19% |
| 54.5 | A | 0.0002 | 0.0305 | 0.224 | 0.227 | 0.69 | 12.4 | Sn 49%, F 31%, K 17% |
| 58.6 | A | 0.0099 | 0.0442 | 0.756 | 0.788 | 0.21 | 37.6 | Sn 49%, F 27%, K 22% |
| 62.1 | A | 0.0075 | 0.125 | 1.22 | 1.26 | 0.45 | 53.9 | F 42%, Sn 35%, K 21% |
| 64.1 | A | 0.0013 | 0.107 | 0.810 | 0.785 | 0.66 | 31.7 | Sn 48%, F 29%, K 18% |
| 68.1 | A | 0.0046 | 0.282 | 2.18 | 2.77 | 0.63 | 100.0 | Sn 44%, F 31%, K 18% |
| 69.3 | A | 0.0005 | 0.232 | 1.65 | 1.61 | 0.73 | 56.3 | Sn 36%, F 34%, K 24% |
| 69.7 | A | 0.0242 | 0.219 | 2.62 | 2.16 | 0.33 | 74.7 | Sn 43%, F 34%, K 18% |
| 73.0 | A | 0.0025 | 0.404 | 2.94 | 2.76 | 0.70 | 87.7 | Sn 49%, F 26%, K 18% |
| 76.8 | A | 0.0036 | 0.0032 | 0.185 | 0.186 | 0.05 | 5.4 | F 54%, Sn 24%, K 17% |
| 79.1 | A | 0.0011 | 0.0392 | 0.325 | 0.330 | 0.57 | 9.0 | Sn 32%, F 31%, K 30% |
| 81.7 | A | 0.0001 | 0.0141 | 0.105 | 0.0969 | 0.68 | 2.5 | F 34%, K 33%, Sn 26% |
| 84.1 | A | 0.0036 | 0.0210 | 0.311 | 0.313 | 0.25 | 7.6 | K 34%, F 33%, Sn 23% |
| 86.9 | A | 0.0177 | 0.0343 | 1.03 | 1.04 | 0.11 | 23.9 | F 40%, K 38% |
| 89.1 | A | 0.0004 | 0.0796 | 0.574 | 0.613 | 0.71 | 13.5 | K 58%, F 24% |
| 89.8 | A | 0.0025 | 0.0183 | 0.239 | 0.168 | 0.30 | 3.6 | K 44%, F 40% |
| 90.5 | A | 0.0002 | 0.0068 | 0.0569 | 0.0736 | 0.56 | 1.6 | K 44%, F 38% |
| 93.0 | A | 0.0013 | 0.0710 | 0.555 | 0.624 | 0.62 | 12.7 | F 41%, K 36%, Sn 18% |
| 95.7 | A | 0.0015 | 0.0401 | 0.350 | 0.365 | 0.52 | 7.1 | F 47%, K 40% |
| 96.5 | A | 0.0029 | 0.0588 | 0.542 | 0.459 | 0.48 | 8.7 | F 45%, K 34% |
| 99.0 | A | 0.0042 | 0.0311 | 0.407 | 0.360 | 0.30 | 6.5 | K 42%, F 36%, Sn 15% |
| 100.6 | A | 0.0011 | 0.0161 | 0.162 | 0.164 | 0.42 | 2.9 | F 40%, K 39%, Sn 16% |
| 101.5 | A | 0 | 0.0276 | 0.194 | 0.222 | 0.75 | 3.9 | K 52%, F 29% |
| 102.9 | A | 0.0249 | 0.104 | 1.85 | 1.84 | 0.20 | 31.1 | K 56%, F 30% |
| 105.4 | A | 0.0047 | 0.0887 | 0.834 | 0.893 | 0.47 | 14.5 | F 40%, K 38% |
| 107.1 | A | 0 | 0.0424 | 0.298 | 0.294 | 0.75 | 4.6 | K 41%, F 32%, Sn 15% |
| 108.3 | A | 0.0067 | 0.171 | 1.50 | 1.52 | 0.52 | 23.5 | K 45%, F 35% |
| 109.2 | A | 0.0001 | 0.0069 | 0.0508 | 0.0586 | 0.68 | 0.9 | K 58%, F 27% |
| 111.6 | A | 0.0072 | 0.131 | 1.24 | 1.25 | 0.46 | 18.3 | K 50%, F 35% |
| 112.9 | A | 0.0006 | 0.0592 | 0.440 | 0.450 | 0.68 | 6.5 | K 52%, F 33% |
| 113.6 | A | 0.0021 | 0.0068 | 0.144 | 0.155 | 0.16 | 2.2 | K 50%, F 28% |
| 114.0 | A | 0.0015 | 0.0335 | 0.303 | 0.268 | 0.50 | 3.8 | K 49%, F 30% |
| 116.8 | A | 0.0019 | 0.0286 | 0.284 | 0.273 | 0.43 | 3.7 | F 48%, K 31%, Sn 15% |
| 118.1 | A | 0.0038 | 0.0190 | 0.305 | 0.311 | 0.23 | 4.1 | K 52%, F 28% |
| 118.6 | A | 0.0059 | 0.0754 | 0.793 | 0.763 | 0.40 | 10.0 | K 54%, F 31% |
| 120.1 | A | 0.0002 | 0.0035 | 0.0316 | 0.0878 | 0.50 | 1.1 | K 61%, F 25% |
| 121.3 | A | 0.0009 | 0.0453 | 0.356 | 0.620 | 0.62 | 7.8 | K 51%, F 31% |
| 122.1 | A | 0.0038 | 0.132 | 1.09 | 1.09 | 0.57 | 13.7 | F 42%, K 42% |
| 123.1 | A | 0.0117 | 0.190 | 1.85 | 1.34 | 0.44 | 16.5 | K 48%, F 39% |
| 124.0 | A | 0.0020 | 0.0105 | 0.162 | 0.404 | 0.24 | 4.9 | K 67%, F 22% |
| 126.1 | A | 0.0060 | 0.0605 | 0.693 | 0.631 | 0.35 | 7.5 | K 45%, F 36% |
| 127.3 | A | 0.0065 | 0.0384 | 0.562 | 0.587 | 0.26 | 6.8 | F 42%, K 42% |
| 129.2 | A | 0.0030 | 0.0378 | 0.399 | 0.523 | 0.40 | 5.9 | K 55%, F 36% |
| 129.7 | A | 0.0216 | 0.0444 | 1.28 | 1.11 | 0.12 | 12.5 | F 41%, K 40% |
| 130.7 | A | 0.0006 | 0.0389 | 0.301 | 0.328 | 0.63 | 3.6 | K 50%, F 29% |
| 132.2 | A | 0.0102 | 0.0314 | 0.681 | 0.658 | 0.16 | 7.2 | K 45%, F 41% |
| 133.0 | A | 0.0012 | 0.0012 | 0.0603 | 0.0612 | 0.06 | 0.7 | K 52%, F 33% |
| 134.6 | A | 0.0001 | 0.0200 | 0.146 | 0.158 | 0.69 | 1.7 | K 46%, F 42% |
| 135.3 | A | 0.0002 | 0.0170 | 0.126 | 0.223 | 0.68 | 2.3 | F 54%, K 34% |
| 136.1 | A | 0.0014 | 0.0304 | 0.275 | 0.301 | 0.49 | 3.1 | K 47%, F 39% |
| 137.2 | A | 0.0067 | 0.0114 | 0.381 | 0.349 | 0.10 | 3.6 | K 47%, F 42% |
| 138.7 | A | 0.0014 | 0.0097 | 0.128 | 0.182 | 0.29 | 1.8 | F 46%, K 44% |
| 139.5 | A | 0.0014 | 0.0183 | 0.192 | 0.292 | 0.40 | 2.9 | K 42%, F 41% |
| 140.3 | A | 0.0008 | 0.0544 | 0.416 | 0.361 | 0.64 | 3.5 | K 63%, F 28% |
| 143.1 | A | 0.0001 | 0.0238 | 0.169 | 0.412 | 0.73 | 3.9 | F 42%, K 41% |
| 143.9 | A | 0.0167 | 0.197 | 2.13 | 1.48 | 0.38 | 13.9 | F 51%, K 34% |
| 146.5 | A | 0.0093 | 0.0288 | 0.619 | 0.601 | 0.16 | 5.5 | F 62%, K 26% |
| 146.8 | A | 0 | 0.0203 | 0.142 | 0.443 | 0.75 | 4.0 | K 49%, F 38% |
| 149.3 | A | 0.0028 | 0.106 | 0.872 | 0.809 | 0.58 | 7.1 | F 55%, K 37% |
| 150.1 | A | 0.0066 | 0.0649 | 0.751 | 0.626 | 0.35 | 5.5 | F 59%, K 31% |
| 150.7 | A | 0.0035 | 0.0117 | 0.240 | 0.476 | 0.17 | 4.1 | F 55%, K 32% |
| 151.5 | A | 0.0145 | 0.0273 | 0.843 | 0.829 | 0.11 | 7.1 | F 51%, K 32% |
| 152.1 | A | 0.0063 | 0.0996 | 0.982 | 0.617 | 0.44 | 5.3 | F 58%, K 31% |
| 153.1 | A | 0.0059 | 0.0850 | 0.860 | 0.772 | 0.42 | 6.5 | F 56%, K 31% |
| 154.5 | A | 0.0009 | 0.0420 | 0.333 | 0.417 | 0.61 | 3.5 | F 56%, K 34% |
| 156.3 | A | 0.0090 | 0.0245 | 0.574 | 0.544 | 0.15 | 4.4 | F 47%, K 45% |
| 158.7 | A | 0 | 0.0229 | 0.161 | 0.193 | 0.75 | 1.5 | F 54%, K 39% |
| 159.1 | A | 0.0005 | 0.0091 | 0.0878 | 0.137 | 0.45 | 1.1 | F 63%, K 31% |
| 160.7 | A | 0.0019 | 0.0211 | 0.234 | 0.351 | 0.37 | 2.7 | F 68%, K 22% |
| 162.3 | A | 0.0167 | 0.0780 | 1.30 | 0.819 | 0.22 | 6.3 | F 49%, K 35% |
| 162.8 | A | 0.0038 | 0.0760 | 0.703 | 0.721 | 0.48 | 5.5 | F 63%, K 29% |
| 164.2 | A | 0.0002 | 0.0403 | 0.293 | 0.555 | 0.70 | 4.2 | F 60%, K 22% |
| 166.9 | A | 0.0001 | 0.0550 | 0.389 | 0.519 | 0.74 | 3.8 | F 53%, K 30% |
| 168.5 | A | 0.0008 | 0.0828 | 0.618 | 0.452 | 0.67 | 3.2 | F 64%, K 17% |
| 170.6 | A | 0 | 0.0498 | 0.349 | 0.570 | 0.75 | 4.0 | F 64%, K 18% |
| 171.1 | A | 0.0048 | 0.205 | 1.65 | 1.27 | 0.59 | 8.9 | F 55%, K 31% |
| 174.3 | A | 0 | 0.0552 | 0.387 | 0.570 | 0.75 | 3.9 | F 64%, K 24% |
| 175.7 | A | 0.0086 | 0.0699 | 0.874 | 0.864 | 0.32 | 5.8 | F 67%, K 18% |
| 176.0 | A | 0.0023 | 0.0363 | 0.357 | 0.500 | 0.44 | 3.3 | F 65%, K 16% |
| 178.4 | A | 0.0002 | 0.0176 | 0.131 | 0.127 | 0.67 | 0.8 | F 65%, K 18% |
| 180.9 | A | 0.0004 | 0.0374 | 0.280 | 0.401 | 0.67 | 2.6 | F 53%, K 25% |
| 182.0 | A | 0.0026 | 0.0338 | 0.354 | 0.437 | 0.40 | 2.8 | F 60%, K 28% |
| 182.7 | A | 0.0073 | 0.0131 | 0.420 | 0.386 | 0.10 | 2.4 | F 64%, K 21% |
| 183.9 | A | 0.0079 | 0.0586 | 0.767 | 0.704 | 0.30 | 4.4 | F 62%, K 25% |
| 185.9 | A | 0 | 0.0211 | 0.148 | 0.428 | 0.75 | 2.6 | F 61%, K 27% |
| 187.7 | A | 0.0114 | 0.0848 | 1.11 | 0.802 | 0.30 | 4.8 | F 64%, K 26% |
| 189.0 | A | 0.0066 | 0.0342 | 0.536 | 0.538 | 0.24 | 3.2 | F 62%, K 19% |
| 192.4 | A | 0.0083 | 0.0519 | 0.735 | 0.745 | 0.27 | 4.3 | F 69%, K 20% |
| 194.0 | A | 0.0134 | 0.0226 | 0.759 | 0.629 | 0.10 | 3.6 | F 47%, K 32% |
| 195.2 | A | 0.0023 | 0.0393 | 0.376 | 0.501 | 0.46 | 2.8 | F 64%, K 19% |
| 196.5 | A | 0.0015 | 0.0048 | 0.101 | 0.255 | 0.17 | 1.4 | F 68%, Zn 16% |
| 197.2 | A | 0.0060 | 0.0144 | 0.368 | 0.380 | 0.13 | 2.1 | F 72% |
| 197.5 | A | 0 | 0.0512 | 0.359 | 0.386 | 0.75 | 2.1 | F 82% |
| 200.7 | A | 0.0035 | 0.0277 | 0.349 | 0.319 | 0.31 | 1.7 | F 71%, Zn 18% |
| 201.5 | A | 0.0002 | 0.0402 | 0.291 | 0.272 | 0.71 | 1.4 | F 71% |
| 205.8 | A | 0.0025 | 0.161 | 1.24 | 0.832 | 0.64 | 4.3 | F 83% |
| 206.4 | A | 0.0141 | 0.0514 | 0.993 | 0.590 | 0.18 | 3.0 | F 75% |
| 208.6 | A | 0.0001 | 0.0193 | 0.139 | 0.390 | 0.71 | 2.0 | F 80% |
| 210.2 | A | 0 | 0.0481 | 0.337 | 0.541 | 0.75 | 2.7 | F 71% |
| 211.6 | A | 0.0003 | 0.0376 | 0.277 | 0.407 | 0.68 | 2.0 | F 75%, K 16% |
| 213.1 | A | 0.0151 | 0.0482 | 1.02 | 0.980 | 0.17 | 4.8 | F 75% |
| 215.0 | A | 0.0030 | 0.0315 | 0.357 | 0.781 | 0.36 | 3.7 | F 79% |
| 218.7 | A | 0.0760 | 0.0638 | 3.86 | 2.40 | 0.05 | 11.2 | F 70% |
| 219.2 | A | 0.0006 | 0.208 | 1.48 | 1.91 | 0.73 | 8.9 | F 78% |
| 220.7 | A | 0.0114 | 0.0645 | 0.966 | 1.08 | 0.25 | 5.0 | F 79% |
| 222.4 | A | 0.0147 | 0.0108 | 0.737 | 0.691 | 0.05 | 3.1 | F 77% |
| 225.7 | A | 0.0146 | 0.0358 | 0.906 | 0.807 | 0.13 | 3.6 | F 76% |
| 227.2 | A | 0.0131 | 0.0880 | 1.21 | 1.17 | 0.28 | 5.1 | F 81% |
| 229.6 | A | 0 | 0.0302 | 0.212 | 0.350 | 0.75 | 1.5 | F 80% |
| 232.0 | A | 0.0002 | 0.0478 | 0.343 | 0.314 | 0.72 | 1.3 | F 78% |
| 235.8 | A | 0.0007 | 0.0221 | 0.189 | 0.186 | 0.54 | 0.8 | F 86% |
| 238.0 | A | 0.0003 | 0.0608 | 0.439 | 0.392 | 0.71 | 1.6 | F 76% |
| 238.7 | A | 0.0071 | 0.0299 | 0.530 | 0.465 | 0.20 | 1.9 | F 72% |
| 244.0 | A | 0.0060 | 0.0972 | 0.950 | 0.825 | 0.44 | 3.2 | F 86% |
| 244.4 | A | 0 | 0.0085 | 0.0605 | 0.417 | 0.73 | 1.6 | F 80% |
| 247.9 | A | 0.0238 | 0.0440 | 1.38 | 1.06 | 0.11 | 4.1 | F 82% |
| 251.3 | A | 0.0004 | 0.0144 | 0.120 | 0.397 | 0.56 | 1.5 | F 79% |
| 254.4 | A | 0.0116 | 0.0495 | 0.867 | 0.629 | 0.21 | 2.3 | F 90% |
| 256.6 | A | 0.0169 | 0.0614 | 1.19 | 0.576 | 0.18 | 2.1 | F 83% |
| 260.3 | A | 0.0002 | 0.0182 | 0.136 | 0.396 | 0.67 | 1.4 | F 80% |
| 263.2 | A | 0.0021 | 0.0284 | 0.293 | 0.306 | 0.41 | 1.1 | F 88% |
| 268.5 | A | 0.0008 | 0.0442 | 0.346 | 0.516 | 0.62 | 1.7 | F 87% |
| 270.2 | A | 0.0002 | 0.117 | 0.825 | 0.801 | 0.74 | 2.7 | F 87% |
| 277.1 | A | 0.0104 | 0.101 | 1.18 | 0.938 | 0.35 | 3.0 | F 85% |
| 278.2 | A | 0.0002 | 0.0204 | 0.151 | 0.460 | 0.68 | 1.5 | F 76%, Mg 17% |
| 281.1 | A | 0.0033 | 0.152 | 1.21 | 0.859 | 0.60 | 2.7 | F 82% |
| 285.7 | A | 0.0002 | 0.0871 | 0.619 | 0.525 | 0.73 | 1.6 | F 85% |
| 288.0 | A | 0.0020 | 0.0473 | 0.421 | 0.604 | 0.51 | 1.8 | F 81% |
| 290.9 | A | 0.0015 | 0.0466 | 0.395 | 0.531 | 0.55 | 1.6 | F 80% |
| 296.1 | A | 0.0085 | 0.0757 | 0.912 | 1.21 | 0.33 | 3.5 | F 89% |
| 297.9 | A | 0.0280 | 0.0652 | 1.71 | 1.52 | 0.13 | 4.4 | F 88% |
| 303.3 | A | 0.0381 | 0.0614 | 2.14 | 1.65 | 0.09 | 4.6 | F 83% |
| 304.9 | A | 0.0108 | 0.0775 | 1.03 | 1.11 | 0.29 | 3.1 | F 75% |
| 310.3 | A | 0.0232 | 0.206 | 2.49 | 2.06 | 0.33 | 5.6 | F 84% |
| 313.9 | A | 0.0072 | 0.0226 | 0.480 | 0.676 | 0.16 | 1.8 | F 78%, Mg 19% |
| 317.7 | A | 0.0061 | 0.0946 | 0.937 | 0.814 | 0.43 | 2.1 | F 78%, Mg 15% |
| 320.4 | A | 0.0073 | 0.0384 | 0.597 | 0.671 | 0.24 | 1.7 | F 86% |
| 324.5 | A | 0.0757 | 0.269 | 5.29 | 5.36 | 0.18 | 13.6 | F 85% |
| 327.8 | A | 0.0098 | 0.0611 | 0.867 | 1.16 | 0.27 | 2.9 | F 80% |
| 329.7 | A | 0.0252 | 0.0970 | 1.81 | 2.36 | 0.19 | 5.8 | F 82% |
| 333.2 | A | 0.0561 | 0.0823 | 3.10 | 2.98 | 0.09 | 7.3 | F 64%, Mg 27% |
| 336.5 | A | 0.0285 | 0.0271 | 1.47 | 1.19 | 0.06 | 2.8 | F 78%, Mg 16% |
| 339.2 | A | 0.0976 | 0.124 | 5.26 | 4.18 | 0.08 | 9.9 | F 83% |
| 345.9 | A | 0.0277 | 0.175 | 2.47 | 2.40 | 0.27 | 5.5 | F 74%, Mg 20% |
| 351.3 | A | 0.0909 | 0.107 | 4.84 | 3.89 | 0.07 | 8.8 | F 83% |
| 353.3 | A | 0.0007 | 0.287 | 2.04 | 2.81 | 0.73 | 6.3 | F 82% |
| 356.8 | A | 0.0008 | 0.0979 | 0.722 | 1.11 | 0.69 | 2.4 | F 57%, Mg 35% |
| 357.2 | A | 0.0175 | 0.0251 | 0.965 | 1.05 | 0.08 | 2.3 | F 73%, Mg 20% |
| 363.6 | A | 0 | 1.12 | 7.85 | 6.55 | 0.75 | 14.0 | F 83% |
| 366.7 | A | 0.0573 | 0.0477 | 2.91 | 3.50 | 0.05 | 7.4 | F 53%, Mg 42% |
| 369.2 | A | 0.0007 | 0.203 | 1.46 | 2.51 | 0.72 | 5.3 | F 76%, Mg 17% |
| 371.7 | A | 0.0322 | 0.109 | 2.21 | 2.15 | 0.17 | 4.5 | F 84%; stretches Zn–F |
| 378.7 | A | 0.0071 | 0.217 | 1.84 | 3.16 | 0.55 | 6.4 | F 75%, Mg 20%; stretches Mg–F |
| 387.4 | A | 0.0182 | 0.0390 | 1.09 | 5.54 | 0.12 | 10.8 | F 82%; stretches Zn–F |
| 388.2 | A | 0.534 | 0.0953 | 24.7 | 16.2 | 0.01 | 31.5 | F 81% |
| 394.3 | A | 0.0294 | 0.102 | 2.03 | 2.22 | 0.18 | 4.2 | F 78%; stretches Mg–F |
| 396.9 | A | 0.0363 | 0.102 | 2.34 | 1.83 | 0.15 | 3.5 | F 80% |
| 403.3 | A | 0.0003 | 0.217 | 1.53 | 1.48 | 0.74 | 2.7 | F 76%, Mg 19%; stretches Mg–F |
| 405.3 | A | 0.0080 | 0.0870 | 0.970 | 1.16 | 0.37 | 2.1 | F 75%, Mg 21%; stretches Mg–F and Zn–F |
| 416.1 | A | 0.0397 | 0.0537 | 2.16 | 1.21 | 0.08 | 2.1 | F 76%, Mg 16%; stretches Mg–F and Zn–F |
| 421.9 | A | 0 | 0.0472 | 0.331 | 0.767 | 0.75 | 1.3 | F 69%, Mg 24%; stretches Mg–F |
| 430.7 | A | 0.0003 | 0.0944 | 0.675 | 1.01 | 0.72 | 1.7 | F 70%, Mg 20%; stretches Zn–F and Mg–F |
| 432.7 | A | 0.0047 | 0.0778 | 0.757 | 0.929 | 0.45 | 1.6 | F 59%, Mg 35%; stretches Mg–F |
| 439.7 | A | 0.0483 | 0.0686 | 2.66 | 2.19 | 0.08 | 3.6 | F 69%, Mg 19% |
| 450.8 | A | 0.0386 | 0.0491 | 2.08 | 2.07 | 0.08 | 3.3 | F 79%; stretches Mg–F and Zn–F |
| 457.6 | A | 0.0117 | 0.0303 | 0.738 | 1.21 | 0.14 | 1.9 | F 75%, Mg 19%; stretches Mg–F and Zn–F |
| 463.8 | A | 0.0678 | 0.0343 | 3.29 | 1.59 | 0.03 | 2.4 | F 64%, Mg 32%; stretches Mg–F |
| 470.3 | A | 0.0024 | 0.204 | 1.53 | 1.92 | 0.66 | 2.9 | F 73%, Mg 18%; stretches Mg–F and Zn–F |
| 473.0 | A | 0.0116 | 0.131 | 1.44 | 1.63 | 0.37 | 2.4 | F 70%, Mg 26%; stretches Mg–F |
| 485.0 | A | 0.0918 | 0.0363 | 4.38 | 3.50 | 0.03 | 5.0 | F 74%, Mg 21%; stretches Mg–F |
| 488.0 | A | 0.0173 | 0.0133 | 0.871 | 1.15 | 0.05 | 1.6 | F 85%; stretches Zn–F and Mg–F |
| 491.9 | A | 0.0090 | 0.168 | 1.58 | 1.27 | 0.47 | 1.8 | F 69%, Mg 27%; stretches Mg–F |
| 509.8 | A | 0.0008 | 0.0189 | 0.168 | 0.158 | 0.51 | 0.2 | F 68%, Mg 31%; stretches Mg–F |
| 511.9 | A | 0.0109 | 0.0644 | 0.943 | 0.710 | 0.26 | 0.9 | F 69%, Mg 30%; stretches Mg–F |
| 557.1 | A | 0.0567 | 0.0920 | 3.20 | 3.19 | 0.09 | 3.8 | F 77%, Mg 20%; stretches Mg–F and Zn–F |
| 585.7 | A | 0.0148 | 0.0039 | 0.695 | 0.729 | 0.02 | 0.8 | F 66%, Mg 34%; stretches Mg–F |

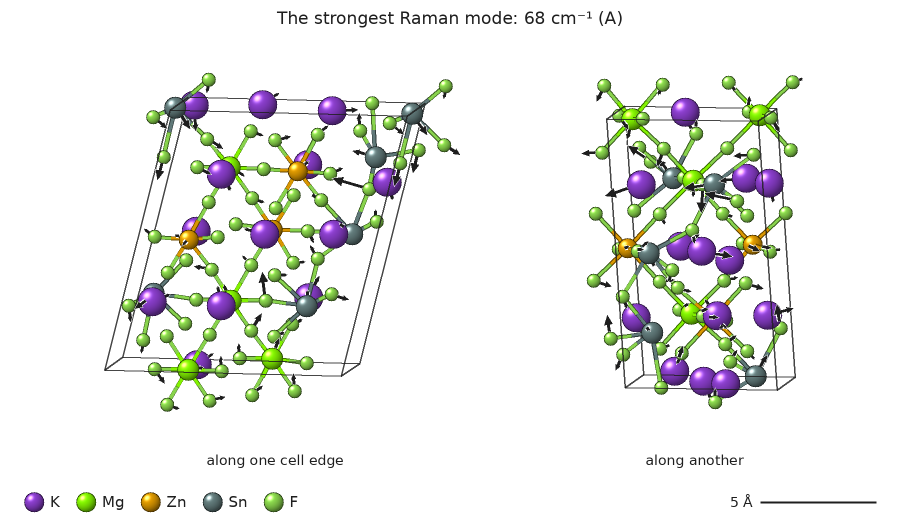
The strongest Raman mode of polymorph S57 of K12Mg4Zn3Sn5F36, at 68 cm⁻¹ (A). Its kinetic energy and motion: Sn 44%, F 31%, K 18%. The arrows give the atoms' displacements, much enlarged and seen along two edges of the cell. Those under 15% of the largest are left out.

With each line a Lorentzian of 6 cm⁻¹, an assumed width, the spectrum's peaks are as follows, in % of the tallest.

| cm⁻¹ | Height |
| --- | --- |
| 40 | 19.6 |
| 50 | 17.0 |
| 69 | 100.0 |
| 88 | 22.7 |
| 96 | 18.0 |
| 104 | 25.5 |
| 107 | 24.5 |
| 122 | 23.6 |
| 144 | 14.3 |
| 151 | 16.4 |
| 162 | 10.6 |
| 171 | 10.0 |
| 183 | 7.6 |
| 187 | 7.1 |
| 194 | 6.8 |
| 207 | 6.0 |
| 219 | 11.5 |
| 238 | 3.1 |
| 244 | 3.6 |
| 254 | 2.8 |
| 270 | 2.4 |
| 278 | 2.9 |
| 288 | 2.4 |
| 291 | 2.4 |
| 298 | 3.9 |
| 304 | 4.1 |
| 310 | 3.8 |
| 325 | 7.4 |
| 333 | 6.2 |
| 339 | 6.3 |
| 346 | 4.8 |
| 352 | 7.0 |
| 364 | 8.5 |
| 379 | 5.0 |
| 388 | 16.3 |
| 403 | 2.8 |
| 416 | 1.5 |
| 421 | 1.2 |
| 432 | 1.6 |
| 440 | 1.8 |
| 451 | 1.7 |
| 458 | 1.3 |
| 464 | 1.5 |
| 471 | 2.0 |
| 485 | 2.5 |
| 512 | 0.5 |
| 557 | 1.4 |
| 586 | 0.3 |

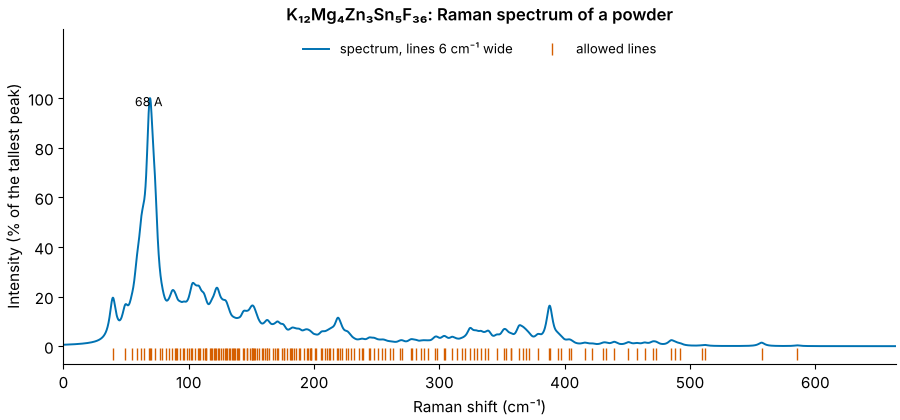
The Stokes Raman spectrum of a powder of polymorph S57 of K12Mg4Zn3Sn5F36, for a laser at 532 nm and 300 K, with resonance left out, with an assumed width of 6 cm⁻¹. The ticks mark every real line that symmetry allows.

### Error bars

The program's bound of 0.609 Å² is 10% of the largest slope, 5.92 Å². An area goes as a slope's square, so the strongest lines' areas are within about 21%, and weak lines' less well.

The error bars are numerical, and rounded up. They leave out the functional's own error, which is usually the larger, and all effects of temperature.

```
Our DFT code, r²SCAN, the Raman tensors by third-order perturbation theory: 60 atoms (P1 at rest), 3×2×2 k-points, 500 eV, 14.5 min on one NVIDIA GB200 GPU
```

### Limits

The polarisability is the static one. Widths are assumed, and overtones and longitudinal lines are left out.
